# Simulated properties of Cs3MgZnNiF9, polymorph F1 (part 3 of 4)

The nominal charges in Cs3MgZnNiF9 are Cs +1, Mg +2, Zn +2, Ni +2 and F -1. A structure search gave the polymorphs and their orderings their names. “The learned potential” is the interatomic potential of that search. PET-MAD and PET-OMat are open learned potentials, and are named wherever they're used. Our DFT code, like VASP, is a plane-wave DFT code. These logs supplement a report on the compound, whose other calculations supply the inputs that aren't derived here.

F1-8, an ordering of polymorph F1, as relaxed in r²SCAN+rVV10 with no U, in fractional coordinates:
C2/m; a 15.168, b 6.105, c 10.572, α 90.0, β 103.4, γ 90.0
Cs 2d 0.000 0.500 0.500
Cs 4i 0.819 0.500 0.105
Cs 4i 0.817 0.000 0.607
Cs 2a 0.000 0.000 0.000
Mg 4i 0.567 0.500 0.687
Zn 4i 0.934 0.500 0.809
Ni 4i 0.750 0.000 0.250
F 8j 0.500 0.745 0.747
F 2b 0.000 0.500 0.000
F 8j 0.659 0.287 0.648
F 4i 0.662 0.000 0.365
F 8j 0.838 0.716 0.851
F 2c 0.000 0.000 0.500
F 4i 0.659 0.500 0.861
Cs has 12 F at 3.04–3.23 Å; Mg has 6 F at 2.00–2.03 Å; Zn has 6 F at 2.03–2.08 Å; Ni has 6 F at 2.00–2.01 Å.
By those neighbours, the Cs polyhedra share corners and faces with one another and form a three-dimensional network; the Mg polyhedra share corners with one another and form isolated groups; the Zn polyhedra share corners with one another and form isolated groups; no two Ni share an anion. All the bonds between cations and anions together form a three-dimensional network.

S5, one ordering of polymorph F1, as relaxed in r²SCAN+rVV10 with no U, in fractional coordinates:
P21/m; a 8.177, b 6.107, c 10.205, α 90.0, β 110.8, γ 90.0
Cs 2e 0.749 0.750 0.248
Cs 2e 0.174 0.750 0.038
Cs 2e 0.674 0.250 0.538
Mg 2e 0.008 0.250 0.375
Zn 2e 0.503 0.750 0.869
Ni 2e 0.250 0.250 0.252
F 2e 0.754 0.250 0.255
F 2b 0.500 0.500 0.000
F 2e 0.775 0.750 0.951
F 4f 0.058 0.462 0.241
F 4f 0.440 0.034 0.264
F 2c 0.000 0.000 0.500
F 2e 0.271 0.250 0.454
Cs has 12 F at 3.04–3.25 Å; Mg has 6 F at 2.00–2.03 Å; Zn has 6 F at 2.03–2.09 Å; Ni has 6 F at 2.00–2.01 Å.
By those neighbours, the Cs polyhedra share corners and faces with one another and form a three-dimensional network; the Mg polyhedra share corners with one another and form chains; the Zn polyhedra share corners with one another and form chains; no two Ni share an anion. All the bonds between cations and anions together form a three-dimensional network.

F1-200, an ordering of polymorph F1, as relaxed in r²SCAN+rVV10 with no U, in fractional coordinates:
P1; a 8.173, b 10.568, c 11.885, α 81.5, β 72.2, γ 77.6
Cs 0.853 0.144 0.284
Cs 0.626 0.746 0.875
Cs 0.149 0.857 0.716
Cs 0.103 0.644 0.035
Cs 0.875 0.251 0.626
Cs 0.399 0.355 0.465
Cs 0.351 0.143 0.784
Cs 0.126 0.751 0.375
Cs 0.649 0.856 0.217
Cs 0.605 0.644 0.534
Cs 0.377 0.251 0.125
Cs 0.893 0.356 0.966
Mg 0.276 0.941 0.089
Mg 0.725 0.059 0.908
Mg 0.772 0.941 0.593
Mg 0.023 0.440 0.341
Zn 0.472 0.563 0.159
Zn 0.249 0.500 0.750
Zn 0.222 0.062 0.407
Zn 0.973 0.563 0.656
Ni 0.522 0.436 0.841
Ni 0.500 0.000 0.500
Ni 0.749 0.500 0.250
Ni 0.000 0.000 0.999
F 0.996 0.000 0.503
F 0.252 0.000 0.247
F 0.124 0.254 0.374
F 0.031 0.900 0.151
F 0.742 0.900 0.440
F 0.388 0.612 0.796
F 0.970 0.100 0.848
F 0.259 0.102 0.563
F 0.616 0.386 0.207
F 0.246 0.500 0.252
F 0.501 0.498 0.000
F 0.375 0.754 0.125
F 0.278 0.396 0.904
F 0.991 0.399 0.189
F 0.634 0.112 0.546
F 0.225 0.603 0.596
F 0.509 0.602 0.314
F 0.865 0.887 0.955
F 0.500 0.999 0.999
F 0.749 0.999 0.751
F 0.625 0.246 0.875
F 0.528 0.899 0.652
F 0.242 0.899 0.938
F 0.885 0.612 0.295
F 0.475 0.102 0.348
F 0.758 0.100 0.061
F 0.116 0.385 0.704
F 0.750 0.498 0.750
F 0.001 0.500 0.497
F 0.874 0.754 0.625
F 0.779 0.399 0.402
F 0.495 0.396 0.687
F 0.136 0.112 0.044
F 0.725 0.602 0.098
F 0.007 0.603 0.814
F 0.367 0.886 0.456
Cs has 12 F at 3.02–3.23 Å; Mg has 6 F at 1.99–2.03 Å; Zn has 6 F at 2.02–2.09 Å; Ni has 6 F at 2.00–2.04 Å.
By those neighbours, the Cs polyhedra share corners and faces with one another and form a three-dimensional network; the Mg polyhedra share corners with one another and form isolated groups; the Zn polyhedra share faces with one another and form isolated groups; no two Ni share an anion. All the bonds between cations and anions together form a three-dimensional network.

F1-66, an ordering of polymorph F1, as relaxed in r²SCAN+rVV10 with no U, in fractional coordinates:
P1; a 8.173, b 10.586, c 11.898, α 81.5, β 72.4, γ 77.5
Cs 0.854 0.143 0.285
Cs 0.626 0.748 0.876
Cs 0.149 0.856 0.717
Cs 0.105 0.644 0.034
Cs 0.874 0.250 0.625
Cs 0.395 0.355 0.466
Cs 0.353 0.144 0.784
Cs 0.126 0.749 0.374
Cs 0.649 0.858 0.216
Cs 0.601 0.644 0.535
Cs 0.376 0.252 0.125
Cs 0.895 0.356 0.964
Mg 0.273 0.940 0.091
Mg 0.750 0.500 0.250
Mg 0.774 0.936 0.592
Mg 0.974 0.563 0.659
Zn 0.475 0.563 0.157
Zn 0.723 0.060 0.907
Zn 0.223 0.059 0.408
Zn 0.023 0.440 0.344
Ni 0.523 0.440 0.839
Ni 0.500 0.999 0.500
Ni 0.000 0.000 0.000
Ni 0.249 0.501 0.749
F 0.998 0.996 0.503
F 0.252 0.999 0.247
F 0.123 0.250 0.376
F 0.030 0.899 0.151
F 0.742 0.898 0.439
F 0.385 0.613 0.794
F 0.975 0.101 0.847
F 0.259 0.100 0.564
F 0.619 0.387 0.206
F 0.249 0.501 0.250
F 0.502 0.500 0.998
F 0.375 0.754 0.125
F 0.279 0.399 0.901
F 0.987 0.400 0.187
F 0.636 0.110 0.546
F 0.220 0.602 0.599
F 0.513 0.601 0.313
F 0.868 0.885 0.956
F 0.497 0.999 0.002
F 0.752 0.997 0.748
F 0.625 0.251 0.874
F 0.529 0.898 0.652
F 0.242 0.899 0.939
F 0.879 0.614 0.294
F 0.475 0.101 0.349
F 0.760 0.101 0.063
F 0.114 0.390 0.705
F 0.751 0.502 0.748
F 0.996 0.503 0.503
F 0.875 0.750 0.625
F 0.771 0.400 0.401
F 0.491 0.399 0.687
F 0.136 0.112 0.045
F 0.728 0.601 0.100
F 0.009 0.601 0.811
F 0.368 0.885 0.456
Cs has 12 F at 3.03–3.23 Å; Mg has 6 F at 1.97–2.03 Å; Zn has 6 F at 2.03–2.09 Å; Ni has 6 F at 2.00–2.04 Å.
By those neighbours, the Cs polyhedra share corners and faces with one another and form a three-dimensional network; the Mg polyhedra share corners with one another and form isolated groups; the Zn polyhedra share corners with one another and form isolated groups; the Ni polyhedra share faces with one another and form isolated groups. All the bonds between cations and anions together form a three-dimensional network.

A calculation below may use another cell or other axes, or relax the structure again.

## Thermal expansion and heat capacity of polymorph F1

The phonons here are calculated in the learned interatomic potential that was used for the structure search.

A harmonic crystal doesn't expand. A real one does because its frequencies change with strain, so that straining it can lower the phonons' free energy at the cost of some elastic energy. Two routes are taken. The first expands to first order about the static structure, which gives every direction. The second finds the least of the free energy over several volumes, which also gives the bulk modulus against temperature, but it keeps the static shape of the cell at each volume. Neither includes the change of frequency that the phonons' own amplitudes bring.

Polymorph F1 is an ensemble of orderings. The values are for ordering F1-8 (C2/m, 30 atoms), ordering S5 (P2_1/m, 30 atoms), ordering F1-200 (P1, 60 atoms) and ordering F1-66 (P1, 60 atoms), which stand for 67%, 17%, 12% and 4% of its weight at 300 K, each for itself and for any uncalculated orderings that are assigned to it. Its values are their averages with those weights, scaled to add up to one, at every temperature, and a spread is their weighted standard deviation. Each is a periodic ordering, so disorder within a crystal isn't included.

### Ordering F1-8

The ordering (C2/m, 30 atoms) was taken from DFT and relaxed again in the learned potential, since phonons need a structure at rest in the forces that are used. Its volume went from 15.868 to 15.882 Å³ per atom, a change of 0.1%, and the furthest that an atom moved within the cell was 0.011 Å. The conventional cell is then a = 15.187, b = 6.103 and c = 10.569 Å, with α = 90.0°, β = 103.4° and γ = 90.0°.

The force constants come from moving each of the 30 atoms of the primitive cell by ±0.02 Å along three axes, in a supercell of 2580 atoms. On a mesh of 10×8×6 wave vectors, which avoids Γ, the frequencies reach 14.76 THz and average 6.84 THz. The lowest is 0.26 THz, so none is imaginary.

The mesh's modes are spread as follows, per atom of the crystal. Each mode is divided among the elements by their shares of its kinetic energy.

| Frequency (THz) | All | F | Mg | Ni | Zn | Cs |
| --- | --- | --- | --- | --- | --- | --- |
| 0.00 to 0.49 | 0.0011 | 0.0003 | 0.0000 | 0.0001 | 0.0001 | 0.0006 |
| 0.49 to 0.98 | 0.0114 | 0.0024 | 0.0003 | 0.0009 | 0.0009 | 0.0068 |
| 0.98 to 1.48 | 0.0425 | 0.0068 | 0.0009 | 0.0027 | 0.0026 | 0.0296 |
| 1.48 to 1.97 | 0.2122 | 0.0126 | 0.0014 | 0.0063 | 0.0049 | 0.1870 |
| 1.97 to 2.46 | 0.2414 | 0.0139 | 0.0016 | 0.0066 | 0.0053 | 0.2141 |
| 2.46 to 2.95 | 0.1324 | 0.0175 | 0.0023 | 0.0078 | 0.0087 | 0.0962 |
| 2.95 to 3.45 | 0.1092 | 0.0402 | 0.0025 | 0.0190 | 0.0183 | 0.0292 |
| 3.45 to 3.94 | 0.1518 | 0.0703 | 0.0039 | 0.0325 | 0.0200 | 0.0251 |
| 3.94 to 4.43 | 0.0947 | 0.0757 | 0.0030 | 0.0015 | 0.0111 | 0.0035 |
| 4.43 to 4.92 | 0.1219 | 0.0960 | 0.0034 | 0.0027 | 0.0172 | 0.0025 |
| 4.92 to 5.41 | 0.1394 | 0.1126 | 0.0058 | 0.0055 | 0.0142 | 0.0014 |
| 5.41 to 5.91 | 0.1074 | 0.0809 | 0.0054 | 0.0070 | 0.0130 | 0.0011 |
| 5.91 to 6.40 | 0.1181 | 0.0954 | 0.0020 | 0.0048 | 0.0154 | 0.0004 |
| 6.40 to 6.89 | 0.1072 | 0.0840 | 0.0025 | 0.0045 | 0.0159 | 0.0004 |
| 6.89 to 7.38 | 0.1126 | 0.0893 | 0.0038 | 0.0053 | 0.0139 | 0.0004 |
| 7.38 to 7.87 | 0.1247 | 0.1044 | 0.0060 | 0.0076 | 0.0064 | 0.0002 |
| 7.87 to 8.37 | 0.1342 | 0.1167 | 0.0064 | 0.0071 | 0.0037 | 0.0002 |
| 8.37 to 8.86 | 0.1083 | 0.0990 | 0.0046 | 0.0021 | 0.0025 | 0.0001 |
| 8.86 to 9.35 | 0.0882 | 0.0638 | 0.0175 | 0.0028 | 0.0039 | 0.0001 |
| 9.35 to 9.84 | 0.1025 | 0.0788 | 0.0151 | 0.0029 | 0.0056 | 0.0002 |
| 9.84 to 10.34 | 0.1017 | 0.0835 | 0.0060 | 0.0081 | 0.0039 | 0.0001 |
| 10.34 to 10.83 | 0.0743 | 0.0554 | 0.0102 | 0.0058 | 0.0028 | 0.0001 |
| 10.83 to 11.32 | 0.0494 | 0.0372 | 0.0064 | 0.0041 | 0.0017 | 0.0001 |
| 11.32 to 11.81 | 0.0694 | 0.0523 | 0.0066 | 0.0089 | 0.0016 | 0.0000 |
| 11.81 to 12.30 | 0.1117 | 0.0684 | 0.0274 | 0.0136 | 0.0022 | 0.0001 |
| 12.30 to 12.80 | 0.0582 | 0.0383 | 0.0116 | 0.0066 | 0.0016 | 0.0001 |
| 12.80 to 13.29 | 0.0572 | 0.0433 | 0.0090 | 0.0037 | 0.0010 | 0.0001 |
| 13.29 to 13.78 | 0.1178 | 0.0935 | 0.0139 | 0.0095 | 0.0008 | 0.0001 |
| 13.78 to 14.27 | 0.0624 | 0.0412 | 0.0128 | 0.0076 | 0.0006 | 0.0001 |
| 14.27 to 14.76 | 0.0367 | 0.0262 | 0.0076 | 0.0025 | 0.0003 | 0.0001 |

#### Heat capacity and entropy

With x = hν/kT, a mode adds k·x²eˣ/(eˣ − 1)² to the heat capacity, k[x/(eˣ − 1) − ln(1 − e⁻ˣ)] to the entropy, and hν/2 + kT ln(1 − e⁻ˣ) to the free energy. These are averaged over the mesh, and given per atom. The mean square frequency is 61.34 THz², which corresponds to a Debye temperature of (h/k)·√(5⟨ν²⟩/3) = 485 K.

| T (K) | Free energy (meV) | Energy (meV) | Entropy (k) | Cv (k) | Cv (J/(g K)) |
| --- | --- | --- | --- | --- | --- |
| 0 | 42.45 | 42.45 | 0.0000 | 0.0000 | 0.0000 |
| 30 | 42.36 | 42.70 | 0.1314 | 0.3248 | 0.0564 |
| 40 | 42.20 | 43.06 | 0.2517 | 0.5196 | 0.0902 |
| 50 | 41.92 | 43.59 | 0.3877 | 0.7051 | 0.1225 |
| 75 | 40.69 | 45.58 | 0.7555 | 1.1277 | 0.1959 |
| 100 | 38.66 | 48.41 | 1.1309 | 1.4890 | 0.2586 |
| 125 | 35.83 | 51.95 | 1.4961 | 1.7843 | 0.3099 |
| 150 | 32.23 | 56.05 | 1.8429 | 2.0174 | 0.3504 |
| 200 | 22.90 | 65.49 | 2.4713 | 2.3392 | 0.4063 |
| 250 | 11.05 | 76.03 | 3.0160 | 2.5350 | 0.4403 |
| 300 | −2.99 | 87.24 | 3.4899 | 2.6586 | 0.4617 |
| 350 | −18.94 | 98.88 | 3.9063 | 2.7402 | 0.4759 |
| 400 | −36.58 | 110.81 | 4.2761 | 2.7964 | 0.4857 |
| 450 | −55.73 | 122.95 | 4.6079 | 2.8364 | 0.4926 |
| 500 | −76.24 | 135.24 | 4.9084 | 2.8659 | 0.4978 |
| 600 | −120.87 | 160.12 | 5.4347 | 2.9054 | 0.5046 |
| 700 | −169.69 | 185.27 | 5.8845 | 2.9298 | 0.5089 |
| 800 | −222.12 | 210.59 | 6.2769 | 2.9459 | 0.5117 |
| 900 | −277.74 | 236.03 | 6.6245 | 2.9571 | 0.5136 |
| 1000 | −336.19 | 261.55 | 6.9365 | 2.9651 | 0.5150 |

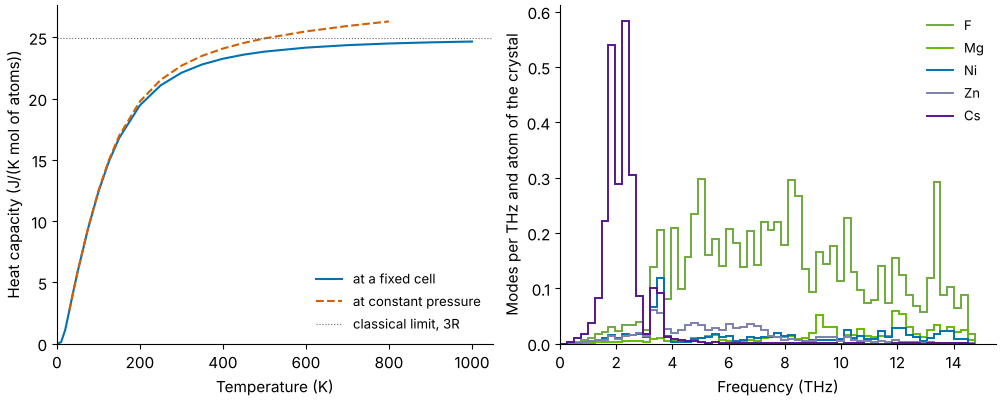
The lattice's heat capacity in ordering F1-8 (left), and the density of the phonons from which it comes, divided among the elements by their shares of each mode's kinetic energy (right). The curve at constant pressure ends before the strain from warming passes 1.7% in the mean or 3% in one direction.

#### Stiffness

The cell was strained by ±0.6% in each of the six Voigt directions, with shears as engineering strains, and its atoms were relaxed each time. x, y and z are the Cartesian axes in which the conventional cell's unit vectors are a = (1.000, 0.000, 0.000), b = (0.000, 1.000, 0.000), c = (−0.232, 0.000, 0.973). Stresses are in GPa, and positive in tension.

| Strain | xx | yy | zz | yz | xz | xy | Energy (meV/atom) | Largest shift (Å) |
| --- | --- | --- | --- | --- | --- | --- | --- | --- |
| +xx | 0.651 | 0.175 | 0.186 | 0.000 | 0.046 | 0.000 | 0.197 | 0.005 |
| −xx | −0.671 | −0.186 | −0.196 | 0.000 | −0.044 | 0.000 | 0.200 | 0.005 |
| +yy | 0.176 | 0.501 | 0.200 | 0.000 | −0.007 | 0.000 | 0.152 | 0.007 |
| −yy | −0.185 | −0.524 | −0.208 | 0.000 | 0.007 | 0.000 | 0.157 | 0.007 |
| +zz | 0.186 | 0.199 | 0.497 | 0.000 | −0.007 | 0.000 | 0.151 | 0.008 |
| −zz | −0.196 | −0.209 | −0.519 | 0.000 | 0.006 | 0.000 | 0.155 | 0.008 |
| +yz | −0.001 | −0.002 | −0.002 | 0.152 | 0.000 | −0.002 | 0.047 | 0.005 |
| −yz | −0.001 | −0.002 | −0.002 | −0.152 | 0.000 | 0.002 | 0.047 | 0.005 |
| +xz | 0.043 | −0.008 | −0.009 | 0.000 | 0.158 | 0.000 | 0.049 | 0.006 |
| −xz | −0.047 | 0.006 | 0.004 | 0.000 | −0.158 | 0.000 | 0.049 | 0.006 |
| +xy | −0.002 | −0.002 | −0.001 | −0.002 | 0.000 | 0.145 | 0.045 | 0.005 |
| −xy | −0.002 | −0.002 | −0.001 | 0.002 | 0.000 | −0.145 | 0.045 | 0.005 |

Each column of the stiffness is the difference between two such stresses over 0.012. So C₁₁ = (0.651 − (−0.671))/0.012 = 110.2 GPa. Making the matrix symmetric and giving it the relaxed structure's symmetry changes no entry by more than 0.1 GPa.

| C (GPa) | xx | yy | zz | yz | xz | xy |
| --- | --- | --- | --- | --- | --- | --- |
| xx | 110.2 | 30.1 | 31.8 | 0.0 | 7.5 | 0.0 |
| yy | 30.1 | 85.4 | 34.0 | 0.0 | −1.1 | 0.0 |
| zz | 31.8 | 34.0 | 84.6 | 0.0 | −1.1 | 0.0 |
| yz | 0.0 | 0.0 | 0.0 | 25.3 | 0.0 | −0.3 |
| xz | 7.5 | −1.1 | −1.1 | 0.0 | 26.3 | 0.0 |
| xy | 0.0 | 0.0 | 0.0 | −0.3 | 0.0 | 24.2 |

Its least eigenvalue is 24.2 GPa, so it resists every strain. Its inverse is the compliance S, and one over the sum of S's upper left nine entries is the static bulk modulus under even pressure, 51.9 GPa.

#### Grüneisen parameters

The force constants were calculated again in each of the twelve strained cells. A mode with eigenvector e and angular frequency ω then has γᵢ = −⟨e|∂D/∂εᵢ|e⟩/(2ω²) = −∂ln ω/∂εᵢ, where D is the dynamical matrix, and its volume parameter is the mean of γ along x, y and z. The optical modes at Γ are these. Each tensor is given the relaxed structure's symmetry, since a supercell can have less. Modes within 0.005 THz share their mean. No separate long-range electric term is added to the phonons, so the splitting of longitudinal from transverse optical modes is missing at Γ and rough near it.

| Mode | THz | Mostly | γ xx | γ yy | γ zz | γ volume |
| --- | --- | --- | --- | --- | --- | --- |
| 4 | 1.60 | Cs 99% | 5.64 | 1.87 | 2.94 | 3.48 |
| 5 | 1.72 | Cs 59% | 1.99 | 1.17 | 2.00 | 1.72 |
| 6 | 1.72 | Cs 72% | 1.99 | 1.17 | 2.00 | 1.72 |
| 7 | 1.93 | Cs 97% | 3.44 | 1.79 | 2.52 | 2.59 |
| 8 | 1.97 | Cs 88% | 5.06 | 2.15 | 2.39 | 3.20 |
| 9 | 2.01 | Cs 97% | 1.00 | 3.50 | 2.30 | 2.27 |
| 10 | 2.12 | Cs 79% | 1.31 | 2.72 | 1.60 | 1.88 |
| 11 | 2.14 | Cs 79% | 2.34 | 1.27 | 2.02 | 1.88 |
| 12 | 2.16 | Cs 99% | 3.40 | 1.83 | 2.05 | 2.43 |
| 13 | 2.28 | Cs 84% | 1.67 | 2.11 | 3.23 | 2.34 |
| 14 | 2.31 | Cs 90% | 1.79 | 3.15 | 1.86 | 2.26 |
| 15 | 2.41 | Cs 98% | 1.47 | 3.15 | 1.24 | 1.95 |
| 16 | 2.42 | Cs 97% | 1.54 | 1.28 | 3.12 | 1.98 |
| 17 | 2.53 | Cs 95% | 2.05 | 1.32 | 3.24 | 2.20 |
| 18 | 2.60 | Cs 58% | 4.80 | 1.93 | 2.35 | 3.03 |
| 19 | 2.68 | Cs 42% | 3.59 | 1.62 | 1.94 | 2.38 |
| 20 | 2.90 | Cs 97% | 1.18 | 1.55 | 3.23 | 1.98 |
| 21 | 3.36 | F 36% | 0.86 | 3.00 | 2.36 | 2.07 |
| 22 | 3.36 | F 38% | 0.86 | 3.00 | 2.36 | 2.07 |
| 23 | 3.37 | Cs 40% | 0.86 | 3.00 | 2.36 | 2.07 |
| 24 | 3.48 | F 40% | 0.87 | 1.18 | 2.12 | 1.39 |
| 25 | 3.50 | F 63% | −0.09 | 1.71 | 1.64 | 1.09 |
| 26 | 3.50 | F 43% | −0.09 | 1.71 | 1.64 | 1.09 |
| 27 | 3.56 | Ni 50% | 0.85 | 0.90 | 2.53 | 1.43 |
| 28 | 4.07 | F 100% | 0.86 | 3.08 | 2.92 | 2.28 |
| 29 | 4.17 | F 94% | 0.54 | 3.11 | 3.12 | 2.26 |
| 30 | 4.42 | F 54% | 0.89 | 0.59 | 1.30 | 0.93 |
| 31 | 4.53 | F 100% | 0.01 | 2.39 | 2.11 | 1.51 |
| 32 | 4.75 | Zn 52% | 1.18 | 0.80 | 2.77 | 1.58 |
| 33 | 4.79 | F 75% | 1.54 | 3.55 | 0.74 | 1.94 |
| 34 | 4.93 | F 90% | 1.62 | 0.79 | 0.10 | 0.84 |
| 35 | 5.02 | F 71% | 1.13 | 1.81 | 1.55 | 1.50 |
| 36 | 5.09 | F 91% | 0.80 | 1.36 | 1.66 | 1.27 |
| 37 | 5.36 | F 65% | 0.50 | 0.78 | 0.29 | 0.52 |
| 38 | 5.42 | F 87% | 1.04 | 0.89 | 2.70 | 1.54 |
| 39 | 5.54 | F 76% | 0.76 | 1.25 | 0.64 | 0.88 |
| 40 | 5.55 | F 69% | 0.46 | 0.63 | 0.54 | 0.55 |
| 41 | 5.77 | F 99% | 0.97 | 1.56 | 0.99 | 1.17 |
| 42 | 6.18 | F 91% | 0.18 | 1.54 | 0.58 | 0.77 |
| 43 | 6.23 | F 78% | 0.12 | 0.47 | 0.42 | 0.34 |
| 44 | 6.25 | F 94% | 0.59 | 0.49 | 1.89 | 0.99 |
| 45 | 6.30 | F 65% | 0.56 | 0.37 | 0.99 | 0.64 |
| 46 | 6.58 | F 84% | 0.32 | 0.77 | 0.91 | 0.67 |
| 47 | 6.66 | Zn 52% | 0.90 | 0.81 | 0.45 | 0.72 |
| 48 | 6.69 | F 92% | 0.58 | 1.82 | 0.52 | 0.97 |
| 49 | 6.80 | F 70% | 0.64 | 0.42 | 0.61 | 0.56 |
| 50 | 7.22 | F 62% | 0.57 | 0.44 | 1.98 | 1.00 |
| 51 | 7.48 | F 76% | 1.77 | 0.74 | 1.10 | 1.21 |
| 52 | 7.52 | F 98% | 2.41 | 1.58 | 0.75 | 1.58 |
| 53 | 7.58 | F 99% | 2.08 | 1.65 | 0.74 | 1.49 |
| 54 | 7.73 | F 88% | 1.11 | 1.00 | 1.96 | 1.36 |
| 55 | 7.75 | F 72% | 0.19 | 0.96 | 0.39 | 0.51 |
| 56 | 7.86 | F 75% | 0.43 | 0.96 | 0.53 | 0.64 |
| 57 | 7.96 | F 99% | 1.39 | 0.63 | 1.02 | 1.02 |
| 58 | 8.21 | F 100% | 2.11 | 1.20 | 0.60 | 1.30 |
| 59 | 8.24 | F 89% | 1.17 | 0.34 | 1.03 | 0.85 |
| 60 | 8.31 | F 100% | 2.11 | 1.17 | 0.54 | 1.28 |
| 61 | 8.43 | F 79% | 0.46 | 0.66 | 1.34 | 0.82 |
| 62 | 8.69 | F 93% | 1.10 | 0.51 | 1.26 | 0.96 |
| 63 | 8.90 | F 76% | 0.68 | 0.20 | 0.72 | 0.53 |
| 64 | 9.10 | F 74% | 0.51 | 0.77 | 0.47 | 0.58 |
| 65 | 9.10 | F 71% | 0.66 | 0.78 | 0.44 | 0.63 |
| 66 | 9.24 | F 65% | 0.71 | 0.54 | 0.23 | 0.49 |
| 67 | 9.39 | F 75% | 0.71 | 0.52 | 0.80 | 0.68 |
| 68 | 9.91 | F 81% | 0.76 | 0.28 | 0.83 | 0.63 |
| 69 | 10.14 | F 72% | 0.92 | 1.04 | 1.01 | 0.99 |
| 70 | 10.19 | F 71% | 1.57 | 1.58 | 0.50 | 1.21 |
| 71 | 10.32 | F 81% | 1.43 | 1.01 | 0.49 | 0.98 |
| 72 | 10.36 | F 78% | 1.41 | 0.95 | 0.49 | 0.95 |
| 73 | 10.38 | F 93% | 0.82 | 0.27 | 1.21 | 0.77 |
| 74 | 10.71 | F 57% | 1.26 | 0.56 | 1.09 | 0.97 |
| 75 | 11.30 | F 84% | 2.76 | 1.33 | 2.62 | 2.24 |
| 76 | 11.41 | F 77% | 2.58 | 1.69 | 0.96 | 1.74 |
| 77 | 11.42 | F 77% | 2.58 | 1.69 | 0.96 | 1.74 |
| 78 | 11.76 | F 70% | 1.52 | 0.58 | 0.89 | 1.00 |
| 79 | 11.85 | F 49% | 1.43 | 0.61 | 1.34 | 1.13 |
| 80 | 12.14 | F 54% | 2.31 | 1.82 | 0.68 | 1.61 |
| 81 | 12.16 | F 53% | 2.28 | 1.76 | 0.63 | 1.56 |
| 82 | 12.42 | F 61% | 1.12 | 0.70 | 0.42 | 0.75 |
| 83 | 12.92 | F 77% | 1.62 | 0.30 | 2.93 | 1.62 |
| 84 | 13.05 | F 87% | 1.12 | 1.02 | 0.51 | 0.89 |
| 85 | 13.39 | F 89% | 0.92 | 0.63 | 0.75 | 0.76 |
| 86 | 13.56 | F 58% | 0.91 | 0.32 | 0.83 | 0.69 |
| 87 | 13.59 | F 90% | 0.90 | 0.30 | 1.17 | 0.79 |
| 88 | 13.62 | F 86% | 0.79 | 0.39 | 0.38 | 0.52 |
| 89 | 14.35 | F 65% | 1.86 | 1.72 | 0.58 | 1.39 |
| 90 | 14.57 | F 70% | 1.72 | 1.41 | 1.25 | 1.46 |

Over the whole mesh, with the branches numbered by frequency at each wave vector:

| Branch | Range (THz) | Mean γ | Its standard deviation | Heat capacity at 300 K (k) | Mostly |
| --- | --- | --- | --- | --- | --- |
| 1 | 0.26 to 1.60 | 2.19 | 0.58 | 0.996 | Cs 74% |
| 2 | 0.29 to 1.63 | 1.96 | 0.67 | 0.996 | Cs 75% |
| 3 | 0.51 to 1.82 | 2.38 | 0.64 | 0.995 | Cs 82% |
| 4 | 1.20 to 1.86 | 2.27 | 0.50 | 0.994 | Cs 81% |
| 5 | 1.47 to 1.89 | 2.31 | 0.44 | 0.993 | Cs 83% |
| 6 | 1.64 to 1.92 | 2.54 | 0.29 | 0.993 | Cs 91% |
| 7 | 1.78 to 1.97 | 2.57 | 0.24 | 0.992 | Cs 93% |
| 8 | 1.86 to 2.04 | 2.50 | 0.24 | 0.992 | Cs 93% |
| 9 | 1.90 to 2.20 | 2.23 | 0.30 | 0.991 | Cs 88% |
| 10 | 1.92 to 2.22 | 2.04 | 0.25 | 0.991 | Cs 85% |
| 11 | 2.00 to 2.31 | 2.09 | 0.17 | 0.990 | Cs 86% |
| 12 | 2.18 to 2.34 | 2.13 | 0.13 | 0.989 | Cs 88% |
| 13 | 2.26 to 2.37 | 2.12 | 0.10 | 0.989 | Cs 89% |
| 14 | 2.31 to 2.40 | 2.10 | 0.09 | 0.988 | Cs 90% |
| 15 | 2.35 to 2.54 | 2.08 | 0.09 | 0.987 | Cs 93% |
| 16 | 2.38 to 2.62 | 2.07 | 0.09 | 0.987 | Cs 92% |
| 17 | 2.42 to 2.74 | 2.08 | 0.08 | 0.986 | Cs 88% |
| 18 | 2.50 to 2.78 | 2.06 | 0.21 | 0.985 | Cs 70% |
| 19 | 2.60 to 3.24 | 2.09 | 0.29 | 0.983 | Cs 48% |
| 20 | 2.65 to 3.36 | 1.94 | 0.24 | 0.981 | Cs 34% |
| 21 | 3.18 to 3.42 | 1.85 | 0.22 | 0.977 | F 35% |
| 22 | 3.29 to 3.45 | 1.91 | 0.19 | 0.976 | F 38% |
| 23 | 3.36 to 3.55 | 1.65 | 0.29 | 0.975 | F 40% |
| 24 | 3.43 to 3.57 | 1.57 | 0.26 | 0.974 | F 42% |
| 25 | 3.48 to 3.65 | 1.50 | 0.21 | 0.973 | F 42% |
| 26 | 3.50 to 3.80 | 1.29 | 0.23 | 0.972 | F 48% |
| 27 | 3.52 to 4.18 | 1.42 | 0.35 | 0.969 | F 48% |
| 28 | 3.74 to 4.21 | 2.12 | 0.18 | 0.966 | F 89% |
| 29 | 3.92 to 4.31 | 2.09 | 0.24 | 0.964 | F 87% |
| 30 | 3.98 to 4.59 | 1.69 | 0.30 | 0.962 | F 68% |
| 31 | 4.49 to 4.70 | 1.27 | 0.32 | 0.956 | F 79% |
| 32 | 4.61 to 4.79 | 1.23 | 0.28 | 0.954 | F 77% |
| 33 | 4.65 to 5.00 | 1.13 | 0.29 | 0.952 | F 81% |
| 34 | 4.75 to 5.02 | 1.10 | 0.20 | 0.950 | F 79% |
| 35 | 4.84 to 5.12 | 1.28 | 0.21 | 0.948 | F 83% |
| 36 | 5.02 to 5.18 | 1.32 | 0.18 | 0.946 | F 87% |
| 37 | 5.04 to 5.46 | 1.10 | 0.27 | 0.943 | F 78% |
| 38 | 5.07 to 5.59 | 1.03 | 0.20 | 0.941 | F 74% |
| 39 | 5.36 to 5.69 | 0.99 | 0.19 | 0.938 | F 74% |
| 40 | 5.50 to 5.82 | 1.16 | 0.16 | 0.935 | F 79% |
| 41 | 5.62 to 6.06 | 0.82 | 0.22 | 0.930 | F 76% |
| 42 | 5.80 to 6.16 | 0.75 | 0.22 | 0.927 | F 79% |
| 43 | 5.92 to 6.28 | 0.82 | 0.19 | 0.924 | F 80% |
| 44 | 6.05 to 6.32 | 0.87 | 0.12 | 0.922 | F 80% |
| 45 | 6.23 to 6.61 | 0.90 | 0.15 | 0.917 | F 84% |
| 46 | 6.45 to 6.82 | 0.76 | 0.15 | 0.912 | F 76% |
| 47 | 6.59 to 6.91 | 0.84 | 0.21 | 0.908 | F 78% |
| 48 | 6.72 to 7.02 | 0.87 | 0.22 | 0.905 | F 77% |
| 49 | 6.81 to 7.12 | 0.90 | 0.23 | 0.902 | F 73% |
| 50 | 7.07 to 7.30 | 1.03 | 0.22 | 0.897 | F 79% |
| 51 | 7.14 to 7.58 | 1.29 | 0.25 | 0.893 | F 86% |
| 52 | 7.25 to 7.62 | 1.12 | 0.24 | 0.890 | F 84% |
| 53 | 7.31 to 7.74 | 1.12 | 0.23 | 0.886 | F 85% |
| 54 | 7.45 to 7.83 | 1.10 | 0.21 | 0.883 | F 84% |
| 55 | 7.70 to 8.01 | 0.81 | 0.19 | 0.878 | F 82% |
| 56 | 7.75 to 8.13 | 0.73 | 0.19 | 0.875 | F 83% |
| 57 | 7.83 to 8.23 | 0.81 | 0.19 | 0.871 | F 85% |
| 58 | 8.15 to 8.32 | 0.93 | 0.20 | 0.867 | F 90% |
| 59 | 8.25 to 8.43 | 0.99 | 0.16 | 0.864 | F 90% |
| 60 | 8.30 to 8.60 | 1.03 | 0.10 | 0.861 | F 94% |
| 61 | 8.37 to 8.66 | 1.03 | 0.10 | 0.858 | F 93% |
| 62 | 8.52 to 8.87 | 0.94 | 0.15 | 0.854 | F 90% |
| 63 | 8.79 to 9.07 | 0.63 | 0.13 | 0.846 | F 77% |
| 64 | 9.07 to 9.35 | 0.70 | 0.06 | 0.838 | F 69% |
| 65 | 9.14 to 9.51 | 0.69 | 0.08 | 0.834 | F 74% |
| 66 | 9.20 to 9.63 | 0.63 | 0.06 | 0.829 | F 73% |
| 67 | 9.42 to 9.70 | 0.67 | 0.06 | 0.824 | F 78% |
| 68 | 9.65 to 9.92 | 0.72 | 0.06 | 0.819 | F 79% |
| 69 | 9.98 to 10.23 | 0.96 | 0.10 | 0.810 | F 84% |
| 70 | 10.02 to 10.32 | 1.04 | 0.10 | 0.806 | F 81% |
| 71 | 10.09 to 10.47 | 1.09 | 0.12 | 0.802 | F 82% |
| 72 | 10.28 to 10.62 | 1.05 | 0.17 | 0.796 | F 80% |
| 73 | 10.39 to 11.15 | 0.90 | 0.09 | 0.787 | F 71% |
| 74 | 10.71 to 11.37 | 1.07 | 0.19 | 0.781 | F 70% |
| 75 | 11.21 to 11.44 | 2.07 | 0.14 | 0.767 | F 79% |
| 76 | 11.42 to 11.60 | 1.80 | 0.11 | 0.759 | F 76% |
| 77 | 11.42 to 11.90 | 1.35 | 0.29 | 0.752 | F 68% |
| 78 | 11.77 to 12.06 | 1.21 | 0.23 | 0.745 | F 64% |
| 79 | 11.87 to 12.24 | 1.20 | 0.18 | 0.740 | F 60% |
| 80 | 12.08 to 12.39 | 1.18 | 0.23 | 0.735 | F 60% |
| 81 | 12.20 to 12.74 | 1.00 | 0.15 | 0.726 | F 64% |
| 82 | 12.30 to 12.93 | 0.99 | 0.17 | 0.718 | F 69% |
| 83 | 12.86 to 13.21 | 1.09 | 0.14 | 0.703 | F 80% |
| 84 | 13.02 to 13.44 | 0.90 | 0.15 | 0.696 | F 75% |
| 85 | 13.33 to 13.50 | 0.66 | 0.08 | 0.690 | F 89% |
| 86 | 13.42 to 13.54 | 0.59 | 0.07 | 0.688 | F 85% |
| 87 | 13.52 to 13.94 | 0.99 | 0.16 | 0.682 | F 63% |
| 88 | 13.62 to 14.16 | 1.18 | 0.21 | 0.674 | F 65% |
| 89 | 13.87 to 14.43 | 1.41 | 0.07 | 0.665 | F 68% |
| 90 | 14.22 to 14.76 | 1.49 | 0.05 | 0.653 | F 73% |

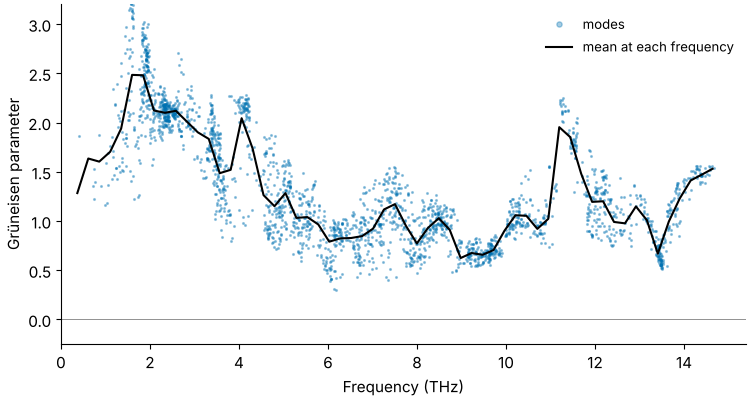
The volume Grüneisen parameters of 2,500 modes of ordering F1-8 picked at random from the mesh, of which 5 lie outside the plot. A positive one softens as the crystal swells. Modes with a negative one hold 0.0% of the heat capacity at 300 K.

#### Expansion to first order

Warming at a fixed cell builds up a thermal pressure, positive in compression, whose slope with temperature is Σ c·γᵢ/V over the modes, where c is a mode's heat capacity. Letting the cell yield turns that into α = S·Σ c·γ/V. At 300 K, Cv = 2.6586 k per atom and V = 15.882 Å³ per atom, so Cv/V = 2.3112 MPa/K.

| Direction | γ, weighted by heat capacity | Thermal pressure's slope (MPa/K) | α (10⁻⁶/K) |
| --- | --- | --- | --- |
| xx | 1.352 | 3.125 | 15.52 |
| yy | 1.415 | 3.271 | 23.57 |
| zz | 1.409 | 3.257 | 23.12 |
| yz | 0.000 | 0.000 | 0.00 |
| xz | −0.018 | −0.041 | −4.02 |
| xy | 0.000 | 0.000 | 0.00 |

The first three add up to a volume coefficient of 62.2×10⁻⁶/K, and the shears are engineering strains. The tensor's principal values are 15.0, 23.6, 23.6×10⁻⁶/K. Zero-point motion alone swells the static cell by 0.94% in volume. The heat capacity at constant pressure adds T·V·α·C·α, which is 0.0694 k per atom at 300 K.

| T (K) | γ = αBV/Cv | α along a (10⁻⁶/K) | along b | along c | α volume | Volume over the static one (%) | Cp (J/(K mol of atoms)) |
| --- | --- | --- | --- | --- | --- | --- | --- |
| 30 | 2.114 | 3.37 | 4.05 | 4.12 | 11.50 | 0.953 | 2.703 |
| 40 | 2.038 | 4.57 | 6.61 | 6.68 | 17.74 | 0.968 | 4.327 |
| 50 | 1.951 | 5.40 | 8.89 | 8.96 | 23.05 | 0.988 | 5.876 |
| 75 | 1.759 | 7.04 | 13.25 | 13.31 | 33.22 | 1.059 | 9.418 |
| 100 | 1.630 | 8.63 | 16.21 | 16.27 | 40.64 | 1.152 | 12.463 |
| 125 | 1.549 | 10.15 | 18.30 | 18.35 | 46.29 | 1.261 | 14.969 |
| 150 | 1.498 | 11.47 | 19.81 | 19.86 | 50.61 | 1.383 | 16.965 |
| 200 | 1.441 | 13.43 | 21.75 | 21.80 | 56.47 | 1.652 | 19.767 |
| 250 | 1.413 | 14.70 | 22.87 | 22.92 | 59.99 | 1.943 | 21.524 |
| 300 | 1.397 | 15.52 | 23.57 | 23.61 | 62.20 | 2.249 | 22.681 |
| 350 | 1.387 | 16.07 | 24.02 | 24.06 | 63.66 | 2.564 | 23.488 |
| 400 | 1.381 | 16.46 | 24.32 | 24.37 | 64.67 | 2.885 | 24.081 |
| 450 | 1.376 | 16.73 | 24.54 | 24.59 | 65.38 | 3.210 | 24.539 |
| 500 | 1.373 | 16.94 | 24.70 | 24.75 | 65.91 | 3.539 | 24.907 |
| 600 | 1.369 | 17.21 | 24.92 | 24.96 | 66.61 | 4.202 | 25.479 |
| 700 | 1.366 | 17.38 | 25.05 | 25.09 | 67.05 | 4.870 | 25.923 |
| 800 | 1.365 | 17.49 | 25.14 | 25.18 | 67.34 | 5.542 | 26.295 |

Under 30 K the mesh is too coarse for the few modes that count. By 900 K the strain from warming has passed 1.7% in the mean or 3% in one direction, and a theory of first order gives no value.

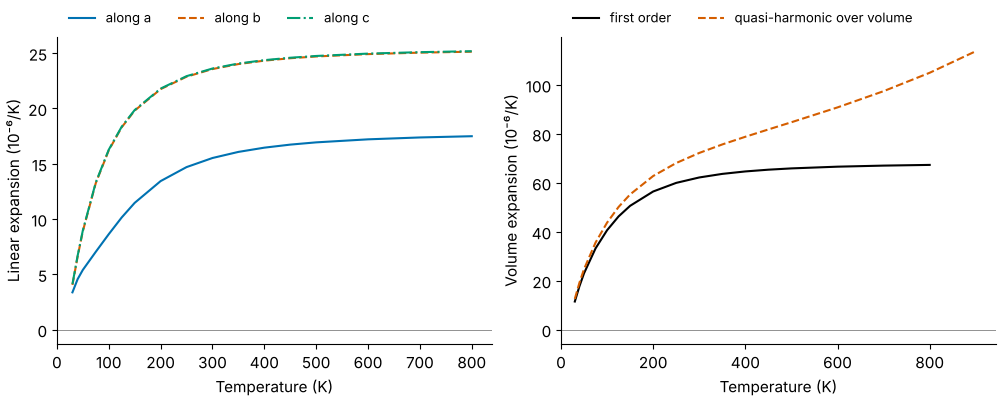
The coefficients of thermal expansion of ordering F1-8, along the conventional cell's axes to first order (left) and of its volume (right). The first-order curves end before the strain from warming passes 1.7% in the mean or 3% in one direction. The quasi-harmonic curve ends where its least free energy leaves the volumes in the fit, or at 1,000 K.

#### The quasi-harmonic approximation over volume

At each of these volumes the cell's shape and the atoms were relaxed in the static potential, and the phonons were calculated again. Energies are in meV per atom, the static one being measured from the static minimum.

| Change (%) | Volume (Å³/atom) | Static energy | Static pressure (GPa) | Lowest mode (THz) | Mean (THz) | Phonons' free energy at 0 K | 300 K | 600 K | 900 K | In the fit |
| --- | --- | --- | --- | --- | --- | --- | --- | --- | --- | --- |
| −3.5 | 15.326 | 3.39 | 2.023 | 0.28 | 7.127 | 44.21 | 1.10 | −113.28 | −266.52 | yes |
| −2.0 | 15.564 | 1.07 | 1.103 | 0.27 | 7.002 | 43.44 | −0.66 | −116.55 | −271.34 | yes |
| −1.0 | 15.723 | 0.26 | 0.535 | 0.26 | 6.922 | 42.94 | −1.82 | −118.71 | −274.54 | yes |
| 0.0 | 15.882 | 0.00 | 0.000 | 0.26 | 6.843 | 42.45 | −2.99 | −120.87 | −277.74 | yes |
| 1.0 | 16.041 | 0.25 | −0.504 | 0.26 | 6.765 | 41.97 | −4.14 | −123.03 | −280.94 | yes |
| 2.0 | 16.200 | 0.99 | −0.977 | 0.25 | 6.690 | 41.50 | −5.29 | −125.18 | −284.12 | yes |
| 3.5 | 16.438 | 2.94 | −1.636 | 0.23 | 6.579 | 40.81 | −7.01 | −128.42 | −288.92 | yes |
| 5.0 | 16.676 | 5.82 | −2.236 | 0.22 | 6.471 | 40.14 | −8.75 | −131.71 | −293.79 | yes |
| 7.0 | 16.994 | 10.98 | −2.953 | 0.21 | 6.332 | 39.28 | −11.09 | −136.13 | −300.36 | yes |
| 9.5 | 17.391 | 19.28 | −3.727 | 0.20 | 6.164 | 38.24 | −14.06 | −141.79 | −308.77 | yes |

The static energy is fitted by a third-order Birch–Murnaghan curve, which gives the calculated pressures within 0.01 GPa, and the phonons' free energy by a parabola, which misses it at 300 K by at most 0.026 meV per atom. Their sum F is least at the equilibrium volume. There B = V·∂²F/∂V², α = (∂s/∂V)/B with s the entropy, and Cp = Cv + T·V·B·α².

| T (K) | Volume (Å³/atom) | B (GPa) | α volume (10⁻⁶/K) | The same to first order | Cp (J/(K mol of atoms)) |
| --- | --- | --- | --- | --- | --- |
| 0 | 16.0332 | 50.3 | 0.0 | 0.0 | 0.000 |
| 50 | 16.0409 | 50.1 | 24.7 | 23.0 | 5.997 |
| 75 | 16.0533 | 49.8 | 35.6 | 33.2 | 9.557 |
| 100 | 16.0693 | 49.4 | 43.7 | 40.6 | 12.621 |
| 125 | 16.0884 | 49.0 | 50.2 | 46.3 | 15.141 |
| 150 | 16.1096 | 48.5 | 55.3 | 50.6 | 17.148 |
| 200 | 16.1571 | 47.6 | 62.8 | 56.5 | 19.965 |
| 250 | 16.2102 | 46.6 | 68.1 | 60.0 | 21.741 |
| 300 | 16.2675 | 45.6 | 72.2 | 62.2 | 22.927 |
| 350 | 16.3279 | 44.6 | 75.7 | 63.7 | 23.774 |
| 400 | 16.3909 | 43.5 | 78.8 | 64.7 | 24.419 |
| 450 | 16.4570 | 42.5 | 81.8 | 65.4 | 24.944 |
| 500 | 16.5256 | 41.4 | 84.8 | 65.9 | 25.393 |
| 600 | 16.6712 | 39.2 | 90.8 | 66.6 | 26.178 |
| 700 | 16.8291 | 36.9 | 97.5 | 67.0 | 26.912 |
| 800 | 17.0000 | 34.6 | 105.0 | 67.3 | 27.674 |
| 900 | 17.1868 | 32.2 | 113.8 | none | 28.520 |

By 1000 K the least free energy has left the volumes in the fit, and no value is given.

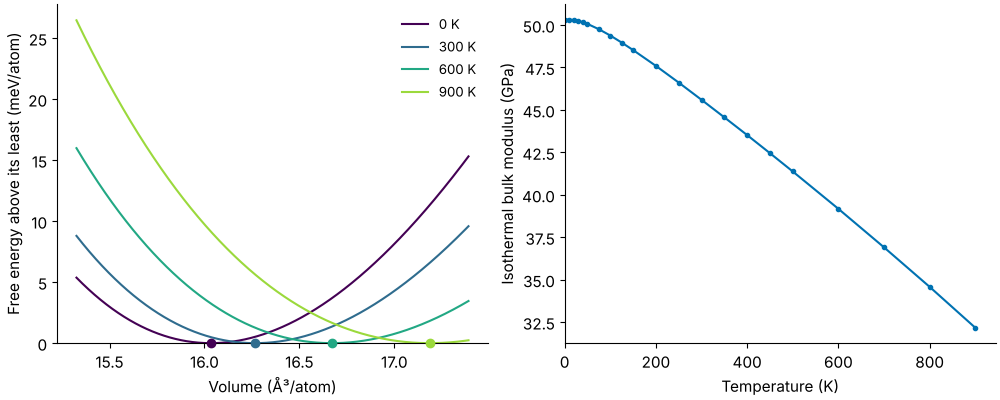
The fitted quasi-harmonic free energy of ordering F1-8 against volume, each curve measured from its own lowest value, with a dot on each minimum that lies inside the range (left). The bulk modulus is the curvature at the minimum (right).

#### Error bars

The first-order calculation was repeated with a supercell of 1110 atoms, a mesh of 8×6×4 and strains of ±1.0%. Its lowest mode is 0.37 THz. At 300 K the two runs give the following.

| Run | α along a (10⁻⁶/K) | along b | along c | α volume | γ = αBV/Cv | Static B (GPa) | Cp (J/(K mol of atoms)) | Entropy (J/(K mol of atoms)) |
| --- | --- | --- | --- | --- | --- | --- | --- | --- |
| Main | 15.52 | 23.57 | 23.61 | 62.20 | 1.40 | 51.90 | 22.68 | 29.02 |
| Repeated | 15.62 | 23.53 | 23.59 | 62.22 | 1.40 | 51.93 | 22.68 | 29.02 |

The fit over volume was repeated without an outer volume.

| Fit | B (GPa) | α volume (10⁻⁶/K) |
| --- | --- | --- |
| All volumes | 45.60 | 72.22 |
| Without the smallest | 45.49 | 72.19 |
| Without the largest | 45.88 | 71.55 |

The potential was tested against r²SCAN+rVV10 (with 1 of the cell's spins up and 1 down, and U = 2.60 eV on Ni, from the calculation of U) in a cell of 30 atoms of ordering F1-8, at rest and with every atom moved at random by about 0.06 Å along each axis, one way and then the opposite way. The part of the forces that changes sign is harmonic, and the part that keeps its sign is anharmonic.

| Part | DFT's rms force (eV/Å) | The potential's over DFT's, by least squares | Rms miss |
| --- | --- | --- | --- |
| Harmonic | 0.4509 | 0.98 | 4% |
| Anharmonic | 0.1227 | 0.99 | 3% |

Scaling each set of constants to match DFT gives a further row. The expansion goes as the cubic constants over the square of the harmonic ones, γ as their plain ratio, B as the harmonic ones, and the entropy as −1.5R times their logarithm.

| Value | Source | Arithmetic | Change |
| --- | --- | --- | --- |
| Volume expansion, first order (10⁻⁶/K) | supercell, mesh and strain | 62.22 − 62.20 | 0.02 |
| Volume expansion, first order (10⁻⁶/K) | the two theories | 72.22 − 62.20 | 10.02 |
| Volume expansion, first order (10⁻⁶/K) | the potential against DFT | 62.20 × (0.98²/0.99 − 1) | −1.86 |
| Volume expansion, quasi-harmonic over volume (10⁻⁶/K) | the two theories | 62.20 − 72.22 | −10.02 |
| Volume expansion, quasi-harmonic over volume (10⁻⁶/K) | the fit's range | 71.55 − 72.22 | −0.67 |
| Volume expansion, quasi-harmonic over volume (10⁻⁶/K) | the potential against DFT | 72.22 × (0.98²/0.99 − 1) | −2.16 |
| Grüneisen parameter, αBV/Cv | supercell, mesh and strain | 1.40 − 1.40 | 0.00 |
| Grüneisen parameter, αBV/Cv | the two theories | 10.02 × 0.0225, which is BV/Cv in 10⁶ K | 0.23 |
| Grüneisen parameter, αBV/Cv | the potential against DFT | 1.40 × (0.98/0.99 − 1) | −0.01 |
| Cp (J/(K mol of atoms)) | supercell, mesh and strain | 22.68 − 22.68 | 0.00 |
| Cp (J/(K mol of atoms)) | the expansion's bar | 2 × 10.19/62.20 × 0.58, which is Cp − Cv | 0.19 |
| Vibrational entropy (J/(K mol of atoms)) | supercell, mesh and strain | 29.02 − 29.02 | 0.00 |
| Vibrational entropy (J/(K mol of atoms)) | the potential against DFT | 1.5R × ln 0.98 | −0.25 |
| Static bulk modulus (GPa) | supercell, mesh and strain | 51.93 − 51.90 | 0.03 |
| Static bulk modulus (GPa) | the potential against DFT | 51.90 × (1/0.98 − 1) | 1.06 |
| Bulk modulus, quasi-harmonic over volume (GPa) | the fit's range | 45.88 − 45.60 | 0.28 |
| Bulk modulus, quasi-harmonic over volume (GPa) | the potential against DFT | 45.60 × (1/0.98 − 1) | 0.93 |

A value's bar is the root of the sum of the squares of its changes, and at least one in the last place that is printed.

### Ordering S5

The ordering (P2_1/m, 30 atoms) was taken from DFT and relaxed again in the learned potential, since phonons need a structure at rest in the forces that are used. Its volume went from 15.885 to 15.886 Å³ per atom, a change of 0.0%, and the furthest that an atom moved within the cell was 0.012 Å. The conventional cell is then a = 8.185, b = 6.102 and c = 10.211 Å, with α = 90.0°, β = 110.9° and γ = 90.0°.

The force constants come from moving each of the 30 atoms of the primitive cell by ±0.02 Å along three axes, in a supercell of 2790 atoms. On a mesh of 10×8×6 wave vectors, which avoids Γ, the frequencies reach 14.79 THz and average 6.84 THz. The lowest is 0.29 THz, so none is imaginary.

The mesh's modes are spread as follows, per atom of the crystal. Each mode is divided among the elements by their shares of its kinetic energy.

| Frequency (THz) | All | F | Mg | Ni | Zn | Cs |
| --- | --- | --- | --- | --- | --- | --- |
| 0.00 to 0.49 | 0.0012 | 0.0003 | 0.0000 | 0.0001 | 0.0001 | 0.0007 |
| 0.49 to 0.99 | 0.0104 | 0.0022 | 0.0003 | 0.0008 | 0.0009 | 0.0062 |
| 0.99 to 1.48 | 0.0442 | 0.0070 | 0.0009 | 0.0028 | 0.0027 | 0.0308 |
| 1.48 to 1.97 | 0.2122 | 0.0127 | 0.0015 | 0.0063 | 0.0049 | 0.1868 |
| 1.97 to 2.46 | 0.2439 | 0.0139 | 0.0015 | 0.0066 | 0.0055 | 0.2163 |
| 2.46 to 2.96 | 0.1303 | 0.0175 | 0.0022 | 0.0078 | 0.0092 | 0.0936 |
| 2.96 to 3.45 | 0.1114 | 0.0410 | 0.0022 | 0.0188 | 0.0203 | 0.0291 |
| 3.45 to 3.94 | 0.1400 | 0.0668 | 0.0039 | 0.0324 | 0.0126 | 0.0243 |
| 3.94 to 4.44 | 0.1019 | 0.0808 | 0.0043 | 0.0013 | 0.0115 | 0.0039 |
| 4.44 to 4.93 | 0.1324 | 0.1015 | 0.0036 | 0.0037 | 0.0206 | 0.0029 |
| 4.93 to 5.42 | 0.1265 | 0.1029 | 0.0052 | 0.0047 | 0.0125 | 0.0012 |
| 5.42 to 5.92 | 0.1121 | 0.0859 | 0.0055 | 0.0069 | 0.0127 | 0.0010 |
| 5.92 to 6.41 | 0.1078 | 0.0862 | 0.0025 | 0.0051 | 0.0135 | 0.0004 |
| 6.41 to 6.90 | 0.1087 | 0.0818 | 0.0026 | 0.0043 | 0.0197 | 0.0004 |
| 6.90 to 7.39 | 0.1290 | 0.1024 | 0.0048 | 0.0058 | 0.0156 | 0.0004 |
| 7.39 to 7.89 | 0.1140 | 0.0934 | 0.0068 | 0.0072 | 0.0064 | 0.0002 |
| 7.89 to 8.38 | 0.1453 | 0.1283 | 0.0061 | 0.0066 | 0.0040 | 0.0002 |
| 8.38 to 8.87 | 0.1125 | 0.1007 | 0.0067 | 0.0025 | 0.0026 | 0.0001 |
| 8.87 to 9.37 | 0.0711 | 0.0528 | 0.0118 | 0.0030 | 0.0034 | 0.0001 |
| 9.37 to 9.86 | 0.1032 | 0.0807 | 0.0155 | 0.0022 | 0.0046 | 0.0002 |
| 9.86 to 10.35 | 0.1036 | 0.0855 | 0.0057 | 0.0086 | 0.0037 | 0.0001 |
| 10.35 to 10.85 | 0.0831 | 0.0592 | 0.0139 | 0.0069 | 0.0029 | 0.0001 |
| 10.85 to 11.34 | 0.0439 | 0.0347 | 0.0043 | 0.0028 | 0.0020 | 0.0000 |
| 11.34 to 11.83 | 0.0874 | 0.0632 | 0.0112 | 0.0109 | 0.0021 | 0.0001 |
| 11.83 to 12.32 | 0.0904 | 0.0547 | 0.0223 | 0.0117 | 0.0016 | 0.0001 |
| 12.32 to 12.82 | 0.0581 | 0.0387 | 0.0118 | 0.0061 | 0.0014 | 0.0001 |
| 12.82 to 13.31 | 0.0551 | 0.0417 | 0.0092 | 0.0033 | 0.0008 | 0.0001 |
| 13.31 to 13.80 | 0.1346 | 0.1032 | 0.0183 | 0.0118 | 0.0011 | 0.0002 |
| 13.80 to 14.30 | 0.0631 | 0.0429 | 0.0119 | 0.0073 | 0.0008 | 0.0001 |
| 14.30 to 14.79 | 0.0226 | 0.0174 | 0.0036 | 0.0014 | 0.0003 | 0.0000 |

#### Heat capacity and entropy

With x = hν/kT, a mode adds k·x²eˣ/(eˣ − 1)² to the heat capacity, k[x/(eˣ − 1) − ln(1 − e⁻ˣ)] to the entropy, and hν/2 + kT ln(1 − e⁻ˣ) to the free energy. These are averaged over the mesh, and given per atom. The mean square frequency is 61.25 THz², which corresponds to a Debye temperature of (h/k)·√(5⟨ν²⟩/3) = 485 K.

| T (K) | Free energy (meV) | Energy (meV) | Entropy (k) | Cv (k) | Cv (J/(g K)) |
| --- | --- | --- | --- | --- | --- |
| 0 | 42.42 | 42.42 | 0.0000 | 0.0000 | 0.0000 |
| 30 | 42.33 | 42.67 | 0.1316 | 0.3251 | 0.0565 |
| 40 | 42.17 | 43.04 | 0.2519 | 0.5198 | 0.0903 |
| 50 | 41.90 | 43.57 | 0.3880 | 0.7053 | 0.1225 |
| 75 | 40.67 | 45.55 | 0.7558 | 1.1280 | 0.1959 |
| 100 | 38.63 | 48.38 | 1.1314 | 1.4897 | 0.2587 |
| 125 | 35.80 | 51.92 | 1.4968 | 1.7850 | 0.3100 |
| 150 | 32.20 | 56.03 | 1.8437 | 2.0182 | 0.3505 |
| 200 | 22.87 | 65.48 | 2.4723 | 2.3399 | 0.4064 |
| 250 | 11.01 | 76.01 | 3.0172 | 2.5355 | 0.4404 |
| 300 | −3.03 | 87.22 | 3.4912 | 2.6590 | 0.4618 |
| 350 | −18.99 | 98.87 | 3.9076 | 2.7405 | 0.4760 |
| 400 | −36.64 | 110.80 | 4.2774 | 2.7966 | 0.4857 |
| 450 | −55.79 | 122.94 | 4.6093 | 2.8367 | 0.4927 |
| 500 | −76.31 | 135.23 | 4.9097 | 2.8661 | 0.4978 |
| 600 | −120.95 | 160.12 | 5.4361 | 2.9056 | 0.5046 |
| 700 | −169.78 | 185.27 | 5.8860 | 2.9299 | 0.5089 |
| 800 | −222.23 | 210.59 | 6.2783 | 2.9460 | 0.5117 |
| 900 | −277.86 | 236.03 | 6.6260 | 2.9572 | 0.5136 |
| 1000 | −336.32 | 261.55 | 6.9380 | 2.9652 | 0.5150 |

#### Stiffness

The cell was strained by ±0.6% in each of the six Voigt directions, with shears as engineering strains, and its atoms were relaxed each time. x, y and z are the Cartesian axes in which the conventional cell's unit vectors are a = (1.000, 0.000, 0.000), b = (0.000, 1.000, 0.000), c = (−0.356, 0.000, 0.934). Stresses are in GPa, and positive in tension.

| Strain | xx | yy | zz | yz | xz | xy | Energy (meV/atom) | Largest shift (Å) |
| --- | --- | --- | --- | --- | --- | --- | --- | --- |
| +xx | 0.602 | 0.178 | 0.214 | 0.000 | −0.066 | 0.000 | 0.182 | 0.005 |
| −xx | −0.626 | −0.188 | −0.223 | 0.000 | 0.063 | 0.000 | 0.187 | 0.005 |
| +yy | 0.179 | 0.499 | 0.197 | 0.000 | 0.011 | 0.000 | 0.152 | 0.007 |
| −yy | −0.188 | −0.522 | −0.205 | 0.000 | −0.011 | 0.000 | 0.156 | 0.007 |
| +zz | 0.214 | 0.196 | 0.491 | 0.000 | −0.001 | 0.000 | 0.149 | 0.009 |
| −zz | −0.223 | −0.206 | −0.516 | 0.000 | 0.002 | 0.000 | 0.154 | 0.009 |
| +yz | −0.001 | −0.001 | −0.002 | 0.152 | 0.000 | 0.002 | 0.047 | 0.004 |
| −yz | −0.001 | −0.001 | −0.002 | −0.152 | 0.000 | −0.002 | 0.047 | 0.004 |
| +xz | −0.065 | 0.010 | −0.003 | 0.000 | 0.184 | 0.000 | 0.057 | 0.005 |
| −xz | 0.063 | −0.012 | 0.000 | 0.000 | −0.184 | 0.000 | 0.057 | 0.005 |
| +xy | −0.002 | −0.002 | −0.001 | 0.003 | 0.000 | 0.146 | 0.045 | 0.006 |
| −xy | −0.002 | −0.002 | −0.001 | −0.002 | 0.000 | −0.146 | 0.045 | 0.006 |

Each column of the stiffness is the difference between two such stresses over 0.012. So C₁₁ = (0.602 − (−0.626))/0.012 = 102.3 GPa. Making the matrix symmetric and giving it the relaxed structure's symmetry changes no entry by more than 0.1 GPa.

| C (GPa) | xx | yy | zz | yz | xz | xy |
| --- | --- | --- | --- | --- | --- | --- |
| xx | 102.3 | 30.5 | 36.4 | 0.0 | −10.7 | 0.0 |
| yy | 30.5 | 85.1 | 33.5 | 0.0 | 1.8 | 0.0 |
| zz | 36.4 | 33.5 | 83.9 | 0.0 | −0.3 | 0.0 |
| yz | 0.0 | 0.0 | 0.0 | 25.3 | 0.0 | 0.4 |
| xz | −10.7 | 1.8 | −0.3 | 0.0 | 30.6 | 0.0 |
| xy | 0.0 | 0.0 | 0.0 | 0.4 | 0.0 | 24.4 |

Its least eigenvalue is 24.3 GPa, so it resists every strain. Its inverse is the compliance S, and one over the sum of S's upper left nine entries is the static bulk modulus under even pressure, 51.9 GPa.

#### Grüneisen parameters

The force constants were calculated again in each of the twelve strained cells. A mode with eigenvector e and angular frequency ω then has γᵢ = −⟨e|∂D/∂εᵢ|e⟩/(2ω²) = −∂ln ω/∂εᵢ, where D is the dynamical matrix, and its volume parameter is the mean of γ along x, y and z. The optical modes at Γ are these. Each tensor is given the relaxed structure's symmetry, since a supercell can have less. Modes within 0.005 THz share their mean. No separate long-range electric term is added to the phonons, so the splitting of longitudinal from transverse optical modes is missing at Γ and rough near it.

| Mode | THz | Mostly | γ xx | γ yy | γ zz | γ volume |
| --- | --- | --- | --- | --- | --- | --- |
| 4 | 1.60 | Cs 96% | 4.29 | 1.77 | 2.87 | 2.98 |
| 5 | 1.88 | Cs 98% | 4.01 | 1.51 | 1.94 | 2.49 |
| 6 | 1.91 | Cs 99% | 2.34 | 2.14 | 3.81 | 2.76 |
| 7 | 1.93 | Cs 67% | 1.09 | 1.74 | 1.56 | 1.46 |
| 8 | 1.96 | Cs 91% | 1.21 | 2.89 | 2.34 | 2.15 |
| 9 | 1.97 | Cs 88% | 4.77 | 2.33 | 2.82 | 3.31 |
| 10 | 2.13 | Cs 78% | 1.88 | 1.88 | 1.96 | 1.91 |
| 11 | 2.13 | Cs 79% | 1.88 | 1.88 | 1.96 | 1.91 |
| 12 | 2.18 | Cs 99% | 3.42 | 1.89 | 2.10 | 2.47 |
| 13 | 2.31 | Cs 95% | 1.85 | 3.24 | 1.25 | 2.11 |
| 14 | 2.32 | Cs 86% | 1.77 | 2.14 | 1.97 | 1.96 |
| 15 | 2.41 | Cs 98% | 1.60 | 2.21 | 2.11 | 1.97 |
| 16 | 2.41 | Cs 98% | 1.60 | 2.21 | 2.11 | 1.97 |
| 17 | 2.56 | Cs 68% | 3.60 | 1.87 | 2.73 | 2.73 |
| 18 | 2.64 | Cs 76% | 1.04 | 1.22 | 3.71 | 1.99 |
| 19 | 2.70 | Cs 84% | 2.42 | 1.67 | 2.93 | 2.34 |
| 20 | 3.02 | Cs 37% | 2.98 | 1.89 | 1.71 | 2.20 |
| 21 | 3.14 | F 40% | 0.98 | 2.11 | 0.70 | 1.26 |
| 22 | 3.36 | F 38% | 0.94 | 2.60 | 2.31 | 1.95 |
| 23 | 3.36 | F 41% | 0.94 | 2.60 | 2.31 | 1.95 |
| 24 | 3.49 | F 41% | 0.33 | 1.16 | 2.83 | 1.44 |
| 25 | 3.58 | F 35% | 1.29 | 3.35 | 1.35 | 2.00 |
| 26 | 3.59 | Ni 46% | 0.80 | 0.98 | 2.22 | 1.33 |
| 27 | 3.68 | F 66% | 1.17 | 2.98 | 1.04 | 1.73 |
| 28 | 4.07 | F 100% | 1.22 | 3.03 | 2.61 | 2.29 |
| 29 | 4.19 | F 94% | 0.99 | 2.41 | 2.82 | 2.07 |
| 30 | 4.23 | F 65% | 1.78 | 1.03 | 2.53 | 1.78 |
| 31 | 4.48 | F 85% | 1.14 | 0.75 | 0.27 | 0.72 |
| 32 | 4.53 | F 100% | 0.28 | 2.31 | 1.84 | 1.48 |
| 33 | 4.64 | Zn 56% | 0.73 | 0.89 | 1.40 | 1.01 |
| 34 | 4.84 | F 79% | 1.81 | 0.61 | 1.01 | 1.15 |
| 35 | 5.00 | F 62% | 0.92 | 2.62 | 1.43 | 1.66 |
| 36 | 5.13 | F 88% | 0.80 | 2.46 | 1.58 | 1.61 |
| 37 | 5.40 | F 88% | 1.14 | 0.95 | 1.64 | 1.24 |
| 38 | 5.40 | F 64% | 0.54 | 0.40 | 0.54 | 0.49 |
| 39 | 5.49 | F 75% | 0.60 | 0.74 | 0.76 | 0.70 |
| 40 | 5.68 | F 88% | 0.72 | 2.73 | 0.92 | 1.46 |
| 41 | 5.74 | F 99% | 1.04 | 0.78 | 1.50 | 1.11 |
| 42 | 5.96 | F 64% | 0.62 | 0.36 | 0.82 | 0.60 |
| 43 | 6.08 | F 94% | 0.34 | 1.24 | 1.12 | 0.90 |
| 44 | 6.32 | F 80% | 0.36 | 0.71 | 0.27 | 0.45 |
| 45 | 6.40 | F 77% | 0.37 | 0.16 | 0.84 | 0.46 |
| 46 | 6.74 | F 96% | 0.90 | 1.21 | 1.39 | 1.17 |
| 47 | 6.77 | F 57% | 0.40 | 1.51 | 0.67 | 0.86 |
| 48 | 6.78 | Zn 62% | 0.76 | 0.73 | 0.67 | 0.72 |
| 49 | 6.82 | F 77% | 0.55 | 0.54 | 0.71 | 0.60 |
| 50 | 7.05 | F 92% | 1.66 | 1.88 | 1.45 | 1.67 |
| 51 | 7.33 | F 89% | 1.25 | 0.63 | 1.05 | 0.98 |
| 52 | 7.48 | F 78% | 0.43 | 1.42 | 0.93 | 0.93 |
| 53 | 7.64 | F 90% | 1.93 | 0.60 | 1.22 | 1.25 |
| 54 | 7.80 | F 96% | 1.10 | 0.75 | 0.88 | 0.91 |
| 55 | 7.80 | F 81% | 1.10 | 0.75 | 0.88 | 0.91 |
| 56 | 7.80 | F 75% | 1.10 | 0.75 | 0.88 | 0.91 |
| 57 | 7.96 | F 99% | 1.46 | 1.15 | 1.05 | 1.22 |
| 58 | 7.97 | F 97% | 1.46 | 1.15 | 1.05 | 1.22 |
| 59 | 8.25 | F 67% | 0.73 | 0.53 | 0.81 | 0.69 |
| 60 | 8.34 | F 96% | 1.73 | 0.72 | 1.14 | 1.20 |
| 61 | 8.45 | F 83% | 1.42 | 0.51 | 1.00 | 0.98 |
| 62 | 8.47 | F 97% | 0.81 | 0.98 | 1.00 | 0.93 |
| 63 | 8.68 | F 77% | 0.10 | 0.59 | 0.26 | 0.31 |
| 64 | 9.12 | F 74% | 0.73 | 0.62 | 0.54 | 0.63 |
| 65 | 9.28 | F 73% | 0.72 | 0.28 | 0.65 | 0.55 |
| 66 | 9.35 | F 83% | 0.73 | 0.50 | 0.66 | 0.63 |
| 67 | 9.59 | F 78% | 1.10 | 0.89 | 0.57 | 0.85 |
| 68 | 9.84 | F 74% | 0.36 | 0.58 | 0.79 | 0.58 |
| 69 | 9.90 | F 97% | 1.47 | 0.64 | 0.47 | 0.86 |
| 70 | 10.20 | F 72% | 1.00 | 1.16 | 1.15 | 1.10 |
| 71 | 10.28 | F 74% | 2.12 | 0.40 | 0.90 | 1.14 |
| 72 | 10.64 | F 53% | 1.18 | 1.01 | 0.72 | 0.97 |
| 73 | 10.79 | F 59% | 1.55 | 0.57 | 1.25 | 1.12 |
| 74 | 10.91 | F 92% | 2.16 | 2.71 | 2.66 | 2.51 |
| 75 | 11.03 | F 92% | 1.29 | 0.72 | 1.24 | 1.09 |
| 76 | 11.40 | F 79% | 2.55 | 0.89 | 1.71 | 1.72 |
| 77 | 11.56 | F 75% | 1.89 | 1.20 | 0.88 | 1.33 |
| 78 | 11.71 | F 60% | 0.99 | 0.62 | 1.09 | 0.90 |
| 79 | 12.10 | F 49% | 1.20 | 0.67 | 0.53 | 0.80 |
| 80 | 12.20 | F 74% | 1.39 | 0.29 | 0.84 | 0.84 |
| 81 | 12.22 | F 61% | 1.71 | 2.76 | 1.97 | 2.15 |
| 82 | 12.24 | F 57% | 1.98 | 0.88 | 1.10 | 1.32 |
| 83 | 12.61 | F 61% | 0.66 | 0.67 | 0.71 | 0.68 |
| 84 | 13.11 | F 82% | 1.10 | 1.20 | 0.93 | 1.08 |
| 85 | 13.47 | F 97% | 0.74 | 0.46 | 0.46 | 0.55 |
| 86 | 13.48 | F 68% | 1.34 | 0.74 | 0.88 | 0.99 |
| 87 | 13.58 | F 64% | 1.47 | 0.37 | 0.82 | 0.89 |
| 88 | 13.68 | F 84% | 1.57 | 0.38 | 0.86 | 0.94 |
| 89 | 13.93 | F 74% | 1.15 | 1.78 | 1.21 | 1.38 |
| 90 | 14.60 | F 77% | 1.78 | 1.20 | 1.44 | 1.47 |

Over the whole mesh, with the branches numbered by frequency at each wave vector:

| Branch | Range (THz) | Mean γ | Its standard deviation | Heat capacity at 300 K (k) | Mostly |
| --- | --- | --- | --- | --- | --- |
| 1 | 0.29 to 1.61 | 2.16 | 0.56 | 0.997 | Cs 74% |
| 2 | 0.31 to 1.62 | 2.01 | 0.69 | 0.996 | Cs 75% |
| 3 | 0.54 to 1.84 | 2.35 | 0.61 | 0.995 | Cs 81% |
| 4 | 1.30 to 1.86 | 2.25 | 0.48 | 0.994 | Cs 82% |
| 5 | 1.53 to 1.90 | 2.42 | 0.35 | 0.993 | Cs 86% |
| 6 | 1.64 to 1.94 | 2.43 | 0.34 | 0.993 | Cs 89% |
| 7 | 1.75 to 1.98 | 2.56 | 0.25 | 0.992 | Cs 92% |
| 8 | 1.81 to 2.04 | 2.51 | 0.32 | 0.992 | Cs 91% |
| 9 | 1.90 to 2.16 | 2.20 | 0.31 | 0.991 | Cs 88% |
| 10 | 1.97 to 2.23 | 2.08 | 0.25 | 0.991 | Cs 86% |
| 11 | 2.01 to 2.31 | 2.09 | 0.16 | 0.990 | Cs 86% |
| 12 | 2.18 to 2.34 | 2.12 | 0.12 | 0.989 | Cs 88% |
| 13 | 2.25 to 2.40 | 2.12 | 0.09 | 0.989 | Cs 89% |
| 14 | 2.31 to 2.41 | 2.10 | 0.11 | 0.988 | Cs 90% |
| 15 | 2.35 to 2.60 | 2.09 | 0.09 | 0.987 | Cs 92% |
| 16 | 2.40 to 2.62 | 2.06 | 0.09 | 0.987 | Cs 93% |
| 17 | 2.43 to 2.73 | 2.11 | 0.09 | 0.986 | Cs 86% |
| 18 | 2.48 to 2.77 | 2.04 | 0.16 | 0.985 | Cs 69% |
| 19 | 2.60 to 3.09 | 2.13 | 0.27 | 0.983 | Cs 51% |
| 20 | 2.79 to 3.28 | 1.88 | 0.24 | 0.980 | Cs 36% |
| 21 | 3.18 to 3.41 | 1.68 | 0.25 | 0.977 | F 36% |
| 22 | 3.27 to 3.45 | 1.82 | 0.22 | 0.976 | F 38% |
| 23 | 3.35 to 3.54 | 1.63 | 0.29 | 0.975 | F 41% |
| 24 | 3.37 to 3.58 | 1.61 | 0.26 | 0.974 | F 40% |
| 25 | 3.47 to 3.65 | 1.48 | 0.24 | 0.973 | F 42% |
| 26 | 3.51 to 3.79 | 1.43 | 0.25 | 0.972 | F 43% |
| 27 | 3.72 to 4.17 | 1.91 | 0.21 | 0.968 | F 74% |
| 28 | 3.77 to 4.20 | 1.99 | 0.29 | 0.966 | F 83% |
| 29 | 3.91 to 4.39 | 1.91 | 0.32 | 0.964 | F 81% |
| 30 | 4.00 to 4.55 | 1.70 | 0.36 | 0.962 | F 71% |
| 31 | 4.48 to 4.70 | 1.08 | 0.33 | 0.957 | F 78% |
| 32 | 4.53 to 4.75 | 1.26 | 0.33 | 0.955 | F 77% |
| 33 | 4.64 to 4.94 | 1.21 | 0.31 | 0.953 | F 75% |
| 34 | 4.79 to 5.01 | 1.17 | 0.23 | 0.950 | F 78% |
| 35 | 4.88 to 5.11 | 1.29 | 0.25 | 0.948 | F 82% |
| 36 | 5.04 to 5.20 | 1.38 | 0.20 | 0.946 | F 88% |
| 37 | 5.08 to 5.44 | 1.08 | 0.26 | 0.943 | F 79% |
| 38 | 5.13 to 5.61 | 1.04 | 0.19 | 0.940 | F 74% |
| 39 | 5.40 to 5.67 | 0.98 | 0.23 | 0.937 | F 74% |
| 40 | 5.47 to 5.77 | 1.12 | 0.19 | 0.935 | F 80% |
| 41 | 5.69 to 6.12 | 0.87 | 0.18 | 0.930 | F 77% |
| 42 | 5.76 to 6.13 | 0.74 | 0.18 | 0.928 | F 78% |
| 43 | 5.98 to 6.23 | 0.81 | 0.15 | 0.924 | F 79% |
| 44 | 6.11 to 6.41 | 0.80 | 0.20 | 0.921 | F 83% |
| 45 | 6.34 to 6.57 | 0.90 | 0.10 | 0.916 | F 81% |
| 46 | 6.45 to 6.74 | 0.82 | 0.17 | 0.912 | F 78% |
| 47 | 6.49 to 6.93 | 0.74 | 0.15 | 0.909 | F 69% |
| 48 | 6.63 to 7.05 | 0.82 | 0.21 | 0.905 | F 76% |
| 49 | 6.84 to 7.24 | 1.08 | 0.29 | 0.900 | F 78% |
| 50 | 7.04 to 7.28 | 1.18 | 0.31 | 0.898 | F 80% |
| 51 | 7.19 to 7.49 | 1.12 | 0.23 | 0.893 | F 82% |
| 52 | 7.31 to 7.57 | 1.15 | 0.19 | 0.891 | F 81% |
| 53 | 7.40 to 7.77 | 1.18 | 0.15 | 0.886 | F 84% |
| 54 | 7.53 to 7.81 | 0.98 | 0.13 | 0.883 | F 80% |
| 55 | 7.69 to 8.05 | 0.82 | 0.23 | 0.878 | F 81% |
| 56 | 7.81 to 8.13 | 0.82 | 0.20 | 0.875 | F 84% |
| 57 | 7.94 to 8.23 | 0.93 | 0.18 | 0.871 | F 91% |
| 58 | 8.00 to 8.36 | 0.96 | 0.21 | 0.868 | F 90% |
| 59 | 8.16 to 8.44 | 0.91 | 0.19 | 0.865 | F 88% |
| 60 | 8.33 to 8.49 | 1.00 | 0.10 | 0.862 | F 94% |
| 61 | 8.41 to 8.73 | 1.01 | 0.10 | 0.858 | F 93% |
| 62 | 8.50 to 8.88 | 0.86 | 0.18 | 0.853 | F 88% |
| 63 | 8.68 to 9.02 | 0.59 | 0.15 | 0.848 | F 78% |
| 64 | 8.88 to 9.18 | 0.56 | 0.10 | 0.845 | F 74% |
| 65 | 9.10 to 9.52 | 0.61 | 0.06 | 0.833 | F 72% |
| 66 | 9.29 to 9.60 | 0.71 | 0.09 | 0.829 | F 79% |
| 67 | 9.56 to 9.87 | 0.80 | 0.07 | 0.821 | F 81% |
| 68 | 9.66 to 9.97 | 0.73 | 0.08 | 0.818 | F 79% |
| 69 | 9.91 to 10.17 | 0.92 | 0.14 | 0.810 | F 87% |
| 70 | 9.98 to 10.34 | 1.03 | 0.12 | 0.806 | F 80% |
| 71 | 10.14 to 10.60 | 1.07 | 0.15 | 0.801 | F 80% |
| 72 | 10.22 to 10.66 | 1.10 | 0.21 | 0.795 | F 76% |
| 73 | 10.61 to 11.09 | 0.99 | 0.20 | 0.786 | F 68% |
| 74 | 10.67 to 11.10 | 1.20 | 0.52 | 0.783 | F 74% |
| 75 | 10.95 to 11.45 | 2.03 | 0.29 | 0.768 | F 80% |
| 76 | 11.37 to 11.61 | 1.91 | 0.34 | 0.761 | F 77% |
| 77 | 11.57 to 11.92 | 1.12 | 0.26 | 0.753 | F 65% |
| 78 | 11.68 to 12.03 | 1.14 | 0.26 | 0.747 | F 65% |
| 79 | 11.84 to 12.27 | 1.13 | 0.20 | 0.740 | F 62% |
| 80 | 11.95 to 12.43 | 1.30 | 0.37 | 0.735 | F 57% |
| 81 | 12.24 to 12.82 | 1.08 | 0.19 | 0.725 | F 68% |
| 82 | 12.36 to 13.01 | 1.01 | 0.19 | 0.716 | F 67% |
| 83 | 12.63 to 13.34 | 1.07 | 0.13 | 0.702 | F 81% |
| 84 | 13.06 to 13.47 | 0.88 | 0.14 | 0.695 | F 74% |
| 85 | 13.28 to 13.51 | 0.74 | 0.15 | 0.690 | F 80% |
| 86 | 13.41 to 13.54 | 0.61 | 0.11 | 0.688 | F 80% |
| 87 | 13.55 to 13.81 | 1.00 | 0.15 | 0.682 | F 72% |
| 88 | 13.57 to 14.21 | 1.13 | 0.19 | 0.675 | F 66% |
| 89 | 13.78 to 14.45 | 1.33 | 0.10 | 0.667 | F 66% |
| 90 | 14.02 to 14.79 | 1.49 | 0.05 | 0.655 | F 78% |

#### Expansion to first order

Warming at a fixed cell builds up a thermal pressure, positive in compression, whose slope with temperature is Σ c·γᵢ/V over the modes, where c is a mode's heat capacity. Letting the cell yield turns that into α = S·Σ c·γ/V. At 300 K, Cv = 2.6590 k per atom and V = 15.886 Å³ per atom, so Cv/V = 2.3109 MPa/K.

| Direction | γ, weighted by heat capacity | Thermal pressure's slope (MPa/K) | α (10⁻⁶/K) |
| --- | --- | --- | --- |
| xx | 1.362 | 3.147 | 16.60 |
| yy | 1.417 | 3.274 | 23.76 |
| zz | 1.401 | 3.237 | 21.90 |
| yz | 0.000 | 0.000 | 0.00 |
| xz | 0.029 | 0.067 | 6.83 |
| xy | 0.000 | 0.000 | 0.00 |

The first three add up to a volume coefficient of 62.3×10⁻⁶/K, and the shears are engineering strains. The tensor's principal values are 14.9, 23.6, 23.8×10⁻⁶/K. Zero-point motion alone swells the static cell by 0.94% in volume. The heat capacity at constant pressure adds T·V·α·C·α, which is 0.0695 k per atom at 300 K.

| T (K) | γ = αBV/Cv | α along a (10⁻⁶/K) | along b | along c | α volume | Volume over the static one (%) | Cp (J/(K mol of atoms)) |
| --- | --- | --- | --- | --- | --- | --- | --- |
| 30 | 2.112 | 3.43 | 4.10 | 3.73 | 11.50 | 0.953 | 2.705 |
| 40 | 2.037 | 4.81 | 6.68 | 5.51 | 17.74 | 0.968 | 4.328 |
| 50 | 1.951 | 5.85 | 8.97 | 6.95 | 23.05 | 0.988 | 5.877 |
| 75 | 1.759 | 7.88 | 13.35 | 9.74 | 33.24 | 1.060 | 9.421 |
| 100 | 1.631 | 9.67 | 16.33 | 11.91 | 40.69 | 1.152 | 12.469 |
| 125 | 1.550 | 11.26 | 18.44 | 13.66 | 46.35 | 1.261 | 14.976 |
| 150 | 1.499 | 12.61 | 19.96 | 15.05 | 50.67 | 1.383 | 16.972 |
| 200 | 1.442 | 14.56 | 21.93 | 17.00 | 56.53 | 1.652 | 19.773 |
| 250 | 1.414 | 15.80 | 23.06 | 18.20 | 60.05 | 1.944 | 21.529 |
| 300 | 1.398 | 16.60 | 23.76 | 18.96 | 62.27 | 2.251 | 22.686 |
| 350 | 1.388 | 17.14 | 24.22 | 19.47 | 63.73 | 2.566 | 23.492 |
| 400 | 1.382 | 17.51 | 24.53 | 19.81 | 64.73 | 2.887 | 24.085 |
| 450 | 1.377 | 17.78 | 24.75 | 20.06 | 65.44 | 3.213 | 24.542 |
| 500 | 1.374 | 17.97 | 24.91 | 20.25 | 65.97 | 3.541 | 24.911 |
| 600 | 1.370 | 18.24 | 25.12 | 20.49 | 66.67 | 4.205 | 25.483 |
| 700 | 1.367 | 18.40 | 25.26 | 20.64 | 67.11 | 4.874 | 25.926 |
| 800 | 1.366 | 18.51 | 25.34 | 20.74 | 67.40 | 5.547 | 26.299 |

Under 30 K the mesh is too coarse for the few modes that count. By 900 K the strain from warming has passed 1.7% in the mean or 3% in one direction, and a theory of first order gives no value.

#### The quasi-harmonic approximation over volume

At each of these volumes the cell's shape and the atoms were relaxed in the static potential, and the phonons were calculated again. Energies are in meV per atom, the static one being measured from the static minimum.

| Change (%) | Volume (Å³/atom) | Static energy | Static pressure (GPa) | Lowest mode (THz) | Mean (THz) | Phonons' free energy at 0 K | 300 K | 600 K | 900 K | In the fit |
| --- | --- | --- | --- | --- | --- | --- | --- | --- | --- | --- |
| −3.5 | 15.330 | 3.39 | 2.023 | 0.31 | 7.122 | 44.18 | 1.05 | −113.37 | −266.64 | yes |
| −2.0 | 15.568 | 1.07 | 1.103 | 0.31 | 6.998 | 43.41 | −0.71 | −116.62 | −271.46 | yes |
| −1.0 | 15.727 | 0.26 | 0.535 | 0.30 | 6.917 | 42.91 | −1.87 | −118.79 | −274.65 | yes |
| 0.0 | 15.886 | 0.00 | 0.000 | 0.29 | 6.838 | 42.42 | −3.03 | −120.95 | −277.86 | yes |
| 1.0 | 16.045 | 0.25 | −0.503 | 0.29 | 6.761 | 41.94 | −4.18 | −123.11 | −281.05 | yes |
| 2.0 | 16.204 | 0.99 | −0.977 | 0.29 | 6.686 | 41.48 | −5.33 | −125.26 | −284.24 | yes |
| 3.5 | 16.442 | 2.94 | −1.635 | 0.28 | 6.575 | 40.79 | −7.06 | −128.50 | −289.04 | yes |
| 5.0 | 16.680 | 5.82 | −2.236 | 0.27 | 6.467 | 40.12 | −8.80 | −131.79 | −293.91 | yes |
| 7.0 | 16.998 | 10.98 | −2.952 | 0.26 | 6.328 | 39.26 | −11.13 | −136.22 | −300.48 | yes |
| 9.5 | 17.395 | 19.29 | −3.727 | 0.24 | 6.161 | 38.22 | −14.11 | −141.88 | −308.91 | yes |

The static energy is fitted by a third-order Birch–Murnaghan curve, which gives the calculated pressures within 0.01 GPa, and the phonons' free energy by a parabola, which misses it at 300 K by at most 0.026 meV per atom. Their sum F is least at the equilibrium volume. There B = V·∂²F/∂V², α = (∂s/∂V)/B with s the entropy, and Cp = Cv + T·V·B·α².

| T (K) | Volume (Å³/atom) | B (GPa) | α volume (10⁻⁶/K) | The same to first order | Cp (J/(K mol of atoms)) |
| --- | --- | --- | --- | --- | --- |
| 0 | 16.0373 | 50.3 | 0.0 | 0.0 | 0.000 |
| 50 | 16.0450 | 50.1 | 24.7 | 23.0 | 5.998 |
| 75 | 16.0574 | 49.7 | 35.6 | 33.2 | 9.560 |
| 100 | 16.0734 | 49.4 | 43.8 | 40.7 | 12.626 |
| 125 | 16.0920 | 49.0 | 50.2 | 46.3 | 15.147 |
| 150 | 16.1132 | 48.5 | 55.3 | 50.7 | 17.154 |
| 200 | 16.1612 | 47.6 | 62.8 | 56.5 | 19.971 |
| 250 | 16.2144 | 46.6 | 68.2 | 60.1 | 21.746 |
| 300 | 16.2717 | 45.6 | 72.3 | 62.3 | 22.931 |
| 350 | 16.3321 | 44.5 | 75.8 | 63.7 | 23.777 |
| 400 | 16.3951 | 43.5 | 78.9 | 64.7 | 24.423 |
| 450 | 16.4611 | 42.4 | 81.9 | 65.4 | 24.947 |
| 500 | 16.5298 | 41.3 | 84.9 | 66.0 | 25.397 |
| 600 | 16.6759 | 39.1 | 91.0 | 66.7 | 26.184 |
| 700 | 16.8339 | 36.8 | 97.7 | 67.1 | 26.921 |
| 800 | 17.0053 | 34.5 | 105.3 | 67.4 | 27.687 |
| 900 | 17.1932 | 32.1 | 114.3 | none | 28.542 |

By 1000 K the least free energy has left the volumes in the fit, and no value is given.

#### Error bars

The first-order calculation was repeated with a supercell of 1200 atoms, a mesh of 8×6×4 and strains of ±1.0%. Its lowest mode is 0.36 THz. At 300 K the two runs give the following.

| Run | α along a (10⁻⁶/K) | along b | along c | α volume | γ = αBV/Cv | Static B (GPa) | Cp (J/(K mol of atoms)) | Entropy (J/(K mol of atoms)) |
| --- | --- | --- | --- | --- | --- | --- | --- | --- |
| Main | 16.60 | 23.76 | 18.96 | 62.27 | 1.40 | 51.89 | 22.69 | 29.03 |
| Repeated | 16.68 | 23.69 | 18.92 | 62.25 | 1.40 | 51.92 | 22.69 | 29.03 |

The fit over volume was repeated without an outer volume.

| Fit | B (GPa) | α volume (10⁻⁶/K) |
| --- | --- | --- |
| All volumes | 45.57 | 72.28 |
| Without the smallest | 45.46 | 72.24 |
| Without the largest | 45.86 | 71.59 |

The potential was tested against r²SCAN+rVV10 (with 1 of the cell's spins up and 1 down, and U = 2.60 eV on Ni, from the calculation of U) in a cell of 30 atoms of ordering S5, at rest and with every atom moved at random by about 0.06 Å along each axis, one way and then the opposite way. The part of the forces that changes sign is harmonic, and the part that keeps its sign is anharmonic.

| Part | DFT's rms force (eV/Å) | The potential's over DFT's, by least squares | Rms miss |
| --- | --- | --- | --- |
| Harmonic | 0.5516 | 0.98 | 4% |
| Anharmonic | 0.1691 | 0.98 | 4% |

Scaling each set of constants to match DFT gives a further row. The expansion goes as the cubic constants over the square of the harmonic ones, γ as their plain ratio, B as the harmonic ones, and the entropy as −1.5R times their logarithm.

| Value | Source | Arithmetic | Change |
| --- | --- | --- | --- |
| Volume expansion, first order (10⁻⁶/K) | supercell, mesh and strain | 62.25 − 62.27 | −0.02 |
| Volume expansion, first order (10⁻⁶/K) | the two theories | 72.28 − 62.27 | 10.01 |
| Volume expansion, first order (10⁻⁶/K) | the potential against DFT | 62.27 × (0.98²/0.98 − 1) | −1.25 |
| Volume expansion, quasi-harmonic over volume (10⁻⁶/K) | the two theories | 62.27 − 72.28 | −10.01 |
| Volume expansion, quasi-harmonic over volume (10⁻⁶/K) | the fit's range | 71.59 − 72.28 | −0.69 |
| Volume expansion, quasi-harmonic over volume (10⁻⁶/K) | the potential against DFT | 72.28 × (0.98²/0.98 − 1) | −1.45 |
| Grüneisen parameter, αBV/Cv | supercell, mesh and strain | 1.40 − 1.40 | 0.00 |
| Grüneisen parameter, αBV/Cv | the two theories | 10.01 × 0.0225, which is BV/Cv in 10⁶ K | 0.23 |
| Grüneisen parameter, αBV/Cv | the potential against DFT | 1.40 × (0.98/0.98 − 1) | 0.00 |
| Cp (J/(K mol of atoms)) | supercell, mesh and strain | 22.69 − 22.69 | 0.00 |
| Cp (J/(K mol of atoms)) | the expansion's bar | 2 × 10.09/62.27 × 0.58, which is Cp − Cv | 0.19 |
| Vibrational entropy (J/(K mol of atoms)) | supercell, mesh and strain | 29.03 − 29.03 | 0.00 |
| Vibrational entropy (J/(K mol of atoms)) | the potential against DFT | 1.5R × ln 0.98 | −0.25 |
| Static bulk modulus (GPa) | supercell, mesh and strain | 51.92 − 51.89 | 0.03 |
| Static bulk modulus (GPa) | the potential against DFT | 51.89 × (1/0.98 − 1) | 1.06 |
| Bulk modulus, quasi-harmonic over volume (GPa) | the fit's range | 45.86 − 45.57 | 0.29 |
| Bulk modulus, quasi-harmonic over volume (GPa) | the potential against DFT | 45.57 × (1/0.98 − 1) | 0.93 |

A value's bar is the root of the sum of the squares of its changes, and at least one in the last place that is printed.

### Ordering F1-200

The ordering (P1, 60 atoms) was taken from DFT and relaxed again in the learned potential, since phonons need a structure at rest in the forces that are used. Its volume went from 15.848 to 15.878 Å³ per atom, a change of 0.2%, and the furthest that an atom moved within the cell was 0.013 Å. The conventional cell is then a = 8.186, b = 10.567 and c = 11.893 Å, with α = 81.5°, β = 72.2° and γ = 77.6°.

The force constants come from moving each of the 60 atoms of the primitive cell by ±0.02 Å along three axes, in a supercell of 2700 atoms whose shortest repeat is 37.5 Å. On a mesh of 8×6×6 wave vectors, which avoids Γ, the frequencies reach 14.81 THz and average 6.83 THz. The lowest is 0.19 THz, so none is imaginary.

The mesh's modes are spread as follows, per atom of the crystal. Each mode is divided among the elements by their shares of its kinetic energy.

| Frequency (THz) | All | F | Zn | Mg | Ni | Cs |
| --- | --- | --- | --- | --- | --- | --- |
| 0.00 to 0.49 | 0.0014 | 0.0003 | 0.0001 | 0.0000 | 0.0001 | 0.0008 |
| 0.49 to 0.99 | 0.0116 | 0.0025 | 0.0010 | 0.0003 | 0.0009 | 0.0069 |
| 0.99 to 1.48 | 0.0424 | 0.0068 | 0.0029 | 0.0008 | 0.0025 | 0.0293 |
| 1.48 to 1.97 | 0.2162 | 0.0127 | 0.0061 | 0.0015 | 0.0056 | 0.1904 |
| 1.97 to 2.47 | 0.2399 | 0.0136 | 0.0065 | 0.0015 | 0.0058 | 0.2126 |
| 2.47 to 2.96 | 0.1281 | 0.0169 | 0.0088 | 0.0022 | 0.0073 | 0.0930 |
| 2.96 to 3.46 | 0.1207 | 0.0437 | 0.0248 | 0.0029 | 0.0173 | 0.0320 |
| 3.46 to 3.95 | 0.1407 | 0.0644 | 0.0193 | 0.0041 | 0.0292 | 0.0238 |
| 3.95 to 4.44 | 0.0991 | 0.0793 | 0.0106 | 0.0029 | 0.0029 | 0.0034 |
| 4.44 to 4.94 | 0.1317 | 0.1031 | 0.0154 | 0.0031 | 0.0076 | 0.0025 |
| 4.94 to 5.43 | 0.1362 | 0.1100 | 0.0125 | 0.0059 | 0.0063 | 0.0016 |
| 5.43 to 5.92 | 0.0939 | 0.0718 | 0.0106 | 0.0048 | 0.0058 | 0.0009 |
| 5.92 to 6.42 | 0.1083 | 0.0901 | 0.0100 | 0.0023 | 0.0055 | 0.0004 |
| 6.42 to 6.91 | 0.1237 | 0.0996 | 0.0151 | 0.0028 | 0.0058 | 0.0005 |
| 6.91 to 7.41 | 0.0972 | 0.0795 | 0.0079 | 0.0041 | 0.0054 | 0.0003 |
| 7.41 to 7.90 | 0.1400 | 0.1139 | 0.0086 | 0.0068 | 0.0105 | 0.0003 |
| 7.90 to 8.39 | 0.1402 | 0.1184 | 0.0059 | 0.0070 | 0.0086 | 0.0002 |
| 8.39 to 8.89 | 0.1130 | 0.1007 | 0.0027 | 0.0051 | 0.0044 | 0.0001 |
| 8.89 to 9.38 | 0.0855 | 0.0630 | 0.0037 | 0.0169 | 0.0018 | 0.0001 |
| 9.38 to 9.87 | 0.0986 | 0.0762 | 0.0057 | 0.0133 | 0.0032 | 0.0002 |
| 9.87 to 10.37 | 0.0935 | 0.0755 | 0.0035 | 0.0062 | 0.0082 | 0.0001 |
| 10.37 to 10.86 | 0.0708 | 0.0536 | 0.0032 | 0.0087 | 0.0052 | 0.0001 |
| 10.86 to 11.35 | 0.0734 | 0.0522 | 0.0048 | 0.0090 | 0.0073 | 0.0001 |
| 11.35 to 11.85 | 0.0873 | 0.0630 | 0.0022 | 0.0133 | 0.0088 | 0.0001 |
| 11.85 to 12.34 | 0.0815 | 0.0495 | 0.0014 | 0.0210 | 0.0096 | 0.0001 |
| 12.34 to 12.84 | 0.0545 | 0.0370 | 0.0017 | 0.0116 | 0.0042 | 0.0001 |
| 12.84 to 13.33 | 0.0837 | 0.0638 | 0.0035 | 0.0121 | 0.0041 | 0.0001 |
| 13.33 to 13.82 | 0.1041 | 0.0821 | 0.0009 | 0.0127 | 0.0082 | 0.0001 |
| 13.82 to 14.32 | 0.0561 | 0.0385 | 0.0004 | 0.0109 | 0.0062 | 0.0001 |
| 14.32 to 14.81 | 0.0266 | 0.0185 | 0.0002 | 0.0061 | 0.0018 | 0.0000 |

#### Heat capacity and entropy

With x = hν/kT, a mode adds k·x²eˣ/(eˣ − 1)² to the heat capacity, k[x/(eˣ − 1) − ln(1 − e⁻ˣ)] to the entropy, and hν/2 + kT ln(1 − e⁻ˣ) to the free energy. These are averaged over the mesh, and given per atom. The mean square frequency is 61.07 THz², which corresponds to a Debye temperature of (h/k)·√(5⟨ν²⟩/3) = 484 K.

| T (K) | Free energy (meV) | Energy (meV) | Entropy (k) | Cv (k) | Cv (J/(g K)) |
| --- | --- | --- | --- | --- | --- |
| 0 | 42.39 | 42.39 | 0.0000 | 0.0000 | 0.0000 |
| 30 | 42.30 | 42.64 | 0.1312 | 0.3247 | 0.0564 |
| 40 | 42.13 | 43.00 | 0.2514 | 0.5195 | 0.0902 |
| 50 | 41.86 | 43.53 | 0.3875 | 0.7050 | 0.1224 |
| 75 | 40.63 | 45.51 | 0.7551 | 1.1277 | 0.1959 |
| 100 | 38.60 | 48.34 | 1.1307 | 1.4897 | 0.2587 |
| 125 | 35.77 | 51.88 | 1.4961 | 1.7855 | 0.3101 |
| 150 | 32.17 | 55.99 | 1.8432 | 2.0190 | 0.3507 |
| 200 | 22.84 | 65.44 | 2.4720 | 2.3409 | 0.4066 |
| 250 | 10.99 | 75.99 | 3.0171 | 2.5364 | 0.4405 |
| 300 | −3.06 | 87.20 | 3.4912 | 2.6597 | 0.4619 |
| 350 | −19.02 | 98.85 | 3.9078 | 2.7411 | 0.4761 |
| 400 | −36.66 | 110.78 | 4.2777 | 2.7971 | 0.4858 |
| 450 | −55.82 | 122.93 | 4.6095 | 2.8371 | 0.4927 |
| 500 | −76.34 | 135.22 | 4.9101 | 2.8665 | 0.4978 |
| 600 | −120.98 | 160.10 | 5.4365 | 2.9058 | 0.5047 |
| 700 | −169.82 | 185.25 | 5.8864 | 2.9301 | 0.5089 |
| 800 | −222.27 | 210.58 | 6.2787 | 2.9462 | 0.5117 |
| 900 | −277.90 | 236.02 | 6.6264 | 2.9573 | 0.5136 |
| 1000 | −336.37 | 261.54 | 6.9384 | 2.9653 | 0.5150 |

#### Stiffness

The cell was strained by ±0.6% in each of the six Voigt directions, with shears as engineering strains, and its atoms were relaxed each time. x, y and z are the Cartesian axes in which the conventional cell's unit vectors are a = (1.000, 0.000, 0.001), b = (0.216, 0.976, 0.000), c = (0.305, 0.084, 0.949). Stresses are in GPa, and positive in tension.

| Strain | xx | yy | zz | yz | xz | xy | Energy (meV/atom) | Largest shift (Å) |
| --- | --- | --- | --- | --- | --- | --- | --- | --- |
| +xx | 0.602 | 0.185 | 0.205 | −0.014 | 0.059 | −0.031 | 0.182 | 0.006 |
| −xx | −0.626 | −0.194 | −0.213 | 0.014 | −0.057 | 0.030 | 0.187 | 0.006 |
| +yy | 0.185 | 0.498 | 0.197 | 0.002 | −0.006 | 0.006 | 0.151 | 0.009 |
| −yy | −0.194 | −0.519 | −0.206 | −0.002 | 0.006 | −0.005 | 0.155 | 0.009 |
| +zz | 0.204 | 0.197 | 0.492 | 0.001 | −0.002 | −0.002 | 0.149 | 0.008 |
| −zz | −0.214 | −0.205 | −0.516 | 0.000 | 0.001 | 0.002 | 0.154 | 0.008 |
| +yz | −0.015 | 0.001 | −0.001 | 0.153 | −0.005 | 0.001 | 0.048 | 0.004 |
| −yz | 0.013 | −0.004 | −0.002 | −0.153 | 0.005 | −0.001 | 0.047 | 0.004 |
| +xz | 0.057 | −0.007 | −0.003 | −0.005 | 0.177 | −0.016 | 0.054 | 0.005 |
| −xz | −0.059 | 0.005 | 0.000 | 0.005 | −0.177 | 0.016 | 0.055 | 0.005 |
| +xy | −0.032 | 0.004 | −0.003 | 0.001 | −0.016 | 0.155 | 0.048 | 0.006 |
| −xy | 0.028 | −0.008 | 0.001 | −0.001 | 0.016 | −0.155 | 0.048 | 0.006 |

Each column of the stiffness is the difference between two such stresses over 0.012. So C₁₁ = (0.602 − (−0.626))/0.012 = 102.3 GPa. Making the matrix symmetric and giving it the relaxed structure's symmetry changes no entry by more than 0.1 GPa.

| C (GPa) | xx | yy | zz | yz | xz | xy |
| --- | --- | --- | --- | --- | --- | --- |
| xx | 102.3 | 31.6 | 34.8 | −2.4 | 9.7 | −5.0 |
| yy | 31.6 | 84.7 | 33.5 | 0.4 | −1.0 | 1.0 |
| zz | 34.8 | 33.5 | 84.0 | 0.1 | −0.2 | −0.3 |
| yz | −2.4 | 0.4 | 0.1 | 25.5 | −0.9 | 0.1 |
| xz | 9.7 | −1.0 | −0.2 | −0.9 | 29.5 | −2.6 |
| xy | −5.0 | 1.0 | −0.3 | 0.1 | −2.6 | 25.8 |

Its least eigenvalue is 24.4 GPa, so it resists every strain. Its inverse is the compliance S, and one over the sum of S's upper left nine entries is the static bulk modulus under even pressure, 51.8 GPa.

#### Grüneisen parameters

The force constants were calculated again in each of the twelve strained cells. A mode with eigenvector e and angular frequency ω then has γᵢ = −⟨e|∂D/∂εᵢ|e⟩/(2ω²) = −∂ln ω/∂εᵢ, where D is the dynamical matrix, and its volume parameter is the mean of γ along x, y and z. The optical modes at Γ are these. Modes within 0.005 THz share their mean. No separate long-range electric term is added to the phonons, so the splitting of longitudinal from transverse optical modes is missing at Γ and rough near it.

| Mode | THz | Mostly | γ xx | γ yy | γ zz | γ volume |
| --- | --- | --- | --- | --- | --- | --- |
| 4 | 1.58 | Cs 90% | 3.98 | 1.77 | 2.25 | 2.67 |
| 5 | 1.60 | Cs 94% | 4.29 | 1.97 | 2.42 | 2.89 |
| 6 | 1.63 | Cs 98% | 4.74 | 2.57 | 2.33 | 3.21 |
| 7 | 1.71 | Cs 58% | 0.98 | 1.34 | 1.26 | 1.19 |
| 8 | 1.72 | Cs 75% | 2.87 | 2.63 | 1.58 | 2.36 |
| 9 | 1.76 | Cs 77% | 1.87 | 2.10 | 2.51 | 2.16 |
| 10 | 1.78 | Cs 79% | 1.72 | 2.19 | 2.44 | 2.12 |
| 11 | 1.85 | Cs 91% | 3.54 | 2.54 | 1.75 | 2.61 |
| 12 | 1.86 | Cs 92% | 3.48 | 2.42 | 1.64 | 2.51 |
| 13 | 1.92 | Cs 97% | 2.32 | 2.23 | 3.04 | 2.53 |
| 14 | 1.93 | Cs 97% | 2.18 | 2.28 | 3.17 | 2.54 |
| 15 | 1.95 | Cs 98% | 3.20 | 2.35 | 2.15 | 2.57 |
| 16 | 2.01 | Cs 90% | 4.44 | 2.39 | 2.63 | 3.15 |
| 17 | 2.02 | Cs 97% | 1.40 | 2.39 | 3.16 | 2.32 |
| 18 | 2.12 | Cs 77% | 1.84 | 2.19 | 1.72 | 1.92 |
| 19 | 2.13 | Cs 78% | 1.83 | 2.13 | 1.68 | 1.88 |
| 20 | 2.16 | Cs 83% | 1.68 | 2.23 | 1.81 | 1.91 |
| 21 | 2.16 | Cs 97% | 3.17 | 1.87 | 2.05 | 2.36 |
| 22 | 2.20 | Cs 86% | 1.81 | 2.46 | 1.57 | 1.94 |
| 23 | 2.21 | Cs 86% | 1.44 | 2.02 | 2.78 | 2.08 |
| 24 | 2.24 | Cs 87% | 1.29 | 1.94 | 2.95 | 2.06 |
| 25 | 2.28 | Cs 84% | 1.48 | 3.24 | 2.18 | 2.30 |
| 26 | 2.30 | Cs 89% | 1.96 | 1.90 | 2.85 | 2.24 |
| 27 | 2.35 | Cs 88% | 1.72 | 3.10 | 1.59 | 2.14 |
| 28 | 2.36 | Cs 88% | 1.61 | 3.11 | 1.54 | 2.09 |
| 29 | 2.40 | Cs 98% | 1.61 | 2.19 | 2.09 | 1.96 |
| 30 | 2.41 | Cs 98% | 1.61 | 2.19 | 2.09 | 1.96 |
| 31 | 2.50 | Cs 86% | 2.10 | 1.78 | 2.59 | 2.15 |
| 32 | 2.51 | Cs 92% | 2.08 | 1.65 | 2.69 | 2.14 |
| 33 | 2.54 | Cs 96% | 1.93 | 3.28 | 1.44 | 2.21 |
| 34 | 2.57 | Cs 62% | 3.89 | 1.94 | 2.33 | 2.72 |
| 35 | 2.63 | Cs 68% | 2.19 | 1.47 | 2.81 | 2.15 |
| 36 | 2.66 | Cs 72% | 1.78 | 1.40 | 3.05 | 2.08 |
| 37 | 2.70 | Cs 53% | 2.81 | 1.77 | 2.35 | 2.31 |
| 38 | 2.86 | Cs 49% | 2.37 | 1.55 | 2.06 | 1.99 |
| 39 | 2.92 | Cs 97% | 1.23 | 3.22 | 1.40 | 1.95 |
| 40 | 2.94 | F 37% | 2.61 | 1.65 | 1.73 | 2.00 |
| 41 | 3.28 | Zn 37% | 0.44 | 1.68 | 1.99 | 1.37 |
| 42 | 3.32 | F 34% | 0.94 | 1.96 | 2.22 | 1.71 |
| 43 | 3.34 | F 33% | 0.97 | 2.61 | 1.91 | 1.83 |
| 44 | 3.38 | F 36% | 1.19 | 2.63 | 2.41 | 2.08 |
| 45 | 3.39 | F 38% | 1.01 | 2.59 | 2.21 | 1.94 |
| 46 | 3.43 | F 35% | 1.21 | 2.14 | 2.64 | 1.99 |
| 47 | 3.47 | F 36% | 0.94 | 2.47 | 1.57 | 1.66 |
| 48 | 3.51 | F 42% | 0.92 | 1.93 | 1.40 | 1.41 |
| 49 | 3.53 | F 43% | 0.97 | 2.43 | 1.08 | 1.49 |
| 50 | 3.56 | F 52% | 0.48 | 1.55 | 1.12 | 1.05 |
| 51 | 3.60 | F 44% | 1.05 | 1.60 | 1.15 | 1.27 |
| 52 | 3.64 | F 43% | 0.75 | 1.42 | 1.93 | 1.37 |
| 53 | 3.69 | F 50% | 0.50 | 1.55 | 1.38 | 1.14 |
| 54 | 4.01 | F 57% | 0.75 | 1.72 | 2.14 | 1.54 |
| 55 | 4.10 | F 99% | 1.15 | 2.99 | 2.62 | 2.25 |
| 56 | 4.12 | F 81% | 0.73 | 2.28 | 2.36 | 1.79 |
| 57 | 4.17 | F 88% | 0.97 | 2.44 | 2.90 | 2.10 |
| 58 | 4.20 | F 92% | 1.00 | 3.02 | 2.69 | 2.24 |
| 59 | 4.27 | F 63% | 1.06 | 1.73 | 1.97 | 1.59 |
| 60 | 4.32 | F 65% | 1.07 | 1.64 | 1.81 | 1.51 |
| 61 | 4.38 | F 90% | 0.64 | 2.18 | 2.07 | 1.63 |
| 62 | 4.66 | F 82% | 1.50 | 1.37 | 0.72 | 1.19 |
| 63 | 4.71 | F 69% | 1.31 | 1.47 | 2.33 | 1.70 |
| 64 | 4.78 | F 74% | 1.14 | 1.26 | 1.37 | 1.26 |
| 65 | 4.81 | F 79% | 1.28 | 1.73 | 1.19 | 1.40 |
| 66 | 4.84 | F 88% | 0.80 | 1.74 | 1.74 | 1.43 |
| 67 | 4.88 | F 64% | 0.98 | 1.21 | 1.11 | 1.10 |
| 68 | 4.91 | F 80% | 1.29 | 0.46 | 0.98 | 0.91 |
| 69 | 4.97 | F 70% | 0.89 | 1.40 | 0.94 | 1.08 |
| 70 | 5.03 | F 85% | 0.84 | 0.80 | 0.80 | 0.81 |
| 71 | 5.08 | F 93% | 0.59 | 2.06 | 1.57 | 1.41 |
| 72 | 5.11 | F 91% | 0.83 | 1.75 | 1.48 | 1.35 |
| 73 | 5.18 | F 77% | 1.22 | 1.72 | 1.04 | 1.33 |
| 74 | 5.25 | F 80% | 1.25 | 1.23 | 2.14 | 1.54 |
| 75 | 5.29 | F 74% | 1.14 | 1.16 | 0.69 | 0.99 |
| 76 | 5.39 | F 79% | 1.17 | 1.22 | 1.25 | 1.21 |
| 77 | 5.45 | F 74% | 0.74 | 1.31 | 1.19 | 1.08 |
| 78 | 5.51 | F 74% | 0.63 | 1.49 | 1.01 | 1.04 |
| 79 | 5.67 | F 74% | 0.62 | 1.21 | 0.81 | 0.88 |
| 80 | 5.79 | F 82% | 0.47 | 1.20 | 1.11 | 0.93 |
| 81 | 5.81 | F 75% | 0.31 | 0.61 | 0.72 | 0.55 |
| 82 | 5.84 | F 97% | 0.91 | 1.35 | 1.12 | 1.13 |
| 83 | 6.10 | F 76% | 0.38 | 0.77 | 0.71 | 0.62 |
| 84 | 6.17 | F 87% | 0.53 | 0.91 | 1.18 | 0.87 |
| 85 | 6.20 | F 87% | 0.64 | 1.07 | 0.87 | 0.86 |
| 86 | 6.27 | F 91% | 0.44 | 1.38 | 0.91 | 0.91 |
| 87 | 6.29 | F 78% | 0.34 | 0.98 | 0.76 | 0.69 |
| 88 | 6.36 | F 68% | 0.62 | 1.07 | 0.65 | 0.78 |
| 89 | 6.41 | F 93% | 0.87 | 0.72 | 1.53 | 1.04 |
| 90 | 6.49 | F 84% | 0.53 | 1.25 | 0.83 | 0.87 |
| 91 | 6.52 | F 79% | 0.67 | 0.83 | 1.01 | 0.84 |
| 92 | 6.56 | F 72% | 0.48 | 1.00 | 0.60 | 0.69 |
| 93 | 6.61 | F 79% | 0.62 | 0.70 | 1.28 | 0.87 |
| 94 | 6.69 | F 82% | 0.87 | 0.81 | 0.88 | 0.85 |
| 95 | 6.71 | F 80% | 0.73 | 0.88 | 1.02 | 0.88 |
| 96 | 6.79 | F 67% | 0.88 | 0.60 | 0.55 | 0.67 |
| 97 | 6.91 | F 80% | 1.09 | 1.13 | 0.91 | 1.04 |
| 98 | 6.98 | F 83% | 0.87 | 0.77 | 1.25 | 0.96 |
| 99 | 7.15 | F 74% | 0.83 | 0.71 | 0.86 | 0.80 |
| 100 | 7.22 | F 79% | 1.64 | 0.78 | 1.23 | 1.22 |
| 101 | 7.32 | F 85% | 1.07 | 1.08 | 1.36 | 1.17 |
| 102 | 7.46 | F 90% | 1.14 | 1.28 | 0.90 | 1.10 |
| 103 | 7.55 | F 77% | 1.66 | 0.67 | 0.96 | 1.10 |
| 104 | 7.57 | F 88% | 1.44 | 1.13 | 0.88 | 1.15 |
| 105 | 7.63 | F 83% | 0.93 | 1.06 | 0.65 | 0.88 |
| 106 | 7.70 | F 89% | 1.55 | 0.96 | 1.32 | 1.28 |
| 107 | 7.74 | F 77% | 0.78 | 0.83 | 0.91 | 0.84 |
| 108 | 7.80 | F 74% | 0.85 | 0.57 | 0.74 | 0.72 |
| 109 | 7.82 | F 76% | 0.74 | 0.83 | 0.69 | 0.75 |
| 110 | 7.86 | F 81% | 1.16 | 0.76 | 0.94 | 0.95 |
| 111 | 7.98 | F 82% | 1.07 | 0.78 | 0.83 | 0.89 |
| 112 | 8.01 | F 76% | 0.79 | 0.69 | 0.71 | 0.73 |
| 113 | 8.06 | F 86% | 1.28 | 1.02 | 0.75 | 1.02 |
| 114 | 8.16 | F 85% | 1.18 | 1.11 | 0.84 | 1.04 |
| 115 | 8.17 | F 92% | 1.39 | 0.72 | 1.05 | 1.05 |
| 116 | 8.21 | F 93% | 1.39 | 0.71 | 1.19 | 1.10 |
| 117 | 8.24 | F 84% | 0.97 | 0.85 | 0.84 | 0.89 |
| 118 | 8.29 | F 88% | 1.21 | 1.00 | 1.03 | 1.08 |
| 119 | 8.32 | F 89% | 1.33 | 0.68 | 0.76 | 0.92 |
| 120 | 8.42 | F 85% | 1.07 | 0.62 | 0.77 | 0.82 |
| 121 | 8.50 | F 89% | 0.96 | 0.89 | 0.81 | 0.89 |
| 122 | 8.51 | F 87% | 1.11 | 1.03 | 0.82 | 0.98 |
| 123 | 8.65 | F 90% | 1.32 | 1.15 | 0.95 | 1.14 |
| 124 | 8.70 | F 91% | 1.13 | 0.87 | 0.86 | 0.96 |
| 125 | 8.83 | F 91% | 1.20 | 0.62 | 0.83 | 0.88 |
| 126 | 8.94 | F 77% | 0.58 | 0.54 | 0.61 | 0.58 |
| 127 | 9.10 | F 72% | 0.63 | 0.49 | 0.65 | 0.59 |
| 128 | 9.14 | F 71% | 0.60 | 0.72 | 0.47 | 0.60 |
| 129 | 9.24 | F 72% | 0.57 | 0.58 | 0.45 | 0.54 |
| 130 | 9.29 | F 72% | 0.72 | 0.52 | 0.54 | 0.59 |
| 131 | 9.32 | F 71% | 0.80 | 0.81 | 0.70 | 0.77 |
| 132 | 9.36 | F 74% | 1.35 | 0.64 | 1.03 | 1.01 |
| 133 | 9.49 | F 82% | 0.79 | 0.58 | 0.72 | 0.70 |
| 134 | 9.55 | F 79% | 0.88 | 0.83 | 0.70 | 0.80 |
| 135 | 9.59 | F 78% | 0.53 | 0.60 | 0.80 | 0.64 |
| 136 | 9.80 | F 78% | 0.72 | 0.93 | 0.62 | 0.76 |
| 137 | 9.96 | F 84% | 1.03 | 0.74 | 0.90 | 0.89 |
| 138 | 10.06 | F 82% | 1.12 | 0.68 | 0.69 | 0.83 |
| 139 | 10.09 | F 82% | 1.16 | 0.87 | 0.73 | 0.92 |
| 140 | 10.17 | F 75% | 1.34 | 1.00 | 0.89 | 1.08 |
| 141 | 10.24 | F 75% | 1.36 | 0.53 | 1.03 | 0.97 |
| 142 | 10.29 | F 78% | 1.38 | 0.69 | 0.77 | 0.95 |
| 143 | 10.32 | F 83% | 1.25 | 0.77 | 0.87 | 0.97 |
| 144 | 10.56 | F 78% | 1.01 | 0.83 | 0.81 | 0.88 |
| 145 | 10.63 | F 77% | 1.08 | 0.74 | 0.92 | 0.91 |
| 146 | 10.74 | F 71% | 1.27 | 0.91 | 1.03 | 1.07 |
| 147 | 10.90 | F 76% | 1.32 | 0.83 | 0.90 | 1.02 |
| 148 | 10.94 | F 69% | 1.48 | 0.57 | 0.92 | 0.99 |
| 149 | 11.07 | F 53% | 1.48 | 0.89 | 1.01 | 1.13 |
| 150 | 11.11 | F 67% | 1.10 | 0.98 | 0.81 | 0.97 |
| 151 | 11.27 | F 68% | 2.09 | 1.00 | 1.47 | 1.52 |
| 152 | 11.38 | F 75% | 2.21 | 1.27 | 1.49 | 1.66 |
| 153 | 11.45 | F 76% | 2.44 | 1.42 | 1.73 | 1.86 |
| 154 | 11.50 | F 77% | 2.65 | 1.67 | 1.31 | 1.88 |
| 155 | 11.58 | F 71% | 2.22 | 1.35 | 2.04 | 1.87 |
| 156 | 11.63 | F 74% | 2.41 | 2.54 | 1.53 | 2.16 |
| 157 | 11.97 | F 51% | 1.44 | 0.89 | 1.13 | 1.16 |
| 158 | 12.07 | F 61% | 1.57 | 1.06 | 1.51 | 1.38 |
| 159 | 12.12 | F 57% | 1.59 | 0.82 | 1.47 | 1.29 |
| 160 | 12.14 | F 65% | 1.43 | 0.80 | 0.94 | 1.06 |
| 161 | 12.24 | F 56% | 1.90 | 1.17 | 0.83 | 1.30 |
| 162 | 12.50 | F 73% | 1.45 | 1.58 | 1.08 | 1.37 |
| 163 | 12.61 | F 67% | 1.69 | 0.97 | 1.22 | 1.29 |
| 164 | 12.77 | F 78% | 1.46 | 1.31 | 0.94 | 1.24 |
| 165 | 12.86 | F 65% | 1.15 | 0.87 | 0.80 | 0.94 |
| 166 | 12.89 | F 69% | 1.14 | 0.85 | 0.83 | 0.94 |
| 167 | 12.98 | F 74% | 1.23 | 1.00 | 0.91 | 1.05 |
| 168 | 13.06 | F 80% | 0.94 | 0.76 | 0.79 | 0.83 |
| 169 | 13.25 | F 75% | 1.19 | 0.83 | 1.14 | 1.05 |
| 170 | 13.33 | F 86% | 0.98 | 0.72 | 0.72 | 0.81 |
| 171 | 13.43 | F 84% | 0.82 | 0.56 | 0.53 | 0.64 |
| 172 | 13.52 | F 82% | 0.82 | 0.47 | 0.59 | 0.63 |
| 173 | 13.58 | F 84% | 0.87 | 0.73 | 0.65 | 0.75 |
| 174 | 13.63 | F 74% | 1.13 | 0.88 | 0.91 | 0.97 |
| 175 | 13.70 | F 73% | 1.22 | 0.61 | 0.96 | 0.93 |
| 176 | 13.75 | F 85% | 1.03 | 0.58 | 0.72 | 0.78 |
| 177 | 14.00 | F 65% | 1.97 | 1.06 | 1.16 | 1.40 |
| 178 | 14.10 | F 76% | 1.71 | 1.59 | 1.25 | 1.52 |
| 179 | 14.37 | F 67% | 1.75 | 0.95 | 1.56 | 1.42 |
| 180 | 14.55 | F 69% | 1.64 | 1.37 | 1.33 | 1.45 |

Over the whole mesh, with the branches numbered by frequency at each wave vector:

| Branch | Range (THz) | Mean γ | Its standard deviation | Heat capacity at 300 K (k) | Mostly |
| --- | --- | --- | --- | --- | --- |
| 1 | 0.19 to 1.49 | 1.81 | 0.31 | 0.998 | Cs 63% |
| 2 | 0.26 to 1.52 | 1.59 | 0.37 | 0.997 | Cs 66% |
| 3 | 0.44 to 1.61 | 2.09 | 0.40 | 0.996 | Cs 74% |
| 4 | 1.14 to 1.63 | 2.05 | 0.46 | 0.995 | Cs 77% |
| 5 | 1.34 to 1.64 | 2.50 | 0.46 | 0.995 | Cs 85% |
| 6 | 1.38 to 1.72 | 2.53 | 0.51 | 0.995 | Cs 86% |
| 7 | 1.48 to 1.81 | 2.28 | 0.56 | 0.994 | Cs 81% |
| 8 | 1.49 to 1.84 | 2.02 | 0.37 | 0.994 | Cs 76% |
| 9 | 1.68 to 1.87 | 2.33 | 0.32 | 0.993 | Cs 84% |
| 10 | 1.75 to 1.87 | 2.48 | 0.30 | 0.993 | Cs 88% |
| 11 | 1.76 to 1.89 | 2.60 | 0.23 | 0.993 | Cs 91% |
| 12 | 1.84 to 1.92 | 2.60 | 0.23 | 0.992 | Cs 93% |
| 13 | 1.86 to 1.95 | 2.57 | 0.21 | 0.992 | Cs 93% |
| 14 | 1.87 to 1.96 | 2.57 | 0.19 | 0.992 | Cs 94% |
| 15 | 1.90 to 2.01 | 2.58 | 0.20 | 0.992 | Cs 94% |
| 16 | 1.92 to 2.03 | 2.51 | 0.28 | 0.992 | Cs 93% |
| 17 | 1.92 to 2.14 | 2.29 | 0.26 | 0.992 | Cs 90% |
| 18 | 1.94 to 2.17 | 2.17 | 0.23 | 0.991 | Cs 87% |
| 19 | 1.98 to 2.21 | 2.13 | 0.22 | 0.991 | Cs 87% |
| 20 | 2.02 to 2.23 | 2.04 | 0.22 | 0.990 | Cs 85% |
| 21 | 2.05 to 2.28 | 2.07 | 0.16 | 0.990 | Cs 85% |
| 22 | 2.17 to 2.31 | 2.10 | 0.15 | 0.989 | Cs 87% |
| 23 | 2.19 to 2.33 | 2.10 | 0.10 | 0.989 | Cs 87% |
| 24 | 2.23 to 2.34 | 2.10 | 0.09 | 0.989 | Cs 88% |
| 25 | 2.27 to 2.35 | 2.09 | 0.08 | 0.989 | Cs 88% |
| 26 | 2.29 to 2.37 | 2.10 | 0.08 | 0.988 | Cs 89% |
| 27 | 2.32 to 2.38 | 2.11 | 0.09 | 0.988 | Cs 89% |
| 28 | 2.33 to 2.43 | 2.11 | 0.08 | 0.988 | Cs 91% |
| 29 | 2.35 to 2.50 | 2.09 | 0.08 | 0.988 | Cs 93% |
| 30 | 2.36 to 2.51 | 2.04 | 0.08 | 0.988 | Cs 94% |
| 31 | 2.40 to 2.51 | 2.06 | 0.08 | 0.987 | Cs 93% |
| 32 | 2.42 to 2.56 | 2.11 | 0.05 | 0.987 | Cs 90% |
| 33 | 2.46 to 2.61 | 2.12 | 0.05 | 0.986 | Cs 89% |
| 34 | 2.48 to 2.63 | 2.11 | 0.08 | 0.986 | Cs 83% |
| 35 | 2.55 to 2.72 | 2.12 | 0.20 | 0.985 | Cs 69% |
| 36 | 2.58 to 2.79 | 2.05 | 0.17 | 0.985 | Cs 65% |
| 37 | 2.60 to 2.93 | 2.05 | 0.16 | 0.984 | Cs 62% |
| 38 | 2.67 to 3.15 | 2.04 | 0.18 | 0.983 | Cs 45% |
| 39 | 2.73 to 3.24 | 1.97 | 0.18 | 0.981 | Cs 39% |
| 40 | 2.88 to 3.31 | 1.84 | 0.21 | 0.979 | F 37% |
| 41 | 3.23 to 3.36 | 1.64 | 0.19 | 0.977 | F 36% |
| 42 | 3.28 to 3.39 | 1.67 | 0.17 | 0.977 | F 35% |
| 43 | 3.31 to 3.41 | 1.78 | 0.15 | 0.976 | F 35% |
| 44 | 3.35 to 3.43 | 1.83 | 0.17 | 0.976 | F 35% |
| 45 | 3.36 to 3.48 | 1.75 | 0.18 | 0.975 | F 37% |
| 46 | 3.41 to 3.51 | 1.68 | 0.16 | 0.975 | F 39% |
| 47 | 3.44 to 3.53 | 1.61 | 0.15 | 0.974 | F 41% |
| 48 | 3.47 to 3.57 | 1.56 | 0.18 | 0.974 | F 42% |
| 49 | 3.51 to 3.59 | 1.54 | 0.20 | 0.974 | F 42% |
| 50 | 3.53 to 3.63 | 1.47 | 0.19 | 0.973 | F 43% |
| 51 | 3.55 to 3.69 | 1.40 | 0.17 | 0.973 | F 43% |
| 52 | 3.60 to 3.72 | 1.30 | 0.17 | 0.972 | F 45% |
| 53 | 3.64 to 3.84 | 1.50 | 0.27 | 0.971 | F 46% |
| 54 | 3.75 to 4.05 | 1.67 | 0.37 | 0.968 | F 63% |
| 55 | 3.87 to 4.13 | 1.87 | 0.31 | 0.967 | F 76% |
| 56 | 3.98 to 4.19 | 2.02 | 0.15 | 0.965 | F 85% |
| 57 | 4.01 to 4.24 | 2.05 | 0.13 | 0.964 | F 86% |
| 58 | 4.07 to 4.25 | 2.06 | 0.12 | 0.963 | F 87% |
| 59 | 4.11 to 4.38 | 1.89 | 0.20 | 0.962 | F 78% |
| 60 | 4.18 to 4.48 | 1.58 | 0.17 | 0.960 | F 70% |
| 61 | 4.40 to 4.57 | 1.42 | 0.33 | 0.958 | F 85% |
| 62 | 4.53 to 4.66 | 1.33 | 0.23 | 0.956 | F 79% |
| 63 | 4.61 to 4.73 | 1.34 | 0.22 | 0.955 | F 80% |
| 64 | 4.64 to 4.79 | 1.17 | 0.15 | 0.954 | F 78% |
| 65 | 4.68 to 4.82 | 1.16 | 0.15 | 0.953 | F 76% |
| 66 | 4.75 to 4.89 | 1.13 | 0.14 | 0.952 | F 76% |
| 67 | 4.81 to 4.91 | 1.14 | 0.12 | 0.951 | F 76% |
| 68 | 4.86 to 4.97 | 1.14 | 0.15 | 0.950 | F 78% |
| 69 | 4.90 to 5.02 | 1.16 | 0.13 | 0.949 | F 77% |
| 70 | 4.94 to 5.08 | 1.19 | 0.12 | 0.948 | F 80% |
| 71 | 4.97 to 5.12 | 1.20 | 0.13 | 0.947 | F 82% |
| 72 | 5.05 to 5.16 | 1.26 | 0.15 | 0.946 | F 85% |
| 73 | 5.11 to 5.21 | 1.27 | 0.13 | 0.945 | F 85% |
| 74 | 5.15 to 5.26 | 1.32 | 0.11 | 0.944 | F 83% |
| 75 | 5.19 to 5.37 | 1.10 | 0.13 | 0.942 | F 79% |
| 76 | 5.26 to 5.51 | 1.05 | 0.13 | 0.941 | F 76% |
| 77 | 5.35 to 5.54 | 1.02 | 0.10 | 0.939 | F 73% |
| 78 | 5.52 to 5.63 | 1.10 | 0.10 | 0.937 | F 74% |
| 79 | 5.56 to 5.72 | 0.96 | 0.14 | 0.935 | F 74% |
| 80 | 5.63 to 5.81 | 0.99 | 0.11 | 0.933 | F 79% |
| 81 | 5.68 to 5.96 | 0.87 | 0.17 | 0.931 | F 80% |
| 82 | 5.77 to 6.05 | 0.88 | 0.15 | 0.929 | F 82% |
| 83 | 5.88 to 6.10 | 0.88 | 0.13 | 0.927 | F 81% |
| 84 | 5.95 to 6.16 | 0.91 | 0.10 | 0.925 | F 84% |
| 85 | 6.03 to 6.20 | 0.88 | 0.10 | 0.924 | F 84% |
| 86 | 6.08 to 6.29 | 0.90 | 0.08 | 0.922 | F 85% |
| 87 | 6.17 to 6.32 | 0.93 | 0.10 | 0.921 | F 84% |
| 88 | 6.27 to 6.43 | 0.88 | 0.10 | 0.919 | F 80% |
| 89 | 6.38 to 6.54 | 0.85 | 0.11 | 0.916 | F 81% |
| 90 | 6.44 to 6.61 | 0.82 | 0.12 | 0.914 | F 80% |
| 91 | 6.49 to 6.66 | 0.92 | 0.14 | 0.913 | F 82% |
| 92 | 6.54 to 6.72 | 0.99 | 0.12 | 0.911 | F 84% |
| 93 | 6.60 to 6.79 | 0.87 | 0.10 | 0.910 | F 80% |
| 94 | 6.66 to 6.85 | 0.85 | 0.11 | 0.908 | F 78% |
| 95 | 6.72 to 6.93 | 0.90 | 0.12 | 0.906 | F 81% |
| 96 | 6.79 to 6.98 | 0.90 | 0.13 | 0.905 | F 80% |
| 97 | 6.88 to 7.10 | 0.95 | 0.12 | 0.902 | F 82% |
| 98 | 6.94 to 7.16 | 0.96 | 0.11 | 0.901 | F 82% |
| 99 | 7.07 to 7.23 | 0.89 | 0.13 | 0.898 | F 79% |
| 100 | 7.20 to 7.33 | 1.00 | 0.15 | 0.895 | F 81% |
| 101 | 7.27 to 7.42 | 1.07 | 0.11 | 0.892 | F 83% |
| 102 | 7.32 to 7.50 | 1.12 | 0.12 | 0.890 | F 85% |
| 103 | 7.39 to 7.55 | 1.06 | 0.12 | 0.889 | F 84% |
| 104 | 7.42 to 7.61 | 1.03 | 0.11 | 0.888 | F 83% |
| 105 | 7.48 to 7.69 | 1.06 | 0.14 | 0.886 | F 84% |
| 106 | 7.52 to 7.73 | 1.01 | 0.13 | 0.885 | F 82% |
| 107 | 7.58 to 7.80 | 1.01 | 0.10 | 0.883 | F 83% |
| 108 | 7.65 to 7.85 | 0.86 | 0.12 | 0.881 | F 80% |
| 109 | 7.72 to 7.89 | 0.78 | 0.10 | 0.879 | F 76% |
| 110 | 7.79 to 7.96 | 0.81 | 0.10 | 0.878 | F 77% |
| 111 | 7.88 to 8.01 | 0.78 | 0.10 | 0.876 | F 76% |
| 112 | 7.94 to 8.06 | 0.82 | 0.09 | 0.874 | F 81% |
| 113 | 7.97 to 8.13 | 0.87 | 0.11 | 0.872 | F 83% |
| 114 | 8.08 to 8.17 | 0.88 | 0.10 | 0.870 | F 85% |
| 115 | 8.14 to 8.23 | 0.92 | 0.10 | 0.869 | F 85% |
| 116 | 8.20 to 8.28 | 0.94 | 0.11 | 0.867 | F 86% |
| 117 | 8.25 to 8.34 | 0.92 | 0.11 | 0.865 | F 88% |
| 118 | 8.29 to 8.42 | 1.01 | 0.11 | 0.863 | F 90% |
| 119 | 8.33 to 8.49 | 1.03 | 0.07 | 0.862 | F 91% |
| 120 | 8.37 to 8.52 | 0.99 | 0.07 | 0.861 | F 91% |
| 121 | 8.43 to 8.56 | 0.95 | 0.07 | 0.859 | F 90% |
| 122 | 8.50 to 8.62 | 0.98 | 0.05 | 0.857 | F 90% |
| 123 | 8.58 to 8.71 | 0.94 | 0.07 | 0.855 | F 88% |
| 124 | 8.63 to 8.78 | 0.93 | 0.06 | 0.853 | F 88% |
| 125 | 8.68 to 8.85 | 0.90 | 0.04 | 0.851 | F 86% |
| 126 | 8.86 to 9.03 | 0.62 | 0.05 | 0.845 | F 79% |
| 127 | 9.10 to 9.22 | 0.62 | 0.03 | 0.839 | F 73% |
| 128 | 9.14 to 9.26 | 0.65 | 0.05 | 0.837 | F 73% |
| 129 | 9.21 to 9.32 | 0.70 | 0.06 | 0.835 | F 72% |
| 130 | 9.29 to 9.39 | 0.75 | 0.05 | 0.833 | F 72% |
| 131 | 9.33 to 9.48 | 0.74 | 0.05 | 0.831 | F 72% |
| 132 | 9.38 to 9.58 | 0.77 | 0.07 | 0.828 | F 76% |
| 133 | 9.46 to 9.64 | 0.75 | 0.06 | 0.826 | F 79% |
| 134 | 9.53 to 9.70 | 0.75 | 0.06 | 0.824 | F 78% |
| 135 | 9.60 to 9.81 | 0.81 | 0.08 | 0.821 | F 79% |
| 136 | 9.74 to 9.85 | 0.83 | 0.07 | 0.818 | F 78% |
| 137 | 9.85 to 10.00 | 0.91 | 0.03 | 0.814 | F 84% |
| 138 | 9.90 to 10.09 | 0.89 | 0.05 | 0.812 | F 83% |
| 139 | 10.08 to 10.21 | 0.91 | 0.06 | 0.807 | F 80% |
| 140 | 10.12 to 10.30 | 0.99 | 0.06 | 0.805 | F 80% |
| 141 | 10.21 to 10.37 | 1.00 | 0.05 | 0.802 | F 79% |
| 142 | 10.28 to 10.43 | 1.02 | 0.05 | 0.800 | F 78% |
| 143 | 10.32 to 10.53 | 1.00 | 0.06 | 0.797 | F 77% |
| 144 | 10.44 to 10.66 | 0.95 | 0.08 | 0.793 | F 77% |
| 145 | 10.55 to 10.82 | 0.95 | 0.06 | 0.788 | F 75% |
| 146 | 10.73 to 10.93 | 1.00 | 0.06 | 0.784 | F 74% |
| 147 | 10.83 to 10.98 | 1.12 | 0.11 | 0.781 | F 75% |
| 148 | 10.94 to 11.08 | 1.01 | 0.06 | 0.777 | F 72% |
| 149 | 11.02 to 11.15 | 1.10 | 0.07 | 0.774 | F 69% |
| 150 | 11.12 to 11.27 | 1.15 | 0.09 | 0.771 | F 71% |
| 151 | 11.27 to 11.43 | 1.59 | 0.24 | 0.765 | F 69% |
| 152 | 11.39 to 11.48 | 1.85 | 0.09 | 0.762 | F 75% |
| 153 | 11.45 to 11.55 | 1.82 | 0.12 | 0.760 | F 72% |
| 154 | 11.50 to 11.68 | 1.88 | 0.12 | 0.757 | F 72% |
| 155 | 11.59 to 11.75 | 1.86 | 0.09 | 0.754 | F 72% |
| 156 | 11.65 to 11.96 | 1.43 | 0.26 | 0.749 | F 67% |
| 157 | 11.83 to 12.10 | 1.28 | 0.16 | 0.744 | F 62% |
| 158 | 11.99 to 12.17 | 1.17 | 0.13 | 0.739 | F 61% |
| 159 | 12.11 to 12.31 | 1.23 | 0.10 | 0.736 | F 59% |
| 160 | 12.14 to 12.37 | 1.19 | 0.13 | 0.733 | F 60% |
| 161 | 12.24 to 12.52 | 1.13 | 0.12 | 0.729 | F 63% |
| 162 | 12.27 to 12.66 | 1.15 | 0.14 | 0.724 | F 68% |
| 163 | 12.38 to 12.78 | 1.19 | 0.13 | 0.719 | F 70% |
| 164 | 12.71 to 12.90 | 1.04 | 0.12 | 0.713 | F 68% |
| 165 | 12.83 to 13.02 | 1.01 | 0.09 | 0.709 | F 74% |
| 166 | 12.90 to 13.06 | 0.89 | 0.11 | 0.706 | F 75% |
| 167 | 12.99 to 13.18 | 0.96 | 0.08 | 0.703 | F 76% |
| 168 | 13.06 to 13.31 | 0.90 | 0.12 | 0.698 | F 78% |
| 169 | 13.23 to 13.36 | 0.87 | 0.15 | 0.695 | F 80% |
| 170 | 13.34 to 13.49 | 0.75 | 0.09 | 0.691 | F 86% |
| 171 | 13.41 to 13.51 | 0.61 | 0.06 | 0.689 | F 91% |
| 172 | 13.47 to 13.60 | 0.83 | 0.10 | 0.686 | F 78% |
| 173 | 13.55 to 13.65 | 0.88 | 0.11 | 0.683 | F 74% |
| 174 | 13.63 to 13.73 | 0.88 | 0.10 | 0.681 | F 73% |
| 175 | 13.68 to 13.89 | 1.02 | 0.14 | 0.678 | F 69% |
| 176 | 13.75 to 14.09 | 1.12 | 0.16 | 0.673 | F 67% |
| 177 | 13.89 to 14.22 | 1.25 | 0.13 | 0.668 | F 65% |
| 178 | 14.06 to 14.32 | 1.48 | 0.04 | 0.662 | F 72% |
| 179 | 14.20 to 14.46 | 1.47 | 0.04 | 0.657 | F 72% |
| 180 | 14.32 to 14.81 | 1.49 | 0.06 | 0.650 | F 69% |

#### Expansion to first order

Warming at a fixed cell builds up a thermal pressure, positive in compression, whose slope with temperature is Σ c·γᵢ/V over the modes, where c is a mode's heat capacity. Letting the cell yield turns that into α = S·Σ c·γ/V. At 300 K, Cv = 2.6597 k per atom and V = 15.878 Å³ per atom, so Cv/V = 2.3128 MPa/K.

| Direction | γ, weighted by heat capacity | Thermal pressure's slope (MPa/K) | α (10⁻⁶/K) |
| --- | --- | --- | --- |
| xx | 1.360 | 3.146 | 16.68 |
| yy | 1.411 | 3.263 | 23.31 |
| zz | 1.404 | 3.247 | 22.42 |
| yz | 0.005 | 0.012 | 1.33 |
| xz | −0.025 | −0.058 | −6.15 |
| xy | 0.012 | 0.028 | 3.09 |

The first three add up to a volume coefficient of 62.4×10⁻⁶/K, and the shears are engineering strains. The tensor's principal values are 15.0, 23.6, 23.8×10⁻⁶/K. Zero-point motion alone swells the static cell by 0.95% in volume. The heat capacity at constant pressure adds T·V·α·C·α, which is 0.0696 k per atom at 300 K.

| T (K) | γ = αBV/Cv | α along a (10⁻⁶/K) | along b | along c | α volume | Volume over the static one (%) | Cp (J/(K mol of atoms)) |
| --- | --- | --- | --- | --- | --- | --- | --- |
| 30 | 2.101 | 3.45 | 4.09 | 3.76 | 11.46 | 0.957 | 2.701 |
| 40 | 2.029 | 4.83 | 6.66 | 5.75 | 17.71 | 0.971 | 4.326 |
| 50 | 1.944 | 5.86 | 8.95 | 7.44 | 23.03 | 0.992 | 5.875 |
| 75 | 1.755 | 7.88 | 13.32 | 10.69 | 33.26 | 1.063 | 9.418 |
| 100 | 1.627 | 9.67 | 16.29 | 13.10 | 40.73 | 1.156 | 12.469 |
| 125 | 1.547 | 11.28 | 18.38 | 14.96 | 46.42 | 1.265 | 14.980 |
| 150 | 1.497 | 12.64 | 19.89 | 16.40 | 50.76 | 1.387 | 16.979 |
| 200 | 1.440 | 14.61 | 21.83 | 18.36 | 56.65 | 1.656 | 19.781 |
| 250 | 1.412 | 15.87 | 22.96 | 19.54 | 60.18 | 1.949 | 21.537 |
| 300 | 1.397 | 16.68 | 23.65 | 20.29 | 62.41 | 2.256 | 22.693 |
| 350 | 1.387 | 17.22 | 24.10 | 20.78 | 63.87 | 2.572 | 23.498 |
| 400 | 1.381 | 17.59 | 24.41 | 21.12 | 64.88 | 2.894 | 24.090 |
| 450 | 1.376 | 17.86 | 24.63 | 21.37 | 65.59 | 3.220 | 24.547 |
| 500 | 1.373 | 18.06 | 24.79 | 21.54 | 66.12 | 3.550 | 24.915 |
| 600 | 1.369 | 18.32 | 25.00 | 21.78 | 66.83 | 4.215 | 25.487 |
| 700 | 1.366 | 18.49 | 25.13 | 21.93 | 67.26 | 4.885 | 25.930 |
| 800 | 1.365 | 18.60 | 25.22 | 22.03 | 67.55 | 5.560 | 26.303 |

Under 30 K the mesh is too coarse for the few modes that count. By 900 K the strain from warming has passed 1.7% in the mean or 3% in one direction, and a theory of first order gives no value.

#### The quasi-harmonic approximation over volume

At each of these volumes the cell's shape and the atoms were relaxed in the static potential, and the phonons were calculated again. Energies are in meV per atom, the static one being measured from the static minimum.

| Change (%) | Volume (Å³/atom) | Static energy | Static pressure (GPa) | Lowest mode (THz) | Mean (THz) | Phonons' free energy at 0 K | 300 K | 600 K | 900 K | In the fit |
| --- | --- | --- | --- | --- | --- | --- | --- | --- | --- | --- |
| −3.5 | 15.322 | 3.38 | 2.019 | 0.20 | 7.117 | 44.15 | 1.02 | −113.40 | −266.69 | yes |
| −2.0 | 15.560 | 1.07 | 1.101 | 0.20 | 6.992 | 43.38 | −0.73 | −116.65 | −271.50 | yes |
| −1.0 | 15.719 | 0.26 | 0.534 | 0.19 | 6.912 | 42.88 | −1.90 | −118.82 | −274.70 | yes |
| 0.0 | 15.878 | 0.00 | 0.000 | 0.19 | 6.833 | 42.39 | −3.06 | −120.99 | −277.90 | yes |
| 1.0 | 16.036 | 0.25 | −0.502 | 0.18 | 6.755 | 41.90 | −4.21 | −123.15 | −281.10 | yes |
| 2.0 | 16.195 | 0.99 | −0.974 | 0.18 | 6.680 | 41.44 | −5.36 | −125.29 | −284.28 | yes |
| 3.5 | 16.433 | 2.93 | −1.631 | 0.17 | 6.569 | 40.75 | −7.08 | −128.52 | −289.06 | yes |
| 5.0 | 16.671 | 5.81 | −2.229 | 0.17 | 6.462 | 40.09 | −8.81 | −131.79 | −293.91 | yes |
| 7.0 | 16.989 | 10.95 | −2.943 | 0.16 | 6.322 | 39.22 | −11.14 | −136.21 | −300.47 | yes |
| 9.5 | 17.386 | 19.22 | −3.713 | 0.15 | 6.156 | 38.19 | −14.09 | −141.83 | −308.82 | yes |

The static energy is fitted by a third-order Birch–Murnaghan curve, which gives the calculated pressures within 0.01 GPa, and the phonons' free energy by a parabola, which misses it at 300 K by at most 0.024 meV per atom. Their sum F is least at the equilibrium volume. There B = V·∂²F/∂V², α = (∂s/∂V)/B with s the entropy, and Cp = Cv + T·V·B·α².

| T (K) | Volume (Å³/atom) | B (GPa) | α volume (10⁻⁶/K) | The same to first order | Cp (J/(K mol of atoms)) |
| --- | --- | --- | --- | --- | --- |
| 0 | 16.0288 | 50.2 | 0.0 | 0.0 | 0.000 |
| 50 | 16.0371 | 49.9 | 24.7 | 23.0 | 5.996 |
| 75 | 16.0489 | 49.6 | 35.6 | 33.3 | 9.557 |
| 100 | 16.0649 | 49.3 | 43.7 | 40.7 | 12.626 |
| 125 | 16.0840 | 48.9 | 50.2 | 46.4 | 15.152 |
| 150 | 16.1052 | 48.4 | 55.3 | 50.8 | 17.161 |
| 200 | 16.1532 | 47.5 | 62.8 | 56.6 | 19.978 |
| 250 | 16.2063 | 46.5 | 68.1 | 60.2 | 21.752 |
| 300 | 16.2631 | 45.5 | 72.2 | 62.4 | 22.935 |
| 350 | 16.3235 | 44.5 | 75.6 | 63.9 | 23.778 |
| 400 | 16.3864 | 43.5 | 78.8 | 64.9 | 24.421 |
| 450 | 16.4525 | 42.4 | 81.7 | 65.6 | 24.943 |
| 500 | 16.5211 | 41.3 | 84.6 | 66.1 | 25.390 |
| 600 | 16.6661 | 39.2 | 90.6 | 66.8 | 26.167 |
| 700 | 16.8235 | 36.9 | 97.1 | 67.3 | 26.893 |
| 800 | 16.9933 | 34.6 | 104.4 | 67.6 | 27.642 |
| 900 | 17.1790 | 32.2 | 113.0 | none | 28.471 |
| 1000 | 17.3829 | 29.8 | 123.2 | none | 29.434 |

#### Error bars

The first-order calculation was repeated with a supercell of 1080 atoms, a mesh of 6×4×4 and strains of ±1.0%. Its lowest mode is 0.35 THz. At 300 K the two runs give the following.

| Run | α along a (10⁻⁶/K) | along b | along c | α volume | γ = αBV/Cv | Static B (GPa) | Cp (J/(K mol of atoms)) | Entropy (J/(K mol of atoms)) |
| --- | --- | --- | --- | --- | --- | --- | --- | --- |
| Main | 16.68 | 23.65 | 20.29 | 62.41 | 1.40 | 51.76 | 22.69 | 29.03 |
| Repeated | 16.70 | 23.62 | 20.26 | 62.37 | 1.40 | 51.78 | 22.69 | 29.03 |

The fit over volume was repeated without an outer volume.

| Fit | B (GPa) | α volume (10⁻⁶/K) |
| --- | --- | --- |
| All volumes | 45.52 | 72.20 |
| Without the smallest | 45.42 | 72.17 |
| Without the largest | 45.78 | 71.59 |

The potential was tested against r²SCAN+rVV10 (with parallel spins, and U = 2.60 eV on Ni, from the calculation of U) in a cell of 60 atoms of ordering F1-200, at rest and with every atom moved at random by about 0.06 Å along each axis, one way and then the opposite way. The part of the forces that changes sign is harmonic, and the part that keeps its sign is anharmonic.

| Part | DFT's rms force (eV/Å) | The potential's over DFT's, by least squares | Rms miss |
| --- | --- | --- | --- |
| Harmonic | 0.4985 | 0.99 | 4% |
| Anharmonic | 0.1223 | 1.00 | 4% |

Scaling each set of constants to match DFT gives a further row. The expansion goes as the cubic constants over the square of the harmonic ones, γ as their plain ratio, B as the harmonic ones, and the entropy as −1.5R times their logarithm.

| Value | Source | Arithmetic | Change |
| --- | --- | --- | --- |
| Volume expansion, first order (10⁻⁶/K) | supercell, mesh and strain | 62.37 − 62.41 | −0.04 |
| Volume expansion, first order (10⁻⁶/K) | the two theories | 72.20 − 62.41 | 9.79 |
| Volume expansion, first order (10⁻⁶/K) | the potential against DFT | 62.41 × (0.99²/1.00 − 1) | −1.24 |
| Volume expansion, quasi-harmonic over volume (10⁻⁶/K) | the two theories | 62.41 − 72.20 | −9.79 |
| Volume expansion, quasi-harmonic over volume (10⁻⁶/K) | the fit's range | 71.59 − 72.20 | −0.61 |
| Volume expansion, quasi-harmonic over volume (10⁻⁶/K) | the potential against DFT | 72.20 × (0.99²/1.00 − 1) | −1.44 |
| Grüneisen parameter, αBV/Cv | supercell, mesh and strain | 1.40 − 1.40 | 0.00 |
| Grüneisen parameter, αBV/Cv | the two theories | 9.79 × 0.0224, which is BV/Cv in 10⁶ K | 0.22 |
| Grüneisen parameter, αBV/Cv | the potential against DFT | 1.40 × (0.99/1.00 − 1) | −0.01 |
| Cp (J/(K mol of atoms)) | supercell, mesh and strain | 22.69 − 22.69 | 0.00 |
| Cp (J/(K mol of atoms)) | the expansion's bar | 2 × 9.87/62.41 × 0.58, which is Cp − Cv | 0.18 |
| Vibrational entropy (J/(K mol of atoms)) | supercell, mesh and strain | 29.03 − 29.03 | 0.00 |
| Vibrational entropy (J/(K mol of atoms)) | the potential against DFT | 1.5R × ln 0.99 | −0.13 |
| Static bulk modulus (GPa) | supercell, mesh and strain | 51.78 − 51.76 | 0.02 |
| Static bulk modulus (GPa) | the potential against DFT | 51.76 × (1/0.99 − 1) | 0.52 |
| Bulk modulus, quasi-harmonic over volume (GPa) | the fit's range | 45.78 − 45.52 | 0.26 |
| Bulk modulus, quasi-harmonic over volume (GPa) | the potential against DFT | 45.52 × (1/0.99 − 1) | 0.46 |

A value's bar is the root of the sum of the squares of its changes, and at least one in the last place that is printed.

### Ordering F1-66

The ordering (P1, 60 atoms) was taken from DFT and relaxed again in the learned potential, since phonons need a structure at rest in the forces that are used. Its volume went from 15.901 to 15.897 Å³ per atom, a change of 0.0%, and the furthest that an atom moved within the cell was 0.010 Å. The conventional cell is then a = 8.180, b = 10.578 and c = 11.897 Å, with α = 81.5°, β = 72.3° and γ = 77.6°.

The force constants come from moving each of the 60 atoms of the primitive cell by ±0.02 Å along three axes, in a supercell of 2700 atoms whose shortest repeat is 37.5 Å. On a mesh of 8×6×6 wave vectors, which avoids Γ, the frequencies reach 15.88 THz and average 6.85 THz. The lowest is 0.19 THz, so none is imaginary.

The mesh's modes are spread as follows, per atom of the crystal. Each mode is divided among the elements by their shares of its kinetic energy.

| Frequency (THz) | All | F | Zn | Mg | Ni | Cs |
| --- | --- | --- | --- | --- | --- | --- |
| 0.00 to 0.53 | 0.0016 | 0.0004 | 0.0001 | 0.0001 | 0.0001 | 0.0009 |
| 0.53 to 1.06 | 0.0144 | 0.0030 | 0.0012 | 0.0004 | 0.0011 | 0.0087 |
| 1.06 to 1.59 | 0.0734 | 0.0086 | 0.0032 | 0.0011 | 0.0034 | 0.0570 |
| 1.59 to 2.12 | 0.2318 | 0.0138 | 0.0055 | 0.0019 | 0.0059 | 0.2049 |
| 2.12 to 2.65 | 0.2617 | 0.0143 | 0.0062 | 0.0020 | 0.0063 | 0.2329 |
| 2.65 to 3.18 | 0.0752 | 0.0190 | 0.0097 | 0.0025 | 0.0083 | 0.0356 |
| 3.18 to 3.71 | 0.1880 | 0.0746 | 0.0279 | 0.0039 | 0.0390 | 0.0425 |
| 3.71 to 4.24 | 0.1293 | 0.0953 | 0.0135 | 0.0064 | 0.0056 | 0.0084 |
| 4.24 to 4.77 | 0.1009 | 0.0777 | 0.0143 | 0.0023 | 0.0039 | 0.0027 |
| 4.77 to 5.29 | 0.1638 | 0.1291 | 0.0187 | 0.0061 | 0.0078 | 0.0021 |
| 5.29 to 5.82 | 0.1076 | 0.0797 | 0.0132 | 0.0066 | 0.0071 | 0.0011 |
| 5.82 to 6.35 | 0.1312 | 0.1045 | 0.0164 | 0.0031 | 0.0068 | 0.0005 |
| 6.35 to 6.88 | 0.1252 | 0.0965 | 0.0186 | 0.0027 | 0.0070 | 0.0005 |
| 6.88 to 7.41 | 0.1046 | 0.0822 | 0.0104 | 0.0035 | 0.0082 | 0.0003 |
| 7.41 to 7.94 | 0.1309 | 0.1092 | 0.0065 | 0.0052 | 0.0098 | 0.0002 |
| 7.94 to 8.47 | 0.1583 | 0.1363 | 0.0075 | 0.0060 | 0.0082 | 0.0002 |
| 8.47 to 9.00 | 0.1074 | 0.0937 | 0.0037 | 0.0064 | 0.0036 | 0.0002 |
| 9.00 to 9.53 | 0.0969 | 0.0723 | 0.0046 | 0.0159 | 0.0038 | 0.0002 |
| 9.53 to 10.06 | 0.0977 | 0.0797 | 0.0034 | 0.0100 | 0.0044 | 0.0002 |
| 10.06 to 10.59 | 0.0976 | 0.0793 | 0.0039 | 0.0062 | 0.0080 | 0.0001 |
| 10.59 to 11.12 | 0.0784 | 0.0612 | 0.0037 | 0.0072 | 0.0061 | 0.0001 |
| 11.12 to 11.65 | 0.0787 | 0.0613 | 0.0017 | 0.0082 | 0.0076 | 0.0000 |
| 11.65 to 12.18 | 0.0720 | 0.0460 | 0.0011 | 0.0154 | 0.0094 | 0.0001 |
| 12.18 to 12.71 | 0.0755 | 0.0491 | 0.0012 | 0.0165 | 0.0085 | 0.0001 |
| 12.71 to 13.24 | 0.0691 | 0.0519 | 0.0010 | 0.0122 | 0.0039 | 0.0001 |
| 13.24 to 13.77 | 0.1131 | 0.0870 | 0.0011 | 0.0166 | 0.0083 | 0.0001 |
| 13.77 to 14.30 | 0.0703 | 0.0486 | 0.0010 | 0.0144 | 0.0062 | 0.0001 |
| 14.30 to 14.82 | 0.0288 | 0.0208 | 0.0003 | 0.0060 | 0.0017 | 0.0000 |
| 15.35 to 15.88 | 0.0167 | 0.0050 | 0.0003 | 0.0112 | 0.0001 | 0.0000 |

#### Heat capacity and entropy

With x = hν/kT, a mode adds k·x²eˣ/(eˣ − 1)² to the heat capacity, k[x/(eˣ − 1) − ln(1 − e⁻ˣ)] to the entropy, and hν/2 + kT ln(1 − e⁻ˣ) to the free energy. These are averaged over the mesh, and given per atom. The mean square frequency is 61.60 THz², which corresponds to a Debye temperature of (h/k)·√(5⟨ν²⟩/3) = 486 K.

| T (K) | Free energy (meV) | Energy (meV) | Entropy (k) | Cv (k) | Cv (J/(g K)) |
| --- | --- | --- | --- | --- | --- |
| 0 | 42.47 | 42.47 | 0.0000 | 0.0000 | 0.0000 |
| 30 | 42.38 | 42.72 | 0.1318 | 0.3252 | 0.0565 |
| 40 | 42.22 | 43.09 | 0.2522 | 0.5200 | 0.0903 |
| 50 | 41.94 | 43.62 | 0.3884 | 0.7060 | 0.1226 |
| 75 | 40.71 | 45.61 | 0.7568 | 1.1298 | 0.1962 |
| 100 | 38.68 | 48.44 | 1.1329 | 1.4911 | 0.2590 |
| 125 | 35.84 | 51.98 | 1.4985 | 1.7856 | 0.3101 |
| 150 | 32.23 | 56.09 | 1.8455 | 2.0180 | 0.3505 |
| 200 | 22.90 | 65.53 | 2.4739 | 2.3389 | 0.4062 |
| 250 | 11.04 | 76.07 | 3.0185 | 2.5343 | 0.4402 |
| 300 | −3.01 | 87.27 | 3.4923 | 2.6579 | 0.4616 |
| 350 | −18.97 | 98.91 | 3.9085 | 2.7395 | 0.4758 |
| 400 | −36.63 | 110.84 | 4.2782 | 2.7958 | 0.4856 |
| 450 | −55.79 | 122.98 | 4.6100 | 2.8359 | 0.4925 |
| 500 | −76.31 | 135.26 | 4.9104 | 2.8655 | 0.4977 |
| 600 | −120.95 | 160.14 | 5.4366 | 2.9051 | 0.5046 |
| 700 | −169.79 | 185.29 | 5.8864 | 2.9296 | 0.5088 |
| 800 | −222.24 | 210.61 | 6.2787 | 2.9457 | 0.5116 |
| 900 | −277.87 | 236.05 | 6.6264 | 2.9569 | 0.5136 |
| 1000 | −336.34 | 261.56 | 6.9384 | 2.9650 | 0.5150 |

#### Stiffness

The cell was strained by ±0.6% in each of the six Voigt directions, with shears as engineering strains, and its atoms were relaxed each time. x, y and z are the Cartesian axes in which the conventional cell's unit vectors are a = (1.000, 0.000, 0.000), b = (0.215, 0.977, 0.000), c = (0.304, 0.085, 0.949). Stresses are in GPa, and positive in tension.

| Strain | xx | yy | zz | yz | xz | xy | Energy (meV/atom) | Largest shift (Å) |
| --- | --- | --- | --- | --- | --- | --- | --- | --- |
| +xx | 0.602 | 0.186 | 0.208 | −0.015 | 0.058 | −0.030 | 0.182 | 0.006 |
| −xx | −0.626 | −0.195 | −0.216 | 0.014 | −0.056 | 0.029 | 0.187 | 0.006 |
| +yy | 0.186 | 0.497 | 0.199 | 0.001 | −0.006 | 0.004 | 0.151 | 0.009 |
| −yy | −0.195 | −0.518 | −0.207 | −0.001 | 0.005 | −0.003 | 0.155 | 0.009 |
| +zz | 0.207 | 0.199 | 0.491 | 0.003 | −0.001 | −0.001 | 0.149 | 0.008 |
| −zz | −0.216 | −0.207 | −0.515 | −0.002 | −0.001 | 0.001 | 0.154 | 0.008 |
| +yz | −0.015 | 0.000 | 0.001 | 0.151 | −0.005 | 0.002 | 0.047 | 0.005 |
| −yz | 0.014 | −0.003 | −0.004 | −0.150 | 0.004 | −0.002 | 0.047 | 0.005 |
| +xz | 0.055 | −0.006 | −0.002 | −0.005 | 0.176 | −0.016 | 0.054 | 0.005 |
| −xz | −0.058 | 0.005 | −0.002 | 0.004 | −0.176 | 0.016 | 0.054 | 0.005 |
| +xy | −0.031 | 0.002 | −0.002 | 0.002 | −0.017 | 0.153 | 0.048 | 0.006 |
| −xy | 0.028 | −0.005 | 0.000 | −0.002 | 0.016 | −0.153 | 0.047 | 0.006 |

Each column of the stiffness is the difference between two such stresses over 0.012. So C₁₁ = (0.602 − (−0.626))/0.012 = 102.3 GPa. Making the matrix symmetric and giving it the relaxed structure's symmetry changes no entry by more than 0.1 GPa.

| C (GPa) | xx | yy | zz | yz | xz | xy |
| --- | --- | --- | --- | --- | --- | --- |
| xx | 102.3 | 31.8 | 35.3 | −2.4 | 9.5 | −4.9 |
| yy | 31.8 | 84.6 | 33.9 | 0.2 | −0.9 | 0.6 |
| zz | 35.3 | 33.9 | 83.9 | 0.4 | 0.0 | −0.1 |
| yz | −2.4 | 0.2 | 0.4 | 25.1 | −0.8 | 0.3 |
| xz | 9.5 | −0.9 | 0.0 | −0.8 | 29.3 | −2.7 |
| xy | −4.9 | 0.6 | −0.1 | 0.3 | −2.7 | 25.5 |

Its least eigenvalue is 24.0 GPa, so it resists every strain. Its inverse is the compliance S, and one over the sum of S's upper left nine entries is the static bulk modulus under even pressure, 51.9 GPa.

#### Grüneisen parameters

The force constants were calculated again in each of the twelve strained cells. A mode with eigenvector e and angular frequency ω then has γᵢ = −⟨e|∂D/∂εᵢ|e⟩/(2ω²) = −∂ln ω/∂εᵢ, where D is the dynamical matrix, and its volume parameter is the mean of γ along x, y and z. The optical modes at Γ are these. Modes within 0.005 THz share their mean. No separate long-range electric term is added to the phonons, so the splitting of longitudinal from transverse optical modes is missing at Γ and rough near it.

| Mode | THz | Mostly | γ xx | γ yy | γ zz | γ volume |
| --- | --- | --- | --- | --- | --- | --- |
| 4 | 1.55 | Cs 95% | 4.38 | 2.00 | 2.43 | 2.94 |
| 5 | 1.56 | Cs 94% | 4.45 | 1.95 | 2.40 | 2.93 |
| 6 | 1.59 | Cs 98% | 4.80 | 2.53 | 2.35 | 3.22 |
| 7 | 1.71 | Cs 66% | 1.83 | 1.93 | 1.41 | 1.73 |
| 8 | 1.71 | Cs 65% | 1.83 | 1.93 | 1.41 | 1.73 |
| 9 | 1.77 | Cs 77% | 1.79 | 2.11 | 2.45 | 2.12 |
| 10 | 1.77 | Cs 81% | 1.79 | 2.11 | 2.45 | 2.12 |
| 11 | 1.84 | Cs 90% | 3.37 | 2.43 | 1.70 | 2.50 |
| 12 | 1.87 | Cs 89% | 3.25 | 2.41 | 1.62 | 2.43 |
| 13 | 1.92 | Cs 97% | 2.19 | 2.29 | 3.13 | 2.54 |
| 14 | 1.93 | Cs 97% | 2.94 | 2.38 | 2.46 | 2.60 |
| 15 | 1.95 | Cs 91% | 3.93 | 2.25 | 2.73 | 2.97 |
| 16 | 1.96 | Cs 95% | 3.28 | 2.24 | 2.64 | 2.72 |
| 17 | 2.02 | Cs 97% | 1.23 | 2.43 | 3.13 | 2.26 |
| 18 | 2.12 | Cs 80% | 1.51 | 1.70 | 2.58 | 1.93 |
| 19 | 2.13 | Cs 80% | 2.16 | 2.25 | 1.28 | 1.90 |
| 20 | 2.16 | Cs 89% | 2.16 | 2.46 | 1.56 | 2.06 |
| 21 | 2.17 | Cs 95% | 2.87 | 2.17 | 1.87 | 2.30 |
| 22 | 2.19 | Cs 86% | 1.80 | 2.55 | 1.45 | 1.93 |
| 23 | 2.23 | Cs 87% | 1.28 | 1.91 | 3.00 | 2.06 |
| 24 | 2.24 | Cs 88% | 1.34 | 1.98 | 2.93 | 2.08 |
| 25 | 2.28 | Cs 89% | 2.01 | 1.82 | 2.85 | 2.23 |
| 26 | 2.28 | Cs 84% | 1.65 | 3.14 | 2.13 | 2.31 |
| 27 | 2.33 | Cs 88% | 1.67 | 3.33 | 1.48 | 2.16 |
| 28 | 2.34 | Cs 87% | 1.63 | 3.08 | 1.54 | 2.08 |
| 29 | 2.41 | Cs 98% | 1.80 | 1.23 | 2.89 | 1.97 |
| 30 | 2.42 | Cs 97% | 1.48 | 3.13 | 1.34 | 1.99 |
| 31 | 2.47 | Cs 93% | 2.01 | 1.79 | 2.59 | 2.13 |
| 32 | 2.50 | Cs 93% | 1.88 | 2.12 | 2.32 | 2.11 |
| 33 | 2.53 | Cs 96% | 1.93 | 2.72 | 1.87 | 2.17 |
| 34 | 2.60 | Cs 57% | 4.54 | 2.06 | 2.35 | 2.98 |
| 35 | 2.64 | Cs 79% | 1.52 | 1.35 | 3.24 | 2.04 |
| 36 | 2.65 | Cs 76% | 1.59 | 1.36 | 3.12 | 2.02 |
| 37 | 2.68 | Cs 42% | 3.26 | 1.86 | 1.86 | 2.33 |
| 38 | 2.87 | Cs 42% | 2.47 | 1.70 | 1.65 | 1.94 |
| 39 | 2.88 | Cs 54% | 2.24 | 1.94 | 1.73 | 1.97 |
| 40 | 2.90 | Cs 80% | 1.63 | 2.72 | 1.56 | 1.97 |
| 41 | 3.31 | Cs 31% | 1.02 | 1.90 | 2.26 | 1.73 |
| 42 | 3.35 | F 33% | 1.30 | 2.60 | 2.44 | 2.11 |
| 43 | 3.37 | Cs 38% | 1.27 | 1.95 | 3.29 | 2.17 |
| 44 | 3.38 | Cs 40% | 1.47 | 3.56 | 1.72 | 2.25 |
| 45 | 3.41 | F 38% | 0.97 | 2.58 | 1.95 | 1.83 |
| 46 | 3.46 | F 49% | 0.66 | 1.82 | 0.96 | 1.15 |
| 47 | 3.49 | F 51% | 0.22 | 1.63 | 1.72 | 1.19 |
| 48 | 3.53 | F 51% | 0.84 | 1.88 | 1.22 | 1.31 |
| 49 | 3.54 | F 43% | 0.84 | 1.88 | 1.22 | 1.31 |
| 50 | 3.57 | F 40% | 0.89 | 1.64 | 1.92 | 1.48 |
| 51 | 3.66 | F 50% | 0.76 | 1.87 | 1.03 | 1.22 |
| 52 | 3.79 | F 59% | 0.77 | 1.73 | 1.71 | 1.40 |
| 53 | 3.90 | F 58% | 0.96 | 1.90 | 1.99 | 1.62 |
| 54 | 3.97 | F 68% | 0.81 | 1.99 | 2.44 | 1.75 |
| 55 | 4.02 | F 89% | 0.94 | 2.39 | 2.76 | 2.03 |
| 56 | 4.11 | F 83% | 0.57 | 2.37 | 2.46 | 1.80 |
| 57 | 4.17 | F 93% | 0.91 | 2.93 | 2.75 | 2.20 |
| 58 | 4.20 | F 76% | 1.38 | 1.93 | 2.65 | 1.99 |
| 59 | 4.23 | F 82% | 0.96 | 2.21 | 2.60 | 1.93 |
| 60 | 4.34 | F 53% | 0.90 | 1.38 | 1.00 | 1.09 |
| 61 | 4.43 | F 99% | 0.40 | 2.28 | 2.07 | 1.58 |
| 62 | 4.62 | F 64% | 1.51 | 2.53 | 1.24 | 1.76 |
| 63 | 4.71 | F 78% | 1.40 | 1.64 | 0.95 | 1.33 |
| 64 | 4.75 | F 75% | 1.43 | 0.88 | 1.64 | 1.31 |
| 65 | 4.80 | F 77% | 1.55 | 1.05 | 2.03 | 1.55 |
| 66 | 4.81 | F 59% | 1.12 | 2.10 | 1.01 | 1.41 |
| 67 | 4.84 | F 80% | 1.08 | 1.53 | 0.86 | 1.15 |
| 68 | 4.89 | F 89% | 0.86 | 2.08 | 1.77 | 1.57 |
| 69 | 4.93 | F 87% | 1.43 | 0.34 | 0.87 | 0.88 |
| 70 | 5.03 | F 80% | 0.98 | 1.55 | 1.36 | 1.30 |
| 71 | 5.05 | F 87% | 0.71 | 1.88 | 1.72 | 1.43 |
| 72 | 5.08 | F 74% | 1.03 | 1.22 | 1.56 | 1.27 |
| 73 | 5.13 | F 75% | 1.05 | 1.39 | 0.99 | 1.14 |
| 74 | 5.21 | F 73% | 1.03 | 1.39 | 1.17 | 1.20 |
| 75 | 5.26 | F 69% | 1.04 | 0.92 | 0.75 | 0.90 |
| 76 | 5.44 | F 70% | 0.64 | 0.45 | 0.84 | 0.64 |
| 77 | 5.47 | F 77% | 0.88 | 1.68 | 0.79 | 1.12 |
| 78 | 5.53 | F 74% | 0.77 | 1.35 | 1.17 | 1.09 |
| 79 | 5.62 | F 75% | 0.61 | 1.01 | 0.85 | 0.82 |
| 80 | 5.68 | F 82% | 0.66 | 1.04 | 1.08 | 0.93 |
| 81 | 5.79 | F 91% | 0.79 | 1.24 | 1.22 | 1.08 |
| 82 | 5.95 | F 72% | 0.31 | 0.64 | 0.83 | 0.59 |
| 83 | 6.04 | F 80% | 0.22 | 0.60 | 0.77 | 0.53 |
| 84 | 6.11 | F 87% | 0.60 | 0.59 | 1.31 | 0.83 |
| 85 | 6.19 | F 82% | 0.51 | 1.14 | 0.67 | 0.77 |
| 86 | 6.20 | F 84% | 0.48 | 0.91 | 0.80 | 0.73 |
| 87 | 6.22 | F 83% | 0.52 | 1.51 | 0.63 | 0.89 |
| 88 | 6.26 | F 87% | 0.31 | 0.62 | 1.29 | 0.74 |
| 89 | 6.30 | F 75% | 0.37 | 0.66 | 0.57 | 0.53 |
| 90 | 6.40 | F 76% | 0.70 | 0.82 | 1.15 | 0.89 |
| 91 | 6.46 | F 80% | 0.52 | 0.93 | 0.79 | 0.75 |
| 92 | 6.50 | F 84% | 0.37 | 1.03 | 1.10 | 0.83 |
| 93 | 6.55 | F 72% | 0.66 | 0.59 | 0.85 | 0.70 |
| 94 | 6.64 | F 79% | 0.65 | 0.68 | 1.28 | 0.87 |
| 95 | 6.77 | F 69% | 0.80 | 0.73 | 0.66 | 0.73 |
| 96 | 6.78 | F 77% | 0.75 | 0.76 | 0.82 | 0.77 |
| 97 | 6.82 | F 67% | 0.65 | 0.94 | 0.84 | 0.81 |
| 98 | 6.84 | F 79% | 0.61 | 1.04 | 0.73 | 0.80 |
| 99 | 7.02 | F 59% | 1.95 | 0.93 | 0.72 | 1.20 |
| 100 | 7.20 | F 74% | 1.10 | 1.05 | 0.94 | 1.03 |
| 101 | 7.35 | F 73% | 1.09 | 1.13 | 0.99 | 1.07 |
| 102 | 7.37 | F 82% | 1.45 | 1.44 | 0.98 | 1.29 |
| 103 | 7.48 | F 66% | 0.84 | 0.96 | 0.55 | 0.78 |
| 104 | 7.52 | F 91% | 1.93 | 1.08 | 1.91 | 1.64 |
| 105 | 7.56 | F 97% | 2.01 | 0.80 | 1.67 | 1.49 |
| 106 | 7.62 | F 95% | 1.48 | 1.77 | 1.30 | 1.52 |
| 107 | 7.67 | F 79% | 1.00 | 1.32 | 0.96 | 1.10 |
| 108 | 7.77 | F 84% | 1.97 | 0.61 | 0.95 | 1.18 |
| 109 | 7.81 | F 73% | 0.43 | 0.43 | 0.82 | 0.56 |
| 110 | 7.86 | F 75% | 1.03 | 1.00 | 0.76 | 0.93 |
| 111 | 7.95 | F 88% | 0.86 | 1.07 | 0.74 | 0.89 |
| 112 | 7.99 | F 86% | 1.26 | 1.34 | 0.76 | 1.12 |
| 113 | 8.05 | F 88% | 1.17 | 0.63 | 0.84 | 0.88 |
| 114 | 8.08 | F 86% | 1.28 | 0.83 | 0.86 | 0.99 |
| 115 | 8.25 | F 80% | 0.94 | 0.68 | 0.70 | 0.77 |
| 116 | 8.26 | F 84% | 1.40 | 0.88 | 0.96 | 1.08 |
| 117 | 8.27 | F 95% | 1.31 | 0.69 | 1.00 | 1.00 |
| 118 | 8.27 | F 89% | 1.31 | 0.69 | 1.00 | 1.00 |
| 119 | 8.32 | F 84% | 1.02 | 0.77 | 1.08 | 0.96 |
| 120 | 8.39 | F 87% | 0.86 | 1.00 | 0.72 | 0.86 |
| 121 | 8.47 | F 89% | 1.31 | 0.98 | 0.74 | 1.01 |
| 122 | 8.55 | F 94% | 1.27 | 0.82 | 0.87 | 0.99 |
| 123 | 8.66 | F 91% | 1.11 | 0.64 | 0.86 | 0.87 |
| 124 | 8.68 | F 91% | 1.05 | 0.72 | 0.92 | 0.90 |
| 125 | 8.80 | F 89% | 0.91 | 0.80 | 0.77 | 0.83 |
| 126 | 8.89 | F 79% | 0.58 | 0.57 | 0.53 | 0.56 |
| 127 | 8.99 | F 83% | 0.57 | 0.59 | 0.39 | 0.51 |
| 128 | 9.05 | F 78% | 0.84 | 0.50 | 0.53 | 0.63 |
| 129 | 9.09 | F 72% | 0.62 | 0.43 | 0.74 | 0.60 |
| 130 | 9.18 | F 72% | 0.73 | 0.40 | 0.60 | 0.58 |
| 131 | 9.31 | F 70% | 0.78 | 0.52 | 0.57 | 0.62 |
| 132 | 9.40 | F 77% | 0.78 | 0.61 | 0.58 | 0.66 |
| 133 | 9.51 | F 77% | 0.70 | 0.83 | 0.50 | 0.67 |
| 134 | 9.65 | F 78% | 0.47 | 0.57 | 0.91 | 0.65 |
| 135 | 9.69 | F 78% | 0.86 | 0.73 | 0.83 | 0.81 |
| 136 | 9.84 | F 91% | 0.89 | 0.77 | 0.64 | 0.77 |
| 137 | 9.91 | F 86% | 0.83 | 0.81 | 0.61 | 0.75 |
| 138 | 9.98 | F 87% | 0.73 | 0.64 | 0.71 | 0.70 |
| 139 | 10.12 | F 75% | 1.15 | 0.79 | 1.20 | 1.05 |
| 140 | 10.20 | F 80% | 1.41 | 1.19 | 0.61 | 1.07 |
| 141 | 10.23 | F 79% | 1.38 | 0.90 | 0.73 | 1.00 |
| 142 | 10.34 | F 79% | 1.36 | 0.49 | 1.03 | 0.96 |
| 143 | 10.50 | F 85% | 0.91 | 1.14 | 0.51 | 0.85 |
| 144 | 10.53 | F 73% | 1.77 | 0.80 | 1.69 | 1.42 |
| 145 | 10.55 | F 80% | 1.37 | 1.04 | 0.91 | 1.11 |
| 146 | 10.74 | F 73% | 1.43 | 1.10 | 0.86 | 1.13 |
| 147 | 10.84 | F 79% | 1.19 | 0.50 | 1.07 | 0.92 |
| 148 | 10.91 | F 83% | 2.98 | 0.56 | 1.31 | 1.61 |
| 149 | 10.95 | F 68% | 1.15 | 0.92 | 0.77 | 0.94 |
| 150 | 11.12 | F 81% | 1.88 | 1.72 | 1.98 | 1.86 |
| 151 | 11.27 | F 83% | 2.29 | 2.86 | 1.54 | 2.23 |
| 152 | 11.38 | F 78% | 2.96 | 1.37 | 2.01 | 2.11 |
| 153 | 11.44 | F 78% | 2.40 | 0.96 | 1.73 | 1.70 |
| 154 | 11.53 | F 77% | 2.19 | 1.86 | 1.69 | 1.91 |
| 155 | 11.87 | F 53% | 1.38 | 1.04 | 0.59 | 1.00 |
| 156 | 11.94 | F 66% | 1.66 | 1.27 | 0.87 | 1.27 |
| 157 | 12.04 | F 53% | 1.13 | 0.96 | 1.27 | 1.12 |
| 158 | 12.16 | F 55% | 2.22 | 0.70 | 1.87 | 1.60 |
| 159 | 12.18 | F 67% | 1.46 | 0.71 | 1.32 | 1.16 |
| 160 | 12.24 | F 62% | 1.36 | 0.74 | 0.75 | 0.95 |
| 161 | 12.45 | F 60% | 1.08 | 0.53 | 0.92 | 0.84 |
| 162 | 12.59 | F 72% | 1.48 | 0.77 | 1.13 | 1.13 |
| 163 | 12.67 | F 82% | 1.25 | 1.37 | 0.97 | 1.20 |
| 164 | 12.77 | F 65% | 1.18 | 0.91 | 0.60 | 0.90 |
| 165 | 12.88 | F 74% | 1.06 | 0.83 | 0.86 | 0.91 |
| 166 | 12.97 | F 80% | 1.30 | 2.00 | 0.68 | 1.33 |
| 167 | 13.25 | F 77% | 1.33 | 0.62 | 0.75 | 0.90 |
| 168 | 13.29 | F 71% | 1.06 | 0.73 | 0.86 | 0.89 |
| 169 | 13.43 | F 92% | 0.87 | 0.50 | 0.56 | 0.64 |
| 170 | 13.49 | F 86% | 0.76 | 0.61 | 0.51 | 0.63 |
| 171 | 13.53 | F 83% | 0.88 | 0.62 | 0.63 | 0.71 |
| 172 | 13.57 | F 72% | 0.98 | 0.65 | 0.73 | 0.79 |
| 173 | 13.61 | F 78% | 1.11 | 0.94 | 0.71 | 0.92 |
| 174 | 13.69 | F 63% | 1.11 | 0.62 | 0.58 | 0.77 |
| 175 | 13.92 | F 67% | 1.53 | 1.57 | 0.91 | 1.34 |
| 176 | 13.99 | F 69% | 1.43 | 0.76 | 1.25 | 1.15 |
| 177 | 14.21 | F 77% | 1.91 | 1.15 | 1.49 | 1.51 |
| 178 | 14.27 | F 69% | 1.64 | 0.74 | 1.24 | 1.21 |
| 179 | 14.50 | F 69% | 1.73 | 1.05 | 1.51 | 1.43 |
| 180 | 15.74 | Mg 64% | 1.20 | 0.59 | 0.73 | 0.84 |

Over the whole mesh, with the branches numbered by frequency at each wave vector:

| Branch | Range (THz) | Mean γ | Its standard deviation | Heat capacity at 300 K (k) | Mostly |
| --- | --- | --- | --- | --- | --- |
| 1 | 0.19 to 1.50 | 1.82 | 0.33 | 0.998 | Cs 63% |
| 2 | 0.25 to 1.52 | 1.59 | 0.38 | 0.997 | Cs 67% |
| 3 | 0.43 to 1.59 | 2.20 | 0.46 | 0.996 | Cs 76% |
| 4 | 1.14 to 1.59 | 2.14 | 0.56 | 0.995 | Cs 79% |
| 5 | 1.33 to 1.61 | 2.64 | 0.51 | 0.995 | Cs 87% |
| 6 | 1.38 to 1.74 | 2.66 | 0.57 | 0.995 | Cs 88% |
| 7 | 1.47 to 1.80 | 2.23 | 0.62 | 0.994 | Cs 79% |
| 8 | 1.49 to 1.85 | 1.99 | 0.41 | 0.994 | Cs 76% |
| 9 | 1.67 to 1.86 | 2.38 | 0.35 | 0.993 | Cs 84% |
| 10 | 1.75 to 1.87 | 2.52 | 0.31 | 0.993 | Cs 88% |
| 11 | 1.77 to 1.89 | 2.52 | 0.27 | 0.993 | Cs 90% |
| 12 | 1.83 to 1.92 | 2.54 | 0.24 | 0.993 | Cs 92% |
| 13 | 1.85 to 1.94 | 2.53 | 0.22 | 0.992 | Cs 92% |
| 14 | 1.87 to 1.96 | 2.51 | 0.19 | 0.992 | Cs 93% |
| 15 | 1.90 to 1.98 | 2.50 | 0.17 | 0.992 | Cs 94% |
| 16 | 1.92 to 2.04 | 2.43 | 0.20 | 0.992 | Cs 93% |
| 17 | 1.92 to 2.14 | 2.31 | 0.23 | 0.992 | Cs 91% |
| 18 | 1.95 to 2.18 | 2.17 | 0.22 | 0.991 | Cs 87% |
| 19 | 1.99 to 2.22 | 2.09 | 0.22 | 0.991 | Cs 87% |
| 20 | 2.02 to 2.23 | 2.04 | 0.22 | 0.990 | Cs 86% |
| 21 | 2.04 to 2.29 | 2.06 | 0.17 | 0.990 | Cs 86% |
| 22 | 2.18 to 2.30 | 2.10 | 0.14 | 0.989 | Cs 88% |
| 23 | 2.20 to 2.32 | 2.11 | 0.10 | 0.989 | Cs 88% |
| 24 | 2.23 to 2.33 | 2.12 | 0.09 | 0.989 | Cs 89% |
| 25 | 2.26 to 2.34 | 2.11 | 0.08 | 0.989 | Cs 89% |
| 26 | 2.29 to 2.36 | 2.11 | 0.09 | 0.989 | Cs 89% |
| 27 | 2.31 to 2.38 | 2.11 | 0.07 | 0.988 | Cs 90% |
| 28 | 2.32 to 2.41 | 2.12 | 0.08 | 0.988 | Cs 91% |
| 29 | 2.35 to 2.49 | 2.09 | 0.07 | 0.988 | Cs 93% |
| 30 | 2.37 to 2.51 | 2.06 | 0.07 | 0.987 | Cs 94% |
| 31 | 2.41 to 2.51 | 2.06 | 0.07 | 0.987 | Cs 94% |
| 32 | 2.43 to 2.55 | 2.11 | 0.05 | 0.987 | Cs 93% |
| 33 | 2.45 to 2.61 | 2.12 | 0.04 | 0.987 | Cs 92% |
| 34 | 2.47 to 2.64 | 2.09 | 0.06 | 0.986 | Cs 88% |
| 35 | 2.54 to 2.75 | 2.12 | 0.25 | 0.985 | Cs 70% |
| 36 | 2.56 to 2.77 | 2.04 | 0.21 | 0.985 | Cs 62% |
| 37 | 2.61 to 2.93 | 2.04 | 0.20 | 0.984 | Cs 57% |
| 38 | 2.66 to 3.15 | 1.99 | 0.24 | 0.983 | Cs 41% |
| 39 | 2.72 to 3.24 | 1.93 | 0.25 | 0.981 | Cs 38% |
| 40 | 2.83 to 3.29 | 1.75 | 0.24 | 0.979 | F 34% |
| 41 | 3.16 to 3.35 | 1.68 | 0.13 | 0.977 | F 34% |
| 42 | 3.30 to 3.38 | 1.86 | 0.14 | 0.977 | F 34% |
| 43 | 3.32 to 3.42 | 1.90 | 0.14 | 0.976 | F 35% |
| 44 | 3.35 to 3.45 | 1.86 | 0.14 | 0.976 | F 37% |
| 45 | 3.37 to 3.53 | 1.67 | 0.21 | 0.975 | F 40% |
| 46 | 3.40 to 3.54 | 1.57 | 0.21 | 0.975 | F 42% |
| 47 | 3.43 to 3.56 | 1.53 | 0.19 | 0.974 | F 43% |
| 48 | 3.47 to 3.60 | 1.49 | 0.17 | 0.974 | F 43% |
| 49 | 3.49 to 3.63 | 1.47 | 0.17 | 0.973 | F 43% |
| 50 | 3.53 to 3.70 | 1.41 | 0.20 | 0.973 | F 44% |
| 51 | 3.60 to 3.75 | 1.44 | 0.21 | 0.972 | F 47% |
| 52 | 3.70 to 3.87 | 1.64 | 0.26 | 0.970 | F 59% |
| 53 | 3.79 to 3.96 | 1.72 | 0.20 | 0.969 | F 62% |
| 54 | 3.85 to 4.03 | 1.84 | 0.24 | 0.968 | F 73% |
| 55 | 3.89 to 4.12 | 1.87 | 0.24 | 0.967 | F 74% |
| 56 | 3.95 to 4.17 | 1.97 | 0.19 | 0.965 | F 82% |
| 57 | 4.01 to 4.23 | 2.00 | 0.16 | 0.964 | F 83% |
| 58 | 4.04 to 4.27 | 2.00 | 0.15 | 0.964 | F 84% |
| 59 | 4.10 to 4.37 | 1.89 | 0.20 | 0.963 | F 78% |
| 60 | 4.14 to 4.47 | 1.62 | 0.27 | 0.961 | F 68% |
| 61 | 4.44 to 4.60 | 1.45 | 0.26 | 0.958 | F 81% |
| 62 | 4.52 to 4.66 | 1.43 | 0.23 | 0.956 | F 78% |
| 63 | 4.59 to 4.71 | 1.35 | 0.20 | 0.955 | F 78% |
| 64 | 4.65 to 4.77 | 1.30 | 0.23 | 0.954 | F 79% |
| 65 | 4.70 to 4.83 | 1.20 | 0.14 | 0.953 | F 78% |
| 66 | 4.74 to 4.88 | 1.29 | 0.18 | 0.952 | F 81% |
| 67 | 4.77 to 4.92 | 1.26 | 0.16 | 0.951 | F 79% |
| 68 | 4.79 to 4.98 | 1.17 | 0.17 | 0.950 | F 77% |
| 69 | 4.85 to 5.01 | 1.17 | 0.17 | 0.949 | F 77% |
| 70 | 4.95 to 5.06 | 1.22 | 0.16 | 0.948 | F 79% |
| 71 | 4.98 to 5.13 | 1.23 | 0.16 | 0.947 | F 80% |
| 72 | 5.03 to 5.17 | 1.23 | 0.15 | 0.946 | F 81% |
| 73 | 5.07 to 5.27 | 1.18 | 0.18 | 0.945 | F 80% |
| 74 | 5.10 to 5.32 | 1.08 | 0.21 | 0.944 | F 76% |
| 75 | 5.15 to 5.41 | 0.96 | 0.17 | 0.942 | F 73% |
| 76 | 5.26 to 5.47 | 0.93 | 0.13 | 0.940 | F 71% |
| 77 | 5.37 to 5.53 | 0.94 | 0.12 | 0.939 | F 71% |
| 78 | 5.48 to 5.61 | 1.06 | 0.11 | 0.937 | F 76% |
| 79 | 5.54 to 5.70 | 1.00 | 0.17 | 0.935 | F 76% |
| 80 | 5.60 to 5.76 | 1.08 | 0.13 | 0.934 | F 80% |
| 81 | 5.65 to 5.93 | 0.89 | 0.13 | 0.931 | F 77% |
| 82 | 5.71 to 6.02 | 0.78 | 0.14 | 0.929 | F 75% |
| 83 | 5.82 to 6.07 | 0.79 | 0.14 | 0.928 | F 78% |
| 84 | 5.88 to 6.12 | 0.81 | 0.12 | 0.926 | F 80% |
| 85 | 5.96 to 6.19 | 0.77 | 0.14 | 0.925 | F 80% |
| 86 | 6.00 to 6.22 | 0.81 | 0.13 | 0.924 | F 83% |
| 87 | 6.13 to 6.28 | 0.83 | 0.11 | 0.922 | F 82% |
| 88 | 6.20 to 6.32 | 0.79 | 0.11 | 0.921 | F 79% |
| 89 | 6.26 to 6.39 | 0.80 | 0.12 | 0.919 | F 79% |
| 90 | 6.35 to 6.53 | 0.77 | 0.12 | 0.916 | F 79% |
| 91 | 6.40 to 6.60 | 0.79 | 0.15 | 0.915 | F 78% |
| 92 | 6.47 to 6.64 | 0.93 | 0.13 | 0.913 | F 78% |
| 93 | 6.54 to 6.71 | 0.93 | 0.10 | 0.911 | F 79% |
| 94 | 6.64 to 6.76 | 0.92 | 0.11 | 0.910 | F 77% |
| 95 | 6.70 to 6.83 | 0.82 | 0.11 | 0.908 | F 75% |
| 96 | 6.77 to 6.91 | 0.86 | 0.09 | 0.906 | F 75% |
| 97 | 6.83 to 6.96 | 0.91 | 0.12 | 0.904 | F 76% |
| 98 | 6.87 to 7.03 | 0.89 | 0.13 | 0.902 | F 76% |
| 99 | 7.00 to 7.18 | 0.86 | 0.11 | 0.899 | F 74% |
| 100 | 7.14 to 7.30 | 0.93 | 0.10 | 0.896 | F 79% |
| 101 | 7.22 to 7.35 | 0.97 | 0.12 | 0.894 | F 79% |
| 102 | 7.29 to 7.41 | 1.16 | 0.20 | 0.892 | F 83% |
| 103 | 7.33 to 7.47 | 1.13 | 0.20 | 0.891 | F 81% |
| 104 | 7.40 to 7.57 | 1.23 | 0.19 | 0.889 | F 85% |
| 105 | 7.46 to 7.61 | 1.28 | 0.20 | 0.887 | F 86% |
| 106 | 7.52 to 7.70 | 1.28 | 0.13 | 0.885 | F 86% |
| 107 | 7.60 to 7.76 | 1.20 | 0.11 | 0.883 | F 85% |
| 108 | 7.68 to 7.80 | 1.05 | 0.14 | 0.882 | F 83% |
| 109 | 7.73 to 7.85 | 0.83 | 0.18 | 0.880 | F 80% |
| 110 | 7.80 to 7.93 | 0.92 | 0.11 | 0.878 | F 81% |
| 111 | 7.90 to 8.02 | 0.99 | 0.12 | 0.875 | F 83% |
| 112 | 7.96 to 8.06 | 1.00 | 0.10 | 0.873 | F 84% |
| 113 | 8.03 to 8.12 | 0.90 | 0.12 | 0.872 | F 85% |
| 114 | 8.07 to 8.18 | 0.91 | 0.10 | 0.870 | F 83% |
| 115 | 8.14 to 8.25 | 0.87 | 0.09 | 0.868 | F 86% |
| 116 | 8.19 to 8.28 | 0.85 | 0.09 | 0.867 | F 86% |
| 117 | 8.25 to 8.32 | 0.86 | 0.09 | 0.866 | F 88% |
| 118 | 8.28 to 8.40 | 0.87 | 0.11 | 0.864 | F 88% |
| 119 | 8.31 to 8.46 | 0.96 | 0.10 | 0.862 | F 89% |
| 120 | 8.38 to 8.50 | 0.98 | 0.08 | 0.861 | F 90% |
| 121 | 8.45 to 8.58 | 0.96 | 0.08 | 0.859 | F 89% |
| 122 | 8.50 to 8.64 | 0.96 | 0.07 | 0.857 | F 90% |
| 123 | 8.55 to 8.71 | 0.93 | 0.07 | 0.855 | F 89% |
| 124 | 8.60 to 8.76 | 0.94 | 0.07 | 0.853 | F 90% |
| 125 | 8.72 to 8.84 | 0.85 | 0.09 | 0.850 | F 85% |
| 126 | 8.85 to 8.98 | 0.64 | 0.10 | 0.847 | F 81% |
| 127 | 8.95 to 9.06 | 0.59 | 0.04 | 0.843 | F 79% |
| 128 | 9.04 to 9.14 | 0.61 | 0.07 | 0.841 | F 78% |
| 129 | 9.10 to 9.29 | 0.66 | 0.05 | 0.837 | F 71% |
| 130 | 9.18 to 9.35 | 0.69 | 0.07 | 0.835 | F 71% |
| 131 | 9.32 to 9.47 | 0.63 | 0.04 | 0.831 | F 74% |
| 132 | 9.41 to 9.56 | 0.66 | 0.04 | 0.828 | F 74% |
| 133 | 9.48 to 9.63 | 0.68 | 0.03 | 0.826 | F 78% |
| 134 | 9.58 to 9.67 | 0.69 | 0.05 | 0.824 | F 79% |
| 135 | 9.65 to 9.76 | 0.73 | 0.04 | 0.821 | F 79% |
| 136 | 9.74 to 9.84 | 0.76 | 0.06 | 0.818 | F 86% |
| 137 | 9.79 to 9.92 | 0.75 | 0.04 | 0.816 | F 84% |
| 138 | 9.87 to 10.01 | 0.76 | 0.04 | 0.814 | F 83% |
| 139 | 10.07 to 10.22 | 1.04 | 0.07 | 0.807 | F 81% |
| 140 | 10.13 to 10.30 | 1.03 | 0.07 | 0.804 | F 82% |
| 141 | 10.20 to 10.35 | 1.02 | 0.06 | 0.802 | F 82% |
| 142 | 10.30 to 10.45 | 1.05 | 0.09 | 0.799 | F 82% |
| 143 | 10.41 to 10.57 | 1.08 | 0.11 | 0.795 | F 81% |
| 144 | 10.50 to 10.64 | 1.08 | 0.08 | 0.793 | F 80% |
| 145 | 10.56 to 10.73 | 1.18 | 0.10 | 0.790 | F 79% |
| 146 | 10.66 to 10.81 | 1.14 | 0.10 | 0.787 | F 78% |
| 147 | 10.77 to 10.91 | 1.31 | 0.24 | 0.783 | F 78% |
| 148 | 10.87 to 11.06 | 1.21 | 0.19 | 0.779 | F 78% |
| 149 | 10.97 to 11.20 | 1.60 | 0.31 | 0.774 | F 78% |
| 150 | 11.13 to 11.35 | 1.85 | 0.16 | 0.769 | F 79% |
| 151 | 11.28 to 11.45 | 1.98 | 0.11 | 0.764 | F 78% |
| 152 | 11.38 to 11.50 | 1.96 | 0.09 | 0.762 | F 77% |
| 153 | 11.44 to 11.64 | 1.93 | 0.11 | 0.758 | F 77% |
| 154 | 11.53 to 11.91 | 1.40 | 0.33 | 0.752 | F 71% |
| 155 | 11.76 to 12.00 | 1.20 | 0.15 | 0.746 | F 64% |
| 156 | 11.89 to 12.12 | 1.16 | 0.11 | 0.743 | F 62% |
| 157 | 12.00 to 12.20 | 1.12 | 0.12 | 0.739 | F 64% |
| 158 | 12.09 to 12.25 | 1.10 | 0.15 | 0.736 | F 61% |
| 159 | 12.16 to 12.39 | 1.03 | 0.13 | 0.733 | F 62% |
| 160 | 12.23 to 12.50 | 0.99 | 0.09 | 0.730 | F 63% |
| 161 | 12.30 to 12.64 | 1.02 | 0.08 | 0.725 | F 66% |
| 162 | 12.37 to 12.74 | 0.98 | 0.10 | 0.720 | F 69% |
| 163 | 12.64 to 12.83 | 1.05 | 0.10 | 0.715 | F 77% |
| 164 | 12.76 to 12.93 | 1.03 | 0.12 | 0.711 | F 74% |
| 165 | 12.85 to 13.14 | 0.96 | 0.10 | 0.705 | F 74% |
| 166 | 13.00 to 13.25 | 0.94 | 0.09 | 0.701 | F 76% |
| 167 | 13.13 to 13.36 | 0.92 | 0.08 | 0.696 | F 76% |
| 168 | 13.29 to 13.46 | 0.76 | 0.06 | 0.692 | F 81% |
| 169 | 13.33 to 13.48 | 0.68 | 0.07 | 0.690 | F 84% |
| 170 | 13.41 to 13.50 | 0.63 | 0.07 | 0.689 | F 86% |
| 171 | 13.46 to 13.57 | 0.73 | 0.06 | 0.686 | F 73% |
| 172 | 13.55 to 13.77 | 0.92 | 0.08 | 0.683 | F 70% |
| 173 | 13.61 to 13.93 | 0.98 | 0.11 | 0.679 | F 68% |
| 174 | 13.67 to 14.01 | 1.05 | 0.13 | 0.676 | F 66% |
| 175 | 13.81 to 14.07 | 1.18 | 0.13 | 0.671 | F 66% |
| 176 | 13.93 to 14.29 | 1.25 | 0.09 | 0.667 | F 68% |
| 177 | 14.03 to 14.34 | 1.37 | 0.09 | 0.662 | F 74% |
| 178 | 14.22 to 14.45 | 1.43 | 0.07 | 0.657 | F 74% |
| 179 | 14.35 to 14.74 | 1.48 | 0.08 | 0.651 | F 72% |
| 180 | 15.73 to 15.88 | 0.78 | 0.03 | 0.603 | Mg 67% |

#### Expansion to first order

Warming at a fixed cell builds up a thermal pressure, positive in compression, whose slope with temperature is Σ c·γᵢ/V over the modes, where c is a mode's heat capacity. Letting the cell yield turns that into α = S·Σ c·γ/V. At 300 K, Cv = 2.6579 k per atom and V = 15.897 Å³ per atom, so Cv/V = 2.3084 MPa/K.

| Direction | γ, weighted by heat capacity | Thermal pressure's slope (MPa/K) | α (10⁻⁶/K) |
| --- | --- | --- | --- |
| xx | 1.366 | 3.154 | 16.68 |
| yy | 1.408 | 3.250 | 23.12 |
| zz | 1.404 | 3.240 | 22.28 |
| yz | 0.006 | 0.013 | 1.36 |
| xz | −0.021 | −0.047 | −5.94 |
| xy | 0.011 | 0.026 | 3.15 |

The first three add up to a volume coefficient of 62.1×10⁻⁶/K, and the shears are engineering strains. The tensor's principal values are 15.0, 23.5, 23.6×10⁻⁶/K. Zero-point motion alone swells the static cell by 0.94% in volume. The heat capacity at constant pressure adds T·V·α·C·α, which is 0.0692 k per atom at 300 K.

| T (K) | γ = αBV/Cv | α along a (10⁻⁶/K) | along b | along c | α volume | Volume over the static one (%) | Cp (J/(K mol of atoms)) |
| --- | --- | --- | --- | --- | --- | --- | --- |
| 30 | 2.109 | 3.47 | 4.09 | 3.76 | 11.47 | 0.948 | 2.705 |
| 40 | 2.035 | 4.83 | 6.66 | 5.76 | 17.70 | 0.962 | 4.330 |
| 50 | 1.950 | 5.86 | 8.95 | 7.46 | 23.02 | 0.983 | 5.884 |
| 75 | 1.758 | 7.87 | 13.31 | 10.71 | 33.23 | 1.054 | 9.435 |
| 100 | 1.630 | 9.66 | 16.26 | 13.12 | 40.66 | 1.147 | 12.481 |
| 125 | 1.550 | 11.27 | 18.32 | 14.97 | 46.29 | 1.256 | 14.981 |
| 150 | 1.499 | 12.63 | 19.81 | 16.39 | 50.59 | 1.377 | 16.970 |
| 200 | 1.442 | 14.61 | 21.71 | 18.33 | 56.40 | 1.646 | 19.764 |
| 250 | 1.413 | 15.87 | 22.81 | 19.50 | 59.89 | 1.937 | 21.518 |
| 300 | 1.397 | 16.68 | 23.49 | 20.24 | 62.09 | 2.243 | 22.674 |
| 350 | 1.387 | 17.23 | 23.93 | 20.73 | 63.53 | 2.557 | 23.480 |
| 400 | 1.380 | 17.61 | 24.23 | 21.07 | 64.53 | 2.877 | 24.074 |
| 450 | 1.375 | 17.88 | 24.44 | 21.31 | 65.24 | 3.202 | 24.532 |
| 500 | 1.372 | 18.08 | 24.59 | 21.48 | 65.76 | 3.529 | 24.900 |
| 600 | 1.368 | 18.35 | 24.80 | 21.72 | 66.46 | 4.191 | 25.472 |
| 700 | 1.365 | 18.51 | 24.93 | 21.87 | 66.89 | 4.858 | 25.915 |
| 800 | 1.364 | 18.63 | 25.01 | 21.96 | 67.18 | 5.528 | 26.287 |

Under 30 K the mesh is too coarse for the few modes that count. By 900 K the strain from warming has passed 1.7% in the mean or 3% in one direction, and a theory of first order gives no value.

#### The quasi-harmonic approximation over volume

At each of these volumes the cell's shape and the atoms were relaxed in the static potential, and the phonons were calculated again. Energies are in meV per atom, the static one being measured from the static minimum.

| Change (%) | Volume (Å³/atom) | Static energy | Static pressure (GPa) | Lowest mode (THz) | Mean (THz) | Phonons' free energy at 0 K | 300 K | 600 K | 900 K | In the fit |
| --- | --- | --- | --- | --- | --- | --- | --- | --- | --- | --- |
| −3.5 | 15.340 | 3.39 | 2.024 | 0.20 | 7.129 | 44.23 | 1.06 | −113.38 | −266.67 | yes |
| −2.0 | 15.579 | 1.07 | 1.104 | 0.19 | 7.006 | 43.46 | −0.69 | −116.63 | −271.48 | yes |
| −1.0 | 15.738 | 0.26 | 0.535 | 0.19 | 6.925 | 42.96 | −1.85 | −118.79 | −274.67 | yes |
| 0.0 | 15.897 | 0.00 | 0.000 | 0.18 | 6.846 | 42.47 | −3.01 | −120.95 | −277.87 | yes |
| 1.0 | 16.056 | 0.25 | −0.504 | 0.18 | 6.769 | 41.99 | −4.16 | −123.11 | −281.06 | yes |
| 2.0 | 16.215 | 0.99 | −0.978 | 0.18 | 6.694 | 41.53 | −5.31 | −125.26 | −284.24 | yes |
| 3.5 | 16.453 | 2.95 | −1.637 | 0.17 | 6.584 | 40.84 | −7.04 | −128.51 | −289.06 | yes |
| 5.0 | 16.692 | 5.83 | −2.237 | 0.17 | 6.476 | 40.18 | −8.78 | −131.79 | −293.93 | yes |
| 7.0 | 17.009 | 11.00 | −2.953 | 0.16 | 6.338 | 39.32 | −11.11 | −136.22 | −300.50 | yes |
| 9.5 | 17.407 | 19.31 | −3.727 | 0.15 | 6.171 | 38.28 | −14.08 | −141.88 | −308.91 | yes |

The static energy is fitted by a third-order Birch–Murnaghan curve, which gives the calculated pressures within 0.01 GPa, and the phonons' free energy by a parabola, which misses it at 300 K by at most 0.025 meV per atom. Their sum F is least at the equilibrium volume. There B = V·∂²F/∂V², α = (∂s/∂V)/B with s the entropy, and Cp = Cv + T·V·B·α².

| T (K) | Volume (Å³/atom) | B (GPa) | α volume (10⁻⁶/K) | The same to first order | Cp (J/(K mol of atoms)) |
| --- | --- | --- | --- | --- | --- |
| 0 | 16.0471 | 50.4 | 0.0 | 0.0 | 0.000 |
| 50 | 16.0548 | 50.1 | 24.7 | 23.0 | 6.004 |
| 75 | 16.0672 | 49.8 | 35.6 | 33.2 | 9.574 |
| 100 | 16.0832 | 49.4 | 43.8 | 40.7 | 12.638 |
| 125 | 16.1023 | 49.0 | 50.2 | 46.3 | 15.152 |
| 150 | 16.1235 | 48.5 | 55.3 | 50.6 | 17.152 |
| 200 | 16.1716 | 47.6 | 62.8 | 56.4 | 19.961 |
| 250 | 16.2243 | 46.6 | 68.1 | 59.9 | 21.734 |
| 300 | 16.2816 | 45.6 | 72.2 | 62.1 | 22.920 |
| 350 | 16.3421 | 44.5 | 75.7 | 63.5 | 23.767 |
| 400 | 16.4051 | 43.5 | 78.9 | 64.5 | 24.414 |
| 450 | 16.4712 | 42.4 | 81.9 | 65.2 | 24.940 |
| 500 | 16.5399 | 41.3 | 84.8 | 65.8 | 25.391 |
| 600 | 16.6862 | 39.1 | 91.0 | 66.5 | 26.179 |
| 700 | 16.8442 | 36.8 | 97.7 | 66.9 | 26.919 |
| 800 | 17.0158 | 34.5 | 105.4 | 67.2 | 27.688 |
| 900 | 17.2038 | 32.0 | 114.4 | none | 28.547 |

By 1000 K the least free energy has left the volumes in the fit, and no value is given.

#### Error bars

The first-order calculation was repeated with a supercell of 1080 atoms, a mesh of 6×4×4 and strains of ±1.0%. Its lowest mode is 0.34 THz. At 300 K the two runs give the following.

| Run | α along a (10⁻⁶/K) | along b | along c | α volume | γ = αBV/Cv | Static B (GPa) | Cp (J/(K mol of atoms)) | Entropy (J/(K mol of atoms)) |
| --- | --- | --- | --- | --- | --- | --- | --- | --- |
| Main | 16.68 | 23.49 | 20.24 | 62.09 | 1.40 | 51.93 | 22.67 | 29.04 |
| Repeated | 16.73 | 23.48 | 20.19 | 62.07 | 1.40 | 51.95 | 22.67 | 29.04 |

The fit over volume was repeated without an outer volume.

| Fit | B (GPa) | α volume (10⁻⁶/K) |
| --- | --- | --- |
| All volumes | 45.59 | 72.21 |
| Without the smallest | 45.50 | 72.15 |
| Without the largest | 45.85 | 71.59 |

The potential was tested against r²SCAN+rVV10 (with parallel spins, and U = 2.60 eV on Ni, from the calculation of U) in a cell of 60 atoms of ordering F1-66, at rest and with every atom moved at random by about 0.06 Å along each axis, one way and then the opposite way. The part of the forces that changes sign is harmonic, and the part that keeps its sign is anharmonic.

| Part | DFT's rms force (eV/Å) | The potential's over DFT's, by least squares | Rms miss |
| --- | --- | --- | --- |
| Harmonic | 0.4969 | 0.99 | 4% |
| Anharmonic | 0.1243 | 0.99 | 4% |

Scaling each set of constants to match DFT gives a further row. The expansion goes as the cubic constants over the square of the harmonic ones, γ as their plain ratio, B as the harmonic ones, and the entropy as −1.5R times their logarithm.

| Value | Source | Arithmetic | Change |
| --- | --- | --- | --- |
| Volume expansion, first order (10⁻⁶/K) | supercell, mesh and strain | 62.07 − 62.09 | −0.02 |
| Volume expansion, first order (10⁻⁶/K) | the two theories | 72.21 − 62.09 | 10.12 |
| Volume expansion, first order (10⁻⁶/K) | the potential against DFT | 62.09 × (0.99²/0.99 − 1) | −0.62 |
| Volume expansion, quasi-harmonic over volume (10⁻⁶/K) | the two theories | 62.09 − 72.21 | −10.12 |
| Volume expansion, quasi-harmonic over volume (10⁻⁶/K) | the fit's range | 71.59 − 72.21 | −0.62 |
| Volume expansion, quasi-harmonic over volume (10⁻⁶/K) | the potential against DFT | 72.21 × (0.99²/0.99 − 1) | −0.72 |
| Grüneisen parameter, αBV/Cv | supercell, mesh and strain | 1.40 − 1.40 | 0.00 |
| Grüneisen parameter, αBV/Cv | the two theories | 10.12 × 0.0225, which is BV/Cv in 10⁶ K | 0.23 |
| Grüneisen parameter, αBV/Cv | the potential against DFT | 1.40 × (0.99/0.99 − 1) | 0.00 |
| Cp (J/(K mol of atoms)) | supercell, mesh and strain | 22.67 − 22.67 | 0.00 |
| Cp (J/(K mol of atoms)) | the expansion's bar | 2 × 10.14/62.09 × 0.58, which is Cp − Cv | 0.19 |
| Vibrational entropy (J/(K mol of atoms)) | supercell, mesh and strain | 29.04 − 29.04 | 0.00 |
| Vibrational entropy (J/(K mol of atoms)) | the potential against DFT | 1.5R × ln 0.99 | −0.13 |
| Static bulk modulus (GPa) | supercell, mesh and strain | 51.95 − 51.93 | 0.02 |
| Static bulk modulus (GPa) | the potential against DFT | 51.93 × (1/0.99 − 1) | 0.52 |
| Bulk modulus, quasi-harmonic over volume (GPa) | the fit's range | 45.85 − 45.59 | 0.26 |
| Bulk modulus, quasi-harmonic over volume (GPa) | the potential against DFT | 45.59 × (1/0.99 − 1) | 0.46 |

A value's bar is the root of the sum of the squares of its changes, and at least one in the last place that is printed.

### The polymorph's values

| At 300 K | Value | Error bar | The bar covers | Spread among orderings |
| --- | --- | --- | --- | --- |
| Volume expansion, first order (10⁻⁶/K) | 62.2 | ±10.1 | supercell, mesh and strain; the two theories; the potential against DFT | 0.1 |
| Volume expansion, quasi-harmonic over volume (10⁻⁶/K) | 72.2 | ±10.2 | the two theories; the fit's range; the potential against DFT | 0.0 |
| Grüneisen parameter, αBV/Cv | 1.40 | ±0.23 | supercell, mesh and strain; the two theories; the potential against DFT | 0.00 |
| Cp (J/(K mol of atoms)) | 22.68 | ±0.19 | supercell, mesh and strain; the expansion's bar | 0.00 |
| Vibrational entropy (J/(K mol of atoms)) | 29.02 | ±0.23 | supercell, mesh and strain; the potential against DFT | 0.01 |
| Static bulk modulus (GPa) | 51.9 | ±1.0 | supercell, mesh and strain; the potential against DFT | 0.0 |
| Bulk modulus, quasi-harmonic over volume (GPa) | 45.6 | ±0.9 | the fit's range; the potential against DFT | 0.0 |
| Cp (J/(g K)) | 0.474 | ±0.004 | supercell, mesh and strain; the expansion's bar | 0.000 |
| Debye temperature of the hot limit, from the mean square frequency (K) | 485 | not calculated | nothing | 0 |

The linear expansion of ordering F1-8 at 300 K, to first order and in 10⁻⁶/K, is:

| Run | Along a | Along b | Along c | Least principal value | Middle | Greatest |
| --- | --- | --- | --- | --- | --- | --- |
| Main | 15.5 | 23.6 | 23.6 | 15.0 | 23.6 | 23.6 |
| Repeated with other settings | 15.6 | 23.5 | 23.6 | 15.1 | 23.5 | 23.6 |

As a test, six supercells were drawn from the harmonic phonons' own distribution of displacements, with zero-point motion. This is the rms force that the harmonic constants miss in them, as a share of the whole, at the first of 100, 300 and 600 K where it passes 40%. The test's supercell is smaller than the phonons', and has harmonic constants of its own. A large share need not shift an element's mean frequency much.

| T (K) | All atoms of ordering F1-8 | F | Mg | Ni | Zn | Cs |
| --- | --- | --- | --- | --- | --- | --- |
| 600 | 40% | 40% | 42% | 34% | 48% | 39% |

| T (K) | All atoms of ordering S5 | F | Mg | Ni | Zn | Cs |
| --- | --- | --- | --- | --- | --- | --- |
| 600 | 39% | 38% | 42% | 37% | 43% | 37% |

| T (K) | All atoms of ordering F1-200 | F | Zn | Mg | Ni | Cs |
| --- | --- | --- | --- | --- | --- | --- |
| 600 | 40% | 39% | 46% | 43% | 35% | 39% |

| T (K) | All atoms of ordering F1-66 | F | Zn | Mg | Ni | Cs |
| --- | --- | --- | --- | --- | --- | --- |
| 600 | 41% | 40% | 52% | 42% | 34% | 39% |

Each error bar is the weighted mean of the orderings' own. No bar covers anharmonicity beyond the quasi-harmonic level or the functional's error. The test against DFT enters only as overall ratios of the forces in a fixed cell, and strains nothing, so the potential's error can be far over these bars, most of all in the bulk modulus. The potential has no spins, so magnetic order, its heat capacity and its coupling to the lattice are left out. In ordering F1-8 40% of the rms force at 600 K isn't harmonic, so its values at that temperature and above are rough. For Zn in ordering S5 43% of the rms force isn't harmonic at 600 K, so that element's motion is rough from there. For Zn in ordering F1-200 46% of the rms force isn't harmonic at 600 K, so that element's motion is rough from there. In ordering F1-66 41% of the rms force at 600 K isn't harmonic, so its values at that temperature and above are rough. No separate long-range electric term is added to the phonons, so the splitting of longitudinal from transverse optical modes is missing at Γ and rough near it. Values above room temperature assume that the phase survives.

## Thermal conductivity of the lattice of polymorph F1

The phonons here are calculated in the learned interatomic potential that was used for the structure search.

Phonons carry heat in two ways. Each mode travels as a particle until it is scattered, which gives κ = Σ c·v·v·τ/V from its heat capacity c, group velocity v and lifetime τ. Where branches lie closer together than their widths, heat also passes between them like a wave. That second part, the coherence, comes from the terms of the Green–Kubo formula that join two different branches at one wave vector, each weighted by a Lorentzian of their difference in frequency with the sum of their widths. It is negligible in simple crystals, but its share grows with temperature, and it can dominate in large or soft cells. Both need the modes' widths, and so the cubic part of the energy.

Polymorph F1 is an ensemble of orderings. The values are for ordering F1-8 (C2/m, 30 atoms), ordering S5 (P2_1/m, 30 atoms), ordering F1-200 (P1, 60 atoms) and ordering F1-66 (P1, 60 atoms), which stand for 67%, 17%, 12% and 4% of its weight at 300 K, each for itself and for any uncalculated orderings that are assigned to it. Its values are their averages with those weights, scaled to add up to one, at every temperature, and a spread is their weighted standard deviation. Each is a periodic ordering, so disorder within a crystal isn't included.

### Ordering F1-8

The structure (30 atoms in the primitive cell) is at rest in the potential, and its harmonic constants come from a supercell of 2580 atoms.

#### How anharmonic it is

Six supercells were drawn at each temperature from the harmonic phonons' own distribution of displacements, with zero-point motion and without modes under 0.3 THz. The measure is the rms of the force that the harmonic constants miss, over the rms of the whole force. The test's supercell is smaller than the phonons', and has harmonic constants of its own. Perturbation theory is taken here to be rough where that passes 0.4.

| T (K) | All atoms | F | Mg | Ni | Zn | Cs |
| --- | --- | --- | --- | --- | --- | --- |
| 100 | 0.233 | 0.225 | 0.247 | 0.228 | 0.294 | 0.178 |
| 300 | 0.297 | 0.292 | 0.320 | 0.266 | 0.362 | 0.257 |
| 600 | 0.402 | 0.396 | 0.425 | 0.342 | 0.476 | 0.389 |

#### Third-order force constants

Each atom of the primitive cell was moved by ±0.03 Å along each axis, together with each atom within 5.67 Å of it, in a supercell of 120 atoms. That took 53,496 supercells. From the force F on a third atom, Φ = −[F(+,+) − F(+,−) − F(−,+) + F(−,−)]/(4h²), where h is the step. The constants were kept for the 42,642 ordered sets of three atoms, the first in the primitive cell, that all lie within that range of one another. They should not depend on the order of the three, and averaging over the orders changed them by 0.75%. They should also sum to zero over any one atom, since moving the whole crystal costs nothing. The cut-off breaks that rule slightly, and restoring it changed them by 0.59%.

#### Widths

A mode decays into two others, or merges with one, at a rate given by the golden rule, and its width is that rate over 2π. The sum runs over a mesh of 192 wave vectors, of which 63 are distinct, with tetrahedra for the conservation of energy. Natural isotopes add a width that doesn't depend on temperature. Widths here are full widths in THz, and a lifetime is τ = 1/(2π × width). These are the optical modes at Γ. The rule fails for a mode that is wider than its frequency, and overstates the isotopes' width in a flat branch. No separate long-range electric term is added to the phonons, so the splitting of longitudinal from transverse optical modes is missing at Γ and rough near it.

| Mode | THz | Width at 100 K | 300 K | 600 K | From isotopes | Lifetime at 300 K (ps) |
| --- | --- | --- | --- | --- | --- | --- |
| 4 | 1.60 | 0.0109 | 0.0393 | 0.0807 | 0.0000 | 4.05 |
| 5 | 1.72 | 0.0069 | 0.0257 | 0.0528 | 0.0000 | 6.19 |
| 6 | 1.72 | 0.0100 | 0.0379 | 0.0783 | 0.0000 | 4.20 |
| 7 | 1.93 | 0.0079 | 0.0308 | 0.0636 | 0.0000 | 5.17 |
| 8 | 1.97 | 0.0140 | 0.0475 | 0.0963 | 0.0000 | 3.35 |
| 9 | 2.01 | 0.0061 | 0.0241 | 0.0499 | 0.0000 | 6.60 |
| 10 | 2.12 | 0.0077 | 0.0349 | 0.0744 | 0.0000 | 4.56 |
| 11 | 2.14 | 0.0084 | 0.0348 | 0.0727 | 0.0000 | 4.57 |
| 12 | 2.16 | 0.0054 | 0.0215 | 0.0445 | 0.0000 | 7.40 |
| 13 | 2.28 | 0.0083 | 0.0331 | 0.0687 | 0.0000 | 4.80 |
| 14 | 2.31 | 0.0081 | 0.0409 | 0.0894 | 0.0000 | 3.89 |
| 15 | 2.41 | 0.0067 | 0.0257 | 0.0534 | 0.0000 | 6.19 |
| 16 | 2.42 | 0.0059 | 0.0228 | 0.0473 | 0.0000 | 6.98 |
| 17 | 2.53 | 0.0105 | 0.0470 | 0.0990 | 0.0000 | 3.38 |
| 18 | 2.60 | 0.0089 | 0.0340 | 0.0699 | 0.0001 | 4.67 |
| 19 | 2.68 | 0.0113 | 0.0426 | 0.0877 | 0.0004 | 3.70 |
| 20 | 2.90 | 0.0103 | 0.0401 | 0.0830 | 0.0000 | 3.97 |
| 21 | 3.36 | 0.0285 | 0.0992 | 0.2030 | 0.0015 | 1.58 |
| 22 | 3.36 | 0.0269 | 0.0929 | 0.1895 | 0.0018 | 1.68 |
| 23 | 3.37 | 0.0223 | 0.0760 | 0.1548 | 0.0013 | 2.06 |
| 24 | 3.48 | 0.0236 | 0.0900 | 0.1859 | 0.0013 | 1.74 |
| 25 | 3.50 | 0.0271 | 0.1161 | 0.2444 | 0.0026 | 1.34 |
| 26 | 3.50 | 0.0242 | 0.0921 | 0.1902 | 0.0014 | 1.70 |
| 27 | 3.56 | 0.0448 | 0.1495 | 0.3066 | 0.0058 | 1.02 |
| 28 | 4.07 | 0.0325 | 0.1176 | 0.2420 | 0.0000 | 1.35 |
| 29 | 4.17 | 0.0365 | 0.1313 | 0.2704 | 0.0000 | 1.21 |
| 30 | 4.42 | 0.0248 | 0.0977 | 0.2044 | 0.0012 | 1.61 |
| 31 | 4.53 | 0.0375 | 0.1254 | 0.2548 | 0.0000 | 1.27 |
| 32 | 4.75 | 0.0460 | 0.1723 | 0.3592 | 0.0045 | 0.900 |
| 33 | 4.79 | 0.0404 | 0.1683 | 0.3552 | 0.0007 | 0.942 |
| 34 | 4.93 | 0.0303 | 0.1069 | 0.2203 | 0.0004 | 1.48 |
| 35 | 5.02 | 0.0316 | 0.1312 | 0.2777 | 0.0017 | 1.20 |
| 36 | 5.09 | 0.0406 | 0.1405 | 0.2891 | 0.0002 | 1.13 |
| 37 | 5.36 | 0.0453 | 0.1782 | 0.3735 | 0.0014 | 0.886 |
| 38 | 5.42 | 0.0563 | 0.2064 | 0.4293 | 0.0004 | 0.770 |
| 39 | 5.54 | 0.0522 | 0.2085 | 0.4388 | 0.0009 | 0.760 |
| 40 | 5.55 | 0.0473 | 0.1636 | 0.3382 | 0.0008 | 0.968 |
| 41 | 5.77 | 0.0555 | 0.1692 | 0.3409 | 0.0000 | 0.941 |
| 42 | 6.18 | 0.0652 | 0.1972 | 0.3986 | 0.0006 | 0.805 |
| 43 | 6.23 | 0.0298 | 0.0917 | 0.1857 | 0.0006 | 1.73 |
| 44 | 6.25 | 0.0722 | 0.2158 | 0.4349 | 0.0004 | 0.736 |
| 45 | 6.30 | 0.0428 | 0.1614 | 0.3362 | 0.0011 | 0.979 |
| 46 | 6.58 | 0.0562 | 0.2068 | 0.4301 | 0.0017 | 0.763 |
| 47 | 6.66 | 0.0438 | 0.1929 | 0.4075 | 0.0144 | 0.768 |
| 48 | 6.69 | 0.0583 | 0.1919 | 0.3923 | 0.0002 | 0.828 |
| 49 | 6.80 | 0.0419 | 0.1240 | 0.2498 | 0.0030 | 1.25 |
| 50 | 7.22 | 0.0641 | 0.2197 | 0.4532 | 0.0027 | 0.716 |
| 51 | 7.48 | 0.0496 | 0.1911 | 0.3992 | 0.0015 | 0.827 |
| 52 | 7.52 | 0.0698 | 0.2861 | 0.6020 | 0.0001 | 0.556 |
| 53 | 7.58 | 0.0796 | 0.3219 | 0.6771 | 0.0000 | 0.494 |
| 54 | 7.73 | 0.0725 | 0.2865 | 0.5988 | 0.0005 | 0.555 |
| 55 | 7.75 | 0.0480 | 0.1571 | 0.3209 | 0.0016 | 1.00 |
| 56 | 7.86 | 0.0405 | 0.1400 | 0.2875 | 0.0016 | 1.12 |
| 57 | 7.96 | 0.0410 | 0.1570 | 0.3269 | 0.0000 | 1.01 |
| 58 | 8.21 | 0.0395 | 0.1580 | 0.3309 | 0.0000 | 1.01 |
| 59 | 8.24 | 0.0337 | 0.1262 | 0.2619 | 0.0008 | 1.25 |
| 60 | 8.31 | 0.0460 | 0.1823 | 0.3815 | 0.0000 | 0.873 |
| 61 | 8.43 | 0.0447 | 0.1643 | 0.3402 | 0.0007 | 0.964 |
| 62 | 8.69 | 0.0631 | 0.2009 | 0.4088 | 0.0002 | 0.791 |
| 63 | 8.90 | 0.0437 | 0.1389 | 0.2825 | 0.0106 | 1.06 |
| 64 | 9.10 | 0.0320 | 0.0957 | 0.1930 | 0.0000 | 1.66 |
| 65 | 9.10 | 0.0316 | 0.0960 | 0.1942 | 0.0001 | 1.66 |
| 66 | 9.24 | 0.0504 | 0.1370 | 0.2727 | 0.0054 | 1.12 |
| 67 | 9.39 | 0.0737 | 0.2208 | 0.4454 | 0.0051 | 0.704 |
| 68 | 9.91 | 0.0540 | 0.1473 | 0.2930 | 0.0000 | 1.08 |
| 69 | 10.14 | 0.1708 | 0.4835 | 0.9670 | 0.0135 | 0.320 |
| 70 | 10.19 | 0.2204 | 0.6160 | 1.2308 | 0.0038 | 0.257 |
| 71 | 10.32 | 0.1313 | 0.3490 | 0.6920 | 0.0028 | 0.452 |
| 72 | 10.36 | 0.1388 | 0.3682 | 0.7292 | 0.0014 | 0.431 |
| 73 | 10.38 | 0.0928 | 0.2497 | 0.4956 | 0.0003 | 0.636 |
| 74 | 10.71 | 0.0822 | 0.2268 | 0.4517 | 0.0125 | 0.665 |
| 75 | 11.30 | 0.2102 | 0.5509 | 1.0901 | 0.0007 | 0.289 |
| 76 | 11.41 | 0.1135 | 0.3218 | 0.6438 | 0.0051 | 0.487 |
| 77 | 11.42 | 0.1159 | 0.3292 | 0.6586 | 0.0053 | 0.476 |
| 78 | 11.76 | 0.1870 | 0.4472 | 0.8714 | 0.0022 | 0.354 |
| 79 | 11.85 | 0.2822 | 0.6737 | 1.3127 | 0.0785 | 0.212 |
| 80 | 12.14 | 0.2075 | 0.5517 | 1.0928 | 0.0208 | 0.278 |
| 81 | 12.16 | 0.2113 | 0.5883 | 1.1732 | 0.0349 | 0.255 |
| 82 | 12.42 | 0.2190 | 0.4666 | 0.8921 | 0.0144 | 0.331 |
| 83 | 12.92 | 0.1928 | 0.4537 | 0.8802 | 0.0007 | 0.350 |
| 84 | 13.05 | 0.3397 | 0.6984 | 1.3264 | 0.0017 | 0.227 |
| 85 | 13.39 | 0.1807 | 0.3700 | 0.7015 | 0.0023 | 0.427 |
| 86 | 13.56 | 0.1613 | 0.3231 | 0.6104 | 0.0183 | 0.466 |
| 87 | 13.59 | 0.2556 | 0.5190 | 0.9825 | 0.0018 | 0.306 |
| 88 | 13.62 | 0.1121 | 0.2281 | 0.4319 | 0.0052 | 0.682 |
| 89 | 14.35 | 0.2850 | 0.5917 | 1.1218 | 0.0076 | 0.266 |
| 90 | 14.57 | 0.3765 | 0.7712 | 1.4585 | 0.0064 | 0.205 |

Over the whole mesh at 300 K, with the branches numbered by frequency and the means weighted by heat capacity:

| Branch | Mean THz | Heat capacity (kJ/(m³ K)) | Mean speed (km/s) | Mean width (THz) | Particle conductivity (mW/(m K)) |
| --- | --- | --- | --- | --- | --- |
| 1 | 1.25 | 28.7 | 1.389 | 0.0202 | 278.9 |
| 2 | 1.32 | 28.7 | 1.299 | 0.0206 | 320.1 |
| 3 | 1.54 | 28.7 | 1.110 | 0.0275 | 303.1 |
| 4 | 1.68 | 28.8 | 0.892 | 0.0329 | 66.4 |
| 5 | 1.79 | 28.8 | 0.618 | 0.0323 | 42.6 |
| 6 | 1.86 | 28.8 | 0.403 | 0.0330 | 12.4 |
| 7 | 1.91 | 28.8 | 0.213 | 0.0328 | 3.7 |
| 8 | 1.95 | 28.7 | 0.263 | 0.0333 | 6.5 |
| 9 | 2.03 | 28.7 | 0.491 | 0.0313 | 16.7 |
| 10 | 2.10 | 28.7 | 0.557 | 0.0298 | 19.7 |
| 11 | 2.20 | 28.7 | 0.552 | 0.0337 | 24.4 |
| 12 | 2.27 | 28.7 | 0.393 | 0.0352 | 9.8 |
| 13 | 2.32 | 28.6 | 0.234 | 0.0365 | 3.5 |
| 14 | 2.36 | 28.6 | 0.296 | 0.0361 | 6.6 |
| 15 | 2.43 | 28.6 | 0.369 | 0.0313 | 11.9 |
| 16 | 2.48 | 28.6 | 0.326 | 0.0353 | 6.5 |
| 17 | 2.55 | 28.6 | 0.430 | 0.0409 | 9.2 |
| 18 | 2.64 | 28.5 | 0.455 | 0.0447 | 8.7 |
| 19 | 2.83 | 28.5 | 0.776 | 0.0500 | 21.9 |
| 20 | 3.03 | 28.4 | 0.948 | 0.0633 | 28.3 |
| 21 | 3.33 | 28.3 | 0.372 | 0.0764 | 3.7 |
| 22 | 3.39 | 28.3 | 0.259 | 0.0809 | 1.9 |
| 23 | 3.45 | 28.3 | 0.378 | 0.0958 | 3.7 |
| 24 | 3.51 | 28.2 | 0.384 | 0.1041 | 2.7 |
| 25 | 3.56 | 28.2 | 0.332 | 0.1022 | 2.0 |
| 26 | 3.64 | 28.2 | 0.455 | 0.1134 | 3.9 |
| 27 | 3.82 | 28.1 | 0.781 | 0.1239 | 9.5 |
| 28 | 4.03 | 28.0 | 0.563 | 0.1338 | 4.2 |
| 29 | 4.14 | 27.9 | 0.463 | 0.1330 | 3.1 |
| 30 | 4.29 | 27.9 | 0.742 | 0.1378 | 7.0 |
| 31 | 4.60 | 27.7 | 0.327 | 0.1357 | 1.6 |
| 32 | 4.69 | 27.7 | 0.357 | 0.1383 | 1.8 |
| 33 | 4.80 | 27.6 | 0.474 | 0.1397 | 3.1 |
| 34 | 4.91 | 27.5 | 0.490 | 0.1333 | 3.3 |
| 35 | 5.02 | 27.5 | 0.478 | 0.1253 | 4.8 |
| 36 | 5.12 | 27.4 | 0.330 | 0.1315 | 1.6 |
| 37 | 5.24 | 27.3 | 0.622 | 0.1499 | 8.1 |
| 38 | 5.36 | 27.3 | 0.747 | 0.1632 | 8.9 |
| 39 | 5.51 | 27.2 | 0.454 | 0.1680 | 2.4 |
| 40 | 5.65 | 27.1 | 0.538 | 0.1658 | 5.4 |
| 41 | 5.83 | 27.0 | 0.787 | 0.1694 | 8.5 |
| 42 | 5.98 | 26.9 | 0.616 | 0.1836 | 5.0 |
| 43 | 6.11 | 26.8 | 0.526 | 0.1949 | 4.5 |
| 44 | 6.21 | 26.7 | 0.461 | 0.1973 | 3.4 |
| 45 | 6.41 | 26.6 | 0.518 | 0.1962 | 2.7 |
| 46 | 6.60 | 26.4 | 0.595 | 0.1850 | 3.5 |
| 47 | 6.75 | 26.3 | 0.551 | 0.1946 | 3.0 |
| 48 | 6.86 | 26.2 | 0.553 | 0.1900 | 3.2 |
| 49 | 6.99 | 26.1 | 0.554 | 0.1969 | 2.7 |
| 50 | 7.18 | 26.0 | 0.489 | 0.2031 | 2.5 |
| 51 | 7.32 | 25.9 | 0.554 | 0.2334 | 2.3 |
| 52 | 7.44 | 25.8 | 0.584 | 0.2016 | 3.0 |
| 53 | 7.57 | 25.7 | 0.620 | 0.1970 | 3.3 |
| 54 | 7.68 | 25.6 | 0.590 | 0.1955 | 3.0 |
| 55 | 7.85 | 25.4 | 0.501 | 0.1582 | 2.8 |
| 56 | 7.97 | 25.3 | 0.563 | 0.1445 | 3.7 |
| 57 | 8.11 | 25.2 | 0.512 | 0.1643 | 3.3 |
| 58 | 8.25 | 25.1 | 0.272 | 0.1836 | 0.8 |
| 59 | 8.34 | 25.0 | 0.349 | 0.2038 | 1.1 |
| 60 | 8.46 | 24.9 | 0.368 | 0.2019 | 1.1 |
| 61 | 8.53 | 24.9 | 0.370 | 0.2047 | 1.2 |
| 62 | 8.69 | 24.7 | 0.439 | 0.1841 | 1.7 |
| 63 | 8.91 | 24.5 | 0.404 | 0.1443 | 1.9 |
| 64 | 9.19 | 24.3 | 0.366 | 0.1850 | 1.2 |
| 65 | 9.32 | 24.2 | 0.500 | 0.1695 | 2.4 |
| 66 | 9.47 | 24.0 | 0.506 | 0.1571 | 2.9 |
| 67 | 9.62 | 23.9 | 0.343 | 0.1770 | 1.1 |
| 68 | 9.77 | 23.7 | 0.347 | 0.1724 | 1.1 |
| 69 | 10.06 | 23.5 | 0.354 | 0.3163 | 0.7 |
| 70 | 10.17 | 23.4 | 0.527 | 0.3746 | 1.3 |
| 71 | 10.29 | 23.2 | 0.489 | 0.3768 | 1.2 |
| 72 | 10.45 | 23.1 | 0.602 | 0.3381 | 1.8 |
| 73 | 10.72 | 22.8 | 0.789 | 0.2955 | 3.1 |
| 74 | 10.91 | 22.6 | 0.788 | 0.3539 | 2.8 |
| 75 | 11.31 | 22.2 | 0.291 | 0.5403 | 0.2 |
| 76 | 11.52 | 22.0 | 0.222 | 0.4808 | 0.2 |
| 77 | 11.73 | 21.8 | 0.567 | 0.5722 | 1.0 |
| 78 | 11.91 | 21.6 | 0.463 | 0.5971 | 0.5 |
| 79 | 12.06 | 21.4 | 0.577 | 0.5771 | 0.9 |
| 80 | 12.21 | 21.3 | 0.551 | 0.5117 | 1.0 |
| 81 | 12.44 | 21.0 | 0.827 | 0.4959 | 2.0 |
| 82 | 12.66 | 20.8 | 1.055 | 0.5233 | 3.1 |
| 83 | 13.08 | 20.4 | 0.610 | 0.5437 | 1.0 |
| 84 | 13.28 | 20.2 | 0.692 | 0.4508 | 1.7 |
| 85 | 13.42 | 20.0 | 0.269 | 0.3011 | 0.4 |
| 86 | 13.49 | 19.9 | 0.171 | 0.2717 | 0.2 |
| 87 | 13.66 | 19.7 | 0.519 | 0.5218 | 0.7 |
| 88 | 13.87 | 19.5 | 0.779 | 0.6571 | 2.1 |
| 89 | 14.13 | 19.3 | 0.766 | 0.7892 | 0.9 |
| 90 | 14.43 | 18.9 | 0.681 | 0.8217 | 0.7 |

The heat capacity comes to 2.31 MJ/(m³ K), and the last column to 1.39 W/(m K). The mean mode moves at 0.53 km/s and has a width of 0.19 THz, against a mean spacing between branches of 14.76/90 = 0.16 THz. Weighted by the particle conductivity, the median speed is 2.00 km/s, the median lifetime 10 ps and the median mean free path 21 nm.

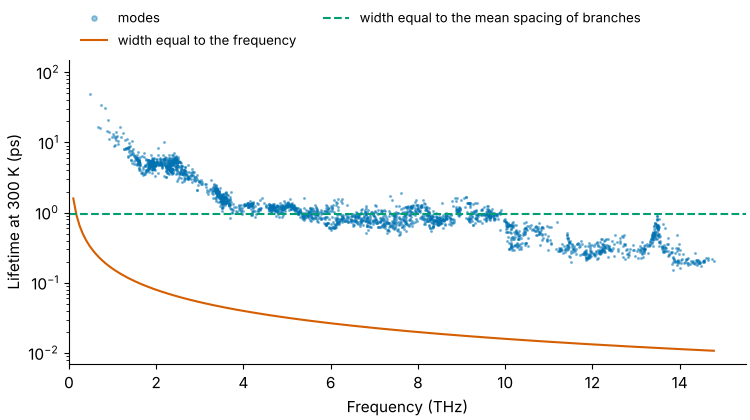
The lifetimes at 300 K of 2,500 modes of ordering F1-8, picked at random from the mesh's distinct wave vectors. Modes below the dashed line overlap their neighbours, as do some above it where branches crowd. Below the solid line a mode would hardly oscillate, and none of those drawn lies there.

#### The conductivity

Conductivities are in W/(m K). x, y and z are the Cartesian axes in which the conventional cell's unit vectors are a = (1.000, 0.000, 0.000), b = (0.000, 1.000, 0.000), c = (−0.232, 0.000, 0.973).

| T (K) | xx | yy | zz | yz | xz | xy | Mean as particles | Mean between branches | Mean in total | Width ÷ frequency, capped at 100%, mean by heat capacity |
| --- | --- | --- | --- | --- | --- | --- | --- | --- | --- | --- |
| 50 | 14.688 | 16.154 | 13.690 | 0.000 | 0.080 | 0.000 | 14.798 | 0.046 | 14.844 | 0.2% |
| 100 | 5.596 | 5.558 | 4.767 | 0.000 | 0.148 | 0.000 | 5.154 | 0.153 | 5.307 | 0.7% |
| 150 | 3.596 | 3.359 | 2.943 | 0.000 | 0.147 | 0.000 | 3.058 | 0.241 | 3.299 | 1.2% |
| 200 | 2.755 | 2.466 | 2.204 | 0.000 | 0.143 | 0.000 | 2.175 | 0.300 | 2.475 | 1.7% |
| 300 | 2.007 | 1.693 | 1.562 | 0.000 | 0.133 | 0.000 | 1.388 | 0.366 | 1.754 | 2.6% |
| 400 | 1.660 | 1.343 | 1.266 | 0.000 | 0.126 | 0.000 | 1.024 | 0.399 | 1.423 | 3.6% |
| 500 | 1.458 | 1.142 | 1.095 | 0.000 | 0.120 | 0.000 | 0.813 | 0.419 | 1.232 | 4.5% |
| 600 | 1.324 | 1.011 | 0.981 | 0.000 | 0.115 | 0.000 | 0.674 | 0.431 | 1.106 | 5.4% |
| 750 | 1.190 | 0.882 | 0.869 | 0.000 | 0.108 | 0.000 | 0.538 | 0.443 | 0.980 | 6.8% |
| 900 | 1.099 | 0.797 | 0.794 | 0.000 | 0.103 | 0.000 | 0.447 | 0.449 | 0.897 | 8.2% |

At 300 K the principal values are 1.52, 1.69 and 2.04, and the terms between branches give 21% of the mean. From 300 to 600 K the mean goes as T to the power −0.67, where particles with a classical heat capacity would give −1. The value at 50 K hangs on few modes, and is the least sure.

With the heat capacity C, the mean conductivity gives the diffusivity κ/C, which sets how fast a change of temperature spreads, and the effusivity √(κC), which sets how much heat a surface takes up.

| T (K) | κ (W/(m K)) | C (MJ/(m³ K)) | Diffusivity (mm²/s) | Effusivity (W √s/(m² K)) |
| --- | --- | --- | --- | --- |
| 100 | 5.31 | 1.29 | 4.10 | 2620 |
| 300 | 1.75 | 2.31 | 0.759 | 2010 |
| 600 | 1.11 | 2.53 | 0.438 | 1670 |

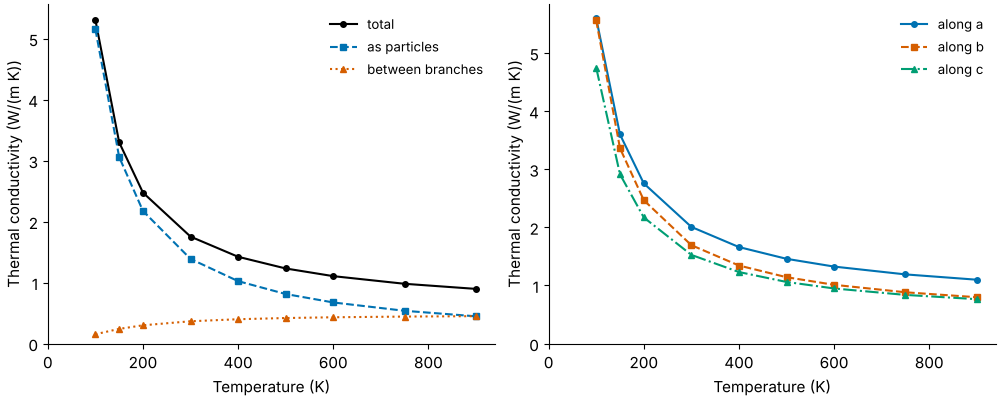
The lattice's thermal conductivity of ordering F1-8, from the first run (on a mesh, with Lorentzian lines), as the mean over directions with its two parts (left), and in total along the conventional cell's axes (right).

#### Which phonons carry it

| Frequency (THz) | Particle conductivity at 300 K (mW/(m K)) |
| --- | --- |
| 0.00 to 0.74 | 202.4 |
| 0.74 to 1.48 | 672.4 |
| 1.48 to 2.22 | 216.1 |
| 2.22 to 2.96 | 91.3 |
| 2.96 to 3.70 | 37.8 |
| 3.70 to 4.44 | 21.5 |
| 4.44 to 5.17 | 18.9 |
| 5.17 to 5.91 | 31.7 |
| 5.91 to 6.65 | 18.1 |
| 6.65 to 7.39 | 15.3 |
| 7.39 to 8.13 | 17.9 |
| 8.13 to 8.87 | 6.7 |
| 8.87 to 9.61 | 8.7 |
| 9.61 to 10.35 | 4.7 |
| 10.35 to 11.09 | 7.4 |
| 11.09 to 11.83 | 1.8 |
| 11.83 to 12.57 | 5.2 |
| 12.57 to 13.31 | 4.5 |
| 13.31 to 14.04 | 3.9 |
| 14.04 to 14.78 | 1.5 |

| Mean free path up to (nm) | Share of the particle conductivity |
| --- | --- |
| 0.24 | 0.6% |
| 0.48 | 3.0% |
| 0.96 | 8.4% |
| 1.9 | 13.6% |
| 3.9 | 21.5% |
| 7.7 | 31.4% |
| 15 | 44.3% |
| 31 | 60.1% |
| 62 | 81.5% |

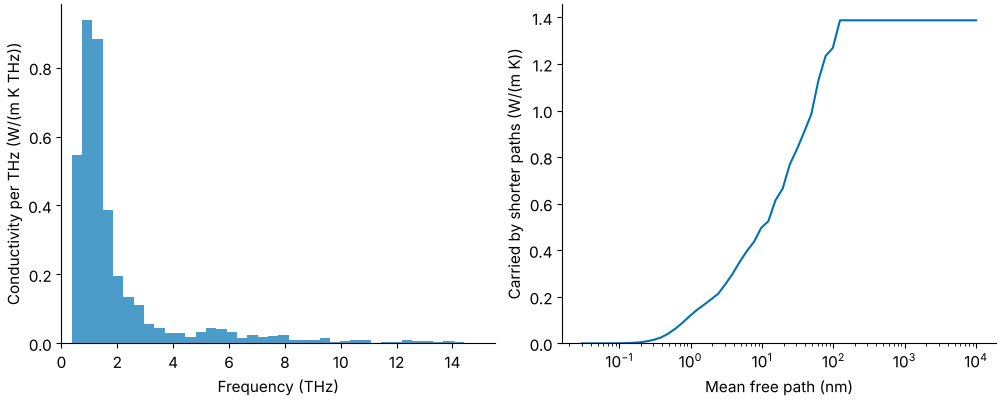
Which phonons of ordering F1-8 carry the particle part of the conductivity at 300 K, by frequency (left) and accumulated over mean free path (right). Half of it comes from under 1.2 THz, and half from paths shorter than 21 nm.

Walls a distance L apart add a rate of about v/L to each mode. This is the mean conductivity with them, taking the terms between branches as unchanged, beside that of an isotopically pure crystal.

| T (K) | Large crystal | L = 10 nm | L = 30 nm | L = 100 nm | L = 1,000 nm | No isotopes |
| --- | --- | --- | --- | --- | --- | --- |
| 100 | 5.31 | 1.07 | 1.80 | 2.86 | 4.67 | 5.33 |
| 300 | 1.75 | 0.945 | 1.20 | 1.47 | 1.71 | 1.76 |
| 600 | 1.11 | 0.802 | 0.924 | 1.03 | 1.10 | 1.11 |

#### Convergence

At 300 K, as means over directions in W/(m K):

| Run | Wave vectors | Range of the constants (Å) | As particles | Between branches | Total |
| --- | --- | --- | --- | --- | --- |
| Main | 192 | 5.67 | 1.388 | 0.366 | 1.754 |
| Coarser mesh | 72 | 5.67 | 1.243 | 0.354 | 1.597 |
| Coarser mesh and shorter range | 72 | 4.64 | 1.257 | 0.354 | 1.612 |

The bar below also uses the test against r²SCAN+rVV10 that was made for the thermal expansion, in which the potential's harmonic forces were 0.98 times DFT's, and its anharmonic ones 0.99 times.

The runs' differences give an error bar on the mean at 300 K. Where the finer mesh gives more, what a mesh misses is taken to go as its spacing. The particle part goes as the harmonic constants to the power 3.5, over the square of the cubic ones, and the coherence roughly as the root of the harmonic ones. Scaling each set to match DFT's forces gives the last two rows.

| Source | Arithmetic | Change (W/(m K)) |
| --- | --- | --- |
| Mesh, carried on to an endless one | (1.754 − 1.597)/(∛(192/72) − 1) | 0.406 |
| Range of the constants | 1.612 − 1.597 | 0.015 |
| The potential against DFT, in the particle part | 1.388 × (0.99²/0.98^3.5 − 1) | 0.072 |
| The potential against DFT, in the coherence | 0.366 × (1/√0.98 − 1) | 0.004 |

The root of the sum of their squares is 0.413 W/(m K).

A finite mesh misses the longest sound waves, and relaxation times treat collisions that keep the crystal momentum as if they resisted the flow. Both tend to make the value too low, and leaving out four-phonon scattering and defects makes it too high.

### Ordering S5

The structure (30 atoms in the primitive cell) is at rest in the potential, and its harmonic constants come from a supercell of 2790 atoms.

#### How anharmonic it is

Six supercells were drawn at each temperature from the harmonic phonons' own distribution of displacements, with zero-point motion and without modes under 0.3 THz. The measure is the rms of the force that the harmonic constants miss, over the rms of the whole force. The test's supercell is smaller than the phonons', and has harmonic constants of its own. Perturbation theory is taken here to be rough where that passes 0.4.

| T (K) | All atoms | F | Mg | Ni | Zn | Cs |
| --- | --- | --- | --- | --- | --- | --- |
| 100 | 0.224 | 0.219 | 0.213 | 0.212 | 0.292 | 0.180 |
| 300 | 0.304 | 0.294 | 0.357 | 0.285 | 0.341 | 0.263 |
| 600 | 0.390 | 0.381 | 0.424 | 0.371 | 0.434 | 0.373 |

#### Third-order force constants

Each atom of the primitive cell was moved by ±0.03 Å along each axis, together with each atom within 5.67 Å of it, in a supercell of 120 atoms. That took 53,496 supercells. From the force F on a third atom, Φ = −[F(+,+) − F(+,−) − F(−,+) + F(−,−)]/(4h²), where h is the step. The constants were kept for the 42,642 ordered sets of three atoms, the first in the primitive cell, that all lie within that range of one another. They should not depend on the order of the three, and averaging over the orders changed them by 0.75%. They should also sum to zero over any one atom, since moving the whole crystal costs nothing. The cut-off breaks that rule slightly, and restoring it changed them by 0.59%.

#### Widths

A mode decays into two others, or merges with one, at a rate given by the golden rule, and its width is that rate over 2π. The sum runs over a mesh of 168 wave vectors, of which 56 are distinct, with tetrahedra for the conservation of energy. Natural isotopes add a width that doesn't depend on temperature. Widths here are full widths in THz, and a lifetime is τ = 1/(2π × width). These are the optical modes at Γ. The rule fails for a mode that is wider than its frequency, and overstates the isotopes' width in a flat branch. No separate long-range electric term is added to the phonons, so the splitting of longitudinal from transverse optical modes is missing at Γ and rough near it.

| Mode | THz | Width at 100 K | 300 K | 600 K | From isotopes | Lifetime at 300 K (ps) |
| --- | --- | --- | --- | --- | --- | --- |
| 4 | 1.60 | 0.0068 | 0.0246 | 0.0505 | 0.0000 | 6.46 |
| 5 | 1.88 | 0.0050 | 0.0220 | 0.0465 | 0.0000 | 7.24 |
| 6 | 1.91 | 0.0070 | 0.0278 | 0.0576 | 0.0000 | 5.72 |
| 7 | 1.93 | 0.0072 | 0.0412 | 0.0918 | 0.0000 | 3.86 |
| 8 | 1.96 | 0.0073 | 0.0288 | 0.0596 | 0.0000 | 5.52 |
| 9 | 1.97 | 0.0147 | 0.0496 | 0.1005 | 0.0000 | 3.21 |
| 10 | 2.13 | 0.0093 | 0.0380 | 0.0794 | 0.0000 | 4.18 |
| 11 | 2.13 | 0.0100 | 0.0415 | 0.0869 | 0.0000 | 3.83 |
| 12 | 2.18 | 0.0057 | 0.0223 | 0.0460 | 0.0000 | 7.14 |
| 13 | 2.31 | 0.0086 | 0.0375 | 0.0792 | 0.0000 | 4.24 |
| 14 | 2.32 | 0.0119 | 0.0475 | 0.0983 | 0.0000 | 3.34 |
| 15 | 2.41 | 0.0068 | 0.0264 | 0.0549 | 0.0000 | 6.02 |
| 16 | 2.41 | 0.0063 | 0.0241 | 0.0499 | 0.0000 | 6.61 |
| 17 | 2.56 | 0.0083 | 0.0323 | 0.0667 | 0.0001 | 4.92 |
| 18 | 2.64 | 0.0121 | 0.0533 | 0.1121 | 0.0002 | 2.97 |
| 19 | 2.70 | 0.0102 | 0.0412 | 0.0857 | 0.0001 | 3.85 |
| 20 | 3.02 | 0.0163 | 0.0568 | 0.1159 | 0.0002 | 2.79 |
| 21 | 3.14 | 0.0209 | 0.0796 | 0.1639 | 0.0004 | 1.99 |
| 22 | 3.36 | 0.0263 | 0.0906 | 0.1850 | 0.0019 | 1.72 |
| 23 | 3.36 | 0.0294 | 0.1020 | 0.2087 | 0.0012 | 1.54 |
| 24 | 3.49 | 0.0288 | 0.1102 | 0.2274 | 0.0015 | 1.42 |
| 25 | 3.58 | 0.0233 | 0.0914 | 0.1910 | 0.0022 | 1.70 |
| 26 | 3.59 | 0.0158 | 0.0761 | 0.1644 | 0.0031 | 2.01 |
| 27 | 3.68 | 0.0259 | 0.0925 | 0.1892 | 0.0001 | 1.72 |
| 28 | 4.07 | 0.0328 | 0.1173 | 0.2413 | 0.0000 | 1.36 |
| 29 | 4.19 | 0.0344 | 0.1203 | 0.2466 | 0.0001 | 1.32 |
| 30 | 4.23 | 0.0412 | 0.1505 | 0.3118 | 0.0006 | 1.05 |
| 31 | 4.48 | 0.0357 | 0.1308 | 0.2704 | 0.0004 | 1.21 |
| 32 | 4.53 | 0.0362 | 0.1240 | 0.2527 | 0.0000 | 1.28 |
| 33 | 4.64 | 0.0349 | 0.1267 | 0.2632 | 0.0067 | 1.19 |
| 34 | 4.84 | 0.0432 | 0.1561 | 0.3231 | 0.0006 | 1.02 |
| 35 | 5.00 | 0.0395 | 0.1422 | 0.2938 | 0.0014 | 1.11 |
| 36 | 5.13 | 0.0376 | 0.1349 | 0.2795 | 0.0004 | 1.18 |
| 37 | 5.40 | 0.0692 | 0.2440 | 0.5045 | 0.0002 | 0.652 |
| 38 | 5.40 | 0.0557 | 0.2100 | 0.4387 | 0.0007 | 0.755 |
| 39 | 5.49 | 0.0499 | 0.1852 | 0.3855 | 0.0009 | 0.855 |
| 40 | 5.68 | 0.0503 | 0.1625 | 0.3311 | 0.0002 | 0.978 |
| 41 | 5.74 | 0.0572 | 0.1740 | 0.3509 | 0.0000 | 0.914 |
| 42 | 5.96 | 0.0361 | 0.1361 | 0.2843 | 0.0015 | 1.16 |
| 43 | 6.08 | 0.0515 | 0.1610 | 0.3266 | 0.0004 | 0.986 |
| 44 | 6.32 | 0.0441 | 0.1568 | 0.3238 | 0.0004 | 1.01 |
| 45 | 6.40 | 0.0426 | 0.1430 | 0.2938 | 0.0009 | 1.11 |
| 46 | 6.74 | 0.0595 | 0.2173 | 0.4516 | 0.0003 | 0.731 |
| 47 | 6.77 | 0.0634 | 0.2260 | 0.4681 | 0.0016 | 0.699 |
| 48 | 6.78 | 0.0470 | 0.1949 | 0.4097 | 0.0144 | 0.760 |
| 49 | 6.82 | 0.0429 | 0.1247 | 0.2504 | 0.0012 | 1.26 |
| 50 | 7.05 | 0.0641 | 0.2984 | 0.6369 | 0.0005 | 0.532 |
| 51 | 7.33 | 0.0528 | 0.1697 | 0.3464 | 0.0005 | 0.935 |
| 52 | 7.48 | 0.0584 | 0.2058 | 0.4256 | 0.0005 | 0.771 |
| 53 | 7.64 | 0.0542 | 0.1934 | 0.4000 | 0.0012 | 0.818 |
| 54 | 7.80 | 0.0667 | 0.2708 | 0.5683 | 0.0001 | 0.587 |
| 55 | 7.80 | 0.0571 | 0.2240 | 0.4679 | 0.0006 | 0.708 |
| 56 | 7.80 | 0.0305 | 0.1029 | 0.2109 | 0.0015 | 1.52 |
| 57 | 7.96 | 0.0452 | 0.1776 | 0.3710 | 0.0001 | 0.896 |
| 58 | 7.97 | 0.0412 | 0.1577 | 0.3286 | 0.0001 | 1.01 |
| 59 | 8.25 | 0.0439 | 0.1387 | 0.2820 | 0.0020 | 1.13 |
| 60 | 8.34 | 0.0495 | 0.1924 | 0.4008 | 0.0000 | 0.827 |
| 61 | 8.45 | 0.0460 | 0.1706 | 0.3534 | 0.0006 | 0.930 |
| 62 | 8.47 | 0.0680 | 0.2332 | 0.4784 | 0.0000 | 0.682 |
| 63 | 8.68 | 0.0192 | 0.0664 | 0.1370 | 0.0029 | 2.30 |
| 64 | 9.12 | 0.0557 | 0.1725 | 0.3492 | 0.0001 | 0.923 |
| 65 | 9.28 | 0.0363 | 0.1026 | 0.2054 | 0.0056 | 1.47 |
| 66 | 9.35 | 0.0532 | 0.1594 | 0.3215 | 0.0064 | 0.960 |
| 67 | 9.59 | 0.0482 | 0.1402 | 0.2814 | 0.0022 | 1.12 |
| 68 | 9.84 | 0.0555 | 0.1524 | 0.3034 | 0.0035 | 1.02 |
| 69 | 9.90 | 0.0695 | 0.2146 | 0.4343 | 0.0000 | 0.742 |
| 70 | 10.20 | 0.1834 | 0.5124 | 1.0226 | 0.0048 | 0.308 |
| 71 | 10.28 | 0.1695 | 0.4543 | 0.9020 | 0.0040 | 0.347 |
| 72 | 10.64 | 0.0933 | 0.2462 | 0.4869 | 0.0131 | 0.614 |
| 73 | 10.79 | 0.1036 | 0.2948 | 0.5909 | 0.0083 | 0.525 |
| 74 | 10.91 | 0.2212 | 0.5749 | 1.1366 | 0.0016 | 0.276 |
| 75 | 11.03 | 0.1198 | 0.3138 | 0.6206 | 0.0002 | 0.507 |
| 76 | 11.40 | 0.1305 | 0.3639 | 0.7265 | 0.0043 | 0.432 |
| 77 | 11.56 | 0.1311 | 0.3664 | 0.7310 | 0.0065 | 0.427 |
| 78 | 11.71 | 0.2367 | 0.5574 | 1.0838 | 0.0203 | 0.275 |
| 79 | 12.10 | 0.1228 | 0.2788 | 0.5384 | 0.0220 | 0.529 |
| 80 | 12.20 | 0.1568 | 0.3666 | 0.7115 | 0.0045 | 0.429 |
| 81 | 12.22 | 0.2108 | 0.5950 | 1.1875 | 0.0603 | 0.243 |
| 82 | 12.24 | 0.2450 | 0.5947 | 1.1620 | 0.0087 | 0.264 |
| 83 | 12.61 | 0.3006 | 0.6192 | 1.1773 | 0.0094 | 0.253 |
| 84 | 13.11 | 0.1886 | 0.4086 | 0.7821 | 0.0022 | 0.387 |
| 85 | 13.47 | 0.0767 | 0.1596 | 0.3033 | 0.0013 | 0.989 |
| 86 | 13.48 | 0.2312 | 0.4787 | 0.9089 | 0.0120 | 0.324 |
| 87 | 13.58 | 0.2207 | 0.4565 | 0.8665 | 0.0169 | 0.336 |
| 88 | 13.68 | 0.2852 | 0.6060 | 1.1545 | 0.0114 | 0.258 |
| 89 | 13.93 | 0.4078 | 0.8730 | 1.6642 | 0.0073 | 0.181 |
| 90 | 14.60 | 0.3316 | 0.6573 | 1.2366 | 0.0031 | 0.241 |

Over the whole mesh at 300 K, with the branches numbered by frequency and the means weighted by heat capacity:

| Branch | Mean THz | Heat capacity (kJ/(m³ K)) | Mean speed (km/s) | Mean width (THz) | Particle conductivity (mW/(m K)) |
| --- | --- | --- | --- | --- | --- |
| 1 | 1.25 | 28.7 | 1.414 | 0.0200 | 275.3 |
| 2 | 1.31 | 28.7 | 1.356 | 0.0206 | 339.2 |
| 3 | 1.54 | 28.7 | 1.022 | 0.0275 | 278.4 |
| 4 | 1.69 | 28.8 | 0.794 | 0.0317 | 52.9 |
| 5 | 1.80 | 28.8 | 0.625 | 0.0325 | 45.0 |
| 6 | 1.85 | 28.8 | 0.420 | 0.0322 | 14.9 |
| 7 | 1.90 | 28.7 | 0.289 | 0.0330 | 8.0 |
| 8 | 1.94 | 28.7 | 0.370 | 0.0351 | 9.8 |
| 9 | 2.02 | 28.7 | 0.487 | 0.0327 | 15.3 |
| 10 | 2.11 | 28.7 | 0.523 | 0.0298 | 17.3 |
| 11 | 2.20 | 28.7 | 0.437 | 0.0339 | 13.3 |
| 12 | 2.28 | 28.7 | 0.449 | 0.0346 | 14.3 |
| 13 | 2.33 | 28.6 | 0.266 | 0.0365 | 4.1 |
| 14 | 2.36 | 28.6 | 0.247 | 0.0363 | 3.7 |
| 15 | 2.44 | 28.6 | 0.376 | 0.0311 | 9.6 |
| 16 | 2.48 | 28.6 | 0.334 | 0.0349 | 6.6 |
| 17 | 2.54 | 28.6 | 0.458 | 0.0398 | 10.0 |
| 18 | 2.64 | 28.5 | 0.467 | 0.0457 | 9.6 |
| 19 | 2.80 | 28.5 | 0.705 | 0.0490 | 20.2 |
| 20 | 3.05 | 28.4 | 0.822 | 0.0621 | 23.1 |
| 21 | 3.31 | 28.3 | 0.369 | 0.0779 | 4.0 |
| 22 | 3.38 | 28.3 | 0.311 | 0.0824 | 2.3 |
| 23 | 3.45 | 28.2 | 0.426 | 0.0922 | 4.3 |
| 24 | 3.50 | 28.2 | 0.371 | 0.1012 | 2.9 |
| 25 | 3.56 | 28.2 | 0.307 | 0.1060 | 1.7 |
| 26 | 3.63 | 28.2 | 0.418 | 0.1116 | 3.3 |
| 27 | 3.93 | 28.0 | 0.643 | 0.1342 | 5.5 |
| 28 | 4.03 | 28.0 | 0.547 | 0.1345 | 4.0 |
| 29 | 4.16 | 27.9 | 0.668 | 0.1347 | 6.2 |
| 30 | 4.29 | 27.9 | 0.831 | 0.1272 | 9.8 |
| 31 | 4.57 | 27.7 | 0.352 | 0.1327 | 2.0 |
| 32 | 4.66 | 27.7 | 0.384 | 0.1375 | 2.0 |
| 33 | 4.79 | 27.6 | 0.571 | 0.1369 | 4.4 |
| 34 | 4.90 | 27.5 | 0.464 | 0.1338 | 3.0 |
| 35 | 5.01 | 27.5 | 0.603 | 0.1244 | 7.3 |
| 36 | 5.12 | 27.4 | 0.310 | 0.1329 | 1.4 |
| 37 | 5.24 | 27.3 | 0.664 | 0.1537 | 7.0 |
| 38 | 5.39 | 27.2 | 0.713 | 0.1590 | 6.1 |
| 39 | 5.53 | 27.1 | 0.535 | 0.1556 | 7.3 |
| 40 | 5.63 | 27.1 | 0.651 | 0.1574 | 6.6 |
| 41 | 5.86 | 26.9 | 0.733 | 0.1833 | 6.2 |
| 42 | 5.96 | 26.9 | 0.595 | 0.1766 | 4.1 |
| 43 | 6.11 | 26.8 | 0.597 | 0.1896 | 6.2 |
| 44 | 6.24 | 26.7 | 0.474 | 0.1818 | 2.2 |
| 45 | 6.45 | 26.5 | 0.473 | 0.2117 | 2.1 |
| 46 | 6.59 | 26.4 | 0.581 | 0.1967 | 3.2 |
| 47 | 6.71 | 26.3 | 0.710 | 0.1793 | 5.4 |
| 48 | 6.89 | 26.2 | 0.666 | 0.1727 | 4.9 |
| 49 | 7.07 | 26.1 | 0.522 | 0.2110 | 2.6 |
| 50 | 7.15 | 26.0 | 0.513 | 0.2151 | 2.5 |
| 51 | 7.31 | 25.9 | 0.493 | 0.1935 | 2.4 |
| 52 | 7.41 | 25.8 | 0.445 | 0.2093 | 1.7 |
| 53 | 7.58 | 25.7 | 0.573 | 0.1935 | 3.0 |
| 54 | 7.68 | 25.6 | 0.501 | 0.1850 | 2.2 |
| 55 | 7.85 | 25.4 | 0.429 | 0.1625 | 2.1 |
| 56 | 7.97 | 25.3 | 0.421 | 0.1464 | 2.0 |
| 57 | 8.12 | 25.2 | 0.459 | 0.1861 | 1.9 |
| 58 | 8.20 | 25.1 | 0.411 | 0.1898 | 1.6 |
| 59 | 8.29 | 25.1 | 0.397 | 0.1810 | 1.6 |
| 60 | 8.40 | 25.0 | 0.265 | 0.1903 | 0.7 |
| 61 | 8.53 | 24.9 | 0.469 | 0.1959 | 1.9 |
| 62 | 8.70 | 24.7 | 0.518 | 0.1727 | 2.6 |
| 63 | 8.85 | 24.6 | 0.435 | 0.1372 | 2.9 |
| 64 | 8.97 | 24.5 | 0.399 | 0.1474 | 1.9 |
| 65 | 9.34 | 24.1 | 0.555 | 0.1559 | 3.2 |
| 66 | 9.47 | 24.0 | 0.407 | 0.1495 | 1.8 |
| 67 | 9.70 | 23.8 | 0.358 | 0.2127 | 0.9 |
| 68 | 9.81 | 23.7 | 0.376 | 0.1831 | 1.2 |
| 69 | 10.03 | 23.5 | 0.379 | 0.3016 | 0.9 |
| 70 | 10.16 | 23.3 | 0.541 | 0.3673 | 1.4 |
| 71 | 10.32 | 23.2 | 0.718 | 0.3702 | 2.6 |
| 72 | 10.49 | 23.0 | 0.622 | 0.3250 | 1.8 |
| 73 | 10.74 | 22.8 | 0.584 | 0.2890 | 2.1 |
| 74 | 10.85 | 22.7 | 0.482 | 0.3348 | 1.5 |
| 75 | 11.26 | 22.3 | 0.587 | 0.6134 | 1.0 |
| 76 | 11.48 | 22.0 | 0.312 | 0.5165 | 0.3 |
| 77 | 11.70 | 21.8 | 0.508 | 0.4821 | 0.8 |
| 78 | 11.87 | 21.6 | 0.727 | 0.5444 | 1.4 |
| 79 | 12.05 | 21.4 | 0.562 | 0.5031 | 1.0 |
| 80 | 12.21 | 21.3 | 0.647 | 0.5319 | 1.5 |
| 81 | 12.46 | 21.0 | 0.904 | 0.4852 | 2.6 |
| 82 | 12.71 | 20.8 | 1.082 | 0.4710 | 3.5 |
| 83 | 13.11 | 20.3 | 0.592 | 0.5260 | 1.1 |
| 84 | 13.31 | 20.1 | 0.616 | 0.4327 | 1.6 |
| 85 | 13.42 | 20.0 | 0.369 | 0.3462 | 0.6 |
| 86 | 13.50 | 19.9 | 0.153 | 0.3049 | 0.1 |
| 87 | 13.66 | 19.7 | 0.392 | 0.5617 | 0.4 |
| 88 | 13.84 | 19.6 | 0.887 | 0.6165 | 1.7 |
| 89 | 14.07 | 19.3 | 0.962 | 0.7266 | 1.8 |
| 90 | 14.37 | 19.0 | 0.819 | 0.7671 | 1.0 |

The heat capacity comes to 2.31 MJ/(m³ K), and the last column to 1.37 W/(m K). The mean mode moves at 0.54 km/s and has a width of 0.19 THz, against a mean spacing between branches of 14.79/90 = 0.16 THz. Weighted by the particle conductivity, the median speed is 1.97 km/s, the median lifetime 10 ps and the median mean free path 20 nm.

#### The conductivity

Conductivities are in W/(m K). x, y and z are the Cartesian axes in which the conventional cell's unit vectors are a = (1.000, 0.000, 0.000), b = (0.000, 1.000, 0.000), c = (−0.356, 0.000, 0.934).

| T (K) | xx | yy | zz | yz | xz | xy | Mean as particles | Mean between branches | Mean in total | Width ÷ frequency, capped at 100%, mean by heat capacity |
| --- | --- | --- | --- | --- | --- | --- | --- | --- | --- | --- |
| 50 | 16.107 | 14.095 | 13.249 | 0.000 | −0.353 | 0.000 | 14.439 | 0.045 | 14.484 | 0.2% |
| 100 | 5.865 | 4.970 | 4.725 | 0.000 | −0.298 | 0.000 | 5.038 | 0.148 | 5.186 | 0.7% |
| 150 | 3.687 | 3.066 | 2.947 | 0.000 | −0.258 | 0.000 | 2.998 | 0.235 | 3.233 | 1.2% |
| 200 | 2.794 | 2.285 | 2.222 | 0.000 | −0.234 | 0.000 | 2.137 | 0.296 | 2.433 | 1.6% |
| 300 | 2.016 | 1.598 | 1.591 | 0.000 | −0.210 | 0.000 | 1.367 | 0.368 | 1.735 | 2.6% |
| 400 | 1.662 | 1.281 | 1.301 | 0.000 | −0.197 | 0.000 | 1.010 | 0.405 | 1.415 | 3.5% |
| 500 | 1.457 | 1.097 | 1.133 | 0.000 | −0.188 | 0.000 | 0.802 | 0.427 | 1.229 | 4.5% |
| 600 | 1.322 | 0.976 | 1.022 | 0.000 | −0.182 | 0.000 | 0.666 | 0.441 | 1.107 | 5.4% |
| 750 | 1.185 | 0.857 | 0.912 | 0.000 | −0.173 | 0.000 | 0.531 | 0.454 | 0.985 | 6.7% |
| 900 | 1.092 | 0.779 | 0.837 | 0.000 | −0.166 | 0.000 | 0.442 | 0.461 | 0.903 | 8.1% |

At 300 K the principal values are 1.50, 1.60 and 2.10, and the terms between branches give 21% of the mean. From 300 to 600 K the mean goes as T to the power −0.65, where particles with a classical heat capacity would give −1. The value at 50 K hangs on few modes, and is the least sure.

With the heat capacity C, the mean conductivity gives the diffusivity κ/C, which sets how fast a change of temperature spreads, and the effusivity √(κC), which sets how much heat a surface takes up.

| T (K) | κ (W/(m K)) | C (MJ/(m³ K)) | Diffusivity (mm²/s) | Effusivity (W √s/(m² K)) |
| --- | --- | --- | --- | --- |
| 100 | 5.19 | 1.29 | 4.01 | 2590 |
| 300 | 1.73 | 2.31 | 0.751 | 2000 |
| 600 | 1.11 | 2.52 | 0.438 | 1670 |

#### Which phonons carry it

| Frequency (THz) | Particle conductivity at 300 K (mW/(m K)) |
| --- | --- |
| 0.00 to 0.74 | 165.6 |
| 0.74 to 1.48 | 687.5 |
| 1.48 to 2.22 | 213.7 |
| 2.22 to 2.96 | 86.0 |
| 2.96 to 3.70 | 35.9 |
| 3.70 to 4.44 | 24.6 |
| 4.44 to 5.18 | 25.3 |
| 5.18 to 5.92 | 29.5 |
| 5.92 to 6.66 | 18.8 |
| 6.66 to 7.40 | 16.9 |
| 7.40 to 8.14 | 12.4 |
| 8.14 to 8.88 | 10.1 |
| 8.88 to 9.62 | 8.2 |
| 9.62 to 10.36 | 5.8 |
| 10.36 to 11.10 | 6.7 |
| 11.10 to 11.84 | 2.2 |
| 11.84 to 12.58 | 6.0 |
| 12.58 to 13.32 | 5.8 |
| 13.32 to 14.06 | 4.1 |
| 14.06 to 14.80 | 2.0 |

| Mean free path up to (nm) | Share of the particle conductivity |
| --- | --- |
| 0.24 | 0.6% |
| 0.48 | 3.0% |
| 0.96 | 8.7% |
| 1.9 | 14.7% |
| 3.9 | 22.5% |
| 7.7 | 33.6% |
| 15 | 42.2% |
| 31 | 59.6% |
| 62 | 78.2% |
| 124 | 97.1% |

Walls a distance L apart add a rate of about v/L to each mode. This is the mean conductivity with them, taking the terms between branches as unchanged, beside that of an isotopically pure crystal.

| T (K) | Large crystal | L = 10 nm | L = 30 nm | L = 100 nm | L = 1,000 nm | No isotopes |
| --- | --- | --- | --- | --- | --- | --- |
| 100 | 5.19 | 1.07 | 1.78 | 2.81 | 4.58 | 5.21 |
| 300 | 1.73 | 0.946 | 1.20 | 1.46 | 1.69 | 1.74 |
| 600 | 1.11 | 0.810 | 0.930 | 1.03 | 1.10 | 1.11 |

#### Convergence

At 300 K, as means over directions in W/(m K):

| Run | Wave vectors | Range of the constants (Å) | As particles | Between branches | Total |
| --- | --- | --- | --- | --- | --- |
| Main | 168 | 5.67 | 1.367 | 0.368 | 1.735 |
| Coarser mesh | 60 | 5.67 | 1.255 | 0.343 | 1.598 |
| Coarser mesh and shorter range | 60 | 4.65 | 1.272 | 0.343 | 1.615 |

The bar below also uses the test against r²SCAN+rVV10 that was made for the thermal expansion, in which the potential's harmonic forces were 0.98 times DFT's, and its anharmonic ones 0.98 times.

The runs' differences give an error bar on the mean at 300 K. Where the finer mesh gives more, what a mesh misses is taken to go as its spacing. The particle part goes as the harmonic constants to the power 3.5, over the square of the cubic ones, and the coherence roughly as the root of the harmonic ones. Scaling each set to match DFT's forces gives the last two rows.

| Source | Arithmetic | Change (W/(m K)) |
| --- | --- | --- |
| Mesh, carried on to an endless one | (1.735 − 1.598)/(∛(168/60) − 1) | 0.335 |
| Range of the constants | 1.615 − 1.598 | 0.017 |
| The potential against DFT, in the particle part | 1.367 × (0.98²/0.98^3.5 − 1) | 0.042 |
| The potential against DFT, in the coherence | 0.368 × (1/√0.98 − 1) | 0.004 |

The root of the sum of their squares is 0.338 W/(m K).

A finite mesh misses the longest sound waves, and relaxation times treat collisions that keep the crystal momentum as if they resisted the flow. Both tend to make the value too low, and leaving out four-phonon scattering and defects makes it too high.

### Ordering F1-200

The structure (60 atoms in the primitive cell) is at rest in the potential, and its harmonic constants come from a supercell of 2700 atoms.

#### How anharmonic it is

Six supercells were drawn at each temperature from the harmonic phonons' own distribution of displacements, with zero-point motion and without modes under 0.3 THz. The measure is the rms of the force that the harmonic constants miss, over the rms of the whole force. The test's supercell is smaller than the phonons', and has harmonic constants of its own. Perturbation theory is taken here to be rough where that passes 0.4.

| T (K) | All atoms | F | Zn | Mg | Ni | Cs |
| --- | --- | --- | --- | --- | --- | --- |
| 100 | 0.238 | 0.232 | 0.284 | 0.241 | 0.240 | 0.173 |
| 300 | 0.286 | 0.279 | 0.334 | 0.276 | 0.294 | 0.261 |
| 600 | 0.396 | 0.386 | 0.456 | 0.433 | 0.352 | 0.385 |

#### Third-order force constants

Each atom of the primitive cell was moved by ±0.03 Å along each axis, together with each atom within 5.68 Å of it, in a supercell of 180 atoms. That took 106,992 supercells. From the force F on a third atom, Φ = −[F(+,+) − F(+,−) − F(−,+) + F(−,−)]/(4h²), where h is the step. The constants were kept for the 71,028 ordered sets of three atoms, the first in the primitive cell, that all lie within that range of one another. They should not depend on the order of the three, and averaging over the orders changed them by 0.71%. They should also sum to zero over any one atom, since moving the whole crystal costs nothing. The cut-off breaks that rule slightly, and restoring it changed them by 0.53%.

#### Widths

A mode decays into two others, or merges with one, at a rate given by the golden rule, and its width is that rate over 2π. The sum runs over a mesh of 60 wave vectors, of which 31 are distinct, with tetrahedra for the conservation of energy. Natural isotopes add a width that doesn't depend on temperature. Widths here are full widths in THz, and a lifetime is τ = 1/(2π × width). These are the optical modes at Γ. The rule fails for a mode that is wider than its frequency, and overstates the isotopes' width in a flat branch. No separate long-range electric term is added to the phonons, so the splitting of longitudinal from transverse optical modes is missing at Γ and rough near it.

| Mode | THz | Width at 100 K | 300 K | 600 K | From isotopes | Lifetime at 300 K (ps) |
| --- | --- | --- | --- | --- | --- | --- |
| 4 | 1.58 | 0.0074 | 0.0272 | 0.0560 | 0.0000 | 5.85 |
| 5 | 1.60 | 0.0080 | 0.0293 | 0.0601 | 0.0000 | 5.44 |
| 6 | 1.63 | 0.0089 | 0.0329 | 0.0678 | 0.0000 | 4.83 |
| 7 | 1.71 | 0.0062 | 0.0234 | 0.0481 | 0.0001 | 6.79 |
| 8 | 1.72 | 0.0101 | 0.0387 | 0.0800 | 0.0000 | 4.12 |
| 9 | 1.76 | 0.0117 | 0.0461 | 0.0956 | 0.0000 | 3.45 |
| 10 | 1.78 | 0.0103 | 0.0415 | 0.0865 | 0.0000 | 3.83 |
| 11 | 1.85 | 0.0080 | 0.0316 | 0.0656 | 0.0000 | 5.04 |
| 12 | 1.86 | 0.0084 | 0.0331 | 0.0687 | 0.0000 | 4.80 |
| 13 | 1.92 | 0.0082 | 0.0323 | 0.0667 | 0.0000 | 4.93 |
| 14 | 1.93 | 0.0080 | 0.0318 | 0.0658 | 0.0000 | 5.00 |
| 15 | 1.95 | 0.0081 | 0.0316 | 0.0654 | 0.0000 | 5.03 |
| 16 | 2.01 | 0.0100 | 0.0343 | 0.0696 | 0.0000 | 4.65 |
| 17 | 2.02 | 0.0064 | 0.0254 | 0.0526 | 0.0000 | 6.26 |
| 18 | 2.12 | 0.0077 | 0.0328 | 0.0689 | 0.0000 | 4.85 |
| 19 | 2.13 | 0.0082 | 0.0348 | 0.0732 | 0.0000 | 4.57 |
| 20 | 2.16 | 0.0079 | 0.0324 | 0.0675 | 0.0000 | 4.91 |
| 21 | 2.16 | 0.0052 | 0.0205 | 0.0425 | 0.0000 | 7.75 |
| 22 | 2.20 | 0.0078 | 0.0323 | 0.0674 | 0.0000 | 4.92 |
| 23 | 2.21 | 0.0089 | 0.0377 | 0.0791 | 0.0000 | 4.22 |
| 24 | 2.24 | 0.0082 | 0.0376 | 0.0801 | 0.0000 | 4.23 |
| 25 | 2.28 | 0.0077 | 0.0312 | 0.0647 | 0.0000 | 5.10 |
| 26 | 2.30 | 0.0081 | 0.0411 | 0.0893 | 0.0000 | 3.87 |
| 27 | 2.35 | 0.0092 | 0.0419 | 0.0892 | 0.0000 | 3.79 |
| 28 | 2.36 | 0.0097 | 0.0437 | 0.0926 | 0.0000 | 3.64 |
| 29 | 2.40 | 0.0069 | 0.0264 | 0.0548 | 0.0000 | 6.02 |
| 30 | 2.41 | 0.0072 | 0.0274 | 0.0568 | 0.0000 | 5.80 |
| 31 | 2.50 | 0.0093 | 0.0415 | 0.0875 | 0.0001 | 3.83 |
| 32 | 2.51 | 0.0089 | 0.0394 | 0.0831 | 0.0000 | 4.04 |
| 33 | 2.54 | 0.0091 | 0.0400 | 0.0840 | 0.0000 | 3.97 |
| 34 | 2.57 | 0.0091 | 0.0357 | 0.0739 | 0.0003 | 4.42 |
| 35 | 2.63 | 0.0106 | 0.0427 | 0.0888 | 0.0002 | 3.71 |
| 36 | 2.66 | 0.0106 | 0.0431 | 0.0898 | 0.0002 | 3.68 |
| 37 | 2.70 | 0.0110 | 0.0430 | 0.0892 | 0.0003 | 3.68 |
| 38 | 2.86 | 0.0125 | 0.0499 | 0.1044 | 0.0003 | 3.17 |
| 39 | 2.92 | 0.0119 | 0.0468 | 0.0970 | 0.0000 | 3.40 |
| 40 | 2.94 | 0.0147 | 0.0558 | 0.1155 | 0.0003 | 2.84 |
| 41 | 3.28 | 0.0212 | 0.0839 | 0.1746 | 0.0082 | 1.73 |
| 42 | 3.32 | 0.0202 | 0.0763 | 0.1579 | 0.0032 | 2.00 |
| 43 | 3.34 | 0.0237 | 0.0849 | 0.1745 | 0.0056 | 1.76 |
| 44 | 3.38 | 0.0232 | 0.0804 | 0.1643 | 0.0008 | 1.96 |
| 45 | 3.39 | 0.0195 | 0.0702 | 0.1442 | 0.0032 | 2.17 |
| 46 | 3.43 | 0.0247 | 0.0848 | 0.1731 | 0.0013 | 1.85 |
| 47 | 3.47 | 0.0290 | 0.1020 | 0.2091 | 0.0024 | 1.52 |
| 48 | 3.51 | 0.0328 | 0.1160 | 0.2384 | 0.0031 | 1.34 |
| 49 | 3.53 | 0.0495 | 0.1625 | 0.3316 | 0.0056 | 0.947 |
| 50 | 3.56 | 0.0287 | 0.1089 | 0.2260 | 0.0032 | 1.42 |
| 51 | 3.60 | 0.0256 | 0.0967 | 0.2008 | 0.0021 | 1.61 |
| 52 | 3.64 | 0.0252 | 0.0951 | 0.1979 | 0.0033 | 1.62 |
| 53 | 3.69 | 0.0292 | 0.1127 | 0.2339 | 0.0008 | 1.40 |
| 54 | 4.01 | 0.0312 | 0.1227 | 0.2564 | 0.0009 | 1.29 |
| 55 | 4.10 | 0.0314 | 0.1124 | 0.2310 | 0.0000 | 1.42 |
| 56 | 4.12 | 0.0396 | 0.1452 | 0.2995 | 0.0003 | 1.09 |
| 57 | 4.17 | 0.0337 | 0.1216 | 0.2504 | 0.0002 | 1.31 |
| 58 | 4.20 | 0.0399 | 0.1410 | 0.2893 | 0.0001 | 1.13 |
| 59 | 4.27 | 0.0296 | 0.1120 | 0.2330 | 0.0014 | 1.40 |
| 60 | 4.32 | 0.0327 | 0.1193 | 0.2467 | 0.0008 | 1.33 |
| 61 | 4.38 | 0.0408 | 0.1417 | 0.2899 | 0.0005 | 1.12 |
| 62 | 4.66 | 0.0371 | 0.1427 | 0.2976 | 0.0004 | 1.11 |
| 63 | 4.71 | 0.0379 | 0.1498 | 0.3137 | 0.0009 | 1.06 |
| 64 | 4.78 | 0.0358 | 0.1413 | 0.2963 | 0.0008 | 1.12 |
| 65 | 4.81 | 0.0394 | 0.1514 | 0.3166 | 0.0006 | 1.05 |
| 66 | 4.84 | 0.0372 | 0.1330 | 0.2746 | 0.0008 | 1.19 |
| 67 | 4.88 | 0.0378 | 0.1642 | 0.3488 | 0.0027 | 0.954 |
| 68 | 4.91 | 0.0329 | 0.1237 | 0.2576 | 0.0010 | 1.28 |
| 69 | 4.97 | 0.0352 | 0.1478 | 0.3128 | 0.0017 | 1.06 |
| 70 | 5.03 | 0.0313 | 0.1204 | 0.2516 | 0.0007 | 1.31 |
| 71 | 5.08 | 0.0371 | 0.1248 | 0.2553 | 0.0002 | 1.27 |
| 72 | 5.11 | 0.0355 | 0.1180 | 0.2409 | 0.0002 | 1.35 |
| 73 | 5.18 | 0.0382 | 0.1539 | 0.3241 | 0.0012 | 1.03 |
| 74 | 5.25 | 0.0444 | 0.1712 | 0.3583 | 0.0002 | 0.929 |
| 75 | 5.29 | 0.0404 | 0.1526 | 0.3186 | 0.0006 | 1.04 |
| 76 | 5.39 | 0.0535 | 0.1926 | 0.3994 | 0.0006 | 0.824 |
| 77 | 5.45 | 0.0443 | 0.1648 | 0.3433 | 0.0010 | 0.960 |
| 78 | 5.51 | 0.0529 | 0.1889 | 0.3911 | 0.0002 | 0.842 |
| 79 | 5.67 | 0.0456 | 0.1576 | 0.3251 | 0.0014 | 1.00 |
| 80 | 5.79 | 0.0489 | 0.1609 | 0.3295 | 0.0004 | 0.987 |
| 81 | 5.81 | 0.0388 | 0.1328 | 0.2734 | 0.0005 | 1.19 |
| 82 | 5.84 | 0.0586 | 0.1778 | 0.3584 | 0.0000 | 0.895 |
| 83 | 6.10 | 0.0429 | 0.1430 | 0.2933 | 0.0006 | 1.11 |
| 84 | 6.17 | 0.0631 | 0.2106 | 0.4313 | 0.0009 | 0.753 |
| 85 | 6.20 | 0.0660 | 0.2097 | 0.4270 | 0.0003 | 0.758 |
| 86 | 6.27 | 0.0649 | 0.2009 | 0.4073 | 0.0003 | 0.791 |
| 87 | 6.29 | 0.0481 | 0.1637 | 0.3366 | 0.0007 | 0.968 |
| 88 | 6.36 | 0.0388 | 0.1399 | 0.2899 | 0.0034 | 1.11 |
| 89 | 6.41 | 0.0662 | 0.2252 | 0.4630 | 0.0001 | 0.706 |
| 90 | 6.49 | 0.0633 | 0.2110 | 0.4327 | 0.0021 | 0.747 |
| 91 | 6.52 | 0.0570 | 0.1994 | 0.4113 | 0.0021 | 0.790 |
| 92 | 6.56 | 0.0454 | 0.1531 | 0.3141 | 0.0019 | 1.03 |
| 93 | 6.61 | 0.0569 | 0.2050 | 0.4251 | 0.0019 | 0.769 |
| 94 | 6.69 | 0.0565 | 0.2065 | 0.4297 | 0.0010 | 0.767 |
| 95 | 6.71 | 0.0602 | 0.2187 | 0.4538 | 0.0029 | 0.718 |
| 96 | 6.79 | 0.0397 | 0.1365 | 0.2812 | 0.0030 | 1.14 |
| 97 | 6.91 | 0.0547 | 0.1947 | 0.4030 | 0.0020 | 0.809 |
| 98 | 6.98 | 0.0590 | 0.2015 | 0.4146 | 0.0013 | 0.785 |
| 99 | 7.15 | 0.0438 | 0.1534 | 0.3170 | 0.0028 | 1.02 |
| 100 | 7.22 | 0.0559 | 0.2223 | 0.4671 | 0.0000 | 0.716 |
| 101 | 7.32 | 0.0620 | 0.2536 | 0.5323 | 0.0007 | 0.626 |
| 102 | 7.46 | 0.0617 | 0.2363 | 0.4928 | 0.0008 | 0.671 |
| 103 | 7.55 | 0.0509 | 0.1924 | 0.4010 | 0.0017 | 0.820 |
| 104 | 7.57 | 0.0609 | 0.2358 | 0.4922 | 0.0008 | 0.673 |
| 105 | 7.63 | 0.0459 | 0.1702 | 0.3535 | 0.0012 | 0.929 |
| 106 | 7.70 | 0.0614 | 0.2370 | 0.4946 | 0.0005 | 0.670 |
| 107 | 7.74 | 0.0439 | 0.1611 | 0.3342 | 0.0016 | 0.978 |
| 108 | 7.80 | 0.0407 | 0.1501 | 0.3113 | 0.0036 | 1.04 |
| 109 | 7.82 | 0.0410 | 0.1474 | 0.3048 | 0.0026 | 1.06 |
| 110 | 7.86 | 0.0466 | 0.1837 | 0.3837 | 0.0036 | 0.850 |
| 111 | 7.98 | 0.0490 | 0.1789 | 0.3708 | 0.0018 | 0.881 |
| 112 | 8.01 | 0.0375 | 0.1372 | 0.2845 | 0.0011 | 1.15 |
| 113 | 8.06 | 0.0508 | 0.1846 | 0.3822 | 0.0003 | 0.861 |
| 114 | 8.16 | 0.0469 | 0.1790 | 0.3732 | 0.0002 | 0.888 |
| 115 | 8.17 | 0.0455 | 0.1708 | 0.3548 | 0.0003 | 0.930 |
| 116 | 8.21 | 0.0429 | 0.1639 | 0.3414 | 0.0001 | 0.970 |
| 117 | 8.24 | 0.0404 | 0.1477 | 0.3061 | 0.0014 | 1.07 |
| 118 | 8.29 | 0.0469 | 0.1759 | 0.3654 | 0.0004 | 0.903 |
| 119 | 8.32 | 0.0414 | 0.1469 | 0.3031 | 0.0011 | 1.08 |
| 120 | 8.42 | 0.0473 | 0.1615 | 0.3318 | 0.0008 | 0.981 |
| 121 | 8.50 | 0.0561 | 0.1863 | 0.3810 | 0.0009 | 0.851 |
| 122 | 8.51 | 0.0509 | 0.1806 | 0.3730 | 0.0004 | 0.879 |
| 123 | 8.65 | 0.0688 | 0.2377 | 0.4886 | 0.0004 | 0.668 |
| 124 | 8.70 | 0.0591 | 0.1973 | 0.4040 | 0.0005 | 0.804 |
| 125 | 8.83 | 0.0565 | 0.1785 | 0.3626 | 0.0000 | 0.892 |
| 126 | 8.94 | 0.0373 | 0.1165 | 0.2365 | 0.0089 | 1.27 |
| 127 | 9.10 | 0.0387 | 0.1156 | 0.2334 | 0.0000 | 1.38 |
| 128 | 9.14 | 0.0366 | 0.1111 | 0.2245 | 0.0093 | 1.32 |
| 129 | 9.24 | 0.0417 | 0.1237 | 0.2494 | 0.0063 | 1.22 |
| 130 | 9.29 | 0.0493 | 0.1444 | 0.2906 | 0.0034 | 1.08 |
| 131 | 9.32 | 0.0784 | 0.2405 | 0.4873 | 0.0061 | 0.645 |
| 132 | 9.36 | 0.1289 | 0.4113 | 0.8371 | 0.0033 | 0.384 |
| 133 | 9.49 | 0.0526 | 0.1560 | 0.3143 | 0.0038 | 0.996 |
| 134 | 9.55 | 0.0788 | 0.2374 | 0.4795 | 0.0025 | 0.663 |
| 135 | 9.59 | 0.0641 | 0.1802 | 0.3602 | 0.0048 | 0.860 |
| 136 | 9.80 | 0.0861 | 0.2363 | 0.4703 | 0.0038 | 0.663 |
| 137 | 9.96 | 0.1241 | 0.3372 | 0.6708 | 0.0011 | 0.470 |
| 138 | 10.06 | 0.1215 | 0.3164 | 0.6250 | 0.0009 | 0.502 |
| 139 | 10.09 | 0.1134 | 0.3258 | 0.6529 | 0.0005 | 0.488 |
| 140 | 10.17 | 0.1728 | 0.4833 | 0.9649 | 0.0082 | 0.324 |
| 141 | 10.24 | 0.1347 | 0.3861 | 0.7744 | 0.0048 | 0.407 |
| 142 | 10.29 | 0.0959 | 0.2753 | 0.5515 | 0.0027 | 0.573 |
| 143 | 10.32 | 0.1147 | 0.3120 | 0.6206 | 0.0031 | 0.505 |
| 144 | 10.56 | 0.0999 | 0.2635 | 0.5212 | 0.0041 | 0.595 |
| 145 | 10.63 | 0.1088 | 0.2852 | 0.5637 | 0.0024 | 0.553 |
| 146 | 10.74 | 0.0967 | 0.2663 | 0.5303 | 0.0022 | 0.593 |
| 147 | 10.90 | 0.1462 | 0.3670 | 0.7209 | 0.0161 | 0.415 |
| 148 | 10.94 | 0.1365 | 0.3522 | 0.6948 | 0.0020 | 0.449 |
| 149 | 11.07 | 0.1204 | 0.3261 | 0.6478 | 0.0132 | 0.469 |
| 150 | 11.11 | 0.1909 | 0.4771 | 0.9371 | 0.0233 | 0.318 |
| 151 | 11.27 | 0.1472 | 0.3919 | 0.7766 | 0.0000 | 0.406 |
| 152 | 11.38 | 0.1437 | 0.3886 | 0.7719 | 0.0054 | 0.404 |
| 153 | 11.45 | 0.1558 | 0.4336 | 0.8650 | 0.0055 | 0.362 |
| 154 | 11.50 | 0.1666 | 0.4707 | 0.9409 | 0.0049 | 0.335 |
| 155 | 11.58 | 0.2345 | 0.5968 | 1.1752 | 0.0073 | 0.263 |
| 156 | 11.63 | 0.2448 | 0.6782 | 1.3520 | 0.0075 | 0.232 |
| 157 | 11.97 | 0.2144 | 0.5307 | 1.0404 | 0.0336 | 0.282 |
| 158 | 12.07 | 0.2219 | 0.5649 | 1.1122 | 0.0186 | 0.273 |
| 159 | 12.12 | 0.2501 | 0.6170 | 1.2085 | 0.0126 | 0.253 |
| 160 | 12.14 | 0.1913 | 0.4597 | 0.8968 | 0.0116 | 0.338 |
| 161 | 12.24 | 0.2247 | 0.5506 | 1.0777 | 0.0187 | 0.280 |
| 162 | 12.50 | 0.2426 | 0.5645 | 1.0952 | 0.0037 | 0.280 |
| 163 | 12.61 | 0.1889 | 0.4437 | 0.8616 | 0.0061 | 0.354 |
| 164 | 12.77 | 0.2741 | 0.6098 | 1.1735 | 0.0017 | 0.260 |
| 165 | 12.86 | 0.3355 | 0.6992 | 1.3311 | 0.0067 | 0.225 |
| 166 | 12.89 | 0.2559 | 0.5412 | 1.0326 | 0.0090 | 0.289 |
| 167 | 12.98 | 0.2620 | 0.5614 | 1.0733 | 0.0047 | 0.281 |
| 168 | 13.06 | 0.2358 | 0.4987 | 0.9511 | 0.0026 | 0.317 |
| 169 | 13.25 | 0.2271 | 0.4927 | 0.9426 | 0.0058 | 0.319 |
| 170 | 13.33 | 0.2428 | 0.4967 | 0.9418 | 0.0018 | 0.319 |
| 171 | 13.43 | 0.1399 | 0.2875 | 0.5453 | 0.0025 | 0.549 |
| 172 | 13.52 | 0.1496 | 0.3038 | 0.5751 | 0.0046 | 0.516 |
| 173 | 13.58 | 0.2304 | 0.4696 | 0.8893 | 0.0004 | 0.339 |
| 174 | 13.63 | 0.2490 | 0.5181 | 0.9842 | 0.0299 | 0.290 |
| 175 | 13.70 | 0.2070 | 0.4382 | 0.8344 | 0.0092 | 0.356 |
| 176 | 13.75 | 0.1814 | 0.3810 | 0.7246 | 0.0071 | 0.410 |
| 177 | 14.00 | 0.3562 | 0.7695 | 1.4686 | 0.0192 | 0.202 |
| 178 | 14.10 | 0.4201 | 0.8831 | 1.6785 | 0.0035 | 0.180 |
| 179 | 14.37 | 0.3394 | 0.6965 | 1.3181 | 0.0109 | 0.225 |
| 180 | 14.55 | 0.3878 | 0.7925 | 1.4983 | 0.0108 | 0.198 |

Over the whole mesh at 300 K, with the branches numbered by frequency and the means weighted by heat capacity:

| Branch | Mean THz | Heat capacity (kJ/(m³ K)) | Mean speed (km/s) | Mean width (THz) | Particle conductivity (mW/(m K)) |
| --- | --- | --- | --- | --- | --- |
| 1 | 1.05 | 14.2 | 1.894 | 0.0161 | 248.3 |
| 2 | 1.11 | 14.2 | 1.839 | 0.0151 | 269.5 |
| 3 | 1.38 | 14.2 | 1.550 | 0.0217 | 211.1 |
| 4 | 1.47 | 14.4 | 1.178 | 0.0241 | 80.0 |
| 5 | 1.54 | 14.4 | 0.896 | 0.0283 | 42.7 |
| 6 | 1.61 | 14.4 | 0.608 | 0.0297 | 22.8 |
| 7 | 1.66 | 14.4 | 0.804 | 0.0319 | 23.8 |
| 8 | 1.73 | 14.4 | 0.857 | 0.0343 | 22.8 |
| 9 | 1.81 | 14.4 | 0.453 | 0.0351 | 6.2 |
| 10 | 1.84 | 14.4 | 0.343 | 0.0351 | 3.9 |
| 11 | 1.86 | 14.4 | 0.319 | 0.0340 | 4.1 |
| 12 | 1.88 | 14.4 | 0.255 | 0.0328 | 2.6 |
| 13 | 1.90 | 14.4 | 0.221 | 0.0322 | 2.1 |
| 14 | 1.92 | 14.4 | 0.225 | 0.0322 | 1.8 |
| 15 | 1.93 | 14.4 | 0.249 | 0.0322 | 2.8 |
| 16 | 1.95 | 14.4 | 0.235 | 0.0324 | 2.9 |
| 17 | 1.99 | 14.4 | 0.418 | 0.0306 | 7.0 |
| 18 | 2.04 | 14.4 | 0.470 | 0.0301 | 6.9 |
| 19 | 2.08 | 14.4 | 0.467 | 0.0295 | 7.2 |
| 20 | 2.12 | 14.4 | 0.606 | 0.0291 | 13.3 |
| 21 | 2.17 | 14.3 | 0.591 | 0.0309 | 12.9 |
| 22 | 2.23 | 14.3 | 0.385 | 0.0359 | 5.7 |
| 23 | 2.26 | 14.3 | 0.384 | 0.0354 | 5.0 |
| 24 | 2.29 | 14.3 | 0.296 | 0.0361 | 2.6 |
| 25 | 2.31 | 14.3 | 0.328 | 0.0347 | 3.8 |
| 26 | 2.33 | 14.3 | 0.213 | 0.0368 | 1.3 |
| 27 | 2.35 | 14.3 | 0.189 | 0.0365 | 1.1 |
| 28 | 2.37 | 14.3 | 0.252 | 0.0362 | 1.9 |
| 29 | 2.40 | 14.3 | 0.342 | 0.0325 | 5.3 |
| 30 | 2.43 | 14.3 | 0.285 | 0.0312 | 2.9 |
| 31 | 2.46 | 14.3 | 0.395 | 0.0336 | 5.5 |
| 32 | 2.49 | 14.3 | 0.367 | 0.0382 | 3.6 |
| 33 | 2.53 | 14.3 | 0.328 | 0.0420 | 2.6 |
| 34 | 2.57 | 14.3 | 0.343 | 0.0441 | 2.5 |
| 35 | 2.63 | 14.3 | 0.369 | 0.0453 | 2.7 |
| 36 | 2.68 | 14.3 | 0.517 | 0.0452 | 5.7 |
| 37 | 2.77 | 14.3 | 0.503 | 0.0486 | 5.0 |
| 38 | 2.88 | 14.2 | 0.776 | 0.0522 | 10.4 |
| 39 | 2.98 | 14.2 | 0.835 | 0.0579 | 10.8 |
| 40 | 3.16 | 14.2 | 0.789 | 0.0690 | 10.5 |
| 41 | 3.30 | 14.2 | 0.252 | 0.0810 | 0.9 |
| 42 | 3.34 | 14.2 | 0.279 | 0.0824 | 1.0 |
| 43 | 3.37 | 14.1 | 0.191 | 0.0805 | 0.5 |
| 44 | 3.40 | 14.1 | 0.171 | 0.0818 | 0.3 |
| 45 | 3.43 | 14.1 | 0.230 | 0.0843 | 0.7 |
| 46 | 3.45 | 14.1 | 0.227 | 0.0950 | 0.6 |
| 47 | 3.49 | 14.1 | 0.264 | 0.1017 | 0.7 |
| 48 | 3.52 | 14.1 | 0.293 | 0.1055 | 0.8 |
| 49 | 3.55 | 14.1 | 0.253 | 0.1027 | 0.6 |
| 50 | 3.58 | 14.1 | 0.306 | 0.0996 | 1.0 |
| 51 | 3.62 | 14.1 | 0.311 | 0.0991 | 0.9 |
| 52 | 3.66 | 14.1 | 0.274 | 0.1038 | 0.7 |
| 53 | 3.75 | 14.1 | 0.495 | 0.1296 | 1.9 |
| 54 | 3.88 | 14.0 | 0.726 | 0.1458 | 3.3 |
| 55 | 4.00 | 14.0 | 0.576 | 0.1331 | 2.2 |
| 56 | 4.09 | 14.0 | 0.470 | 0.1297 | 1.5 |
| 57 | 4.15 | 14.0 | 0.388 | 0.1296 | 1.0 |
| 58 | 4.19 | 14.0 | 0.331 | 0.1299 | 0.8 |
| 59 | 4.25 | 13.9 | 0.390 | 0.1330 | 1.0 |
| 60 | 4.36 | 13.9 | 0.504 | 0.1397 | 1.7 |
| 61 | 4.51 | 13.9 | 0.405 | 0.1470 | 1.0 |
| 62 | 4.60 | 13.9 | 0.243 | 0.1491 | 0.4 |
| 63 | 4.66 | 13.8 | 0.257 | 0.1476 | 0.4 |
| 64 | 4.71 | 13.8 | 0.258 | 0.1426 | 0.4 |
| 65 | 4.76 | 13.8 | 0.238 | 0.1439 | 0.4 |
| 66 | 4.82 | 13.8 | 0.207 | 0.1460 | 0.3 |
| 67 | 4.87 | 13.8 | 0.227 | 0.1452 | 0.3 |
| 68 | 4.92 | 13.8 | 0.244 | 0.1423 | 0.4 |
| 69 | 4.97 | 13.8 | 0.316 | 0.1385 | 0.7 |
| 70 | 5.02 | 13.7 | 0.273 | 0.1324 | 0.6 |
| 71 | 5.07 | 13.7 | 0.282 | 0.1308 | 0.6 |
| 72 | 5.11 | 13.7 | 0.230 | 0.1298 | 0.4 |
| 73 | 5.17 | 13.7 | 0.228 | 0.1388 | 0.4 |
| 74 | 5.22 | 13.7 | 0.262 | 0.1477 | 0.5 |
| 75 | 5.29 | 13.7 | 0.385 | 0.1570 | 0.9 |
| 76 | 5.37 | 13.6 | 0.457 | 0.1649 | 1.1 |
| 77 | 5.46 | 13.6 | 0.396 | 0.1647 | 0.9 |
| 78 | 5.56 | 13.6 | 0.336 | 0.1621 | 0.8 |
| 79 | 5.64 | 13.5 | 0.401 | 0.1542 | 1.0 |
| 80 | 5.73 | 13.5 | 0.377 | 0.1575 | 0.9 |
| 81 | 5.81 | 13.5 | 0.451 | 0.1646 | 1.1 |
| 82 | 5.90 | 13.5 | 0.520 | 0.1829 | 1.3 |
| 83 | 6.00 | 13.4 | 0.431 | 0.1902 | 1.1 |
| 84 | 6.06 | 13.4 | 0.378 | 0.2084 | 0.7 |
| 85 | 6.12 | 13.4 | 0.275 | 0.2001 | 0.4 |
| 86 | 6.19 | 13.4 | 0.364 | 0.2076 | 0.7 |
| 87 | 6.25 | 13.3 | 0.348 | 0.2004 | 0.6 |
| 88 | 6.34 | 13.3 | 0.304 | 0.1917 | 0.8 |
| 89 | 6.44 | 13.3 | 0.305 | 0.2023 | 0.4 |
| 90 | 6.50 | 13.3 | 0.328 | 0.1973 | 0.5 |
| 91 | 6.57 | 13.2 | 0.336 | 0.2148 | 0.5 |
| 92 | 6.62 | 13.2 | 0.344 | 0.2171 | 0.5 |
| 93 | 6.69 | 13.2 | 0.268 | 0.2103 | 0.3 |
| 94 | 6.76 | 13.2 | 0.269 | 0.1966 | 0.3 |
| 95 | 6.82 | 13.1 | 0.431 | 0.2036 | 0.8 |
| 96 | 6.89 | 13.1 | 0.388 | 0.1949 | 0.7 |
| 97 | 6.98 | 13.1 | 0.309 | 0.1909 | 0.5 |
| 98 | 7.04 | 13.1 | 0.432 | 0.1860 | 0.9 |
| 99 | 7.15 | 13.0 | 0.363 | 0.1678 | 0.7 |
| 100 | 7.27 | 13.0 | 0.305 | 0.1866 | 0.5 |
| 101 | 7.35 | 12.9 | 0.308 | 0.2026 | 0.4 |
| 102 | 7.42 | 12.9 | 0.274 | 0.2151 | 0.3 |
| 103 | 7.47 | 12.9 | 0.263 | 0.2035 | 0.3 |
| 104 | 7.52 | 12.9 | 0.294 | 0.1997 | 0.4 |
| 105 | 7.57 | 12.8 | 0.336 | 0.1967 | 0.5 |
| 106 | 7.63 | 12.8 | 0.340 | 0.1822 | 0.6 |
| 107 | 7.69 | 12.8 | 0.339 | 0.1774 | 0.5 |
| 108 | 7.77 | 12.8 | 0.337 | 0.1586 | 0.7 |
| 109 | 7.82 | 12.7 | 0.282 | 0.1573 | 0.4 |
| 110 | 7.87 | 12.7 | 0.288 | 0.1644 | 0.4 |
| 111 | 7.94 | 12.7 | 0.225 | 0.1624 | 0.3 |
| 112 | 8.00 | 12.7 | 0.301 | 0.1666 | 0.5 |
| 113 | 8.07 | 12.6 | 0.285 | 0.1701 | 0.4 |
| 114 | 8.13 | 12.6 | 0.191 | 0.1728 | 0.2 |
| 115 | 8.19 | 12.6 | 0.218 | 0.1701 | 0.2 |
| 116 | 8.24 | 12.6 | 0.203 | 0.1656 | 0.2 |
| 117 | 8.30 | 12.5 | 0.188 | 0.1650 | 0.2 |
| 118 | 8.36 | 12.5 | 0.283 | 0.1788 | 0.4 |
| 119 | 8.41 | 12.5 | 0.271 | 0.1908 | 0.3 |
| 120 | 8.45 | 12.5 | 0.234 | 0.1870 | 0.3 |
| 121 | 8.51 | 12.4 | 0.240 | 0.1832 | 0.3 |
| 122 | 8.57 | 12.4 | 0.220 | 0.1886 | 0.2 |
| 123 | 8.63 | 12.4 | 0.225 | 0.1955 | 0.2 |
| 124 | 8.70 | 12.4 | 0.321 | 0.1932 | 0.4 |
| 125 | 8.77 | 12.3 | 0.372 | 0.1980 | 0.5 |
| 126 | 8.95 | 12.3 | 0.320 | 0.1321 | 0.6 |
| 127 | 9.14 | 12.2 | 0.177 | 0.1427 | 0.2 |
| 128 | 9.20 | 12.1 | 0.216 | 0.1501 | 0.3 |
| 129 | 9.27 | 12.1 | 0.210 | 0.1704 | 0.2 |
| 130 | 9.34 | 12.1 | 0.231 | 0.2200 | 0.2 |
| 131 | 9.42 | 12.0 | 0.260 | 0.2372 | 0.2 |
| 132 | 9.49 | 12.0 | 0.343 | 0.2371 | 0.4 |
| 133 | 9.56 | 12.0 | 0.246 | 0.2116 | 0.2 |
| 134 | 9.63 | 11.9 | 0.284 | 0.2121 | 0.3 |
| 135 | 9.71 | 11.9 | 0.356 | 0.2333 | 0.5 |
| 136 | 9.79 | 11.9 | 0.180 | 0.2346 | 0.1 |
| 137 | 9.92 | 11.8 | 0.254 | 0.3052 | 0.2 |
| 138 | 10.00 | 11.8 | 0.272 | 0.3111 | 0.2 |
| 139 | 10.13 | 11.7 | 0.243 | 0.2972 | 0.2 |
| 140 | 10.20 | 11.7 | 0.367 | 0.3477 | 0.3 |
| 141 | 10.27 | 11.6 | 0.322 | 0.3435 | 0.2 |
| 142 | 10.35 | 11.6 | 0.351 | 0.3471 | 0.3 |
| 143 | 10.44 | 11.5 | 0.412 | 0.3199 | 0.4 |
| 144 | 10.55 | 11.5 | 0.437 | 0.2943 | 0.5 |
| 145 | 10.68 | 11.4 | 0.348 | 0.2969 | 0.3 |
| 146 | 10.80 | 11.4 | 0.338 | 0.3214 | 0.3 |
| 147 | 10.91 | 11.3 | 0.273 | 0.4107 | 0.2 |
| 148 | 11.00 | 11.3 | 0.323 | 0.4111 | 0.2 |
| 149 | 11.09 | 11.2 | 0.275 | 0.4256 | 0.2 |
| 150 | 11.18 | 11.2 | 0.313 | 0.4549 | 0.2 |
| 151 | 11.36 | 11.1 | 0.284 | 0.4491 | 0.2 |
| 152 | 11.44 | 11.0 | 0.142 | 0.5110 | 0.0 |
| 153 | 11.49 | 11.0 | 0.207 | 0.5115 | 0.1 |
| 154 | 11.59 | 11.0 | 0.259 | 0.5649 | 0.1 |
| 155 | 11.67 | 10.9 | 0.284 | 0.5843 | 0.1 |
| 156 | 11.82 | 10.9 | 0.479 | 0.5418 | 0.3 |
| 157 | 11.95 | 10.8 | 0.383 | 0.5792 | 0.2 |
| 158 | 12.08 | 10.7 | 0.330 | 0.5642 | 0.1 |
| 159 | 12.18 | 10.7 | 0.280 | 0.5214 | 0.1 |
| 160 | 12.26 | 10.6 | 0.432 | 0.4889 | 0.3 |
| 161 | 12.36 | 10.6 | 0.551 | 0.5054 | 0.4 |
| 162 | 12.50 | 10.5 | 0.772 | 0.5171 | 0.8 |
| 163 | 12.64 | 10.4 | 0.742 | 0.5667 | 0.7 |
| 164 | 12.81 | 10.3 | 0.348 | 0.6486 | 0.1 |
| 165 | 12.93 | 10.3 | 0.370 | 0.6260 | 0.2 |
| 166 | 13.01 | 10.2 | 0.300 | 0.5746 | 0.1 |
| 167 | 13.09 | 10.2 | 0.430 | 0.5361 | 0.2 |
| 168 | 13.21 | 10.1 | 0.369 | 0.5324 | 0.2 |
| 169 | 13.30 | 10.1 | 0.317 | 0.5321 | 0.2 |
| 170 | 13.40 | 10.0 | 0.236 | 0.3756 | 0.1 |
| 171 | 13.46 | 10.0 | 0.223 | 0.3011 | 0.1 |
| 172 | 13.54 | 9.9 | 0.260 | 0.4482 | 0.1 |
| 173 | 13.62 | 9.9 | 0.286 | 0.4500 | 0.2 |
| 174 | 13.68 | 9.9 | 0.200 | 0.4339 | 0.1 |
| 175 | 13.76 | 9.8 | 0.383 | 0.5234 | 0.2 |
| 176 | 13.90 | 9.8 | 0.625 | 0.5983 | 0.6 |
| 177 | 14.02 | 9.7 | 0.589 | 0.6797 | 0.4 |
| 178 | 14.20 | 9.6 | 0.429 | 0.8026 | 0.1 |
| 179 | 14.33 | 9.5 | 0.518 | 0.7615 | 0.2 |
| 180 | 14.51 | 9.4 | 0.710 | 0.7979 | 0.4 |

The heat capacity comes to 2.31 MJ/(m³ K), and the last column to 1.15 W/(m K). The mean mode moves at 0.38 km/s and has a width of 0.20 THz, against a mean spacing between branches of 14.81/180 = 0.082 THz. Weighted by the particle conductivity, the median speed is 2.01 km/s, the median lifetime 11 ps and the median mean free path 22 nm.

#### The conductivity

Conductivities are in W/(m K). x, y and z are the Cartesian axes in which the conventional cell's unit vectors are a = (1.000, 0.000, 0.001), b = (0.216, 0.976, 0.000), c = (0.305, 0.084, 0.949).

| T (K) | xx | yy | zz | yz | xz | xy | Mean as particles | Mean between branches | Mean in total | Width ÷ frequency, capped at 100%, mean by heat capacity |
| --- | --- | --- | --- | --- | --- | --- | --- | --- | --- | --- |
| 50 | 14.448 | 13.733 | 12.168 | −0.161 | −0.135 | −0.610 | 13.383 | 0.066 | 13.450 | 0.2% |
| 100 | 5.244 | 4.666 | 4.265 | −0.066 | 0.045 | −0.240 | 4.498 | 0.227 | 4.725 | 0.7% |
| 150 | 3.332 | 2.857 | 2.655 | −0.046 | 0.086 | −0.162 | 2.610 | 0.338 | 2.948 | 1.2% |
| 200 | 2.561 | 2.135 | 2.009 | −0.039 | 0.104 | −0.133 | 1.832 | 0.404 | 2.235 | 1.7% |
| 300 | 1.891 | 1.515 | 1.451 | −0.034 | 0.118 | −0.108 | 1.154 | 0.465 | 1.619 | 2.7% |
| 400 | 1.580 | 1.231 | 1.194 | −0.032 | 0.121 | −0.096 | 0.847 | 0.488 | 1.335 | 3.6% |
| 500 | 1.395 | 1.066 | 1.043 | −0.031 | 0.121 | −0.088 | 0.670 | 0.498 | 1.168 | 4.5% |
| 600 | 1.271 | 0.957 | 0.943 | −0.030 | 0.120 | −0.083 | 0.555 | 0.502 | 1.057 | 5.5% |
| 750 | 1.143 | 0.847 | 0.843 | −0.028 | 0.117 | −0.077 | 0.442 | 0.502 | 0.944 | 6.9% |
| 900 | 1.055 | 0.774 | 0.775 | −0.027 | 0.113 | −0.072 | 0.367 | 0.501 | 0.868 | 8.3% |

At 300 K the principal values are 1.42, 1.49 and 1.95, and the terms between branches give 29% of the mean. From 300 to 600 K the mean goes as T to the power −0.62, where particles with a classical heat capacity would give −1. The value at 50 K hangs on few modes, and is the least sure.

With the heat capacity C, the mean conductivity gives the diffusivity κ/C, which sets how fast a change of temperature spreads, and the effusivity √(κC), which sets how much heat a surface takes up.

| T (K) | κ (W/(m K)) | C (MJ/(m³ K)) | Diffusivity (mm²/s) | Effusivity (W √s/(m² K)) |
| --- | --- | --- | --- | --- |
| 100 | 4.73 | 1.29 | 3.65 | 2470 |
| 300 | 1.62 | 2.31 | 0.700 | 1930 |
| 600 | 1.06 | 2.53 | 0.418 | 1630 |

#### Which phonons carry it

| Frequency (THz) | Particle conductivity at 300 K (mW/(m K)) |
| --- | --- |
| 0.00 to 0.74 | 188.1 |
| 0.74 to 1.48 | 631.5 |
| 1.48 to 2.22 | 177.5 |
| 2.22 to 2.96 | 67.4 |
| 2.96 to 3.70 | 28.1 |
| 3.70 to 4.44 | 13.2 |
| 4.44 to 5.17 | 6.1 |
| 5.17 to 5.91 | 8.3 |
| 5.91 to 6.65 | 6.6 |
| 6.65 to 7.39 | 5.1 |
| 7.39 to 8.13 | 5.3 |
| 8.13 to 8.87 | 3.2 |
| 8.87 to 9.61 | 2.3 |
| 9.61 to 10.35 | 2.1 |
| 10.35 to 11.09 | 2.1 |
| 11.09 to 11.83 | 0.9 |
| 11.83 to 12.57 | 2.1 |
| 12.57 to 13.31 | 1.6 |
| 13.31 to 14.05 | 1.6 |
| 14.05 to 14.78 | 0.9 |

| Mean free path up to (nm) | Share of the particle conductivity |
| --- | --- |
| 0.24 | 0.9% |
| 0.48 | 2.9% |
| 0.96 | 5.8% |
| 1.9 | 8.8% |
| 3.9 | 15.8% |
| 7.7 | 24.2% |
| 15 | 37.8% |
| 31 | 56.5% |
| 62 | 85.3% |

Walls a distance L apart add a rate of about v/L to each mode. This is the mean conductivity with them, taking the terms between branches as unchanged, beside that of an isotopically pure crystal.

| T (K) | Large crystal | L = 10 nm | L = 30 nm | L = 100 nm | L = 1,000 nm | No isotopes |
| --- | --- | --- | --- | --- | --- | --- |
| 100 | 4.73 | 0.954 | 1.58 | 2.54 | 4.19 | 4.74 |
| 300 | 1.62 | 0.905 | 1.13 | 1.37 | 1.58 | 1.62 |
| 600 | 1.06 | 0.789 | 0.900 | 0.989 | 1.05 | 1.06 |

#### Convergence

At 300 K, as means over directions in W/(m K):

| Run | Wave vectors | Range of the constants (Å) | As particles | Between branches | Total |
| --- | --- | --- | --- | --- | --- |
| Main | 60 | 5.68 | 1.154 | 0.465 | 1.619 |
| Coarser mesh | 24 | 5.68 | 0.934 | 0.495 | 1.429 |
| Coarser mesh and shorter range | 24 | 4.65 | 0.962 | 0.493 | 1.456 |

The bar below also uses the test against r²SCAN+rVV10 that was made for the thermal expansion, in which the potential's harmonic forces were 0.99 times DFT's, and its anharmonic ones 1.00 times.

The runs' differences give an error bar on the mean at 300 K. Where the finer mesh gives more, what a mesh misses is taken to go as its spacing. The particle part goes as the harmonic constants to the power 3.5, over the square of the cubic ones, and the coherence roughly as the root of the harmonic ones. Scaling each set to match DFT's forces gives the last two rows.

| Source | Arithmetic | Change (W/(m K)) |
| --- | --- | --- |
| Mesh, carried on to an endless one | (1.619 − 1.429)/(∛(60/24) − 1) | 0.532 |
| Range of the constants | 1.456 − 1.429 | 0.027 |
| The potential against DFT, in the particle part | 1.154 × (1.00²/0.99^3.5 − 1) | 0.041 |
| The potential against DFT, in the coherence | 0.465 × (1/√0.99 − 1) | 0.002 |

The root of the sum of their squares is 0.534 W/(m K).

A finite mesh misses the longest sound waves, and relaxation times treat collisions that keep the crystal momentum as if they resisted the flow. Both tend to make the value too low, and leaving out four-phonon scattering and defects makes it too high.

### Ordering F1-66

The structure (60 atoms in the primitive cell) is at rest in the potential, and its harmonic constants come from a supercell of 2700 atoms.

#### How anharmonic it is

Six supercells were drawn at each temperature from the harmonic phonons' own distribution of displacements, with zero-point motion and without modes under 0.3 THz. The measure is the rms of the force that the harmonic constants miss, over the rms of the whole force. The test's supercell is smaller than the phonons', and has harmonic constants of its own. Perturbation theory is taken here to be rough where that passes 0.4.

| T (K) | All atoms | F | Zn | Mg | Ni | Cs |
| --- | --- | --- | --- | --- | --- | --- |
| 100 | 0.229 | 0.227 | 0.257 | 0.234 | 0.232 | 0.171 |
| 300 | 0.312 | 0.304 | 0.357 | 0.317 | 0.313 | 0.291 |
| 600 | 0.406 | 0.396 | 0.517 | 0.417 | 0.339 | 0.389 |

#### Third-order force constants

Each atom of the primitive cell was moved by ±0.03 Å along each axis, together with each atom within 5.68 Å of it, in a supercell of 180 atoms. That took 106,992 supercells. From the force F on a third atom, Φ = −[F(+,+) − F(+,−) − F(−,+) + F(−,−)]/(4h²), where h is the step. The constants were kept for the 71,028 ordered sets of three atoms, the first in the primitive cell, that all lie within that range of one another. They should not depend on the order of the three, and averaging over the orders changed them by 0.70%. They should also sum to zero over any one atom, since moving the whole crystal costs nothing. The cut-off breaks that rule slightly, and restoring it changed them by 0.53%.

#### Widths

A mode decays into two others, or merges with one, at a rate given by the golden rule, and its width is that rate over 2π. The sum runs over a mesh of 60 wave vectors, of which 31 are distinct, with tetrahedra for the conservation of energy. Natural isotopes add a width that doesn't depend on temperature. Widths here are full widths in THz, and a lifetime is τ = 1/(2π × width). These are the optical modes at Γ. The rule fails for a mode that is wider than its frequency, and overstates the isotopes' width in a flat branch. No separate long-range electric term is added to the phonons, so the splitting of longitudinal from transverse optical modes is missing at Γ and rough near it.

| Mode | THz | Width at 100 K | 300 K | 600 K | From isotopes | Lifetime at 300 K (ps) |
| --- | --- | --- | --- | --- | --- | --- |
| 4 | 1.55 | 0.0074 | 0.0274 | 0.0562 | 0.0000 | 5.82 |
| 5 | 1.56 | 0.0079 | 0.0291 | 0.0599 | 0.0000 | 5.46 |
| 6 | 1.59 | 0.0093 | 0.0337 | 0.0692 | 0.0000 | 4.72 |
| 7 | 1.71 | 0.0073 | 0.0281 | 0.0581 | 0.0000 | 5.66 |
| 8 | 1.71 | 0.0072 | 0.0274 | 0.0566 | 0.0000 | 5.80 |
| 9 | 1.77 | 0.0093 | 0.0376 | 0.0782 | 0.0000 | 4.23 |
| 10 | 1.77 | 0.0107 | 0.0431 | 0.0897 | 0.0000 | 3.69 |
| 11 | 1.84 | 0.0087 | 0.0339 | 0.0701 | 0.0000 | 4.69 |
| 12 | 1.87 | 0.0078 | 0.0312 | 0.0648 | 0.0000 | 5.11 |
| 13 | 1.92 | 0.0083 | 0.0324 | 0.0668 | 0.0000 | 4.92 |
| 14 | 1.93 | 0.0095 | 0.0366 | 0.0754 | 0.0000 | 4.35 |
| 15 | 1.95 | 0.0116 | 0.0409 | 0.0833 | 0.0000 | 3.89 |
| 16 | 1.96 | 0.0096 | 0.0366 | 0.0754 | 0.0000 | 4.35 |
| 17 | 2.02 | 0.0084 | 0.0320 | 0.0658 | 0.0000 | 4.97 |
| 18 | 2.12 | 0.0087 | 0.0367 | 0.0772 | 0.0000 | 4.34 |
| 19 | 2.13 | 0.0082 | 0.0345 | 0.0723 | 0.0000 | 4.61 |
| 20 | 2.16 | 0.0072 | 0.0297 | 0.0619 | 0.0000 | 5.36 |
| 21 | 2.17 | 0.0065 | 0.0259 | 0.0537 | 0.0000 | 6.14 |
| 22 | 2.19 | 0.0081 | 0.0326 | 0.0676 | 0.0000 | 4.89 |
| 23 | 2.23 | 0.0090 | 0.0387 | 0.0812 | 0.0000 | 4.11 |
| 24 | 2.24 | 0.0088 | 0.0377 | 0.0792 | 0.0000 | 4.22 |
| 25 | 2.28 | 0.0090 | 0.0426 | 0.0918 | 0.0000 | 3.73 |
| 26 | 2.28 | 0.0088 | 0.0350 | 0.0726 | 0.0000 | 4.54 |
| 27 | 2.33 | 0.0097 | 0.0429 | 0.0906 | 0.0000 | 3.71 |
| 28 | 2.34 | 0.0094 | 0.0404 | 0.0850 | 0.0000 | 3.94 |
| 29 | 2.41 | 0.0074 | 0.0279 | 0.0578 | 0.0000 | 5.70 |
| 30 | 2.42 | 0.0072 | 0.0278 | 0.0576 | 0.0000 | 5.73 |
| 31 | 2.47 | 0.0108 | 0.0475 | 0.0999 | 0.0000 | 3.35 |
| 32 | 2.50 | 0.0087 | 0.0381 | 0.0802 | 0.0000 | 4.17 |
| 33 | 2.53 | 0.0092 | 0.0408 | 0.0858 | 0.0000 | 3.90 |
| 34 | 2.60 | 0.0099 | 0.0375 | 0.0772 | 0.0001 | 4.23 |
| 35 | 2.64 | 0.0109 | 0.0446 | 0.0929 | 0.0001 | 3.56 |
| 36 | 2.65 | 0.0100 | 0.0417 | 0.0872 | 0.0002 | 3.80 |
| 37 | 2.68 | 0.0142 | 0.0533 | 0.1097 | 0.0005 | 2.96 |
| 38 | 2.87 | 0.0143 | 0.0560 | 0.1170 | 0.0004 | 2.82 |
| 39 | 2.88 | 0.0131 | 0.0514 | 0.1073 | 0.0003 | 3.08 |
| 40 | 2.90 | 0.0124 | 0.0486 | 0.1009 | 0.0001 | 3.27 |
| 41 | 3.31 | 0.0188 | 0.0695 | 0.1434 | 0.0017 | 2.23 |
| 42 | 3.35 | 0.0185 | 0.0654 | 0.1340 | 0.0018 | 2.37 |
| 43 | 3.37 | 0.0270 | 0.0906 | 0.1843 | 0.0030 | 1.70 |
| 44 | 3.38 | 0.0271 | 0.0895 | 0.1815 | 0.0021 | 1.74 |
| 45 | 3.41 | 0.0198 | 0.0733 | 0.1510 | 0.0016 | 2.13 |
| 46 | 3.46 | 0.0292 | 0.1092 | 0.2256 | 0.0020 | 1.43 |
| 47 | 3.49 | 0.0300 | 0.1139 | 0.2359 | 0.0024 | 1.37 |
| 48 | 3.53 | 0.0377 | 0.1306 | 0.2683 | 0.0038 | 1.18 |
| 49 | 3.54 | 0.0268 | 0.1017 | 0.2112 | 0.0019 | 1.54 |
| 50 | 3.57 | 0.0237 | 0.0890 | 0.1850 | 0.0029 | 1.73 |
| 51 | 3.66 | 0.0288 | 0.1069 | 0.2213 | 0.0018 | 1.46 |
| 52 | 3.79 | 0.0347 | 0.1285 | 0.2666 | 0.0021 | 1.22 |
| 53 | 3.90 | 0.0319 | 0.1238 | 0.2587 | 0.0012 | 1.27 |
| 54 | 3.97 | 0.0316 | 0.1151 | 0.2379 | 0.0010 | 1.37 |
| 55 | 4.02 | 0.0278 | 0.1020 | 0.2105 | 0.0002 | 1.56 |
| 56 | 4.11 | 0.0345 | 0.1289 | 0.2666 | 0.0003 | 1.23 |
| 57 | 4.17 | 0.0326 | 0.1205 | 0.2490 | 0.0001 | 1.32 |
| 58 | 4.20 | 0.0391 | 0.1408 | 0.2899 | 0.0009 | 1.12 |
| 59 | 4.23 | 0.0362 | 0.1293 | 0.2664 | 0.0004 | 1.23 |
| 60 | 4.34 | 0.0279 | 0.1048 | 0.2181 | 0.0011 | 1.50 |
| 61 | 4.43 | 0.0328 | 0.1115 | 0.2269 | 0.0000 | 1.43 |
| 62 | 4.62 | 0.0382 | 0.1497 | 0.3134 | 0.0008 | 1.06 |
| 63 | 4.71 | 0.0370 | 0.1424 | 0.2977 | 0.0006 | 1.11 |
| 64 | 4.75 | 0.0389 | 0.1471 | 0.3062 | 0.0011 | 1.07 |
| 65 | 4.80 | 0.0372 | 0.1447 | 0.3028 | 0.0009 | 1.09 |
| 66 | 4.81 | 0.0429 | 0.1564 | 0.3247 | 0.0029 | 0.999 |
| 67 | 4.84 | 0.0338 | 0.1261 | 0.2640 | 0.0008 | 1.25 |
| 68 | 4.89 | 0.0360 | 0.1219 | 0.2494 | 0.0003 | 1.30 |
| 69 | 4.93 | 0.0320 | 0.1132 | 0.2333 | 0.0007 | 1.40 |
| 70 | 5.03 | 0.0381 | 0.1367 | 0.2827 | 0.0006 | 1.16 |
| 71 | 5.05 | 0.0362 | 0.1275 | 0.2626 | 0.0002 | 1.25 |
| 72 | 5.08 | 0.0373 | 0.1451 | 0.3041 | 0.0008 | 1.09 |
| 73 | 5.13 | 0.0373 | 0.1441 | 0.3018 | 0.0018 | 1.09 |
| 74 | 5.21 | 0.0402 | 0.1515 | 0.3161 | 0.0007 | 1.05 |
| 75 | 5.26 | 0.0378 | 0.1466 | 0.3073 | 0.0010 | 1.08 |
| 76 | 5.44 | 0.0554 | 0.2037 | 0.4238 | 0.0008 | 0.778 |
| 77 | 5.47 | 0.0511 | 0.1865 | 0.3872 | 0.0015 | 0.847 |
| 78 | 5.53 | 0.0435 | 0.1570 | 0.3254 | 0.0016 | 1.00 |
| 79 | 5.62 | 0.0499 | 0.1635 | 0.3346 | 0.0011 | 0.967 |
| 80 | 5.68 | 0.0541 | 0.1817 | 0.3731 | 0.0003 | 0.875 |
| 81 | 5.79 | 0.0617 | 0.1904 | 0.3856 | 0.0002 | 0.835 |
| 82 | 5.95 | 0.0409 | 0.1433 | 0.2962 | 0.0010 | 1.10 |
| 83 | 6.04 | 0.0455 | 0.1450 | 0.2954 | 0.0007 | 1.09 |
| 84 | 6.11 | 0.0694 | 0.2227 | 0.4552 | 0.0005 | 0.713 |
| 85 | 6.19 | 0.0612 | 0.1928 | 0.3922 | 0.0012 | 0.820 |
| 86 | 6.20 | 0.0512 | 0.1634 | 0.3330 | 0.0006 | 0.970 |
| 87 | 6.22 | 0.0598 | 0.2001 | 0.4108 | 0.0008 | 0.792 |
| 88 | 6.26 | 0.0593 | 0.1862 | 0.3785 | 0.0005 | 0.853 |
| 89 | 6.30 | 0.0404 | 0.1279 | 0.2602 | 0.0014 | 1.23 |
| 90 | 6.40 | 0.0516 | 0.1846 | 0.3825 | 0.0015 | 0.855 |
| 91 | 6.46 | 0.0588 | 0.1888 | 0.3850 | 0.0015 | 0.836 |
| 92 | 6.50 | 0.0607 | 0.2001 | 0.4104 | 0.0011 | 0.791 |
| 93 | 6.55 | 0.0535 | 0.1950 | 0.4053 | 0.0017 | 0.809 |
| 94 | 6.64 | 0.0576 | 0.2029 | 0.4195 | 0.0011 | 0.780 |
| 95 | 6.77 | 0.0460 | 0.1559 | 0.3206 | 0.0035 | 0.998 |
| 96 | 6.78 | 0.0537 | 0.1895 | 0.3924 | 0.0022 | 0.830 |
| 97 | 6.82 | 0.0488 | 0.1737 | 0.3596 | 0.0029 | 0.901 |
| 98 | 6.84 | 0.0571 | 0.1898 | 0.3894 | 0.0010 | 0.834 |
| 99 | 7.02 | 0.0572 | 0.2176 | 0.4550 | 0.0002 | 0.731 |
| 100 | 7.20 | 0.0487 | 0.1873 | 0.3916 | 0.0023 | 0.840 |
| 101 | 7.35 | 0.0549 | 0.2091 | 0.4367 | 0.0013 | 0.757 |
| 102 | 7.37 | 0.0670 | 0.2687 | 0.5659 | 0.0009 | 0.591 |
| 103 | 7.48 | 0.0427 | 0.1430 | 0.2938 | 0.0015 | 1.10 |
| 104 | 7.52 | 0.0728 | 0.3294 | 0.7027 | 0.0005 | 0.483 |
| 105 | 7.56 | 0.0740 | 0.2967 | 0.6233 | 0.0001 | 0.536 |
| 106 | 7.62 | 0.0724 | 0.3032 | 0.6406 | 0.0002 | 0.525 |
| 107 | 7.67 | 0.0458 | 0.1774 | 0.3711 | 0.0011 | 0.892 |
| 108 | 7.77 | 0.0571 | 0.2087 | 0.4331 | 0.0016 | 0.757 |
| 109 | 7.81 | 0.0402 | 0.1366 | 0.2802 | 0.0039 | 1.13 |
| 110 | 7.86 | 0.0450 | 0.1634 | 0.3387 | 0.0015 | 0.966 |
| 111 | 7.95 | 0.0432 | 0.1679 | 0.3505 | 0.0012 | 0.942 |
| 112 | 7.99 | 0.0594 | 0.2241 | 0.4663 | 0.0007 | 0.708 |
| 113 | 8.05 | 0.0403 | 0.1531 | 0.3196 | 0.0012 | 1.03 |
| 114 | 8.08 | 0.0434 | 0.1666 | 0.3481 | 0.0024 | 0.942 |
| 115 | 8.25 | 0.0389 | 0.1420 | 0.2948 | 0.0031 | 1.10 |
| 116 | 8.26 | 0.0461 | 0.1745 | 0.3630 | 0.0016 | 0.904 |
| 117 | 8.27 | 0.0405 | 0.1521 | 0.3162 | 0.0002 | 1.05 |
| 118 | 8.27 | 0.0419 | 0.1452 | 0.2991 | 0.0005 | 1.09 |
| 119 | 8.32 | 0.0520 | 0.1864 | 0.3851 | 0.0004 | 0.852 |
| 120 | 8.39 | 0.0473 | 0.1702 | 0.3517 | 0.0006 | 0.932 |
| 121 | 8.47 | 0.0450 | 0.1683 | 0.3495 | 0.0003 | 0.944 |
| 122 | 8.55 | 0.0546 | 0.1970 | 0.4067 | 0.0003 | 0.807 |
| 123 | 8.66 | 0.0466 | 0.1607 | 0.3308 | 0.0003 | 0.988 |
| 124 | 8.68 | 0.0538 | 0.1854 | 0.3812 | 0.0004 | 0.856 |
| 125 | 8.80 | 0.0489 | 0.1677 | 0.3445 | 0.0013 | 0.942 |
| 126 | 8.89 | 0.0355 | 0.1186 | 0.2432 | 0.0040 | 1.30 |
| 127 | 8.99 | 0.0338 | 0.1024 | 0.2070 | 0.0021 | 1.52 |
| 128 | 9.05 | 0.0413 | 0.1240 | 0.2505 | 0.0006 | 1.28 |
| 129 | 9.09 | 0.0352 | 0.1055 | 0.2131 | 0.0133 | 1.34 |
| 130 | 9.18 | 0.0515 | 0.1530 | 0.3086 | 0.0039 | 1.01 |
| 131 | 9.31 | 0.0655 | 0.1911 | 0.3845 | 0.0060 | 0.808 |
| 132 | 9.40 | 0.0467 | 0.1400 | 0.2828 | 0.0049 | 1.10 |
| 133 | 9.51 | 0.0532 | 0.1591 | 0.3218 | 0.0091 | 0.946 |
| 134 | 9.65 | 0.0663 | 0.1842 | 0.3679 | 0.0018 | 0.856 |
| 135 | 9.69 | 0.0720 | 0.2121 | 0.4275 | 0.0049 | 0.734 |
| 136 | 9.84 | 0.0912 | 0.2615 | 0.5253 | 0.0008 | 0.607 |
| 137 | 9.91 | 0.0794 | 0.2242 | 0.4487 | 0.0032 | 0.700 |
| 138 | 9.98 | 0.1009 | 0.2699 | 0.5354 | 0.0006 | 0.588 |
| 139 | 10.12 | 0.1679 | 0.4714 | 0.9421 | 0.0194 | 0.324 |
| 140 | 10.20 | 0.1573 | 0.4429 | 0.8854 | 0.0082 | 0.353 |
| 141 | 10.23 | 0.1121 | 0.3210 | 0.6437 | 0.0033 | 0.491 |
| 142 | 10.34 | 0.1344 | 0.3504 | 0.6923 | 0.0067 | 0.446 |
| 143 | 10.50 | 0.0981 | 0.2605 | 0.5160 | 0.0013 | 0.608 |
| 144 | 10.53 | 0.1449 | 0.4236 | 0.8516 | 0.0033 | 0.373 |
| 145 | 10.55 | 0.1135 | 0.3162 | 0.6313 | 0.0029 | 0.499 |
| 146 | 10.74 | 0.1445 | 0.3882 | 0.7711 | 0.0057 | 0.404 |
| 147 | 10.84 | 0.1038 | 0.2647 | 0.5210 | 0.0041 | 0.592 |
| 148 | 10.91 | 0.1771 | 0.4514 | 0.8916 | 0.0041 | 0.349 |
| 149 | 10.95 | 0.1020 | 0.2677 | 0.5295 | 0.0050 | 0.584 |
| 150 | 11.12 | 0.1920 | 0.5218 | 1.0392 | 0.0021 | 0.304 |
| 151 | 11.27 | 0.2095 | 0.5554 | 1.1013 | 0.0023 | 0.285 |
| 152 | 11.38 | 0.1890 | 0.5431 | 1.0881 | 0.0082 | 0.289 |
| 153 | 11.44 | 0.1201 | 0.3427 | 0.6861 | 0.0100 | 0.451 |
| 154 | 11.53 | 0.1816 | 0.5154 | 1.0311 | 0.0038 | 0.307 |
| 155 | 11.87 | 0.2137 | 0.5153 | 1.0057 | 0.0377 | 0.288 |
| 156 | 11.94 | 0.2273 | 0.5596 | 1.0963 | 0.0160 | 0.276 |
| 157 | 12.04 | 0.2304 | 0.5629 | 1.1014 | 0.0210 | 0.273 |
| 158 | 12.16 | 0.2203 | 0.5766 | 1.1395 | 0.0428 | 0.257 |
| 159 | 12.18 | 0.2001 | 0.4875 | 0.9532 | 0.0098 | 0.320 |
| 160 | 12.24 | 0.1888 | 0.4382 | 0.8499 | 0.0096 | 0.355 |
| 161 | 12.45 | 0.2112 | 0.4637 | 0.8910 | 0.0129 | 0.334 |
| 162 | 12.59 | 0.2101 | 0.4946 | 0.9614 | 0.0037 | 0.319 |
| 163 | 12.67 | 0.2662 | 0.6036 | 1.1660 | 0.0036 | 0.262 |
| 164 | 12.77 | 0.1861 | 0.4038 | 0.7741 | 0.0069 | 0.388 |
| 165 | 12.88 | 0.2536 | 0.5390 | 1.0296 | 0.0106 | 0.290 |
| 166 | 12.97 | 0.2275 | 0.5104 | 0.9829 | 0.0006 | 0.311 |
| 167 | 13.25 | 0.2428 | 0.5071 | 0.9650 | 0.0083 | 0.309 |
| 168 | 13.29 | 0.2355 | 0.4917 | 0.9357 | 0.0099 | 0.317 |
| 169 | 13.43 | 0.1267 | 0.2639 | 0.5017 | 0.0033 | 0.596 |
| 170 | 13.49 | 0.1567 | 0.3222 | 0.6114 | 0.0127 | 0.475 |
| 171 | 13.53 | 0.1696 | 0.3507 | 0.6660 | 0.0178 | 0.432 |
| 172 | 13.57 | 0.1909 | 0.3888 | 0.7364 | 0.0020 | 0.407 |
| 173 | 13.61 | 0.2576 | 0.5263 | 0.9974 | 0.0123 | 0.295 |
| 174 | 13.69 | 0.1827 | 0.3704 | 0.7009 | 0.0214 | 0.406 |
| 175 | 13.92 | 0.3564 | 0.7550 | 1.4375 | 0.0150 | 0.207 |
| 176 | 13.99 | 0.3312 | 0.6832 | 1.2954 | 0.0196 | 0.226 |
| 177 | 14.21 | 0.3789 | 0.7936 | 1.5072 | 0.0102 | 0.198 |
| 178 | 14.27 | 0.3356 | 0.6731 | 1.2700 | 0.0044 | 0.235 |
| 179 | 14.50 | 0.3811 | 0.7794 | 1.4740 | 0.0156 | 0.200 |
| 180 | 15.74 | 0.3675 | 0.6831 | 1.2680 | 0.5927 | 0.125 |

Over the whole mesh at 300 K, with the branches numbered by frequency and the means weighted by heat capacity:

| Branch | Mean THz | Heat capacity (kJ/(m³ K)) | Mean speed (km/s) | Mean width (THz) | Particle conductivity (mW/(m K)) |
| --- | --- | --- | --- | --- | --- |
| 1 | 1.04 | 14.2 | 1.884 | 0.0157 | 241.3 |
| 2 | 1.11 | 14.2 | 1.833 | 0.0141 | 268.3 |
| 3 | 1.37 | 14.2 | 1.498 | 0.0209 | 210.7 |
| 4 | 1.46 | 14.4 | 1.144 | 0.0221 | 94.8 |
| 5 | 1.53 | 14.4 | 0.847 | 0.0270 | 46.9 |
| 6 | 1.58 | 14.4 | 0.724 | 0.0289 | 29.8 |
| 7 | 1.65 | 14.4 | 0.893 | 0.0309 | 30.8 |
| 8 | 1.73 | 14.4 | 0.860 | 0.0320 | 24.3 |
| 9 | 1.81 | 14.4 | 0.456 | 0.0334 | 7.9 |
| 10 | 1.83 | 14.4 | 0.319 | 0.0339 | 4.4 |
| 11 | 1.85 | 14.4 | 0.306 | 0.0337 | 3.2 |
| 12 | 1.88 | 14.4 | 0.235 | 0.0328 | 2.1 |
| 13 | 1.90 | 14.4 | 0.228 | 0.0330 | 2.2 |
| 14 | 1.92 | 14.4 | 0.226 | 0.0336 | 1.9 |
| 15 | 1.94 | 14.4 | 0.258 | 0.0338 | 3.6 |
| 16 | 1.96 | 14.4 | 0.226 | 0.0343 | 2.0 |
| 17 | 1.99 | 14.4 | 0.405 | 0.0336 | 5.6 |
| 18 | 2.05 | 14.3 | 0.508 | 0.0325 | 7.5 |
| 19 | 2.09 | 14.3 | 0.496 | 0.0314 | 7.7 |
| 20 | 2.12 | 14.3 | 0.604 | 0.0311 | 12.1 |
| 21 | 2.18 | 14.3 | 0.627 | 0.0316 | 13.5 |
| 22 | 2.24 | 14.3 | 0.365 | 0.0379 | 4.8 |
| 23 | 2.26 | 14.3 | 0.343 | 0.0370 | 3.7 |
| 24 | 2.28 | 14.3 | 0.308 | 0.0378 | 2.6 |
| 25 | 2.31 | 14.3 | 0.336 | 0.0367 | 4.0 |
| 26 | 2.33 | 14.3 | 0.206 | 0.0379 | 1.1 |
| 27 | 2.35 | 14.3 | 0.238 | 0.0368 | 1.7 |
| 28 | 2.37 | 14.3 | 0.256 | 0.0372 | 1.7 |
| 29 | 2.40 | 14.3 | 0.358 | 0.0321 | 5.8 |
| 30 | 2.43 | 14.3 | 0.283 | 0.0332 | 2.5 |
| 31 | 2.46 | 14.3 | 0.319 | 0.0337 | 3.4 |
| 32 | 2.48 | 14.3 | 0.315 | 0.0380 | 2.5 |
| 33 | 2.52 | 14.3 | 0.340 | 0.0410 | 3.0 |
| 34 | 2.57 | 14.3 | 0.398 | 0.0442 | 3.6 |
| 35 | 2.63 | 14.3 | 0.528 | 0.0456 | 5.6 |
| 36 | 2.68 | 14.3 | 0.498 | 0.0450 | 5.1 |
| 37 | 2.76 | 14.2 | 0.536 | 0.0499 | 5.7 |
| 38 | 2.87 | 14.2 | 0.853 | 0.0550 | 11.8 |
| 39 | 2.96 | 14.2 | 0.940 | 0.0596 | 13.5 |
| 40 | 3.12 | 14.2 | 0.875 | 0.0689 | 12.3 |
| 41 | 3.28 | 14.1 | 0.277 | 0.0742 | 1.0 |
| 42 | 3.34 | 14.1 | 0.267 | 0.0756 | 1.3 |
| 43 | 3.37 | 14.1 | 0.200 | 0.0793 | 0.5 |
| 44 | 3.40 | 14.1 | 0.245 | 0.0825 | 0.7 |
| 45 | 3.45 | 14.1 | 0.408 | 0.0957 | 1.8 |
| 46 | 3.48 | 14.1 | 0.375 | 0.1031 | 1.3 |
| 47 | 3.51 | 14.1 | 0.331 | 0.1057 | 0.9 |
| 48 | 3.54 | 14.1 | 0.318 | 0.1012 | 1.0 |
| 49 | 3.57 | 14.1 | 0.352 | 0.0976 | 1.3 |
| 50 | 3.62 | 14.1 | 0.328 | 0.1018 | 0.9 |
| 51 | 3.68 | 14.1 | 0.433 | 0.1152 | 1.8 |
| 52 | 3.79 | 14.0 | 0.285 | 0.1338 | 0.6 |
| 53 | 3.86 | 14.0 | 0.350 | 0.1318 | 0.9 |
| 54 | 3.92 | 14.0 | 0.451 | 0.1287 | 1.4 |
| 55 | 3.99 | 14.0 | 0.409 | 0.1235 | 1.2 |
| 56 | 4.06 | 14.0 | 0.425 | 0.1253 | 1.3 |
| 57 | 4.13 | 14.0 | 0.351 | 0.1279 | 0.9 |
| 58 | 4.17 | 13.9 | 0.363 | 0.1309 | 0.9 |
| 59 | 4.23 | 13.9 | 0.389 | 0.1351 | 1.1 |
| 60 | 4.32 | 13.9 | 0.629 | 0.1313 | 2.6 |
| 61 | 4.52 | 13.9 | 0.441 | 0.1395 | 1.2 |
| 62 | 4.59 | 13.8 | 0.255 | 0.1466 | 0.5 |
| 63 | 4.65 | 13.8 | 0.269 | 0.1387 | 0.5 |
| 64 | 4.71 | 13.8 | 0.324 | 0.1401 | 0.7 |
| 65 | 4.76 | 13.8 | 0.268 | 0.1347 | 0.5 |
| 66 | 4.80 | 13.8 | 0.268 | 0.1322 | 0.6 |
| 67 | 4.84 | 13.8 | 0.376 | 0.1315 | 1.0 |
| 68 | 4.90 | 13.8 | 0.347 | 0.1324 | 0.9 |
| 69 | 4.95 | 13.7 | 0.349 | 0.1311 | 1.0 |
| 70 | 5.01 | 13.7 | 0.303 | 0.1272 | 0.6 |
| 71 | 5.07 | 13.7 | 0.277 | 0.1262 | 0.9 |
| 72 | 5.11 | 13.7 | 0.303 | 0.1304 | 0.7 |
| 73 | 5.16 | 13.7 | 0.349 | 0.1356 | 0.8 |
| 74 | 5.22 | 13.7 | 0.505 | 0.1436 | 2.0 |
| 75 | 5.30 | 13.6 | 0.453 | 0.1527 | 1.3 |
| 76 | 5.39 | 13.6 | 0.470 | 0.1661 | 1.5 |
| 77 | 5.47 | 13.6 | 0.374 | 0.1655 | 1.0 |
| 78 | 5.54 | 13.6 | 0.315 | 0.1562 | 0.7 |
| 79 | 5.61 | 13.5 | 0.318 | 0.1593 | 0.7 |
| 80 | 5.67 | 13.5 | 0.388 | 0.1664 | 1.1 |
| 81 | 5.79 | 13.5 | 0.649 | 0.1861 | 2.2 |
| 82 | 5.89 | 13.5 | 0.556 | 0.1805 | 2.0 |
| 83 | 5.95 | 13.4 | 0.447 | 0.1907 | 1.3 |
| 84 | 6.01 | 13.4 | 0.453 | 0.1928 | 1.1 |
| 85 | 6.07 | 13.4 | 0.448 | 0.1884 | 1.4 |
| 86 | 6.13 | 13.4 | 0.426 | 0.1935 | 1.4 |
| 87 | 6.19 | 13.3 | 0.292 | 0.2071 | 0.4 |
| 88 | 6.25 | 13.3 | 0.288 | 0.1893 | 0.5 |
| 89 | 6.33 | 13.3 | 0.351 | 0.1945 | 0.6 |
| 90 | 6.43 | 13.3 | 0.316 | 0.1977 | 0.5 |
| 91 | 6.48 | 13.2 | 0.384 | 0.1970 | 0.6 |
| 92 | 6.55 | 13.2 | 0.318 | 0.2181 | 0.4 |
| 93 | 6.63 | 13.2 | 0.343 | 0.2182 | 0.5 |
| 94 | 6.70 | 13.2 | 0.336 | 0.2048 | 0.5 |
| 95 | 6.77 | 13.1 | 0.235 | 0.1877 | 0.3 |
| 96 | 6.83 | 13.1 | 0.329 | 0.1940 | 0.5 |
| 97 | 6.90 | 13.1 | 0.338 | 0.1901 | 0.5 |
| 98 | 6.97 | 13.1 | 0.348 | 0.1872 | 0.6 |
| 99 | 7.09 | 13.0 | 0.421 | 0.1794 | 0.8 |
| 100 | 7.21 | 13.0 | 0.332 | 0.1801 | 0.5 |
| 101 | 7.27 | 12.9 | 0.306 | 0.1827 | 0.4 |
| 102 | 7.35 | 12.9 | 0.257 | 0.2178 | 0.3 |
| 103 | 7.41 | 12.9 | 0.276 | 0.2001 | 0.3 |
| 104 | 7.48 | 12.9 | 0.378 | 0.2180 | 0.6 |
| 105 | 7.54 | 12.8 | 0.289 | 0.2227 | 0.4 |
| 106 | 7.61 | 12.8 | 0.275 | 0.2217 | 0.4 |
| 107 | 7.68 | 12.8 | 0.249 | 0.2119 | 0.3 |
| 108 | 7.73 | 12.8 | 0.206 | 0.1858 | 0.2 |
| 109 | 7.79 | 12.7 | 0.210 | 0.1611 | 0.3 |
| 110 | 7.87 | 12.7 | 0.226 | 0.1741 | 0.2 |
| 111 | 7.95 | 12.7 | 0.235 | 0.1898 | 0.2 |
| 112 | 8.02 | 12.6 | 0.184 | 0.2065 | 0.1 |
| 113 | 8.08 | 12.6 | 0.176 | 0.1863 | 0.1 |
| 114 | 8.14 | 12.6 | 0.235 | 0.1714 | 0.3 |
| 115 | 8.19 | 12.6 | 0.246 | 0.1698 | 0.3 |
| 116 | 8.25 | 12.5 | 0.204 | 0.1687 | 0.2 |
| 117 | 8.29 | 12.5 | 0.186 | 0.1666 | 0.2 |
| 118 | 8.34 | 12.5 | 0.238 | 0.1748 | 0.3 |
| 119 | 8.39 | 12.5 | 0.254 | 0.1909 | 0.3 |
| 120 | 8.44 | 12.5 | 0.223 | 0.1945 | 0.2 |
| 121 | 8.52 | 12.4 | 0.264 | 0.1828 | 0.3 |
| 122 | 8.57 | 12.4 | 0.254 | 0.1850 | 0.3 |
| 123 | 8.63 | 12.4 | 0.252 | 0.1798 | 0.3 |
| 124 | 8.70 | 12.3 | 0.229 | 0.1809 | 0.3 |
| 125 | 8.79 | 12.3 | 0.239 | 0.1787 | 0.3 |
| 126 | 8.91 | 12.3 | 0.257 | 0.1390 | 0.4 |
| 127 | 9.01 | 12.2 | 0.199 | 0.1234 | 0.2 |
| 128 | 9.09 | 12.2 | 0.205 | 0.1273 | 0.3 |
| 129 | 9.22 | 12.1 | 0.279 | 0.1644 | 0.4 |
| 130 | 9.29 | 12.1 | 0.286 | 0.1880 | 0.4 |
| 131 | 9.40 | 12.0 | 0.373 | 0.1630 | 0.7 |
| 132 | 9.49 | 12.0 | 0.257 | 0.1645 | 0.3 |
| 133 | 9.56 | 12.0 | 0.254 | 0.1608 | 0.3 |
| 134 | 9.62 | 11.9 | 0.208 | 0.1787 | 0.2 |
| 135 | 9.71 | 11.9 | 0.213 | 0.2018 | 0.2 |
| 136 | 9.80 | 11.8 | 0.231 | 0.2214 | 0.2 |
| 137 | 9.86 | 11.8 | 0.294 | 0.2219 | 0.3 |
| 138 | 9.93 | 11.8 | 0.217 | 0.2284 | 0.2 |
| 139 | 10.14 | 11.7 | 0.359 | 0.3704 | 0.3 |
| 140 | 10.22 | 11.6 | 0.289 | 0.3626 | 0.2 |
| 141 | 10.28 | 11.6 | 0.304 | 0.3473 | 0.2 |
| 142 | 10.38 | 11.6 | 0.346 | 0.3426 | 0.3 |
| 143 | 10.47 | 11.5 | 0.354 | 0.3304 | 0.3 |
| 144 | 10.56 | 11.5 | 0.311 | 0.3233 | 0.3 |
| 145 | 10.65 | 11.4 | 0.277 | 0.3560 | 0.2 |
| 146 | 10.74 | 11.4 | 0.312 | 0.3340 | 0.2 |
| 147 | 10.84 | 11.3 | 0.265 | 0.3547 | 0.1 |
| 148 | 10.95 | 11.3 | 0.342 | 0.3375 | 0.3 |
| 149 | 11.10 | 11.2 | 0.339 | 0.4450 | 0.2 |
| 150 | 11.23 | 11.1 | 0.327 | 0.5228 | 0.2 |
| 151 | 11.38 | 11.1 | 0.264 | 0.5274 | 0.1 |
| 152 | 11.45 | 11.0 | 0.168 | 0.5203 | 0.0 |
| 153 | 11.56 | 11.0 | 0.268 | 0.5382 | 0.1 |
| 154 | 11.72 | 10.9 | 0.635 | 0.5050 | 0.6 |
| 155 | 11.89 | 10.8 | 0.395 | 0.5584 | 0.2 |
| 156 | 11.99 | 10.8 | 0.383 | 0.5568 | 0.2 |
| 157 | 12.10 | 10.7 | 0.407 | 0.5118 | 0.2 |
| 158 | 12.17 | 10.7 | 0.300 | 0.5098 | 0.1 |
| 159 | 12.27 | 10.6 | 0.460 | 0.4863 | 0.3 |
| 160 | 12.35 | 10.6 | 0.454 | 0.4733 | 0.3 |
| 161 | 12.47 | 10.5 | 0.574 | 0.4926 | 0.4 |
| 162 | 12.61 | 10.4 | 0.559 | 0.4976 | 0.4 |
| 163 | 12.74 | 10.4 | 0.329 | 0.5615 | 0.1 |
| 164 | 12.85 | 10.3 | 0.342 | 0.5302 | 0.2 |
| 165 | 13.04 | 10.2 | 0.444 | 0.5258 | 0.4 |
| 166 | 13.14 | 10.1 | 0.378 | 0.5102 | 0.2 |
| 167 | 13.27 | 10.1 | 0.402 | 0.4924 | 0.3 |
| 168 | 13.37 | 10.0 | 0.302 | 0.3973 | 0.2 |
| 169 | 13.42 | 10.0 | 0.227 | 0.3429 | 0.1 |
| 170 | 13.47 | 10.0 | 0.155 | 0.3421 | 0.0 |
| 171 | 13.53 | 9.9 | 0.239 | 0.3983 | 0.1 |
| 172 | 13.63 | 9.9 | 0.387 | 0.4955 | 0.2 |
| 173 | 13.73 | 9.8 | 0.428 | 0.5340 | 0.2 |
| 174 | 13.82 | 9.8 | 0.520 | 0.6019 | 0.3 |
| 175 | 13.94 | 9.7 | 0.621 | 0.6787 | 0.5 |
| 176 | 14.04 | 9.7 | 0.589 | 0.6875 | 0.4 |
| 177 | 14.19 | 9.6 | 0.484 | 0.7387 | 0.2 |
| 178 | 14.33 | 9.5 | 0.477 | 0.7552 | 0.2 |
| 179 | 14.49 | 9.4 | 0.640 | 0.8136 | 0.3 |
| 180 | 15.79 | 8.7 | 0.226 | 1.7176 | 0.0 |

The heat capacity comes to 2.31 MJ/(m³ K), and the last column to 1.19 W/(m K). The mean mode moves at 0.39 km/s and has a width of 0.20 THz, against a mean spacing between branches of 15.88/180 = 0.088 THz. Weighted by the particle conductivity, the median speed is 2.02 km/s, the median lifetime 10 ps and the median mean free path 23 nm.

#### The conductivity

Conductivities are in W/(m K). x, y and z are the Cartesian axes in which the conventional cell's unit vectors are a = (1.000, 0.000, 0.000), b = (0.215, 0.977, 0.000), c = (0.304, 0.085, 0.949).

| T (K) | xx | yy | zz | yz | xz | xy | Mean as particles | Mean between branches | Mean in total | Width ÷ frequency, capped at 100%, mean by heat capacity |
| --- | --- | --- | --- | --- | --- | --- | --- | --- | --- | --- |
| 50 | 14.461 | 14.091 | 12.613 | −0.227 | −0.127 | −0.714 | 13.642 | 0.079 | 13.722 | 0.2% |
| 100 | 5.310 | 4.760 | 4.447 | −0.093 | 0.061 | −0.289 | 4.598 | 0.241 | 4.839 | 0.7% |
| 150 | 3.393 | 2.916 | 2.774 | −0.067 | 0.093 | −0.197 | 2.682 | 0.346 | 3.028 | 1.2% |
| 200 | 2.609 | 2.181 | 2.095 | −0.057 | 0.104 | −0.160 | 1.889 | 0.406 | 2.295 | 1.7% |
| 300 | 1.918 | 1.547 | 1.502 | −0.048 | 0.112 | −0.128 | 1.194 | 0.461 | 1.655 | 2.6% |
| 400 | 1.595 | 1.256 | 1.227 | −0.044 | 0.114 | −0.113 | 0.877 | 0.482 | 1.359 | 3.6% |
| 500 | 1.405 | 1.086 | 1.066 | −0.042 | 0.114 | −0.103 | 0.695 | 0.491 | 1.186 | 4.5% |
| 600 | 1.278 | 0.973 | 0.960 | −0.039 | 0.114 | −0.097 | 0.576 | 0.495 | 1.070 | 5.4% |
| 750 | 1.149 | 0.861 | 0.853 | −0.037 | 0.112 | −0.089 | 0.459 | 0.496 | 0.955 | 6.8% |
| 900 | 1.061 | 0.786 | 0.782 | −0.035 | 0.110 | −0.084 | 0.381 | 0.495 | 0.876 | 8.2% |

At 300 K the principal values are 1.47, 1.51 and 1.99, and the terms between branches give 28% of the mean. From 300 to 600 K the mean goes as T to the power −0.63, where particles with a classical heat capacity would give −1. The value at 50 K hangs on few modes, and is the least sure.

With the heat capacity C, the mean conductivity gives the diffusivity κ/C, which sets how fast a change of temperature spreads, and the effusivity √(κC), which sets how much heat a surface takes up.

| T (K) | κ (W/(m K)) | C (MJ/(m³ K)) | Diffusivity (mm²/s) | Effusivity (W √s/(m² K)) |
| --- | --- | --- | --- | --- |
| 100 | 4.84 | 1.29 | 3.74 | 2500 |
| 300 | 1.66 | 2.31 | 0.717 | 1950 |
| 600 | 1.07 | 2.52 | 0.424 | 1640 |

#### Which phonons carry it

| Frequency (THz) | Particle conductivity at 300 K (mW/(m K)) |
| --- | --- |
| 0.00 to 0.79 | 228.5 |
| 0.79 to 1.59 | 660.3 |
| 1.59 to 2.38 | 150.9 |
| 2.38 to 3.17 | 72.4 |
| 3.17 to 3.97 | 18.0 |
| 3.97 to 4.76 | 11.1 |
| 4.76 to 5.55 | 12.9 |
| 5.55 to 6.35 | 13.0 |
| 6.35 to 7.14 | 5.3 |
| 7.14 to 7.93 | 4.1 |
| 7.93 to 8.73 | 3.3 |
| 8.73 to 9.52 | 2.9 |
| 9.52 to 10.31 | 2.1 |
| 10.31 to 11.11 | 1.9 |
| 11.11 to 11.90 | 1.2 |
| 11.90 to 12.69 | 2.1 |
| 12.69 to 13.49 | 1.4 |
| 13.49 to 14.28 | 1.9 |
| 14.28 to 15.07 | 0.5 |
| 15.07 to 15.87 | 0.0 |

| Mean free path up to (nm) | Share of the particle conductivity |
| --- | --- |
| 0.24 | 0.9% |
| 0.48 | 2.7% |
| 0.96 | 5.6% |
| 1.9 | 9.0% |
| 3.9 | 16.0% |
| 7.7 | 24.3% |
| 15 | 37.0% |
| 31 | 57.7% |
| 62 | 86.4% |

Walls a distance L apart add a rate of about v/L to each mode. This is the mean conductivity with them, taking the terms between branches as unchanged, beside that of an isotopically pure crystal.

| T (K) | Large crystal | L = 10 nm | L = 30 nm | L = 100 nm | L = 1,000 nm | No isotopes |
| --- | --- | --- | --- | --- | --- | --- |
| 100 | 4.84 | 0.997 | 1.65 | 2.64 | 4.32 | 4.85 |
| 300 | 1.66 | 0.921 | 1.16 | 1.41 | 1.62 | 1.66 |
| 600 | 1.07 | 0.796 | 0.911 | 1.00 | 1.06 | 1.07 |

#### Convergence

At 300 K, as means over directions in W/(m K):

| Run | Wave vectors | Range of the constants (Å) | As particles | Between branches | Total |
| --- | --- | --- | --- | --- | --- |
| Main | 60 | 5.68 | 1.194 | 0.461 | 1.655 |
| Coarser mesh | 24 | 5.68 | 0.873 | 0.559 | 1.433 |
| Coarser mesh and shorter range | 24 | 4.66 | 0.902 | 0.564 | 1.465 |

The bar below also uses the test against r²SCAN+rVV10 that was made for the thermal expansion, in which the potential's harmonic forces were 0.99 times DFT's, and its anharmonic ones 0.99 times.

The runs' differences give an error bar on the mean at 300 K. Where the finer mesh gives more, what a mesh misses is taken to go as its spacing. The particle part goes as the harmonic constants to the power 3.5, over the square of the cubic ones, and the coherence roughly as the root of the harmonic ones. Scaling each set to match DFT's forces gives the last two rows.

| Source | Arithmetic | Change (W/(m K)) |
| --- | --- | --- |
| Mesh, carried on to an endless one | (1.655 − 1.433)/(∛(60/24) − 1) | 0.621 |
| Range of the constants | 1.465 − 1.433 | 0.032 |
| The potential against DFT, in the particle part | 1.194 × (0.99²/0.99^3.5 − 1) | 0.018 |
| The potential against DFT, in the coherence | 0.461 × (1/√0.99 − 1) | 0.002 |

The root of the sum of their squares is 0.622 W/(m K).

A finite mesh misses the longest sound waves, and relaxation times treat collisions that keep the crystal momentum as if they resisted the flow. Both tend to make the value too low, and leaving out four-phonon scattering and defects makes it too high.

### The polymorph's values

| T (K) | Mean over directions (W/(m K)) | Share from coherence between branches | Spread among orderings |
| --- | --- | --- | --- |
| 100 | 5.20 | 3% | 0.20 |
| 200 | 2.43 | 13% | 0.081 |
| 300 | 1.73 | 22% | 0.046 |
| 600 | 1.10 | 40% | 0.017 |
| 900 | 0.893 | 51% | 0.010 |

At 300 K the mean is 1.7 ± 0.4 W/(m K). That bar is the mean's alone, and covers the mesh and the range of the third-order constants, and the potential's difference from DFT. It doesn't cover the harmonic supercell's size, four-phonon scattering, the shift of frequencies with temperature or defects, which may matter more.

At 300 K ordering F1-8 conducts 2.01, 1.69 and 1.53 W/(m K) along its conventional axes a, b and c. Half of its particle part comes from mean free paths under 21 nm, and grains of 30 nm would bring the average over the orderings down to 1.19 W/(m K).

The error bar is the weighted mean of the orderings' own, which are 0.413 for ordering F1-8, 0.338 for ordering S5, 0.534 for ordering F1-200 and 0.622 for ordering F1-66. A screw axis or glide plane pairs bands on the zone's faces. Where the mesh has points there, their heat can be counted as coherence, so that share may be too high and the particle part too low. The total is hardly affected, but the figures for grains and free paths rest on the particle part. In ordering F1-200 a coarser mesh changes the value at 300 K by −12%, so it isn't converged to better than that. In ordering F1-66 a coarser mesh changes the value at 300 K by −13%, so it isn't converged to better than that. The potential has no spins, so magnetic order, its heat capacity and its coupling to the lattice are left out. In ordering F1-8 40% of the rms force at 600 K isn't harmonic, so its values at that temperature and above are rough. For Zn in ordering S5 43% of the rms force isn't harmonic at 600 K, so that element's motion is rough from there. For Zn in ordering F1-200 46% of the rms force isn't harmonic at 600 K, so that element's motion is rough from there. In ordering F1-66 41% of the rms force at 600 K isn't harmonic, so its values at that temperature and above are rough. No separate long-range electric term is added to the phonons, so the splitting of longitudinal from transverse optical modes is missing at Γ and rough near it. The values are for a perfect crystal, and assume that the phase survives at each temperature.



Further known sources of error: the mesh of k-points or wave vectors.

## Powder patterns and thermal motion of polymorph F1

DFT here is VASP in r²SCAN+rVV10.

The phonons here are calculated in the learned interatomic potential that was used for the structure search.

A powder pattern is how a laboratory would recognise the phase. The lines' places follow from the cell by Bragg's law, λ = 2d sin θ, and their strengths from the structure factor F = Σ f·exp(−2π² g·U·g)·exp(2πi g·r), summed over the atoms. Here g is the reciprocal vector of length 1/d, r an atom's place, U its tensor of mean square displacements, and f its scattering strength. For X-rays f starts at the atomic number and falls with sin θ/λ, and for neutrons it's a fixed length, which doesn't grow with the atomic number. Both come from standard tables for neutral, natural atoms. The wavelength is set to λ = 1.5406 Å (copper Kα₁) throughout.

Polymorph F1 is an ensemble of orderings. Patterns were simulated for ordering F1-8 (C2/m, 30 atoms), ordering S5 (P2_1/m, 30 atoms), ordering F1-200 (P1, 60 atoms) and ordering F1-66 (P1, 60 atoms), which stand for 67%, 17%, 12% and 4% of its weight at 300 K, each for itself and for any uncalculated orderings that are assigned to it. The drawn pattern is their sum with those weights. Each is a periodic ordering, so disorder within a crystal isn't included.

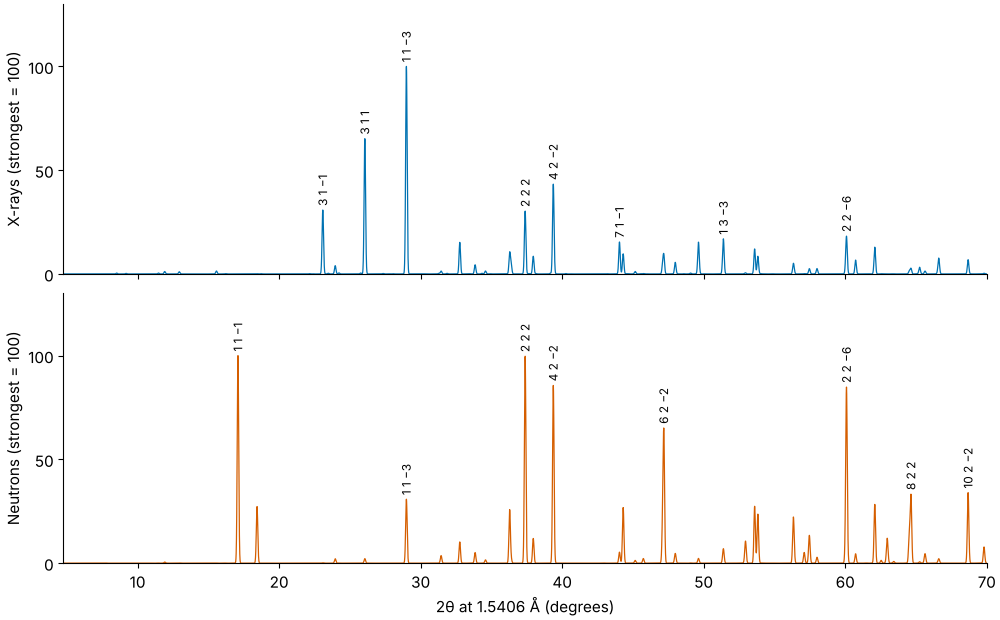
The calculated powder pattern of ordering F1-8, ordering S5, ordering F1-200 and ordering F1-66, added by their weights as separate crystallites, for X-rays (top) and neutrons (bottom). Lines are given a full width of 0.12°, and some strong peaks are labelled, in the conventional cell of ordering F1-8, by the reflection that adds the most at their top.

### Ordering F1-8

DFT's static cell, in C2/m, has a = 15.168, b = 6.105 and c = 10.572 Å, with α = 90.0°, β = 103.4° and γ = 90.0°. The thermal strain comes from the learned potential's phonons in twelve strained cells. To first order it is the elastic compliance times Σ E·γ/V, where E is a mode's energy with its zero-point part, γ its Grüneisen tensor and V the volume. At 300 K that gives 0.61%, 0.82% and 0.82% along a, b and c. The cell then has a = 15.262, b = 6.155 and c = 10.659 Å, with α = 90.0°, β = 103.5° and γ = 90.0°, which is 2.3% larger in volume. The fractional coordinates are left as DFT's.

#### Thermal motion

An atom of mass m has U = Σ E·e·e*/(m·ω²), averaged over the mesh's wave vectors and summed over the branches, where E is a mode's energy with its zero-point part and e the atom's part of its eigenvector. These come from the learned potential's harmonic phonons, on a mesh of 10×8×6. A finite mesh misses a little of the longest waves' motion. At 300 K the distinct sites have the following, in Å², with B = 8π²U for the mean.

| Element and Wyckoff letter | x | y | z | Least U | Middle | Greatest | Mean U | B |
| --- | --- | --- | --- | --- | --- | --- | --- | --- |
| F j | 0.5001 | 0.7454 | 0.7472 | 0.0075 | 0.0140 | 0.0173 | 0.0129 | 1.02 |
| F b | 0.5000 | 0.0000 | 0.0000 | 0.0078 | 0.0147 | 0.0185 | 0.0137 | 1.08 |
| F j | 0.6594 | 0.2873 | 0.6482 | 0.0093 | 0.0101 | 0.0153 | 0.0116 | 0.91 |
| F i | 0.6619 | 0.0000 | 0.3654 | 0.0095 | 0.0104 | 0.0156 | 0.0119 | 0.94 |
| F j | 0.8384 | 0.7155 | 0.8507 | 0.0096 | 0.0108 | 0.0156 | 0.0120 | 0.94 |
| F c | 0.5000 | 0.5000 | 0.5000 | 0.0074 | 0.0133 | 0.0162 | 0.0123 | 0.97 |
| F i | 0.6591 | 0.5000 | 0.8605 | 0.0093 | 0.0103 | 0.0152 | 0.0116 | 0.92 |
| Mg i | 0.5673 | 0.5000 | 0.6867 | 0.0068 | 0.0080 | 0.0081 | 0.0076 | 0.60 |
| Ni i | 0.7503 | 0.0000 | 0.2504 | 0.0060 | 0.0093 | 0.0093 | 0.0082 | 0.65 |
| Zn i | 0.9343 | 0.5000 | 0.8088 | 0.0066 | 0.0081 | 0.0082 | 0.0076 | 0.60 |
| Cs d | 0.5000 | 0.0000 | 0.5000 | 0.0097 | 0.0100 | 0.0183 | 0.0127 | 1.00 |
| Cs i | 0.8187 | 0.5000 | 0.1055 | 0.0120 | 0.0120 | 0.0140 | 0.0127 | 1.00 |
| Cs i | 0.8172 | 0.0000 | 0.6066 | 0.0117 | 0.0118 | 0.0135 | 0.0123 | 0.97 |
| Cs a | 0.5000 | 0.5000 | 0.0000 | 0.0102 | 0.0104 | 0.0188 | 0.0131 | 1.04 |

| T (K) | Mean U of F | Mean U of Mg | Mean U of Ni | Mean U of Zn | Mean U of Cs |
| --- | --- | --- | --- | --- | --- |
| 0 | 0.0041 | 0.0026 | 0.0018 | 0.0018 | 0.0018 |
| 100 | 0.0056 | 0.0036 | 0.0032 | 0.0030 | 0.0045 |
| 200 | 0.0086 | 0.0055 | 0.0056 | 0.0052 | 0.0085 |
| 300 | 0.0122 | 0.0076 | 0.0082 | 0.0076 | 0.0126 |
| 400 | 0.0158 | 0.0099 | 0.0108 | 0.0100 | 0.0168 |
| 600 | 0.0233 | 0.0145 | 0.0161 | 0.0149 | 0.0251 |
| 900 | 0.0346 | 0.0215 | 0.0240 | 0.0223 | 0.0376 |

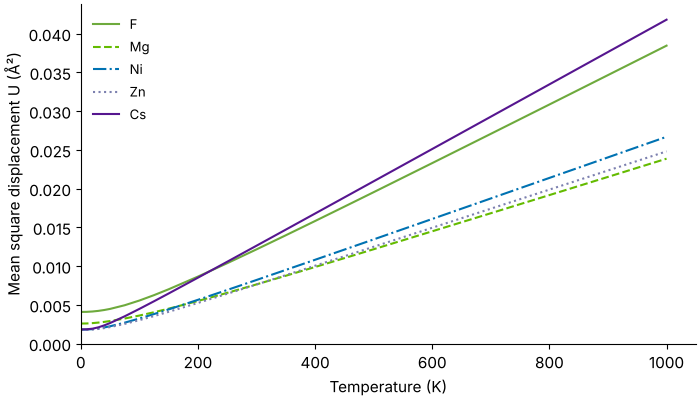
The harmonic mean square displacement along one direction in ordering F1-8, averaged over directions and over each element's atoms. What remains at 0 K is zero-point motion.

#### The strongest X-ray line, worked through

For 1 1 −3, d = 3.0771 Å, so 2θ = 28.99° and sin θ/λ = 0.1625 per Å. Each element's sum is over its atoms in the calculated cell of 30, and holds their phases and thermal factors.

| Element | f (electrons) | Sum, real part | Imaginary part |
| --- | --- | --- | --- |
| F | 7.35 | −5.119 | 0.000 |
| Mg | 9.28 | 1.965 | 0.000 |
| Ni | 23.50 | 1.962 | 0.000 |
| Zn | 25.65 | 1.964 | 0.000 |
| Cs | 46.45 | 5.860 | 0.000 |

Adding f times each sum gives |F| = 349.2 electrons. The line's strength is |F|² times the number of equivalent reflections, 4, times the Lorentz and polarisation factor (1 + cos²2θ)/(sin²θ·cos θ) = 29.1. Neutrons have the same form without the factor 1 + cos²2θ.

#### Lines

From 2θ = 3.1° to 70°, 103 distinct reflections reach 1% of the strongest for X-rays or for neutrons. Reflections that overlap are listed apart.

| h k l | d (Å) | 2θ (°) | Equivalents | X-ray F (electrons) | X-ray strength (strongest = 100) | Neutron F (fm) | Neutron strength (strongest = 100) |
| --- | --- | --- | --- | --- | --- | --- | --- |
| 2 0 0 | 7.4206 | 11.92 | 2 | 25.7 | 1.7 | 4.6 | 0.9 |
| 2 0 −1 | 6.8347 | 12.94 | 2 | 31.7 | 2.2 | 0.4 | 0.0 |
| 1 1 0 | 5.6853 | 15.57 | 4 | 31.3 | 2.9 | 0.4 | 0.0 |
| 1 1 −1 | 5.1837 | 17.09 | 4 | 1.4 | 0.0 | 48.1 | 97.8 |
| 0 0 2 | 5.1826 | 17.10 | 2 | 0.1 | 0.0 | 48.1 | 48.9 |
| 2 0 −2 | 4.8074 | 18.44 | 2 | 4.0 | 0.0 | 27.3 | 13.5 |
| 1 1 1 | 4.8070 | 18.44 | 4 | 2.3 | 0.0 | 27.3 | 27.2 |
| 3 1 −1 | 3.8497 | 23.08 | 4 | 150.9 | 30.2 | 0.9 | 0.0 |
| 2 0 2 | 3.8486 | 23.09 | 2 | 151.1 | 15.1 | 0.9 | 0.0 |
| 4 0 0 | 3.7103 | 23.96 | 2 | 98.5 | 5.9 | 17.2 | 3.2 |
| 1 1 2 | 3.6704 | 24.23 | 4 | 29.4 | 1.0 | 1.0 | 0.0 |
| 4 0 −2 | 3.4174 | 26.05 | 2 | 248.4 | 31.7 | 9.8 | 0.9 |
| 3 1 1 | 3.4168 | 26.06 | 4 | 249.6 | 64.1 | 9.9 | 1.8 |
| 0 2 0 | 3.0774 | 28.99 | 2 | 349.4 | 50.0 | 44.8 | 15.2 |
| 1 1 −3 | 3.0771 | 28.99 | 4 | 349.2 | 100.0 | 44.7 | 30.4 |
| 2 2 0 | 2.8427 | 31.45 | 4 | 31.5 | 0.7 | 12.2 | 1.9 |
| 3 1 −3 | 2.8426 | 31.45 | 4 | 30.5 | 0.6 | 12.2 | 1.9 |
| 1 1 3 | 2.8421 | 31.45 | 4 | 32.6 | 0.7 | 12.2 | 1.9 |
| 5 1 −1 | 2.7312 | 32.76 | 4 | 154.6 | 15.1 | 28.9 | 10.1 |
| 4 0 2 | 2.7306 | 32.77 | 2 | 153.4 | 7.4 | 28.8 | 5.0 |
| 0 2 2 | 2.6461 | 33.85 | 4 | 86.0 | 4.3 | 20.9 | 5.0 |
| 2 0 −4 | 2.6459 | 33.85 | 2 | 88.7 | 2.3 | 21.2 | 2.6 |
| 2 2 −2 | 2.5918 | 34.58 | 4 | 50.8 | 1.4 | 11.6 | 1.5 |
| 6 0 0 | 2.4735 | 36.29 | 2 | 241.4 | 14.7 | 86.2 | 37.2 |
| 6 0 −2 | 2.4670 | 36.39 | 2 | 96.7 | 2.3 | 13.5 | 0.9 |
| 5 1 1 | 2.4666 | 36.39 | 4 | 96.6 | 4.7 | 13.5 | 1.8 |
| 4 0 −4 | 2.4037 | 37.38 | 2 | 253.2 | 15.2 | 102.7 | 50.0 |
| 2 2 2 | 2.4035 | 37.39 | 4 | 253.5 | 30.4 | 102.7 | 100.0 |
| 5 1 −3 | 2.3688 | 37.95 | 4 | 98.4 | 4.4 | 25.7 | 6.1 |
| 4 2 0 | 2.3687 | 37.96 | 4 | 96.7 | 4.3 | 25.6 | 6.0 |
| 3 1 3 | 2.3682 | 37.96 | 4 | 95.0 | 4.1 | 25.5 | 6.0 |
| 4 2 −2 | 2.2868 | 39.37 | 4 | 320.0 | 43.2 | 98.6 | 84.0 |
| 2 0 4 | 2.2862 | 39.38 | 2 | 321.7 | 21.8 | 98.6 | 42.0 |
| 7 1 −1 | 2.0543 | 44.04 | 4 | 214.9 | 15.1 | 27.2 | 5.2 |
| 6 0 2 | 2.0540 | 44.05 | 2 | 216.3 | 7.7 | 27.3 | 2.6 |
| 6 0 −4 | 2.0428 | 44.31 | 2 | 174.5 | 4.9 | 61.8 | 13.4 |
| 4 2 2 | 2.0425 | 44.31 | 4 | 172.4 | 9.6 | 61.6 | 26.5 |
| 1 3 1 | 1.9824 | 45.73 | 4 | 16.9 | 0.1 | 13.3 | 1.2 |
| 3 1 −5 | 1.9823 | 45.73 | 4 | 19.7 | 0.1 | 13.0 | 1.1 |
| 0 2 4 | 1.9822 | 45.74 | 4 | 15.4 | 0.1 | 13.5 | 1.2 |
| 7 1 −3 | 1.9281 | 47.10 | 4 | 87.8 | 2.2 | 37.4 | 8.8 |
| 6 2 0 | 1.9280 | 47.10 | 4 | 86.9 | 2.1 | 37.4 | 8.8 |
| 5 1 3 | 1.9276 | 47.11 | 4 | 86.2 | 2.1 | 37.4 | 8.8 |
| 6 2 −2 | 1.9249 | 47.18 | 4 | 173.2 | 8.4 | 96.8 | 58.9 |
| 4 0 4 | 1.9243 | 47.19 | 2 | 173.1 | 4.2 | 96.9 | 29.5 |
| 3 3 −1 | 1.8944 | 47.99 | 4 | 102.7 | 2.8 | 19.0 | 2.2 |
| 4 2 −4 | 1.8943 | 47.99 | 4 | 102.7 | 2.8 | 18.9 | 2.2 |
| 1 1 5 | 1.8939 | 48.00 | 4 | 103.1 | 2.9 | 19.0 | 2.2 |
| 5 1 −5 | 1.8355 | 49.63 | 4 | 175.0 | 7.7 | 14.8 | 1.3 |
| 3 3 1 | 1.8354 | 49.63 | 4 | 177.1 | 7.8 | 14.5 | 1.2 |
| 2 2 4 | 1.8352 | 49.64 | 4 | 177.9 | 7.9 | 14.4 | 1.2 |
| 1 3 −3 | 1.7767 | 51.39 | 4 | 276.6 | 17.7 | 36.3 | 7.2 |
| 2 0 −6 | 1.7765 | 51.39 | 2 | 276.4 | 8.8 | 36.3 | 3.6 |
| 3 3 −3 | 1.7279 | 52.95 | 4 | 9.1 | 0.0 | 23.2 | 2.8 |
| 1 3 3 | 1.7278 | 52.95 | 4 | 50.9 | 0.6 | 40.0 | 8.3 |
| 4 0 −6 | 1.7278 | 52.95 | 2 | 47.9 | 0.2 | 39.5 | 4.0 |
| 0 0 6 | 1.7275 | 52.96 | 2 | 6.5 | 0.0 | 23.2 | 1.4 |
| 8 0 −4 | 1.7087 | 53.59 | 2 | 237.8 | 5.9 | 73.2 | 13.6 |
| 6 2 2 | 1.7084 | 53.60 | 4 | 240.3 | 12.1 | 73.2 | 27.3 |
| 6 2 −4 | 1.7020 | 53.82 | 4 | 146.2 | 4.4 | 48.7 | 12.0 |
| 5 3 −1 | 1.7019 | 53.82 | 4 | 145.4 | 4.4 | 48.8 | 12.0 |
| 3 1 5 | 1.7015 | 53.84 | 4 | 143.5 | 4.3 | 48.8 | 12.0 |
| 7 1 −5 | 1.6319 | 56.33 | 4 | 113.5 | 2.4 | 47.9 | 10.8 |
| 5 3 1 | 1.6318 | 56.34 | 4 | 113.6 | 2.4 | 48.1 | 10.9 |
| 4 2 4 | 1.6316 | 56.34 | 4 | 113.5 | 2.4 | 48.0 | 10.8 |
| 9 1 −1 | 1.6304 | 56.39 | 4 | 56.7 | 0.6 | 17.1 | 1.4 |
| 8 2 −2 | 1.6119 | 57.10 | 4 | 25.9 | 0.1 | 33.6 | 5.2 |
| 6 0 4 | 1.6114 | 57.11 | 2 | 28.1 | 0.1 | 33.6 | 2.6 |
| 6 0 −6 | 1.6025 | 57.46 | 2 | 108.7 | 1.1 | 55.6 | 7.0 |
| 3 3 3 | 1.6023 | 57.47 | 4 | 104.4 | 2.0 | 55.1 | 13.8 |
| 9 1 −3 | 1.5889 | 58.00 | 4 | 85.8 | 1.3 | 16.8 | 1.3 |
| 8 2 0 | 1.5888 | 58.00 | 4 | 85.7 | 1.3 | 16.8 | 1.3 |
| 7 1 3 | 1.5886 | 58.01 | 4 | 85.6 | 1.3 | 16.8 | 1.3 |
| 0 4 0 | 1.5387 | 60.08 | 2 | 346.6 | 9.7 | 145.2 | 44.8 |
| 2 2 −6 | 1.5385 | 60.09 | 4 | 346.3 | 19.4 | 145.1 | 89.5 |
| 10 0 −2 | 1.5239 | 60.73 | 2 | 205.3 | 3.3 | 32.9 | 2.3 |
| 9 1 1 | 1.5237 | 60.73 | 4 | 204.2 | 6.6 | 32.9 | 4.5 |
| 8 2 −4 | 1.4939 | 62.08 | 4 | 207.9 | 6.5 | 59.7 | 14.4 |
| 7 3 −1 | 1.4938 | 62.08 | 4 | 209.1 | 6.6 | 59.8 | 14.5 |
| 5 1 5 | 1.4934 | 62.10 | 4 | 211.1 | 6.7 | 59.7 | 14.4 |
| 10 0 0 | 1.4841 | 62.53 | 2 | 41.3 | 0.1 | 31.4 | 2.0 |
| 0 4 2 | 1.4751 | 62.96 | 4 | 11.7 | 0.0 | 40.2 | 6.4 |
| 1 3 −5 | 1.4750 | 62.97 | 4 | 10.8 | 0.0 | 40.3 | 6.4 |
| 3 1 −7 | 1.4749 | 62.97 | 4 | 14.6 | 0.0 | 39.9 | 6.3 |
| 7 3 −3 | 1.4431 | 64.52 | 4 | 68.2 | 0.6 | 49.4 | 9.3 |
| 8 0 −6 | 1.4431 | 64.52 | 2 | 79.9 | 0.4 | 35.2 | 2.4 |
| 5 3 3 | 1.4429 | 64.53 | 4 | 77.8 | 0.8 | 35.4 | 4.8 |
| 4 0 6 | 1.4427 | 64.54 | 2 | 66.4 | 0.3 | 49.3 | 4.7 |
| 10 0 −4 | 1.4408 | 64.64 | 2 | 136.1 | 1.3 | 89.9 | 15.4 |
| 8 2 2 | 1.4406 | 64.65 | 4 | 137.6 | 2.6 | 90.0 | 30.9 |
| 2 4 2 | 1.4287 | 65.25 | 4 | 113.1 | 1.7 | 10.0 | 0.4 |
| 5 1 −7 | 1.4287 | 65.25 | 4 | 112.8 | 1.7 | 9.9 | 0.4 |
| 1 3 5 | 1.4286 | 65.26 | 4 | 113.4 | 1.7 | 10.0 | 0.4 |
| 4 4 0 | 1.4213 | 65.63 | 4 | 74.5 | 0.7 | 25.7 | 2.5 |
| 6 2 −6 | 1.4213 | 65.63 | 4 | 77.1 | 0.8 | 25.9 | 2.5 |
| 2 2 6 | 1.4211 | 65.65 | 4 | 72.0 | 0.7 | 25.5 | 2.4 |
| 4 4 −2 | 1.4030 | 66.60 | 4 | 177.9 | 4.1 | 17.2 | 1.1 |
| 5 3 −5 | 1.4030 | 66.60 | 4 | 177.1 | 4.1 | 17.2 | 1.1 |
| 1 1 7 | 1.4027 | 66.62 | 4 | 179.8 | 4.2 | 17.2 | 1.1 |
| 10 2 −2 | 1.3656 | 68.67 | 4 | 239.8 | 7.0 | 98.8 | 34.2 |
| 8 0 4 | 1.3653 | 68.69 | 2 | 237.5 | 3.4 | 98.5 | 17.0 |
| 11 1 −1 | 1.3463 | 69.80 | 4 | 50.3 | 0.3 | 47.4 | 7.7 |
| 10 0 2 | 1.3461 | 69.81 | 2 | 50.0 | 0.1 | 47.4 | 3.9 |

### Ordering S5

DFT's static cell, in P2_1/m, has a = 8.177, b = 6.107 and c = 10.205 Å, with α = 90.0°, β = 110.8° and γ = 90.0°. The thermal strain comes from the learned potential's phonons in twelve strained cells. To first order it is the elastic compliance times Σ E·γ/V, where E is a mode's energy with its zero-point part, γ its Grüneisen tensor and V the volume. At 300 K that gives 0.64%, 0.83% and 0.70% along a, b and c. The cell then has a = 8.230, b = 6.158 and c = 10.277 Å, with α = 90.0°, β = 110.6° and γ = 90.0°, which is 2.3% larger in volume. The fractional coordinates are left as DFT's.

#### Thermal motion

An atom of mass m has U = Σ E·e·e*/(m·ω²), averaged over the mesh's wave vectors and summed over the branches, where E is a mode's energy with its zero-point part and e the atom's part of its eigenvector. These come from the learned potential's harmonic phonons, on a mesh of 10×8×6. A finite mesh misses a little of the longest waves' motion. At 300 K the distinct sites have the following, in Å², with B = 8π²U for the mean.

| Element and Wyckoff letter | x | y | z | Least U | Middle | Greatest | Mean U | B |
| --- | --- | --- | --- | --- | --- | --- | --- | --- |
| F e | 0.7542 | 0.2500 | 0.2551 | 0.0075 | 0.0139 | 0.0173 | 0.0129 | 1.02 |
| F b | 0.5000 | 0.5000 | 0.0000 | 0.0077 | 0.0144 | 0.0190 | 0.0137 | 1.08 |
| F e | 0.7755 | 0.7500 | 0.9511 | 0.0095 | 0.0108 | 0.0157 | 0.0120 | 0.95 |
| F f | 0.0585 | 0.4622 | 0.2409 | 0.0093 | 0.0102 | 0.0152 | 0.0116 | 0.91 |
| F f | 0.4398 | 0.0339 | 0.2643 | 0.0095 | 0.0104 | 0.0156 | 0.0118 | 0.93 |
| F c | 0.0000 | 0.0000 | 0.5000 | 0.0074 | 0.0135 | 0.0159 | 0.0123 | 0.97 |
| F e | 0.2713 | 0.2500 | 0.4537 | 0.0092 | 0.0100 | 0.0151 | 0.0114 | 0.90 |
| Mg e | 0.0078 | 0.2500 | 0.3749 | 0.0067 | 0.0080 | 0.0080 | 0.0076 | 0.60 |
| Ni e | 0.2496 | 0.2500 | 0.2516 | 0.0060 | 0.0092 | 0.0092 | 0.0081 | 0.64 |
| Zn e | 0.5026 | 0.7500 | 0.8694 | 0.0066 | 0.0081 | 0.0081 | 0.0076 | 0.60 |
| Cs e | 0.7493 | 0.7500 | 0.2480 | 0.0100 | 0.0100 | 0.0185 | 0.0128 | 1.01 |
| Cs e | 0.1740 | 0.7500 | 0.0380 | 0.0119 | 0.0120 | 0.0144 | 0.0128 | 1.01 |
| Cs e | 0.6736 | 0.2500 | 0.5381 | 0.0116 | 0.0117 | 0.0132 | 0.0122 | 0.96 |

| T (K) | Mean U of F | Mean U of Mg | Mean U of Ni | Mean U of Zn | Mean U of Cs |
| --- | --- | --- | --- | --- | --- |
| 0 | 0.0041 | 0.0026 | 0.0018 | 0.0017 | 0.0018 |
| 100 | 0.0055 | 0.0036 | 0.0032 | 0.0030 | 0.0045 |
| 200 | 0.0086 | 0.0055 | 0.0056 | 0.0052 | 0.0085 |
| 300 | 0.0121 | 0.0076 | 0.0081 | 0.0076 | 0.0126 |
| 400 | 0.0158 | 0.0098 | 0.0107 | 0.0100 | 0.0167 |
| 600 | 0.0232 | 0.0144 | 0.0160 | 0.0148 | 0.0250 |
| 900 | 0.0345 | 0.0214 | 0.0238 | 0.0222 | 0.0375 |

#### The strongest X-ray line, worked through

For 1 1 2, d = 3.0784 Å, so 2θ = 28.98° and sin θ/λ = 0.1624 per Å. Each element's sum is over its atoms in the calculated cell of 30, and holds their phases and thermal factors.

| Element | f (electrons) | Sum, real part | Imaginary part |
| --- | --- | --- | --- |
| F | 7.35 | 5.113 | 0.000 |
| Mg | 9.28 | −1.965 | 0.000 |
| Ni | 23.50 | −1.962 | 0.000 |
| Zn | 25.65 | −1.964 | 0.000 |
| Cs | 46.45 | −5.861 | 0.000 |

Adding f times each sum gives |F| = 349.3 electrons. The line's strength is |F|² times the number of equivalent reflections, 4, times the Lorentz and polarisation factor (1 + cos²2θ)/(sin²θ·cos θ) = 29.1. Neutrons have the same form without the factor 1 + cos²2θ.

#### Lines

From 2θ = 3.1° to 70°, 105 distinct reflections reach 1% of the strongest for X-rays or for neutrons. Reflections that overlap are listed apart.

| h k l | d (Å) | 2θ (°) | Equivalents | X-ray F (electrons) | X-ray strength (strongest = 100) | Neutron F (fm) | Neutron strength (strongest = 100) |
| --- | --- | --- | --- | --- | --- | --- | --- |
| 0 0 1 | 9.6168 | 9.19 | 2 | 22.8 | 2.3 | 1.1 | 0.1 |
| 1 0 0 | 7.7014 | 11.48 | 2 | 35.0 | 3.4 | 0.0 | 0.0 |
| 1 0 −1 | 7.4223 | 11.91 | 2 | 26.1 | 1.8 | 4.6 | 0.9 |
| 0 1 1 | 5.1857 | 17.09 | 4 | 0.4 | 0.0 | 48.2 | 97.9 |
| 1 0 1 | 5.1852 | 17.09 | 2 | 1.8 | 0.0 | 48.1 | 48.9 |
| 1 1 0 | 4.8094 | 18.43 | 4 | 3.2 | 0.0 | 27.3 | 27.1 |
| 0 0 2 | 4.8084 | 18.44 | 2 | 1.4 | 0.0 | 27.3 | 13.6 |
| 1 1 −1 | 4.7391 | 18.71 | 4 | 24.7 | 1.2 | 0.4 | 0.0 |
| 2 0 0 | 3.8507 | 23.08 | 2 | 150.9 | 15.1 | 0.8 | 0.0 |
| 1 1 −2 | 3.8506 | 23.08 | 4 | 151.0 | 30.2 | 0.8 | 0.0 |
| 0 1 2 | 3.7898 | 23.45 | 4 | 29.3 | 1.1 | 0.7 | 0.0 |
| 2 0 −2 | 3.7112 | 23.96 | 2 | 97.9 | 5.9 | 17.2 | 3.3 |
| 2 1 −1 | 3.4182 | 26.05 | 4 | 249.4 | 63.9 | 9.9 | 1.8 |
| 1 0 −3 | 3.4177 | 26.05 | 2 | 250.5 | 32.2 | 9.9 | 0.9 |
| 2 1 −2 | 3.1785 | 28.05 | 4 | 34.3 | 1.0 | 0.9 | 0.0 |
| 0 2 0 | 3.0788 | 28.98 | 2 | 349.4 | 50.0 | 44.8 | 15.2 |
| 1 1 2 | 3.0784 | 28.98 | 4 | 349.3 | 100.0 | 44.8 | 30.5 |
| 1 2 −1 | 2.8439 | 31.43 | 4 | 31.9 | 0.7 | 12.2 | 2.0 |
| 2 1 1 | 2.8436 | 31.43 | 4 | 30.7 | 0.7 | 12.2 | 1.9 |
| 0 1 3 | 2.8434 | 31.44 | 4 | 33.2 | 0.8 | 12.3 | 2.0 |
| 3 0 −1 | 2.7319 | 32.76 | 2 | 154.5 | 7.5 | 28.8 | 5.0 |
| 2 1 −3 | 2.7318 | 32.76 | 4 | 153.1 | 14.8 | 28.8 | 10.0 |
| 1 2 1 | 2.6473 | 33.83 | 4 | 87.7 | 4.5 | 21.1 | 5.1 |
| 1 0 3 | 2.6469 | 33.84 | 2 | 85.1 | 2.1 | 20.9 | 2.5 |
| 0 2 2 | 2.5928 | 34.57 | 4 | 48.4 | 1.3 | 11.4 | 1.4 |
| 3 0 −3 | 2.4741 | 36.28 | 2 | 240.6 | 14.6 | 86.1 | 37.1 |
| 3 1 −2 | 2.4675 | 36.38 | 4 | 96.4 | 4.7 | 13.5 | 1.8 |
| 2 0 −4 | 2.4672 | 36.39 | 2 | 96.1 | 2.3 | 13.4 | 0.9 |
| 2 2 0 | 2.4047 | 37.37 | 4 | 253.4 | 30.3 | 102.7 | 100.0 |
| 0 0 4 | 2.4042 | 37.37 | 2 | 253.5 | 15.2 | 102.6 | 49.9 |
| 2 2 −2 | 2.3695 | 37.94 | 4 | 96.1 | 4.2 | 25.5 | 6.0 |
| 3 1 0 | 2.3695 | 37.94 | 4 | 97.9 | 4.4 | 25.7 | 6.1 |
| 1 1 −4 | 2.3692 | 37.95 | 4 | 94.2 | 4.1 | 25.4 | 6.0 |
| 1 2 −3 | 2.2875 | 39.36 | 4 | 321.8 | 43.6 | 98.7 | 84.0 |
| 3 0 1 | 2.2875 | 39.36 | 2 | 319.7 | 21.5 | 98.6 | 41.9 |
| 4 0 −2 | 2.0548 | 44.03 | 2 | 215.7 | 7.6 | 27.2 | 2.6 |
| 3 1 −4 | 2.0547 | 44.04 | 4 | 217.1 | 15.4 | 27.3 | 5.3 |
| 3 2 −1 | 2.0434 | 44.29 | 4 | 173.4 | 9.7 | 61.6 | 26.6 |
| 1 0 −5 | 2.0431 | 44.30 | 2 | 170.9 | 4.7 | 61.4 | 13.2 |
| 1 3 0 | 1.9833 | 45.71 | 4 | 17.6 | 0.1 | 13.2 | 1.2 |
| 2 2 2 | 1.9831 | 45.71 | 4 | 19.3 | 0.1 | 13.0 | 1.1 |
| 1 1 4 | 1.9829 | 45.72 | 4 | 14.6 | 0.1 | 13.5 | 1.2 |
| 4 1 −1 | 1.9286 | 47.08 | 4 | 87.2 | 2.1 | 37.4 | 8.8 |
| 3 2 −3 | 1.9286 | 47.08 | 4 | 86.3 | 2.1 | 37.5 | 8.8 |
| 2 1 −5 | 1.9283 | 47.09 | 4 | 85.5 | 2.1 | 37.4 | 8.8 |
| 4 0 0 | 1.9254 | 47.17 | 2 | 173.0 | 4.2 | 96.8 | 29.4 |
| 2 2 −4 | 1.9253 | 47.17 | 4 | 172.7 | 8.4 | 96.8 | 58.8 |
| 1 3 −2 | 1.8951 | 47.97 | 4 | 102.8 | 2.9 | 19.0 | 2.2 |
| 3 1 2 | 1.8949 | 47.97 | 4 | 102.7 | 2.8 | 18.9 | 2.2 |
| 0 2 4 | 1.8949 | 47.97 | 4 | 102.9 | 2.9 | 19.1 | 2.2 |
| 2 3 −1 | 1.8362 | 49.61 | 4 | 176.9 | 7.8 | 14.6 | 1.2 |
| 3 2 1 | 1.8361 | 49.61 | 4 | 175.8 | 7.7 | 14.8 | 1.3 |
| 0 1 5 | 1.8359 | 49.62 | 4 | 178.6 | 8.0 | 14.4 | 1.2 |
| 1 3 2 | 1.7775 | 51.36 | 4 | 276.8 | 17.7 | 36.4 | 7.2 |
| 2 0 4 | 1.7772 | 51.37 | 2 | 276.3 | 8.8 | 36.2 | 3.6 |
| 2 3 1 | 1.7286 | 52.93 | 4 | 49.2 | 0.5 | 39.8 | 8.2 |
| 0 3 3 | 1.7286 | 52.93 | 4 | 7.0 | 0.0 | 23.3 | 2.8 |
| 3 0 3 | 1.7284 | 52.93 | 2 | 9.7 | 0.0 | 23.2 | 1.4 |
| 1 0 5 | 1.7283 | 52.94 | 2 | 52.7 | 0.3 | 40.2 | 4.2 |
| 4 2 −2 | 1.7091 | 53.58 | 4 | 239.9 | 12.1 | 73.3 | 27.3 |
| 2 0 −6 | 1.7088 | 53.59 | 2 | 242.3 | 6.2 | 73.3 | 13.7 |
| 2 3 −3 | 1.7025 | 53.80 | 4 | 144.3 | 4.3 | 48.8 | 12.0 |
| 4 1 1 | 1.7024 | 53.80 | 4 | 146.4 | 4.5 | 48.8 | 12.0 |
| 1 2 −5 | 1.7023 | 53.81 | 4 | 143.3 | 4.3 | 48.8 | 12.0 |
| 3 3 −2 | 1.6325 | 56.31 | 4 | 113.5 | 2.4 | 48.0 | 10.8 |
| 4 2 0 | 1.6324 | 56.31 | 4 | 113.5 | 2.4 | 48.0 | 10.8 |
| 1 1 −6 | 1.6322 | 56.32 | 4 | 112.9 | 2.4 | 48.0 | 10.8 |
| 4 1 −5 | 1.6307 | 56.38 | 4 | 57.7 | 0.6 | 17.0 | 1.4 |
| 5 0 −1 | 1.6123 | 57.08 | 2 | 25.8 | 0.1 | 33.5 | 2.6 |
| 3 2 −5 | 1.6122 | 57.08 | 4 | 28.1 | 0.1 | 33.5 | 5.2 |
| 3 3 0 | 1.6031 | 57.44 | 4 | 107.0 | 2.1 | 55.5 | 14.0 |
| 0 0 6 | 1.6028 | 57.45 | 2 | 102.1 | 0.9 | 54.8 | 6.8 |
| 5 1 −2 | 1.5893 | 57.98 | 4 | 86.0 | 1.3 | 16.9 | 1.3 |
| 4 2 −4 | 1.5893 | 57.98 | 4 | 85.8 | 1.3 | 16.9 | 1.3 |
| 3 1 −6 | 1.5891 | 57.99 | 4 | 85.5 | 1.3 | 16.8 | 1.3 |
| 0 4 0 | 1.5394 | 60.05 | 2 | 347.0 | 9.8 | 145.4 | 44.9 |
| 2 2 4 | 1.5392 | 60.06 | 4 | 346.4 | 19.4 | 145.1 | 89.4 |
| 5 1 −4 | 1.5242 | 60.71 | 4 | 203.8 | 6.6 | 32.9 | 4.5 |
| 4 0 −6 | 1.5241 | 60.72 | 2 | 202.3 | 3.2 | 32.7 | 2.2 |
| 3 3 −4 | 1.4943 | 62.06 | 4 | 210.9 | 6.7 | 59.8 | 14.5 |
| 5 1 0 | 1.4942 | 62.06 | 4 | 208.6 | 6.6 | 59.8 | 14.5 |
| 2 2 −6 | 1.4941 | 62.07 | 4 | 211.9 | 6.8 | 59.7 | 14.4 |
| 5 0 −5 | 1.4845 | 62.52 | 2 | 42.9 | 0.1 | 31.2 | 1.9 |
| 1 4 1 | 1.4757 | 62.93 | 4 | 12.8 | 0.0 | 40.3 | 6.4 |
| 2 3 3 | 1.4756 | 62.93 | 4 | 14.0 | 0.0 | 40.0 | 6.3 |
| 2 1 5 | 1.4755 | 62.94 | 4 | 10.1 | 0.0 | 40.2 | 6.4 |
| 4 3 −1 | 1.4436 | 64.50 | 4 | 78.7 | 0.9 | 35.4 | 4.8 |
| 5 0 1 | 1.4435 | 64.50 | 2 | 68.6 | 0.3 | 49.4 | 4.7 |
| 2 3 −5 | 1.4435 | 64.50 | 4 | 66.4 | 0.6 | 49.4 | 9.3 |
| 1 0 −7 | 1.4433 | 64.51 | 2 | 76.5 | 0.4 | 35.5 | 2.4 |
| 5 2 −3 | 1.4411 | 64.62 | 4 | 137.1 | 2.6 | 89.9 | 30.9 |
| 3 0 −7 | 1.4409 | 64.63 | 2 | 138.2 | 1.3 | 89.7 | 15.4 |
| 2 4 0 | 1.4294 | 65.22 | 4 | 112.9 | 1.7 | 9.9 | 0.4 |
| 3 3 2 | 1.4293 | 65.22 | 4 | 113.0 | 1.7 | 10.0 | 0.4 |
| 1 1 6 | 1.4291 | 65.23 | 4 | 113.6 | 1.7 | 10.2 | 0.4 |
| 2 4 −2 | 1.4219 | 65.60 | 4 | 74.3 | 0.7 | 25.9 | 2.5 |
| 4 2 2 | 1.4218 | 65.61 | 4 | 76.8 | 0.8 | 25.9 | 2.5 |
| 0 2 6 | 1.4217 | 65.62 | 4 | 71.3 | 0.7 | 25.6 | 2.4 |
| 1 4 −3 | 1.4036 | 66.57 | 4 | 179.3 | 4.2 | 17.2 | 1.1 |
| 0 3 5 | 1.4035 | 66.58 | 4 | 180.0 | 4.2 | 17.3 | 1.1 |
| 4 1 3 | 1.4035 | 66.58 | 4 | 176.9 | 4.1 | 17.3 | 1.1 |
| 6 0 −2 | 1.3659 | 68.66 | 2 | 239.7 | 3.5 | 98.8 | 17.1 |
| 4 2 −6 | 1.3659 | 68.66 | 4 | 237.0 | 6.8 | 98.5 | 34.0 |
| 6 0 −4 | 1.3466 | 69.78 | 2 | 50.2 | 0.1 | 47.4 | 3.9 |
| 5 1 −6 | 1.3466 | 69.79 | 4 | 49.7 | 0.3 | 47.3 | 7.7 |

### Ordering F1-200

DFT's static cell, in P1, has a = 8.173, b = 10.568 and c = 11.885 Å, with α = 81.5°, β = 72.2° and γ = 77.6°. The thermal strain comes from the learned potential's phonons in twelve strained cells. To first order it is the elastic compliance times Σ E·γ/V, where E is a mode's energy with its zero-point part, γ its Grüneisen tensor and V the volume. At 300 K that gives 0.65%, 0.83% and 0.74% along a, b and c. The cell then has a = 8.226, b = 10.655 and c = 11.973 Å, with α = 81.5°, β = 72.3° and γ = 77.5°, which is 2.3% larger in volume. The fractional coordinates are left as DFT's.

#### Thermal motion

An atom of mass m has U = Σ E·e·e*/(m·ω²), averaged over the mesh's wave vectors and summed over the branches, where E is a mode's energy with its zero-point part and e the atom's part of its eigenvector. These come from the learned potential's harmonic phonons, on a mesh of 8×6×6. A finite mesh misses a little of the longest waves' motion. At 300 K the distinct sites have the following, in Å², with B = 8π²U for the mean.

| Element and Wyckoff letter | x | y | z | Least U | Middle | Greatest | Mean U | B |
| --- | --- | --- | --- | --- | --- | --- | --- | --- |
| F a | 0.9963 | 0.9997 | 0.5026 | 0.0077 | 0.0139 | 0.0173 | 0.0129 | 1.02 |
| F a | 0.2520 | 0.9999 | 0.2468 | 0.0076 | 0.0139 | 0.0173 | 0.0129 | 1.02 |
| F a | 0.1240 | 0.2536 | 0.3744 | 0.0076 | 0.0142 | 0.0172 | 0.0130 | 1.03 |
| F a | 0.0306 | 0.8996 | 0.1507 | 0.0094 | 0.0102 | 0.0151 | 0.0116 | 0.91 |
| F a | 0.7418 | 0.8996 | 0.4398 | 0.0094 | 0.0102 | 0.0152 | 0.0116 | 0.92 |
| F a | 0.3875 | 0.6119 | 0.7960 | 0.0093 | 0.0106 | 0.0160 | 0.0120 | 0.94 |
| F a | 0.9698 | 0.1001 | 0.8481 | 0.0094 | 0.0101 | 0.0151 | 0.0115 | 0.91 |
| F a | 0.2588 | 0.1018 | 0.5635 | 0.0096 | 0.0106 | 0.0156 | 0.0120 | 0.94 |
| F a | 0.6163 | 0.3860 | 0.2065 | 0.0094 | 0.0108 | 0.0156 | 0.0119 | 0.94 |
| F a | 0.2463 | 0.4998 | 0.2520 | 0.0076 | 0.0140 | 0.0174 | 0.0130 | 1.03 |
| F a | 0.5008 | 0.4981 | 0.9998 | 0.0076 | 0.0141 | 0.0182 | 0.0133 | 1.05 |
| F a | 0.3748 | 0.7541 | 0.1246 | 0.0076 | 0.0141 | 0.0172 | 0.0130 | 1.02 |
| F a | 0.2776 | 0.3961 | 0.9040 | 0.0094 | 0.0107 | 0.0157 | 0.0119 | 0.94 |
| F a | 0.9912 | 0.3994 | 0.1886 | 0.0094 | 0.0103 | 0.0151 | 0.0116 | 0.92 |
| F a | 0.6344 | 0.1122 | 0.5459 | 0.0092 | 0.0101 | 0.0154 | 0.0116 | 0.91 |
| F a | 0.2252 | 0.6030 | 0.5959 | 0.0101 | 0.0110 | 0.0165 | 0.0125 | 0.99 |
| F a | 0.5087 | 0.6020 | 0.3144 | 0.0097 | 0.0106 | 0.0157 | 0.0120 | 0.95 |
| F a | 0.8648 | 0.8874 | 0.9547 | 0.0092 | 0.0101 | 0.0154 | 0.0115 | 0.91 |
| F a | 0.5003 | 0.9995 | 0.9992 | 0.0075 | 0.0135 | 0.0161 | 0.0124 | 0.98 |
| F a | 0.7487 | 0.9993 | 0.7507 | 0.0074 | 0.0135 | 0.0161 | 0.0124 | 0.98 |
| F a | 0.6249 | 0.2459 | 0.8751 | 0.0075 | 0.0138 | 0.0167 | 0.0127 | 1.00 |
| F a | 0.5282 | 0.8992 | 0.6520 | 0.0094 | 0.0101 | 0.0150 | 0.0115 | 0.91 |
| F a | 0.2423 | 0.8991 | 0.9380 | 0.0094 | 0.0101 | 0.0150 | 0.0115 | 0.91 |
| F a | 0.8851 | 0.6121 | 0.2951 | 0.0092 | 0.0102 | 0.0153 | 0.0116 | 0.91 |
| F a | 0.4753 | 0.1016 | 0.3479 | 0.0096 | 0.0108 | 0.0155 | 0.0120 | 0.94 |
| F a | 0.7578 | 0.0999 | 0.0608 | 0.0094 | 0.0102 | 0.0150 | 0.0115 | 0.91 |
| F a | 0.1157 | 0.3851 | 0.7042 | 0.0098 | 0.0110 | 0.0168 | 0.0125 | 0.99 |
| F a | 0.7496 | 0.4983 | 0.7504 | 0.0077 | 0.0141 | 0.0183 | 0.0134 | 1.06 |
| F a | 0.0013 | 0.4999 | 0.4968 | 0.0076 | 0.0140 | 0.0175 | 0.0131 | 1.03 |
| F a | 0.8740 | 0.7542 | 0.6250 | 0.0076 | 0.0142 | 0.0172 | 0.0130 | 1.02 |
| F a | 0.7789 | 0.3992 | 0.4017 | 0.0094 | 0.0102 | 0.0152 | 0.0116 | 0.92 |
| F a | 0.4947 | 0.3961 | 0.6871 | 0.0093 | 0.0107 | 0.0158 | 0.0119 | 0.94 |
| F a | 0.1356 | 0.1122 | 0.0440 | 0.0092 | 0.0102 | 0.0152 | 0.0115 | 0.91 |
| F a | 0.7247 | 0.6018 | 0.0983 | 0.0096 | 0.0107 | 0.0157 | 0.0120 | 0.95 |
| F a | 0.0068 | 0.6027 | 0.8138 | 0.0101 | 0.0110 | 0.0165 | 0.0125 | 0.99 |
| F a | 0.3668 | 0.8861 | 0.4556 | 0.0094 | 0.0108 | 0.0158 | 0.0120 | 0.95 |
| Zn a | 0.4719 | 0.5629 | 0.1587 | 0.0066 | 0.0081 | 0.0083 | 0.0077 | 0.60 |
| Mg a | 0.2756 | 0.9408 | 0.0893 | 0.0067 | 0.0080 | 0.0083 | 0.0077 | 0.61 |
| Mg a | 0.7248 | 0.0588 | 0.9083 | 0.0067 | 0.0080 | 0.0083 | 0.0077 | 0.60 |
| Ni a | 0.5221 | 0.4361 | 0.8408 | 0.0062 | 0.0075 | 0.0077 | 0.0071 | 0.56 |
| Ni a | 0.4996 | 0.0002 | 0.5001 | 0.0060 | 0.0092 | 0.0095 | 0.0082 | 0.65 |
| Ni a | 0.7493 | 0.5002 | 0.2503 | 0.0060 | 0.0092 | 0.0095 | 0.0082 | 0.65 |
| Ni a | 0.0000 | 0.9999 | 0.9994 | 0.0059 | 0.0090 | 0.0093 | 0.0081 | 0.64 |
| Zn a | 0.2490 | 0.4997 | 0.7498 | 0.0064 | 0.0111 | 0.0115 | 0.0097 | 0.76 |
| Mg a | 0.7717 | 0.9408 | 0.5931 | 0.0068 | 0.0080 | 0.0083 | 0.0077 | 0.61 |
| Zn a | 0.2223 | 0.0624 | 0.4074 | 0.0066 | 0.0080 | 0.0083 | 0.0077 | 0.61 |
| Mg a | 0.0228 | 0.4397 | 0.3407 | 0.0068 | 0.0080 | 0.0083 | 0.0077 | 0.61 |
| Zn a | 0.9730 | 0.5630 | 0.6561 | 0.0066 | 0.0082 | 0.0084 | 0.0077 | 0.61 |
| Cs a | 0.8534 | 0.1437 | 0.2837 | 0.0118 | 0.0122 | 0.0138 | 0.0126 | 1.00 |
| Cs a | 0.6257 | 0.7465 | 0.8755 | 0.0100 | 0.0102 | 0.0177 | 0.0126 | 1.00 |
| Cs a | 0.1485 | 0.8570 | 0.7160 | 0.0118 | 0.0121 | 0.0139 | 0.0126 | 1.00 |
| Cs a | 0.1030 | 0.6442 | 0.0350 | 0.0118 | 0.0122 | 0.0140 | 0.0127 | 1.00 |
| Cs a | 0.8753 | 0.2508 | 0.6260 | 0.0099 | 0.0103 | 0.0175 | 0.0125 | 0.99 |
| Cs a | 0.3992 | 0.3553 | 0.4651 | 0.0118 | 0.0120 | 0.0139 | 0.0126 | 0.99 |
| Cs a | 0.3512 | 0.1429 | 0.7843 | 0.0117 | 0.0118 | 0.0136 | 0.0124 | 0.98 |
| Cs a | 0.1259 | 0.7514 | 0.3750 | 0.0100 | 0.0102 | 0.0182 | 0.0128 | 1.01 |
| Cs a | 0.6495 | 0.8561 | 0.2166 | 0.0117 | 0.0121 | 0.0140 | 0.0126 | 1.00 |
| Cs a | 0.6046 | 0.6443 | 0.5344 | 0.0118 | 0.0122 | 0.0136 | 0.0125 | 0.99 |
| Cs a | 0.3768 | 0.2508 | 0.1247 | 0.0100 | 0.0102 | 0.0181 | 0.0127 | 1.01 |
| Cs a | 0.8929 | 0.3558 | 0.9658 | 0.0119 | 0.0123 | 0.0143 | 0.0128 | 1.01 |

| T (K) | Mean U of F | Mean U of Zn | Mean U of Mg | Mean U of Ni | Mean U of Cs |
| --- | --- | --- | --- | --- | --- |
| 0 | 0.0041 | 0.0018 | 0.0026 | 0.0018 | 0.0018 |
| 100 | 0.0056 | 0.0032 | 0.0036 | 0.0031 | 0.0045 |
| 200 | 0.0087 | 0.0056 | 0.0055 | 0.0055 | 0.0085 |
| 300 | 0.0122 | 0.0082 | 0.0077 | 0.0079 | 0.0126 |
| 400 | 0.0159 | 0.0108 | 0.0099 | 0.0104 | 0.0168 |
| 600 | 0.0234 | 0.0161 | 0.0146 | 0.0155 | 0.0251 |
| 900 | 0.0347 | 0.0240 | 0.0216 | 0.0231 | 0.0376 |

#### The strongest X-ray line, worked through

For 0 3 2, d = 3.0757 Å, so 2θ = 29.01° and sin θ/λ = 0.1626 per Å. Each element's sum is over its atoms in the calculated cell of 60, and holds their phases and thermal factors.

| Element | f (electrons) | Sum, real part | Imaginary part |
| --- | --- | --- | --- |
| F | 7.35 | −10.269 | 0.003 |
| Zn | 25.65 | 3.926 | 0.049 |
| Mg | 9.28 | 3.931 | 0.019 |
| Ni | 23.50 | 3.925 | −0.058 |
| Cs | 46.44 | 11.718 | 0.002 |

Adding f times each sum gives |F| = 698.1 electrons. The line's strength is |F|² times the number of equivalent reflections, 2, times the Lorentz and polarisation factor (1 + cos²2θ)/(sin²θ·cos θ) = 29.1. Neutrons have the same form without the factor 1 + cos²2θ.

#### Lines

From 2θ = 3.1° to 70°, 169 distinct reflections reach 1% of the strongest for X-rays or for neutrons. These are the 150 strongest. Reflections that overlap are listed apart.

| h k l | d (Å) | 2θ (°) | Equivalents | X-ray F (electrons) | X-ray strength (strongest = 100) | Neutron F (fm) | Neutron strength (strongest = 100) |
| --- | --- | --- | --- | --- | --- | --- | --- |
| 0 1 0 | 10.3625 | 8.53 | 2 | 32.0 | 2.6 | 2.1 | 0.2 |
| 1 0 1 | 7.4207 | 11.92 | 2 | 57.9 | 4.3 | 4.1 | 0.4 |
| 0 2 0 | 5.1813 | 17.10 | 2 | 25.5 | 0.4 | 94.6 | 99.5 |
| 0 1 2 | 5.1805 | 17.10 | 2 | 25.7 | 0.4 | 94.9 | 100.0 |
| 1 1 −1 | 5.1797 | 17.10 | 2 | 25.8 | 0.4 | 94.9 | 100.0 |
| 1 2 1 | 4.8054 | 18.45 | 2 | 33.8 | 0.6 | 50.7 | 24.6 |
| 0 1 −2 | 4.8049 | 18.45 | 2 | 34.2 | 0.6 | 50.3 | 24.2 |
| −1 1 1 | 4.8043 | 18.45 | 2 | 34.2 | 0.6 | 50.3 | 24.2 |
| 1 −2 1 | 3.8486 | 23.09 | 2 | 308.4 | 31.6 | 11.1 | 0.8 |
| 1 1 3 | 3.8485 | 23.09 | 2 | 308.7 | 31.6 | 11.0 | 0.8 |
| 2 1 0 | 3.8475 | 23.10 | 2 | 308.6 | 31.6 | 11.0 | 0.8 |
| 2 0 2 | 3.7103 | 23.96 | 2 | 195.3 | 11.7 | 27.8 | 4.5 |
| 1 −1 3 | 3.4165 | 26.06 | 2 | 493.5 | 62.8 | 28.1 | 3.9 |
| 2 2 2 | 3.4163 | 26.06 | 2 | 494.6 | 63.0 | 28.2 | 3.9 |
| 2 −1 0 | 3.4158 | 26.07 | 2 | 493.4 | 62.7 | 28.1 | 3.9 |
| 0 3 2 | 3.0757 | 29.01 | 2 | 698.1 | 100.0 | 89.3 | 31.9 |
| 1 3 −1 | 3.0755 | 29.01 | 2 | 698.0 | 100.0 | 89.3 | 31.9 |
| 1 0 −3 | 3.0749 | 29.02 | 2 | 697.8 | 99.9 | 89.2 | 31.9 |
| 2 1 4 | 2.7308 | 32.77 | 2 | 309.6 | 15.1 | 55.9 | 9.9 |
| 2 −2 2 | 2.7308 | 32.77 | 2 | 311.0 | 15.3 | 56.2 | 10.0 |
| 3 1 1 | 2.7303 | 32.78 | 2 | 309.4 | 15.1 | 55.9 | 9.9 |
| 1 4 1 | 2.6449 | 33.86 | 2 | 172.0 | 4.3 | 42.9 | 5.5 |
| −1 2 3 | 2.6443 | 33.87 | 2 | 174.4 | 4.5 | 43.2 | 5.6 |
| 1 2 −3 | 2.6443 | 33.87 | 2 | 174.6 | 4.5 | 43.3 | 5.6 |
| 0 4 0 | 2.5906 | 34.60 | 2 | 107.0 | 1.6 | 28.5 | 2.3 |
| 0 2 4 | 2.5902 | 34.60 | 2 | 103.1 | 1.5 | 27.7 | 2.2 |
| 2 2 −2 | 2.5899 | 34.61 | 2 | 102.9 | 1.5 | 27.6 | 2.2 |
| 3 0 3 | 2.4736 | 36.29 | 2 | 486.8 | 30.0 | 173.0 | 78.9 |
| 2 −1 4 | 2.4667 | 36.39 | 2 | 199.3 | 5.0 | 27.6 | 2.0 |
| 3 2 3 | 2.4665 | 36.40 | 2 | 199.4 | 5.0 | 27.6 | 2.0 |
| 3 −1 1 | 2.4662 | 36.40 | 2 | 199.5 | 5.0 | 27.6 | 2.0 |
| 2 4 2 | 2.4027 | 37.40 | 2 | 514.3 | 31.3 | 197.5 | 97.3 |
| 0 2 −4 | 2.4025 | 37.40 | 2 | 513.8 | 31.2 | 197.4 | 97.3 |
| −2 2 2 | 2.4022 | 37.41 | 2 | 513.8 | 31.2 | 197.4 | 97.2 |
| 1 −3 3 | 2.3680 | 37.97 | 2 | 196.2 | 4.4 | 46.3 | 5.2 |
| 2 3 4 | 2.3680 | 37.97 | 2 | 192.3 | 4.2 | 45.4 | 5.0 |
| 1 0 5 | 2.3679 | 37.97 | 2 | 194.3 | 4.3 | 45.8 | 5.1 |
| 2 −3 0 | 2.3678 | 37.97 | 2 | 196.0 | 4.4 | 46.2 | 5.2 |
| 3 3 1 | 2.3676 | 37.97 | 2 | 192.0 | 4.2 | 45.2 | 5.0 |
| 3 0 −1 | 2.3673 | 37.98 | 2 | 194.0 | 4.3 | 45.8 | 5.1 |
| 1 −4 1 | 2.2859 | 39.39 | 2 | 634.0 | 42.4 | 204.0 | 94.6 |
| 1 2 5 | 2.2858 | 39.39 | 2 | 636.4 | 42.7 | 204.7 | 95.2 |
| 3 2 −1 | 2.2852 | 39.40 | 2 | 636.2 | 42.7 | 204.7 | 95.2 |
| 3 1 5 | 2.0542 | 44.05 | 2 | 430.2 | 15.2 | 51.9 | 5.0 |
| 3 −2 3 | 2.0541 | 44.05 | 2 | 428.5 | 15.1 | 51.5 | 4.9 |
| 4 1 2 | 2.0538 | 44.06 | 2 | 430.1 | 15.2 | 52.0 | 5.0 |
| 1 −2 5 | 2.0420 | 44.32 | 2 | 347.6 | 9.8 | 120.8 | 26.9 |
| 3 4 3 | 2.0420 | 44.32 | 2 | 345.0 | 9.6 | 120.4 | 26.7 |
| −3 2 1 | 2.0417 | 44.33 | 2 | 347.2 | 9.8 | 120.8 | 26.9 |
| 2 −3 4 | 1.9277 | 47.11 | 2 | 180.2 | 2.3 | 73.5 | 9.0 |
| 3 3 5 | 1.9276 | 47.11 | 2 | 178.3 | 2.2 | 74.1 | 9.1 |
| 2 0 6 | 1.9276 | 47.11 | 2 | 179.2 | 2.3 | 73.8 | 9.0 |
| 3 −3 1 | 1.9275 | 47.11 | 2 | 180.0 | 2.3 | 73.6 | 9.0 |
| 4 3 2 | 1.9273 | 47.12 | 2 | 178.0 | 2.2 | 74.1 | 9.1 |
| 4 0 0 | 1.9271 | 47.12 | 2 | 178.8 | 2.3 | 73.9 | 9.1 |
| 2 −4 2 | 1.9243 | 47.19 | 2 | 353.7 | 8.8 | 196.2 | 63.7 |
| 2 2 6 | 1.9242 | 47.20 | 2 | 353.5 | 8.8 | 196.0 | 63.6 |
| 4 2 0 | 1.9238 | 47.21 | 2 | 353.5 | 8.8 | 196.0 | 63.5 |
| 0 5 −2 | 1.8935 | 48.01 | 2 | 211.6 | 3.0 | 46.1 | 3.4 |
| −1 5 1 | 1.8934 | 48.01 | 2 | 211.6 | 3.0 | 46.2 | 3.4 |
| 1 4 5 | 1.8934 | 48.01 | 2 | 212.1 | 3.0 | 46.3 | 3.4 |
| 0 1 6 | 1.8932 | 48.02 | 2 | 211.8 | 3.0 | 46.2 | 3.4 |
| 3 4 −1 | 1.8931 | 48.02 | 2 | 211.8 | 3.0 | 46.4 | 3.5 |
| 3 1 −3 | 1.8928 | 48.03 | 2 | 211.8 | 3.0 | 46.1 | 3.4 |
| 2 5 4 | 1.8347 | 49.65 | 2 | 351.0 | 7.7 | 20.7 | 0.7 |
| 0 4 −4 | 1.8346 | 49.65 | 2 | 347.9 | 7.6 | 21.6 | 0.7 |
| 3 5 1 | 1.8345 | 49.66 | 2 | 351.0 | 7.7 | 20.6 | 0.6 |
| −2 4 2 | 1.8345 | 49.66 | 2 | 348.0 | 7.6 | 21.5 | 0.7 |
| 0 1 −6 | 1.8344 | 49.66 | 2 | 349.1 | 7.6 | 21.0 | 0.7 |
| −3 1 3 | 1.8341 | 49.67 | 2 | 348.9 | 7.6 | 21.1 | 0.7 |
| 1 6 1 | 1.7758 | 51.41 | 2 | 552.6 | 17.7 | 72.6 | 7.5 |
| −1 3 5 | 1.7755 | 51.42 | 2 | 552.6 | 17.7 | 72.9 | 7.6 |
| 2 3 −4 | 1.7754 | 51.43 | 2 | 552.5 | 17.6 | 72.9 | 7.6 |
| 0 6 0 | 1.7271 | 52.98 | 2 | 23.1 | 0.0 | 53.6 | 3.9 |
| 2 6 2 | 1.7270 | 52.98 | 2 | 106.3 | 0.6 | 72.7 | 7.2 |
| 0 3 6 | 1.7268 | 52.98 | 2 | 22.3 | 0.0 | 53.1 | 3.8 |
| 1 3 −5 | 1.7268 | 52.99 | 2 | 102.2 | 0.6 | 71.6 | 7.0 |
| −2 3 4 | 1.7267 | 52.99 | 2 | 102.4 | 0.6 | 71.6 | 7.0 |
| 3 3 −3 | 1.7266 | 52.99 | 2 | 22.6 | 0.0 | 53.0 | 3.8 |
| 2 −2 6 | 1.7082 | 53.61 | 2 | 473.7 | 11.8 | 140.2 | 26.3 |
| 4 4 4 | 1.7081 | 53.61 | 2 | 476.9 | 12.0 | 141.3 | 26.7 |
| 4 −2 0 | 1.7079 | 53.62 | 2 | 473.5 | 11.8 | 140.2 | 26.3 |
| 1 −5 3 | 1.7013 | 53.84 | 2 | 293.5 | 4.5 | 96.8 | 12.4 |
| 2 4 6 | 1.7013 | 53.84 | 2 | 289.7 | 4.4 | 95.9 | 12.2 |
| 2 −5 0 | 1.7012 | 53.85 | 2 | 293.3 | 4.5 | 96.7 | 12.4 |
| 1 1 7 | 1.7011 | 53.85 | 2 | 290.7 | 4.4 | 96.1 | 12.3 |
| 4 4 0 | 1.7009 | 53.86 | 2 | 289.2 | 4.4 | 95.8 | 12.2 |
| 4 1 −2 | 1.7007 | 53.86 | 2 | 290.0 | 4.4 | 96.0 | 12.2 |
| 3 5 5 | 1.6313 | 56.35 | 2 | 231.1 | 2.5 | 95.6 | 11.3 |
| 1 −4 5 | 1.6313 | 56.35 | 2 | 230.7 | 2.5 | 95.4 | 11.2 |
| 1 −1 7 | 1.6312 | 56.36 | 2 | 230.7 | 2.5 | 95.3 | 11.2 |
| 4 5 2 | 1.6312 | 56.36 | 2 | 230.9 | 2.5 | 95.5 | 11.3 |
| −3 4 1 | 1.6311 | 56.36 | 2 | 230.8 | 2.5 | 95.4 | 11.2 |
| −4 1 2 | 1.6308 | 56.37 | 2 | 230.8 | 2.5 | 95.3 | 11.2 |
| 3 −4 3 | 1.6115 | 57.11 | 2 | 63.6 | 0.2 | 62.3 | 4.7 |
| 3 2 7 | 1.6115 | 57.11 | 2 | 66.1 | 0.2 | 62.8 | 4.8 |
| 5 2 1 | 1.6111 | 57.12 | 2 | 66.4 | 0.2 | 62.8 | 4.8 |
| 3 6 3 | 1.6018 | 57.49 | 2 | 207.9 | 1.9 | 103.2 | 12.8 |
| 0 3 −6 | 1.6016 | 57.49 | 2 | 212.8 | 2.0 | 104.5 | 13.1 |
| −3 3 3 | 1.6014 | 57.50 | 2 | 212.3 | 2.0 | 104.3 | 13.0 |
| 3 −3 5 | 1.5887 | 58.01 | 2 | 165.7 | 1.2 | 42.8 | 2.2 |
| 3 0 7 | 1.5886 | 58.01 | 2 | 165.1 | 1.2 | 42.5 | 2.1 |
| 4 3 6 | 1.5886 | 58.01 | 2 | 164.8 | 1.2 | 42.5 | 2.1 |
| 4 −3 2 | 1.5885 | 58.01 | 2 | 165.5 | 1.2 | 42.7 | 2.2 |
| 5 3 3 | 1.5884 | 58.02 | 2 | 164.4 | 1.2 | 42.3 | 2.1 |
| 5 0 1 | 1.5883 | 58.02 | 2 | 164.8 | 1.2 | 42.5 | 2.1 |
| 0 6 4 | 1.5378 | 60.12 | 2 | 692.5 | 19.5 | 290.9 | 94.7 |
| 2 6 −2 | 1.5378 | 60.12 | 2 | 692.3 | 19.5 | 290.8 | 94.6 |
| 2 0 −6 | 1.5375 | 60.13 | 2 | 691.9 | 19.4 | 290.7 | 94.5 |
| 4 −1 6 | 1.5238 | 60.73 | 2 | 415.4 | 6.8 | 61.0 | 4.1 |
| 5 2 5 | 1.5237 | 60.74 | 2 | 413.7 | 6.8 | 60.5 | 4.0 |
| 5 −1 3 | 1.5236 | 60.74 | 2 | 414.9 | 6.8 | 60.9 | 4.1 |
| 2 −5 4 | 1.4934 | 62.10 | 2 | 414.5 | 6.5 | 115.8 | 14.3 |
| 3 4 7 | 1.4934 | 62.10 | 2 | 418.2 | 6.6 | 116.5 | 14.5 |
| 3 −5 1 | 1.4933 | 62.11 | 2 | 414.5 | 6.5 | 115.8 | 14.3 |
| 2 1 8 | 1.4933 | 62.11 | 2 | 416.9 | 6.6 | 116.2 | 14.4 |
| 5 4 1 | 1.4931 | 62.12 | 2 | 418.0 | 6.6 | 116.5 | 14.5 |
| 5 1 −1 | 1.4929 | 62.12 | 2 | 416.4 | 6.5 | 116.0 | 14.3 |
| 5 0 5 | 1.4841 | 62.53 | 2 | 73.7 | 0.2 | 63.2 | 4.2 |
| 1 7 3 | 1.4743 | 63.00 | 2 | 28.4 | 0.0 | 79.9 | 6.7 |
| 2 7 0 | 1.4743 | 63.00 | 2 | 28.2 | 0.0 | 80.1 | 6.7 |
| −1 5 5 | 1.4741 | 63.01 | 2 | 31.4 | 0.0 | 78.7 | 6.5 |
| 2 5 −4 | 1.4741 | 63.01 | 2 | 31.6 | 0.0 | 78.4 | 6.4 |
| −2 2 6 | 1.4739 | 63.02 | 2 | 30.6 | 0.0 | 78.9 | 6.5 |
| 2 2 −6 | 1.4739 | 63.02 | 2 | 30.7 | 0.0 | 79.0 | 6.5 |
| 2 −6 2 | 1.4426 | 64.55 | 2 | 140.4 | 0.7 | 98.1 | 9.7 |
| 4 6 4 | 1.4425 | 64.55 | 2 | 160.5 | 0.9 | 69.3 | 4.8 |
| 2 3 8 | 1.4425 | 64.55 | 2 | 138.6 | 0.7 | 98.4 | 9.8 |
| 1 −3 7 | 1.4425 | 64.55 | 2 | 163.3 | 0.9 | 68.1 | 4.7 |
| −4 3 2 | 1.4423 | 64.57 | 2 | 162.8 | 0.9 | 68.2 | 4.7 |
| 5 3 −1 | 1.4422 | 64.57 | 2 | 138.1 | 0.7 | 98.4 | 9.8 |
| 3 −2 7 | 1.4405 | 64.65 | 2 | 280.0 | 2.7 | 190.6 | 36.5 |
| 5 4 5 | 1.4404 | 64.66 | 2 | 281.8 | 2.7 | 191.1 | 36.7 |
| 5 −2 1 | 1.4403 | 64.67 | 2 | 280.0 | 2.7 | 190.6 | 36.5 |
| 0 6 −4 | 1.4207 | 65.67 | 2 | 150.4 | 0.8 | 45.6 | 2.0 |
| −2 6 2 | 1.4206 | 65.67 | 2 | 150.2 | 0.8 | 45.6 | 2.0 |
| 0 0 8 | 1.4205 | 65.68 | 2 | 148.0 | 0.7 | 45.0 | 2.0 |
| 4 0 −4 | 1.4202 | 65.69 | 2 | 147.5 | 0.7 | 44.9 | 2.0 |
| 0 7 −2 | 1.4024 | 66.64 | 2 | 350.7 | 4.0 | 41.6 | 1.7 |
| −1 7 1 | 1.4024 | 66.64 | 2 | 350.6 | 4.0 | 41.6 | 1.7 |
| 1 5 7 | 1.4023 | 66.64 | 2 | 353.6 | 4.1 | 42.1 | 1.7 |
| 0 2 8 | 1.4022 | 66.65 | 2 | 352.6 | 4.0 | 41.8 | 1.7 |
| 4 5 −2 | 1.4021 | 66.65 | 2 | 353.1 | 4.0 | 41.9 | 1.7 |
| 4 2 −4 | 1.4019 | 66.66 | 2 | 352.4 | 4.0 | 41.9 | 1.7 |
| 4 2 8 | 1.3654 | 68.69 | 2 | 479.8 | 7.0 | 189.0 | 33.0 |
| 4 −4 4 | 1.3654 | 68.69 | 2 | 481.8 | 7.1 | 189.3 | 33.1 |
| 6 2 2 | 1.3651 | 68.70 | 2 | 479.0 | 7.0 | 188.9 | 33.0 |
| 5 1 7 | 1.3463 | 69.80 | 2 | 94.8 | 0.3 | 92.9 | 7.8 |
| 5 −2 5 | 1.3462 | 69.81 | 2 | 95.1 | 0.3 | 93.0 | 7.8 |
| 6 1 4 | 1.3461 | 69.81 | 2 | 94.9 | 0.3 | 92.8 | 7.8 |

### Ordering F1-66

DFT's static cell, in P1, has a = 8.173, b = 10.586 and c = 11.898 Å, with α = 81.5°, β = 72.4° and γ = 77.5°. The thermal strain comes from the learned potential's phonons in twelve strained cells. To first order it is the elastic compliance times Σ E·γ/V, where E is a mode's energy with its zero-point part, γ its Grüneisen tensor and V the volume. At 300 K that gives 0.65%, 0.82% and 0.74% along a, b and c. The cell then has a = 8.226, b = 10.673 and c = 11.986 Å, with α = 81.5°, β = 72.5° and γ = 77.5°, which is 2.3% larger in volume. The fractional coordinates are left as DFT's.

#### Thermal motion

An atom of mass m has U = Σ E·e·e*/(m·ω²), averaged over the mesh's wave vectors and summed over the branches, where E is a mode's energy with its zero-point part and e the atom's part of its eigenvector. These come from the learned potential's harmonic phonons, on a mesh of 8×6×6. A finite mesh misses a little of the longest waves' motion. At 300 K the distinct sites have the following, in Å², with B = 8π²U for the mean.

| Element and Wyckoff letter | x | y | z | Least U | Middle | Greatest | Mean U | B |
| --- | --- | --- | --- | --- | --- | --- | --- | --- |
| F a | 0.9976 | 0.9964 | 0.5025 | 0.0077 | 0.0141 | 0.0173 | 0.0130 | 1.03 |
| F a | 0.2516 | 0.9987 | 0.2474 | 0.0076 | 0.0143 | 0.0172 | 0.0130 | 1.03 |
| F a | 0.1232 | 0.2497 | 0.3757 | 0.0078 | 0.0151 | 0.0183 | 0.0137 | 1.08 |
| F a | 0.0300 | 0.8992 | 0.1510 | 0.0094 | 0.0101 | 0.0153 | 0.0116 | 0.92 |
| F a | 0.7418 | 0.8980 | 0.4394 | 0.0094 | 0.0101 | 0.0152 | 0.0116 | 0.91 |
| F a | 0.3849 | 0.6133 | 0.7941 | 0.0090 | 0.0101 | 0.0151 | 0.0114 | 0.90 |
| F a | 0.9753 | 0.1006 | 0.8473 | 0.0097 | 0.0108 | 0.0154 | 0.0120 | 0.94 |
| F a | 0.2592 | 0.1003 | 0.5639 | 0.0097 | 0.0108 | 0.0155 | 0.0120 | 0.95 |
| F a | 0.6194 | 0.3873 | 0.2064 | 0.0095 | 0.0109 | 0.0162 | 0.0122 | 0.96 |
| F a | 0.2494 | 0.5010 | 0.2504 | 0.0079 | 0.0145 | 0.0187 | 0.0137 | 1.08 |
| F a | 0.5022 | 0.5001 | 0.9984 | 0.0076 | 0.0143 | 0.0180 | 0.0133 | 1.05 |
| F a | 0.3754 | 0.7540 | 0.1247 | 0.0076 | 0.0141 | 0.0173 | 0.0130 | 1.02 |
| F a | 0.2786 | 0.3991 | 0.9010 | 0.0093 | 0.0102 | 0.0150 | 0.0115 | 0.91 |
| F a | 0.9865 | 0.4003 | 0.1872 | 0.0098 | 0.0109 | 0.0160 | 0.0122 | 0.97 |
| F a | 0.6361 | 0.1101 | 0.5458 | 0.0093 | 0.0104 | 0.0155 | 0.0117 | 0.92 |
| F a | 0.2196 | 0.6015 | 0.5987 | 0.0094 | 0.0101 | 0.0154 | 0.0116 | 0.92 |
| F a | 0.5128 | 0.6010 | 0.3133 | 0.0098 | 0.0105 | 0.0162 | 0.0122 | 0.96 |
| F a | 0.8681 | 0.8850 | 0.9558 | 0.0095 | 0.0106 | 0.0159 | 0.0120 | 0.95 |
| F a | 0.4972 | 0.9990 | 0.0017 | 0.0076 | 0.0143 | 0.0173 | 0.0131 | 1.03 |
| F a | 0.7521 | 0.9967 | 0.7478 | 0.0076 | 0.0141 | 0.0174 | 0.0130 | 1.03 |
| F a | 0.6252 | 0.2508 | 0.8739 | 0.0076 | 0.0147 | 0.0178 | 0.0134 | 1.06 |
| F a | 0.5292 | 0.8980 | 0.6519 | 0.0095 | 0.0101 | 0.0152 | 0.0116 | 0.92 |
| F a | 0.2425 | 0.8993 | 0.9386 | 0.0094 | 0.0102 | 0.0153 | 0.0116 | 0.92 |
| F a | 0.8792 | 0.6143 | 0.2938 | 0.0095 | 0.0105 | 0.0162 | 0.0121 | 0.95 |
| F a | 0.4746 | 0.1009 | 0.3486 | 0.0097 | 0.0108 | 0.0155 | 0.0120 | 0.95 |
| F a | 0.7597 | 0.1011 | 0.0630 | 0.0097 | 0.0108 | 0.0154 | 0.0120 | 0.95 |
| F a | 0.1138 | 0.3895 | 0.7046 | 0.0092 | 0.0103 | 0.0153 | 0.0116 | 0.92 |
| F a | 0.7515 | 0.5016 | 0.7484 | 0.0075 | 0.0138 | 0.0166 | 0.0126 | 1.00 |
| F a | 0.9960 | 0.5026 | 0.5031 | 0.0076 | 0.0141 | 0.0172 | 0.0130 | 1.02 |
| F a | 0.8746 | 0.7496 | 0.6254 | 0.0075 | 0.0137 | 0.0160 | 0.0124 | 0.98 |
| F a | 0.7713 | 0.4004 | 0.4008 | 0.0098 | 0.0106 | 0.0159 | 0.0121 | 0.96 |
| F a | 0.4915 | 0.3992 | 0.6867 | 0.0092 | 0.0101 | 0.0150 | 0.0114 | 0.90 |
| F a | 0.1356 | 0.1120 | 0.0446 | 0.0093 | 0.0103 | 0.0155 | 0.0117 | 0.92 |
| F a | 0.7277 | 0.6010 | 0.0997 | 0.0097 | 0.0106 | 0.0161 | 0.0121 | 0.96 |
| F a | 0.0085 | 0.6014 | 0.8112 | 0.0094 | 0.0101 | 0.0153 | 0.0116 | 0.91 |
| F a | 0.3677 | 0.8848 | 0.4560 | 0.0095 | 0.0104 | 0.0160 | 0.0120 | 0.94 |
| Zn a | 0.4752 | 0.5634 | 0.1574 | 0.0066 | 0.0082 | 0.0084 | 0.0077 | 0.61 |
| Mg a | 0.2734 | 0.9400 | 0.0907 | 0.0068 | 0.0081 | 0.0083 | 0.0077 | 0.61 |
| Zn a | 0.7232 | 0.0597 | 0.9074 | 0.0066 | 0.0081 | 0.0084 | 0.0077 | 0.61 |
| Ni a | 0.5230 | 0.4403 | 0.8388 | 0.0061 | 0.0073 | 0.0077 | 0.0070 | 0.56 |
| Ni a | 0.5002 | 0.9994 | 0.5005 | 0.0060 | 0.0092 | 0.0096 | 0.0083 | 0.65 |
| Mg a | 0.7497 | 0.5004 | 0.2499 | 0.0066 | 0.0102 | 0.0105 | 0.0091 | 0.72 |
| Ni a | 0.0003 | 0.0001 | 0.9996 | 0.0060 | 0.0093 | 0.0095 | 0.0083 | 0.65 |
| Ni a | 0.2492 | 0.5005 | 0.7493 | 0.0060 | 0.0091 | 0.0093 | 0.0081 | 0.64 |
| Mg a | 0.7740 | 0.9363 | 0.5917 | 0.0068 | 0.0081 | 0.0083 | 0.0077 | 0.61 |
| Zn a | 0.2230 | 0.0589 | 0.4081 | 0.0066 | 0.0081 | 0.0084 | 0.0077 | 0.61 |
| Zn a | 0.0227 | 0.4402 | 0.3437 | 0.0066 | 0.0081 | 0.0085 | 0.0077 | 0.61 |
| Mg a | 0.9742 | 0.5628 | 0.6593 | 0.0067 | 0.0081 | 0.0083 | 0.0077 | 0.61 |
| Cs a | 0.8538 | 0.1428 | 0.2847 | 0.0118 | 0.0123 | 0.0137 | 0.0126 | 0.99 |
| Cs a | 0.6260 | 0.7483 | 0.8765 | 0.0100 | 0.0102 | 0.0184 | 0.0129 | 1.02 |
| Cs a | 0.1490 | 0.8564 | 0.7165 | 0.0117 | 0.0121 | 0.0136 | 0.0125 | 0.98 |
| Cs a | 0.1053 | 0.6436 | 0.0337 | 0.0119 | 0.0121 | 0.0138 | 0.0126 | 1.00 |
| Cs a | 0.8737 | 0.2500 | 0.6253 | 0.0101 | 0.0106 | 0.0186 | 0.0131 | 1.03 |
| Cs a | 0.3949 | 0.3549 | 0.4660 | 0.0120 | 0.0121 | 0.0141 | 0.0127 | 1.00 |
| Cs a | 0.3533 | 0.1442 | 0.7842 | 0.0120 | 0.0121 | 0.0139 | 0.0127 | 1.00 |
| Cs a | 0.1263 | 0.7491 | 0.3743 | 0.0101 | 0.0102 | 0.0190 | 0.0131 | 1.04 |
| Cs a | 0.6488 | 0.8581 | 0.2160 | 0.0117 | 0.0121 | 0.0136 | 0.0125 | 0.98 |
| Cs a | 0.6008 | 0.6444 | 0.5350 | 0.0115 | 0.0119 | 0.0133 | 0.0122 | 0.97 |
| Cs a | 0.3758 | 0.2522 | 0.1247 | 0.0103 | 0.0108 | 0.0192 | 0.0134 | 1.06 |
| Cs a | 0.8946 | 0.3557 | 0.9639 | 0.0119 | 0.0121 | 0.0142 | 0.0127 | 1.00 |

| T (K) | Mean U of F | Mean U of Zn | Mean U of Mg | Mean U of Ni | Mean U of Cs |
| --- | --- | --- | --- | --- | --- |
| 0 | 0.0041 | 0.0018 | 0.0026 | 0.0018 | 0.0018 |
| 100 | 0.0056 | 0.0030 | 0.0037 | 0.0031 | 0.0045 |
| 200 | 0.0087 | 0.0053 | 0.0058 | 0.0055 | 0.0086 |
| 300 | 0.0122 | 0.0077 | 0.0081 | 0.0079 | 0.0128 |
| 400 | 0.0159 | 0.0101 | 0.0104 | 0.0104 | 0.0169 |
| 600 | 0.0235 | 0.0151 | 0.0153 | 0.0155 | 0.0254 |
| 900 | 0.0349 | 0.0225 | 0.0228 | 0.0232 | 0.0380 |

#### The strongest X-ray line, worked through

For 0 3 2, d = 3.0811 Å, so 2θ = 28.96° and sin θ/λ = 0.1623 per Å. Each element's sum is over its atoms in the calculated cell of 60, and holds their phases and thermal factors.

| Element | f (electrons) | Sum, real part | Imaginary part |
| --- | --- | --- | --- |
| F | 7.36 | −10.204 | 0.006 |
| Zn | 25.66 | 3.929 | 0.000 |
| Mg | 9.28 | 3.927 | 0.012 |
| Ni | 23.51 | 3.927 | −0.015 |
| Cs | 46.46 | 11.718 | 0.003 |

Adding f times each sum gives |F| = 698.9 electrons. The line's strength is |F|² times the number of equivalent reflections, 2, times the Lorentz and polarisation factor (1 + cos²2θ)/(sin²θ·cos θ) = 29.2. Neutrons have the same form without the factor 1 + cos²2θ.

#### Lines

From 2θ = 3.1° to 70°, 166 distinct reflections reach 1% of the strongest for X-rays or for neutrons. These are the 150 strongest. Reflections that overlap are listed apart.

| h k l | d (Å) | 2θ (°) | Equivalents | X-ray F (electrons) | X-ray strength (strongest = 100) | Neutron F (fm) | Neutron strength (strongest = 100) |
| --- | --- | --- | --- | --- | --- | --- | --- |
| 0 0 1 | 11.3821 | 7.76 | 2 | 8.3 | 0.2 | 9.6 | 4.8 |
| 0 1 1 | 8.0355 | 11.00 | 2 | 3.2 | 0.0 | 9.7 | 2.5 |
| 1 1 1 | 6.8363 | 12.94 | 2 | 51.9 | 2.9 | 7.2 | 1.0 |
| 0 1 2 | 5.1898 | 17.07 | 2 | 14.5 | 0.1 | 95.6 | 100.0 |
| 0 2 0 | 5.1890 | 17.07 | 2 | 13.8 | 0.1 | 95.6 | 99.9 |
| 1 1 −1 | 5.1888 | 17.07 | 2 | 14.0 | 0.1 | 95.5 | 99.7 |
| 1 2 1 | 4.8119 | 18.42 | 2 | 27.8 | 0.4 | 50.4 | 23.9 |
| 0 1 −2 | 4.8116 | 18.42 | 2 | 26.9 | 0.4 | 50.6 | 24.1 |
| −1 1 1 | 4.8111 | 18.43 | 2 | 26.6 | 0.4 | 50.4 | 23.9 |
| 1 1 3 | 3.8518 | 23.07 | 2 | 278.1 | 25.6 | 10.3 | 0.6 |
| 1 −2 1 | 3.8507 | 23.08 | 2 | 278.2 | 25.6 | 10.3 | 0.6 |
| 2 1 0 | 3.8507 | 23.08 | 2 | 278.1 | 25.6 | 10.3 | 0.6 |
| 2 0 2 | 3.7088 | 23.97 | 2 | 173.4 | 9.2 | 29.5 | 4.9 |
| 2 2 2 | 3.4182 | 26.05 | 2 | 521.1 | 69.6 | 28.0 | 3.8 |
| 1 −1 3 | 3.4180 | 26.05 | 2 | 521.8 | 69.8 | 28.1 | 3.8 |
| 2 −1 0 | 3.4174 | 26.05 | 2 | 522.1 | 69.8 | 28.0 | 3.8 |
| 0 3 2 | 3.0811 | 28.96 | 2 | 698.9 | 100.0 | 89.7 | 31.7 |
| 1 0 −3 | 3.0809 | 28.96 | 2 | 698.7 | 99.9 | 89.7 | 31.7 |
| 1 3 −1 | 3.0808 | 28.96 | 2 | 698.8 | 99.9 | 89.7 | 31.6 |
| 2 1 4 | 2.7315 | 32.76 | 2 | 302.7 | 14.4 | 55.3 | 9.5 |
| 3 1 1 | 2.7309 | 32.77 | 2 | 302.3 | 14.3 | 55.4 | 9.6 |
| 2 −2 2 | 2.7309 | 32.77 | 2 | 301.7 | 14.3 | 55.2 | 9.5 |
| 1 4 1 | 2.6492 | 33.81 | 2 | 177.8 | 4.6 | 43.6 | 5.6 |
| −1 2 3 | 2.6492 | 33.81 | 2 | 175.4 | 4.5 | 43.4 | 5.6 |
| 1 2 −3 | 2.6491 | 33.81 | 2 | 176.6 | 4.6 | 43.3 | 5.5 |
| 0 2 4 | 2.5949 | 34.54 | 2 | 115.0 | 1.9 | 27.4 | 2.1 |
| 0 4 0 | 2.5945 | 34.54 | 2 | 112.3 | 1.8 | 27.3 | 2.1 |
| 2 2 −2 | 2.5944 | 34.54 | 2 | 114.3 | 1.8 | 27.7 | 2.2 |
| 3 0 3 | 2.4725 | 36.30 | 2 | 490.2 | 30.2 | 174.0 | 78.2 |
| 3 2 3 | 2.4668 | 36.39 | 2 | 202.7 | 5.1 | 28.4 | 2.1 |
| 2 −1 4 | 2.4667 | 36.39 | 2 | 202.3 | 5.1 | 28.3 | 2.1 |
| 3 −1 1 | 2.4663 | 36.40 | 2 | 202.5 | 5.1 | 28.4 | 2.1 |
| 2 4 2 | 2.4059 | 37.35 | 2 | 484.2 | 27.6 | 195.6 | 93.8 |
| 0 2 −4 | 2.4058 | 37.35 | 2 | 483.8 | 27.6 | 195.4 | 93.6 |
| −2 2 2 | 2.4056 | 37.35 | 2 | 484.1 | 27.6 | 195.4 | 93.6 |
| 2 3 4 | 2.3703 | 37.93 | 2 | 172.1 | 3.4 | 44.0 | 4.6 |
| 1 0 5 | 2.3702 | 37.93 | 2 | 171.0 | 3.3 | 43.7 | 4.6 |
| 3 3 1 | 2.3698 | 37.94 | 2 | 171.3 | 3.3 | 44.0 | 4.6 |
| 1 −3 3 | 2.3698 | 37.94 | 2 | 169.4 | 3.3 | 43.7 | 4.5 |
| 2 −3 0 | 2.3696 | 37.94 | 2 | 168.7 | 3.2 | 43.8 | 4.6 |
| 3 0 −1 | 2.3696 | 37.94 | 2 | 169.7 | 3.3 | 44.1 | 4.6 |
| 1 2 5 | 2.2888 | 39.33 | 2 | 662.3 | 46.1 | 206.7 | 95.4 |
| 1 −4 1 | 2.2882 | 39.34 | 2 | 664.2 | 46.4 | 206.7 | 95.4 |
| 3 2 −1 | 2.2882 | 39.34 | 2 | 662.5 | 46.1 | 206.3 | 95.0 |
| 3 1 5 | 2.0541 | 44.05 | 2 | 413.3 | 13.9 | 49.2 | 4.4 |
| 4 1 2 | 2.0537 | 44.06 | 2 | 413.7 | 14.0 | 49.1 | 4.4 |
| 3 −2 3 | 2.0537 | 44.06 | 2 | 414.7 | 14.0 | 49.3 | 4.4 |
| 3 4 3 | 2.0439 | 44.28 | 2 | 342.9 | 9.5 | 121.9 | 26.9 |
| 1 −2 5 | 2.0438 | 44.28 | 2 | 341.6 | 9.4 | 121.5 | 26.7 |
| −3 2 1 | 2.0434 | 44.29 | 2 | 340.7 | 9.4 | 121.7 | 26.8 |
| 3 3 5 | 1.9286 | 47.08 | 2 | 181.1 | 2.3 | 73.8 | 8.9 |
| 2 0 6 | 1.9286 | 47.08 | 2 | 180.5 | 2.3 | 73.8 | 8.9 |
| 4 3 2 | 1.9283 | 47.09 | 2 | 180.8 | 2.3 | 73.7 | 8.8 |
| 2 −3 4 | 1.9283 | 47.09 | 2 | 179.8 | 2.3 | 73.8 | 8.9 |
| 3 −3 1 | 1.9281 | 47.10 | 2 | 179.5 | 2.3 | 73.8 | 8.9 |
| 4 0 0 | 1.9281 | 47.10 | 2 | 180.0 | 2.3 | 73.6 | 8.8 |
| 2 2 6 | 1.9259 | 47.15 | 2 | 351.9 | 8.7 | 192.3 | 60.0 |
| 2 −4 2 | 1.9253 | 47.17 | 2 | 351.6 | 8.6 | 192.3 | 60.0 |
| 4 2 0 | 1.9253 | 47.17 | 2 | 352.1 | 8.7 | 192.4 | 60.1 |
| 1 4 5 | 1.8965 | 47.93 | 2 | 185.7 | 2.3 | 47.2 | 3.5 |
| 0 1 6 | 1.8964 | 47.93 | 2 | 185.4 | 2.3 | 47.3 | 3.5 |
| −1 5 1 | 1.8961 | 47.94 | 2 | 185.8 | 2.3 | 47.4 | 3.5 |
| 0 5 −2 | 1.8960 | 47.94 | 2 | 185.8 | 2.3 | 47.3 | 3.5 |
| 3 4 −1 | 1.8960 | 47.94 | 2 | 185.7 | 2.3 | 47.3 | 3.5 |
| 3 1 −3 | 1.8960 | 47.94 | 2 | 185.8 | 2.3 | 47.2 | 3.5 |
| 2 5 4 | 1.8373 | 49.57 | 2 | 370.4 | 8.6 | 21.3 | 0.7 |
| 0 1 −6 | 1.8372 | 49.58 | 2 | 371.5 | 8.6 | 20.8 | 0.6 |
| 3 5 1 | 1.8371 | 49.58 | 2 | 370.7 | 8.6 | 21.2 | 0.7 |
| 0 4 −4 | 1.8370 | 49.58 | 2 | 372.4 | 8.7 | 20.8 | 0.6 |
| −2 4 2 | 1.8370 | 49.59 | 2 | 373.2 | 8.7 | 20.8 | 0.6 |
| −3 1 3 | 1.8369 | 49.59 | 2 | 372.3 | 8.7 | 21.1 | 0.7 |
| −1 3 5 | 1.7789 | 51.32 | 2 | 552.8 | 17.6 | 72.5 | 7.4 |
| 1 6 1 | 1.7788 | 51.32 | 2 | 553.2 | 17.7 | 72.6 | 7.4 |
| 2 3 −4 | 1.7787 | 51.33 | 2 | 552.6 | 17.6 | 72.5 | 7.4 |
| 0 3 6 | 1.7299 | 52.88 | 2 | 39.4 | 0.1 | 55.1 | 4.1 |
| 2 6 2 | 1.7298 | 52.89 | 2 | 79.2 | 0.3 | 71.4 | 6.8 |
| 1 3 −5 | 1.7297 | 52.89 | 2 | 81.6 | 0.4 | 71.9 | 6.9 |
| −2 3 4 | 1.7297 | 52.89 | 2 | 82.0 | 0.4 | 71.7 | 6.9 |
| 0 6 0 | 1.7297 | 52.89 | 2 | 36.7 | 0.1 | 55.2 | 4.1 |
| 3 3 −3 | 1.7296 | 52.89 | 2 | 38.4 | 0.1 | 55.5 | 4.1 |
| 4 4 4 | 1.7091 | 53.58 | 2 | 466.3 | 11.4 | 145.3 | 27.7 |
| 2 −2 6 | 1.7090 | 53.58 | 2 | 467.8 | 11.5 | 145.6 | 27.8 |
| 4 −2 0 | 1.7087 | 53.59 | 2 | 468.3 | 11.5 | 145.1 | 27.7 |
| 2 4 6 | 1.7034 | 53.77 | 2 | 285.9 | 4.2 | 94.7 | 11.7 |
| 1 1 7 | 1.7033 | 53.77 | 2 | 285.3 | 4.2 | 94.5 | 11.7 |
| 4 4 0 | 1.7030 | 53.79 | 2 | 285.3 | 4.2 | 95.0 | 11.8 |
| 1 −5 3 | 1.7030 | 53.79 | 2 | 283.9 | 4.2 | 94.6 | 11.7 |
| 2 −5 0 | 1.7029 | 53.79 | 2 | 283.6 | 4.2 | 94.8 | 11.7 |
| 4 1 −2 | 1.7029 | 53.79 | 2 | 284.4 | 4.2 | 95.0 | 11.8 |
| 3 5 5 | 1.6331 | 56.29 | 2 | 236.0 | 2.6 | 98.5 | 11.8 |
| 1 −1 7 | 1.6330 | 56.29 | 2 | 235.2 | 2.6 | 98.3 | 11.7 |
| 4 5 2 | 1.6329 | 56.30 | 2 | 235.9 | 2.6 | 98.4 | 11.8 |
| 1 −4 5 | 1.6328 | 56.30 | 2 | 235.0 | 2.6 | 98.3 | 11.7 |
| −3 4 1 | 1.6327 | 56.30 | 2 | 235.3 | 2.6 | 98.4 | 11.8 |
| −4 1 2 | 1.6326 | 56.30 | 2 | 235.6 | 2.6 | 98.5 | 11.8 |
| 3 2 7 | 1.6123 | 57.08 | 2 | 48.6 | 0.1 | 62.1 | 4.6 |
| 5 2 1 | 1.6119 | 57.10 | 2 | 49.0 | 0.1 | 61.8 | 4.5 |
| 3 −4 3 | 1.6119 | 57.10 | 2 | 50.6 | 0.1 | 62.1 | 4.6 |
| 3 6 3 | 1.6040 | 57.40 | 2 | 196.3 | 1.7 | 104.9 | 13.0 |
| 0 3 −6 | 1.6039 | 57.41 | 2 | 193.6 | 1.7 | 104.1 | 12.8 |
| −3 3 3 | 1.6037 | 57.41 | 2 | 191.9 | 1.6 | 104.3 | 12.8 |
| 4 3 6 | 1.5890 | 57.99 | 2 | 187.3 | 1.5 | 41.4 | 2.0 |
| 3 −3 5 | 1.5888 | 58.00 | 2 | 187.3 | 1.5 | 41.3 | 2.0 |
| 5 0 1 | 1.5886 | 58.01 | 2 | 187.1 | 1.5 | 41.4 | 2.0 |
| 0 6 4 | 1.5405 | 60.00 | 2 | 692.4 | 19.4 | 289.7 | 92.3 |
| 2 0 −6 | 1.5405 | 60.01 | 2 | 691.5 | 19.4 | 289.2 | 92.0 |
| 2 6 −2 | 1.5404 | 60.01 | 2 | 692.1 | 19.4 | 289.6 | 92.2 |
| 5 2 5 | 1.5234 | 60.75 | 2 | 394.7 | 6.1 | 57.4 | 3.6 |
| 4 −1 6 | 1.5234 | 60.75 | 2 | 393.9 | 6.1 | 57.2 | 3.5 |
| 5 −1 3 | 1.5232 | 60.76 | 2 | 393.5 | 6.1 | 57.4 | 3.6 |
| 3 4 7 | 1.4947 | 62.04 | 2 | 404.1 | 6.1 | 115.4 | 13.9 |
| 2 1 8 | 1.4947 | 62.04 | 2 | 404.7 | 6.2 | 115.6 | 14.0 |
| 5 4 1 | 1.4944 | 62.06 | 2 | 404.5 | 6.1 | 115.1 | 13.9 |
| 2 −5 4 | 1.4943 | 62.06 | 2 | 406.8 | 6.2 | 115.4 | 13.9 |
| 3 −5 1 | 1.4943 | 62.06 | 2 | 407.1 | 6.2 | 115.3 | 13.9 |
| 5 1 −1 | 1.4942 | 62.06 | 2 | 405.2 | 6.2 | 114.9 | 13.8 |
| 5 0 5 | 1.4835 | 62.56 | 2 | 79.9 | 0.2 | 58.1 | 3.5 |
| 1 7 3 | 1.4768 | 62.88 | 2 | 29.5 | 0.0 | 79.2 | 6.4 |
| −1 5 5 | 1.4768 | 62.88 | 2 | 25.9 | 0.0 | 79.5 | 6.5 |
| −2 2 6 | 1.4768 | 62.88 | 2 | 26.5 | 0.0 | 79.1 | 6.4 |
| 2 2 −6 | 1.4767 | 62.88 | 2 | 28.0 | 0.0 | 79.6 | 6.5 |
| 2 7 0 | 1.4767 | 62.88 | 2 | 28.9 | 0.0 | 79.3 | 6.5 |
| 2 5 −4 | 1.4767 | 62.88 | 2 | 27.1 | 0.0 | 79.6 | 6.5 |
| 2 3 8 | 1.4442 | 64.47 | 2 | 141.9 | 0.7 | 96.8 | 9.3 |
| 4 6 4 | 1.4441 | 64.47 | 2 | 161.9 | 0.9 | 71.4 | 5.1 |
| 1 −3 7 | 1.4440 | 64.48 | 2 | 160.4 | 0.9 | 71.7 | 5.1 |
| 2 −6 2 | 1.4438 | 64.49 | 2 | 140.1 | 0.7 | 96.8 | 9.3 |
| 5 3 −1 | 1.4438 | 64.49 | 2 | 141.1 | 0.7 | 96.6 | 9.2 |
| −4 3 2 | 1.4438 | 64.49 | 2 | 159.8 | 0.9 | 71.4 | 5.0 |
| 5 4 5 | 1.4409 | 64.64 | 2 | 303.7 | 3.2 | 189.4 | 35.4 |
| 3 −2 7 | 1.4408 | 64.64 | 2 | 304.0 | 3.2 | 189.3 | 35.3 |
| 5 −2 1 | 1.4406 | 64.65 | 2 | 304.6 | 3.2 | 189.1 | 35.3 |
| 2 6 6 | 1.4228 | 65.56 | 2 | 135.7 | 0.6 | 46.7 | 2.1 |
| 0 0 8 | 1.4228 | 65.56 | 2 | 134.1 | 0.6 | 46.3 | 2.1 |
| 4 6 0 | 1.4226 | 65.57 | 2 | 134.4 | 0.6 | 46.9 | 2.1 |
| 0 6 −4 | 1.4225 | 65.57 | 2 | 131.7 | 0.6 | 46.2 | 2.1 |
| −2 6 2 | 1.4225 | 65.57 | 2 | 130.7 | 0.6 | 46.4 | 2.1 |
| 4 0 −4 | 1.4225 | 65.57 | 2 | 131.9 | 0.6 | 46.8 | 2.1 |
| 1 5 7 | 1.4046 | 66.52 | 2 | 370.7 | 4.4 | 42.9 | 1.7 |
| 0 2 8 | 1.4046 | 66.52 | 2 | 370.9 | 4.4 | 42.9 | 1.7 |
| −1 7 1 | 1.4043 | 66.53 | 2 | 373.4 | 4.5 | 42.8 | 1.7 |
| 0 7 −2 | 1.4043 | 66.53 | 2 | 373.2 | 4.5 | 42.9 | 1.7 |
| 4 5 −2 | 1.4043 | 66.53 | 2 | 370.9 | 4.4 | 42.5 | 1.7 |
| 4 2 −4 | 1.4043 | 66.53 | 2 | 371.6 | 4.5 | 42.6 | 1.7 |
| 4 2 8 | 1.3657 | 68.67 | 2 | 468.5 | 6.6 | 193.4 | 33.9 |
| 6 2 2 | 1.3654 | 68.69 | 2 | 467.3 | 6.6 | 193.5 | 33.9 |
| 4 −4 4 | 1.3654 | 68.69 | 2 | 466.2 | 6.6 | 193.2 | 33.8 |
| 5 1 7 | 1.3459 | 69.82 | 2 | 90.6 | 0.2 | 93.1 | 7.7 |
| 6 1 4 | 1.3458 | 69.83 | 2 | 90.6 | 0.2 | 93.2 | 7.7 |
| 5 −2 5 | 1.3458 | 69.83 | 2 | 90.1 | 0.2 | 93.0 | 7.7 |

### Limits

As a test, six supercells were drawn from the harmonic phonons' own distribution of displacements, with zero-point motion. This is the rms force that the harmonic constants miss in them, as a share of the whole, at the first of 100, 300 and 600 K where it passes 40%. The test's supercell is smaller than the phonons', and has harmonic constants of its own. A large share need not shift an element's mean frequency much.

| T (K) | All atoms of ordering F1-8 | F | Mg | Ni | Zn | Cs |
| --- | --- | --- | --- | --- | --- | --- |
| 600 | 40% | 40% | 42% | 34% | 48% | 39% |

| T (K) | All atoms of ordering S5 | F | Mg | Ni | Zn | Cs |
| --- | --- | --- | --- | --- | --- | --- |
| 600 | 39% | 38% | 42% | 37% | 43% | 37% |

| T (K) | All atoms of ordering F1-200 | F | Zn | Mg | Ni | Cs |
| --- | --- | --- | --- | --- | --- | --- |
| 600 | 40% | 39% | 46% | 43% | 35% | 39% |

| T (K) | All atoms of ordering F1-66 | F | Zn | Mg | Ni | Cs |
| --- | --- | --- | --- | --- | --- | --- |
| 600 | 41% | 40% | 52% | 42% | 34% | 39% |

Texture, absorption, anomalous scattering and diffuse scattering are left out. Each ordering is periodic, so lines that come only from its order would be weaker, broader or absent in a disordered sample. The neutron pattern is the nuclei's alone, with no magnetic lines. In ordering F1-8 40% of the rms force at 600 K isn't harmonic, so its values at that temperature and above are rough. For Zn in ordering S5 43% of the rms force isn't harmonic at 600 K, so that element's motion is rough from there. For Zn in ordering F1-200 46% of the rms force isn't harmonic at 600 K, so that element's motion is rough from there. In ordering F1-66 41% of the rms force at 600 K isn't harmonic, so its values at that temperature and above are rough. No separate long-range electric term is added to the phonons, so the splitting of longitudinal from transverse optical modes is missing at Γ and rough near it.

## Local structure and the atoms' vibrations of polymorph F1

The phonons here are calculated in the learned interatomic potential that was used for the structure search.

Total scattering and X-ray absorption fine structure see distances between atoms, blurred by vibration. Neighbours tend to move together, so the blur is less than their separate motions would give. For two atoms joined by the unit vector d, the mean square relative displacement is σ² = d·U₁·d + d·U₂·d − 2⟨(d·u₁)(d·u₂)⟩, where U is an atom's own mean square displacement and the last term is summed over all the phonons with their phases.

Polymorph F1 is an ensemble of orderings. This covers ordering F1-8 (C2/m, 30 atoms), ordering S5 (P2_1/m, 30 atoms), ordering F1-200 (P1, 60 atoms) and ordering F1-66 (P1, 60 atoms), which stand for 67%, 17%, 12% and 4% of its weight at 300 K, each for itself and for any uncalculated orderings that are assigned to it.

### Ordering F1-8

The phonons are the learned potential's, from a supercell of 2580 atoms and a mesh of 10×8×6 wave vectors. Distances are those of its static structure, with no thermal expansion.

#### Near contacts

Each row is a set of contacts that symmetry makes equal, in the first shell of its two elements. Two elements are listed if their shortest distance is within 1.25 times the larger of their nearest-neighbour distances. A shell ends at the widest gap in their distances that begins within 1.35 times the shortest. σ² is in Å². The last column is the share of the two atoms' separate motion at 300 K that their moving together removes.

| Pair | Length (Å) | In the primitive cell | σ² at 20 K | σ² at 100 K | σ² at 200 K | σ² at 300 K | σ² at 450 K | σ² at 600 K | Correlation |
| --- | --- | --- | --- | --- | --- | --- | --- | --- | --- |
| Mg–F | 2.001 | 4 | 0.0041 | 0.0043 | 0.0051 | 0.0063 | 0.0086 | 0.0109 | 59% |
| Mg–F | 2.003 | 2 | 0.0041 | 0.0043 | 0.0051 | 0.0063 | 0.0085 | 0.0108 | 59% |
| Mg–F | 2.021 | 4 | 0.0045 | 0.0046 | 0.0055 | 0.0069 | 0.0094 | 0.0121 | 59% |
| Mg–F | 2.032 | 2 | 0.0046 | 0.0048 | 0.0058 | 0.0074 | 0.0101 | 0.0129 | 58% |
| Ni–F | 1.999 | 4 | 0.0032 | 0.0033 | 0.0039 | 0.0048 | 0.0065 | 0.0082 | 73% |
| Ni–F | 1.999 | 2 | 0.0032 | 0.0032 | 0.0038 | 0.0047 | 0.0063 | 0.0081 | 73% |
| Ni–F | 2.001 | 4 | 0.0032 | 0.0033 | 0.0038 | 0.0047 | 0.0064 | 0.0082 | 73% |
| Ni–F | 2.001 | 2 | 0.0032 | 0.0033 | 0.0039 | 0.0048 | 0.0065 | 0.0083 | 72% |
| Zn–F | 2.031 | 4 | 0.0035 | 0.0037 | 0.0047 | 0.0061 | 0.0085 | 0.0110 | 61% |
| Zn–F | 2.032 | 2 | 0.0035 | 0.0038 | 0.0049 | 0.0063 | 0.0087 | 0.0113 | 60% |
| Zn–F | 2.064 | 2 | 0.0039 | 0.0042 | 0.0055 | 0.0072 | 0.0101 | 0.0131 | 59% |
| Zn–F | 2.078 | 4 | 0.0041 | 0.0045 | 0.0059 | 0.0078 | 0.0110 | 0.0144 | 57% |
| Cs–F | 3.042 | 4 | 0.0057 | 0.0073 | 0.0115 | 0.0162 | 0.0237 | 0.0313 | 32% |
| Cs–F | 3.048 | 2 | 0.0051 | 0.0073 | 0.0118 | 0.0167 | 0.0244 | 0.0323 | 27% |
| Cs–F | 3.052 | 2 | 0.0059 | 0.0077 | 0.0122 | 0.0173 | 0.0253 | 0.0334 | 31% |
| Cs–F | 3.052 | 2 | 0.0056 | 0.0071 | 0.0112 | 0.0158 | 0.0230 | 0.0304 | 31% |
| Cs–F | 3.061 | 4 | 0.0058 | 0.0075 | 0.0119 | 0.0168 | 0.0246 | 0.0324 | 31% |
| Cs–F | 3.067 | 4 | 0.0060 | 0.0083 | 0.0134 | 0.0192 | 0.0282 | 0.0372 | 29% |
| Cs–F | 3.069 | 4 | 0.0053 | 0.0077 | 0.0125 | 0.0178 | 0.0260 | 0.0344 | 25% |
| Cs–F | 3.074 | 4 | 0.0061 | 0.0084 | 0.0137 | 0.0196 | 0.0287 | 0.0380 | 29% |
| Cs–F | 3.076 | 4 | 0.0061 | 0.0084 | 0.0137 | 0.0195 | 0.0286 | 0.0379 | 29% |
| Cs–F | 3.082 | 4 | 0.0061 | 0.0084 | 0.0137 | 0.0195 | 0.0287 | 0.0379 | 28% |
| Cs–F | 3.083 | 4 | 0.0061 | 0.0084 | 0.0136 | 0.0195 | 0.0285 | 0.0377 | 28% |
| Cs–F | 3.084 | 4 | 0.0051 | 0.0075 | 0.0121 | 0.0172 | 0.0252 | 0.0333 | 24% |
| Cs–F | 3.091 | 4 | 0.0061 | 0.0085 | 0.0139 | 0.0198 | 0.0291 | 0.0385 | 27% |
| Cs–F | 3.106 | 2 | 0.0053 | 0.0078 | 0.0128 | 0.0183 | 0.0268 | 0.0354 | 22% |
| Cs–F | 3.108 | 4 | 0.0051 | 0.0081 | 0.0136 | 0.0195 | 0.0286 | 0.0378 | 20% |
| Cs–F | 3.111 | 2 | 0.0051 | 0.0082 | 0.0138 | 0.0198 | 0.0290 | 0.0384 | 19% |
| Cs–F | 3.123 | 2 | 0.0052 | 0.0084 | 0.0141 | 0.0202 | 0.0297 | 0.0393 | 18% |
| Cs–F | 3.127 | 4 | 0.0052 | 0.0085 | 0.0143 | 0.0206 | 0.0303 | 0.0400 | 18% |
| Cs–F | 3.206 | 4 | 0.0070 | 0.0103 | 0.0174 | 0.0251 | 0.0370 | 0.0490 | 17% |
| Cs–F | 3.206 | 2 | 0.0073 | 0.0108 | 0.0183 | 0.0265 | 0.0391 | 0.0518 | 16% |
| Cs–F | 3.229 | 4 | 0.0071 | 0.0106 | 0.0180 | 0.0260 | 0.0384 | 0.0508 | 15% |
| Cs–F | 3.229 | 2 | 0.0069 | 0.0101 | 0.0171 | 0.0247 | 0.0363 | 0.0481 | 16% |
| Cs–Mg | 3.650 | 4 | 0.0037 | 0.0051 | 0.0081 | 0.0114 | 0.0165 | 0.0218 | 38% |
| Cs–Mg | 3.679 | 2 | 0.0038 | 0.0053 | 0.0083 | 0.0118 | 0.0171 | 0.0226 | 37% |
| Cs–Mg | 3.691 | 2 | 0.0039 | 0.0060 | 0.0100 | 0.0143 | 0.0210 | 0.0277 | 29% |
| Cs–Mg | 3.905 | 2 | 0.0040 | 0.0059 | 0.0096 | 0.0137 | 0.0200 | 0.0265 | 32% |
| Cs–Mg | 3.922 | 4 | 0.0040 | 0.0060 | 0.0098 | 0.0140 | 0.0204 | 0.0270 | 31% |
| Cs–Ni | 3.658 | 4 | 0.0032 | 0.0052 | 0.0090 | 0.0131 | 0.0194 | 0.0258 | 37% |
| Cs–Ni | 3.662 | 2 | 0.0032 | 0.0051 | 0.0089 | 0.0130 | 0.0192 | 0.0254 | 38% |
| Cs–Ni | 3.663 | 2 | 0.0032 | 0.0053 | 0.0093 | 0.0135 | 0.0200 | 0.0265 | 37% |
| Cs–Ni | 3.668 | 4 | 0.0032 | 0.0052 | 0.0091 | 0.0133 | 0.0197 | 0.0261 | 37% |
| Cs–Zn | 3.634 | 2 | 0.0030 | 0.0047 | 0.0081 | 0.0117 | 0.0173 | 0.0230 | 37% |
| Cs–Zn | 3.656 | 2 | 0.0032 | 0.0056 | 0.0100 | 0.0147 | 0.0218 | 0.0289 | 29% |
| Cs–Zn | 3.666 | 4 | 0.0030 | 0.0048 | 0.0083 | 0.0121 | 0.0179 | 0.0238 | 36% |
| Cs–Zn | 3.912 | 4 | 0.0032 | 0.0053 | 0.0093 | 0.0135 | 0.0201 | 0.0266 | 32% |
| Cs–Zn | 3.930 | 2 | 0.0032 | 0.0053 | 0.0094 | 0.0138 | 0.0204 | 0.0271 | 31% |

Where a shell is narrow, a measurement sees its thermal σ² and the static variance of its lengths added together. By kind, and split at any gap of over 0.2 Å, these are:

| Pair | Contacts in the primitive cell | Mean length (Å) | Static variance (Å²) | Thermal σ² at 20 K (Å²) | At 300 K | Range of lengths (Å) | Range of σ² at 300 K |
| --- | --- | --- | --- | --- | --- | --- | --- |
| Mg–F | 12 | 2.013 | 0.0001 | 0.0043 | 0.0067 | 2.001 to 2.032 | 0.0063 to 0.0074 |
| Ni–F | 12 | 2.000 | 0.0000 | 0.0032 | 0.0048 | 1.999 to 2.001 | 0.0047 to 0.0048 |
| Zn–F | 12 | 2.052 | 0.0005 | 0.0038 | 0.0069 | 2.031 to 2.078 | 0.0061 to 0.0078 |
| Cs–F | 72 | 3.103 | 0.0031 | 0.0059 | 0.0198 | 3.042 to 3.229 | 0.0158 to 0.0265 |
| Cs–Mg from 3.65 Å | 8 | 3.667 | 0.0003 | 0.0038 | 0.0122 | 3.650 to 3.691 | 0.0114 to 0.0143 |
| Cs–Mg from 3.90 Å | 6 | 3.916 | 0.0001 | 0.0040 | 0.0139 | 3.905 to 3.922 | 0.0137 to 0.0140 |
| Cs–Ni | 12 | 3.663 | 0.0000 | 0.0032 | 0.0132 | 3.658 to 3.668 | 0.0130 to 0.0135 |
| Cs–Zn from 3.63 Å | 8 | 3.655 | 0.0002 | 0.0030 | 0.0127 | 3.634 to 3.666 | 0.0117 to 0.0147 |
| Cs–Zn from 3.91 Å | 6 | 3.918 | 0.0001 | 0.0032 | 0.0136 | 3.912 to 3.930 | 0.0135 to 0.0138 |

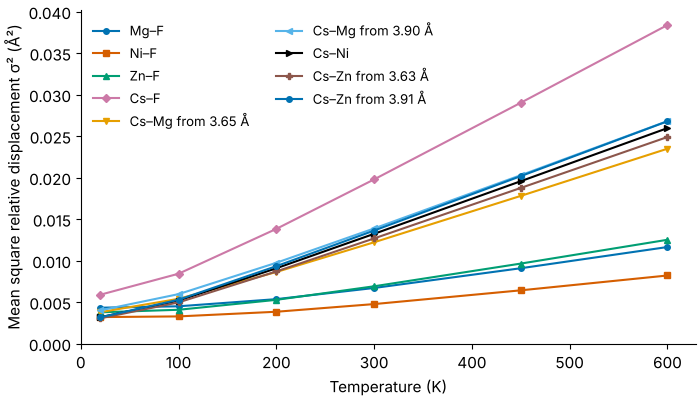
The mean σ² of each kind of near contact in ordering F1-8. A stiff bond has a small value that rises slowly.

#### Pair distribution

Every pair within 13.5 Å adds a Gaussian of variance σ² at its distance. With ρᵢⱼ(r) the pairs of two elements per Å and per atom, each counted from both of its atoms, ρ the atoms per Å³ and w an element's weight, G(r) = Σ wᵢ·wⱼ·ρᵢⱼ(r)/(⟨w⟩²·r) − 4πr·ρ. Here ρ = 1/15.882. For X-rays w is taken as the atomic number, and for neutrons it is the natural element's scattering length in pymatgen's table. At 300 K, in 1/Å²:

| r (Å) | X-rays | neutrons |
| --- | --- | --- |
| 1.20 | −0.95 | −0.95 |
| 1.30 | −1.03 | −1.03 |
| 1.40 | −1.11 | −1.11 |
| 1.50 | −1.19 | −1.19 |
| 1.60 | −1.27 | −1.27 |
| 1.70 | −1.34 | −1.34 |
| 1.80 | −1.37 | −1.27 |
| 1.90 | −0.58 | 0.99 |
| 2.00 | 1.16 | 5.41 |
| 2.10 | −0.06 | 1.91 |
| 2.20 | −1.46 | −1.21 |
| 2.30 | −1.80 | −1.78 |
| 2.40 | −1.88 | −1.79 |
| 2.50 | −1.84 | −1.28 |
| 2.60 | −1.61 | −0.47 |
| 2.70 | −1.05 | 0.08 |
| 2.80 | −0.91 | 0.33 |
| 2.90 | 0.24 | 1.85 |
| 3.00 | 2.09 | 3.35 |
| 3.10 | 2.55 | 2.97 |
| 3.20 | 1.05 | 0.92 |
| 3.30 | −0.81 | −0.89 |
| 3.40 | −1.56 | −1.54 |
| 3.50 | −0.41 | −1.20 |
| 3.60 | 2.03 | −0.49 |
| 3.70 | 2.48 | −0.63 |
| 3.80 | 0.96 | −1.42 |
| 3.90 | 0.68 | −1.20 |
| 4.00 | 1.07 | −0.10 |
| 4.10 | 0.36 | −0.17 |
| 4.20 | −0.54 | −1.07 |
| 4.30 | −0.10 | −1.22 |
| 4.40 | 0.81 | −1.09 |
| 4.50 | 0.71 | −1.07 |
| 4.60 | −0.34 | −1.29 |
| 4.70 | −1.34 | −1.59 |
| 4.80 | −1.50 | −1.32 |
| 4.90 | −0.19 | 0.31 |
| 5.00 | 2.12 | 2.73 |
| 5.10 | 3.06 | 3.58 |
| 5.20 | 1.70 | 2.42 |
| 5.30 | −0.05 | 1.11 |
| 5.40 | −1.05 | 0.32 |
| 5.50 | −1.72 | −0.46 |
| 5.60 | −2.23 | −1.09 |
| 5.70 | −2.33 | −0.99 |
| 5.80 | −1.81 | −0.24 |
| 5.90 | −0.78 | 0.40 |
| 6.00 | 0.67 | 0.77 |
| 6.10 | 1.38 | 0.62 |
| 6.20 | 0.38 | −0.08 |
| 6.30 | −0.77 | −0.16 |
| 6.40 | −1.14 | 0.27 |
| 6.50 | −1.30 | 0.24 |
| 6.60 | −1.17 | 0.11 |
| 6.70 | −0.86 | 0.28 |
| 6.80 | −0.83 | 0.19 |
| 6.90 | −0.52 | −0.28 |
| 7.00 | 0.74 | −0.57 |
| 7.10 | 2.00 | −0.52 |
| 7.20 | 1.93 | −0.36 |
| 7.30 | 1.13 | −0.03 |
| 7.40 | 0.84 | 0.44 |
| 7.50 | 1.28 | 0.73 |
| 7.60 | 1.67 | 0.56 |
| 7.70 | 1.36 | 0.29 |
| 7.80 | 0.81 | 0.60 |
| 7.90 | 0.75 | 1.30 |
| 8.00 | 1.27 | 1.84 |

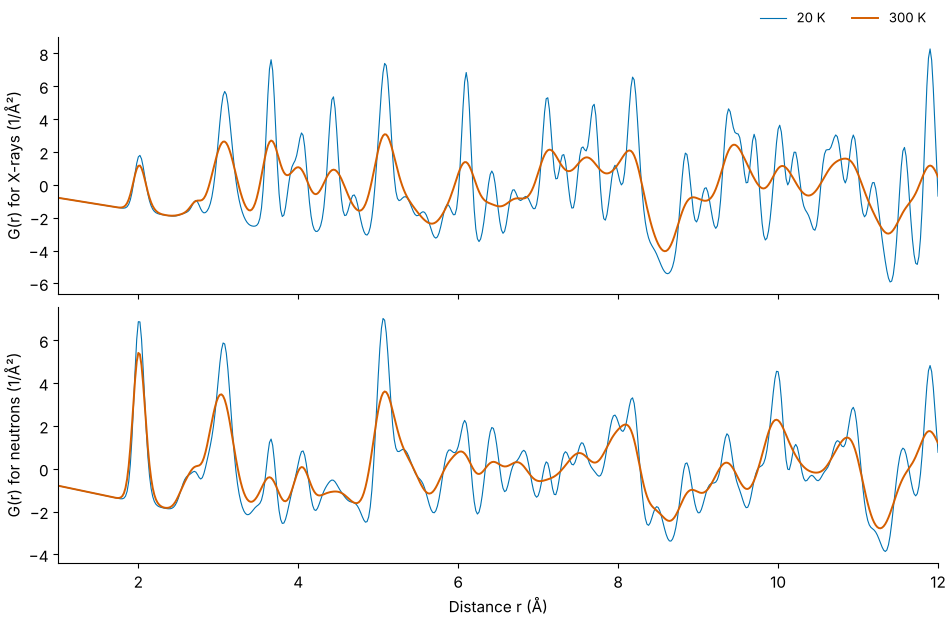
The reduced pair distribution function of ordering F1-8 at 20 and 300 K, weighted for X-rays and for neutrons. The peaks' widths come from harmonic vibration alone, with no instrument's blur.

#### Kinetic energies and isotopes

An atom's kinetic energy K is half of its share of every mode's energy, and its mean force constant is its mass times its mean square angular frequency. K exceeds the classical 3kT/2 by an amount that, when hot, goes as the force constant over the mass, so among one element's sites the stiffest draws the heavy isotopes most. Modes too soft to count elsewhere are given their classical energy here. For a nominal isotope one unit heavier than the element's mean mass m, whether or not it has one, ln β = (K/kT − 3/2)/(m + 1), to first order in the mass. For the first site below at 300 K that is (44.163/25.852 − 1.5)/(19.00 + 1) = 10.42×10⁻³. Between two phases at equilibrium the difference of their 1000 ln β is the vibrational part of the fractionation, per thousand. In the heaviest elements the nucleus's size matters more.

| Element | Atoms | Nearest neighbour (Å) | K at 20 K (meV) | K at 300 K | K at 600 K | Force constant (N/m) | 1000 ln β at 300 K | At 600 K |
| --- | --- | --- | --- | --- | --- | --- | --- | --- |
| F | 4 | 2.001 | 23.493 | 44.163 | 80.343 | 85 | 10.42 | 2.70 |
| F | 1 | 2.032 | 22.913 | 43.957 | 80.237 | 82 | 10.02 | 2.59 |
| F | 4 | 2.001 | 26.238 | 45.224 | 80.894 | 102 | 12.47 | 3.23 |
| F | 2 | 2.001 | 25.776 | 44.993 | 80.770 | 98 | 12.02 | 3.11 |
| F | 4 | 1.999 | 25.544 | 44.893 | 80.718 | 96 | 11.83 | 3.06 |
| F | 1 | 2.003 | 23.953 | 44.323 | 80.427 | 88 | 10.73 | 2.78 |
| F | 2 | 1.999 | 26.072 | 45.149 | 80.855 | 101 | 12.32 | 3.19 |
| Mg | 2 | 2.001 | 31.185 | 47.497 | 82.103 | 178 | 13.33 | 3.48 |
| Ni | 2 | 1.999 | 22.653 | 44.266 | 80.408 | 269 | 3.56 | 0.92 |
| Zn | 2 | 2.031 | 17.590 | 41.898 | 79.151 | 167 | 1.82 | 0.46 |
| Cs | 1 | 3.042 | 7.383 | 39.300 | 77.818 | 55 | 0.15 | 0.04 |
| Cs | 2 | 3.069 | 7.057 | 39.236 | 77.786 | 49 | 0.13 | 0.03 |
| Cs | 2 | 3.048 | 7.169 | 39.252 | 77.794 | 50 | 0.14 | 0.03 |
| Cs | 1 | 3.052 | 7.210 | 39.271 | 77.804 | 52 | 0.14 | 0.04 |

### Ordering S5

The phonons are the learned potential's, from a supercell of 2790 atoms and a mesh of 10×8×6 wave vectors. Distances are those of its static structure, with no thermal expansion.

#### Near contacts

Each row is a set of contacts that symmetry makes equal, in the first shell of its two elements. Two elements are listed if their shortest distance is within 1.25 times the larger of their nearest-neighbour distances. A shell ends at the widest gap in their distances that begins within 1.35 times the shortest. σ² is in Å². The last column is the share of the two atoms' separate motion at 300 K that their moving together removes.

| Pair | Length (Å) | In the primitive cell | σ² at 20 K | σ² at 100 K | σ² at 200 K | σ² at 300 K | σ² at 450 K | σ² at 600 K | Correlation |
| --- | --- | --- | --- | --- | --- | --- | --- | --- | --- |
| Mg–F | 2.002 | 2 | 0.0041 | 0.0043 | 0.0051 | 0.0064 | 0.0086 | 0.0110 | 58% |
| Mg–F | 2.006 | 4 | 0.0042 | 0.0043 | 0.0051 | 0.0064 | 0.0086 | 0.0110 | 58% |
| Mg–F | 2.019 | 2 | 0.0044 | 0.0046 | 0.0055 | 0.0069 | 0.0093 | 0.0120 | 59% |
| Mg–F | 2.032 | 4 | 0.0046 | 0.0048 | 0.0058 | 0.0074 | 0.0101 | 0.0130 | 58% |
| Ni–F | 1.998 | 2 | 0.0032 | 0.0033 | 0.0038 | 0.0048 | 0.0064 | 0.0082 | 73% |
| Ni–F | 1.998 | 4 | 0.0032 | 0.0032 | 0.0038 | 0.0047 | 0.0063 | 0.0080 | 73% |
| Ni–F | 2.001 | 2 | 0.0032 | 0.0033 | 0.0038 | 0.0047 | 0.0064 | 0.0082 | 73% |
| Ni–F | 2.002 | 4 | 0.0032 | 0.0033 | 0.0039 | 0.0049 | 0.0066 | 0.0084 | 72% |
| Zn–F | 2.029 | 4 | 0.0035 | 0.0038 | 0.0048 | 0.0062 | 0.0086 | 0.0111 | 60% |
| Zn–F | 2.030 | 2 | 0.0034 | 0.0037 | 0.0047 | 0.0061 | 0.0084 | 0.0109 | 61% |
| Zn–F | 2.065 | 4 | 0.0039 | 0.0042 | 0.0055 | 0.0072 | 0.0101 | 0.0131 | 59% |
| Zn–F | 2.082 | 2 | 0.0042 | 0.0045 | 0.0060 | 0.0080 | 0.0112 | 0.0146 | 56% |
| Cs–F | 3.039 | 4 | 0.0058 | 0.0075 | 0.0118 | 0.0167 | 0.0244 | 0.0322 | 32% |
| Cs–F | 3.048 | 4 | 0.0051 | 0.0073 | 0.0117 | 0.0166 | 0.0243 | 0.0321 | 26% |
| Cs–F | 3.051 | 4 | 0.0057 | 0.0074 | 0.0117 | 0.0165 | 0.0241 | 0.0319 | 31% |
| Cs–F | 3.061 | 2 | 0.0053 | 0.0076 | 0.0124 | 0.0177 | 0.0259 | 0.0342 | 25% |
| Cs–F | 3.064 | 4 | 0.0057 | 0.0073 | 0.0116 | 0.0164 | 0.0239 | 0.0316 | 30% |
| Cs–F | 3.073 | 4 | 0.0061 | 0.0084 | 0.0136 | 0.0194 | 0.0285 | 0.0377 | 29% |
| Cs–F | 3.076 | 4 | 0.0061 | 0.0085 | 0.0139 | 0.0198 | 0.0291 | 0.0384 | 28% |
| Cs–F | 3.078 | 4 | 0.0061 | 0.0085 | 0.0138 | 0.0197 | 0.0289 | 0.0383 | 28% |
| Cs–F | 3.080 | 4 | 0.0060 | 0.0083 | 0.0135 | 0.0193 | 0.0284 | 0.0375 | 28% |
| Cs–F | 3.081 | 4 | 0.0060 | 0.0083 | 0.0134 | 0.0192 | 0.0281 | 0.0372 | 28% |
| Cs–F | 3.086 | 4 | 0.0061 | 0.0084 | 0.0138 | 0.0197 | 0.0289 | 0.0382 | 27% |
| Cs–F | 3.093 | 2 | 0.0051 | 0.0075 | 0.0122 | 0.0174 | 0.0254 | 0.0336 | 22% |
| Cs–F | 3.105 | 4 | 0.0051 | 0.0082 | 0.0137 | 0.0197 | 0.0289 | 0.0382 | 19% |
| Cs–F | 3.107 | 4 | 0.0053 | 0.0079 | 0.0129 | 0.0184 | 0.0270 | 0.0357 | 22% |
| Cs–F | 3.117 | 2 | 0.0052 | 0.0083 | 0.0139 | 0.0199 | 0.0293 | 0.0387 | 19% |
| Cs–F | 3.121 | 2 | 0.0052 | 0.0084 | 0.0141 | 0.0203 | 0.0297 | 0.0393 | 18% |
| Cs–F | 3.130 | 4 | 0.0052 | 0.0085 | 0.0142 | 0.0204 | 0.0299 | 0.0396 | 18% |
| Cs–F | 3.189 | 2 | 0.0070 | 0.0101 | 0.0169 | 0.0244 | 0.0360 | 0.0477 | 18% |
| Cs–F | 3.216 | 4 | 0.0074 | 0.0111 | 0.0190 | 0.0275 | 0.0405 | 0.0537 | 15% |
| Cs–F | 3.220 | 4 | 0.0068 | 0.0099 | 0.0167 | 0.0240 | 0.0354 | 0.0469 | 16% |
| Cs–F | 3.247 | 2 | 0.0072 | 0.0109 | 0.0185 | 0.0268 | 0.0395 | 0.0524 | 14% |
| Cs–Mg | 3.652 | 2 | 0.0038 | 0.0052 | 0.0083 | 0.0117 | 0.0170 | 0.0225 | 37% |
| Cs–Mg | 3.672 | 4 | 0.0038 | 0.0052 | 0.0083 | 0.0117 | 0.0170 | 0.0224 | 37% |
| Cs–Mg | 3.674 | 2 | 0.0038 | 0.0059 | 0.0098 | 0.0140 | 0.0204 | 0.0270 | 30% |
| Cs–Mg | 3.909 | 4 | 0.0040 | 0.0059 | 0.0096 | 0.0136 | 0.0199 | 0.0263 | 31% |
| Cs–Mg | 3.937 | 2 | 0.0041 | 0.0061 | 0.0100 | 0.0143 | 0.0209 | 0.0276 | 30% |
| Cs–Ni | 3.657 | 4 | 0.0031 | 0.0051 | 0.0089 | 0.0129 | 0.0191 | 0.0253 | 38% |
| Cs–Ni | 3.662 | 2 | 0.0032 | 0.0052 | 0.0091 | 0.0132 | 0.0195 | 0.0259 | 37% |
| Cs–Ni | 3.665 | 2 | 0.0032 | 0.0052 | 0.0091 | 0.0133 | 0.0196 | 0.0260 | 37% |
| Cs–Ni | 3.669 | 4 | 0.0032 | 0.0053 | 0.0093 | 0.0135 | 0.0200 | 0.0266 | 36% |
| Cs–Zn | 3.642 | 4 | 0.0030 | 0.0047 | 0.0081 | 0.0118 | 0.0175 | 0.0232 | 36% |
| Cs–Zn | 3.667 | 2 | 0.0030 | 0.0047 | 0.0082 | 0.0119 | 0.0176 | 0.0233 | 36% |
| Cs–Zn | 3.675 | 2 | 0.0032 | 0.0058 | 0.0103 | 0.0151 | 0.0224 | 0.0298 | 28% |
| Cs–Zn | 3.895 | 2 | 0.0031 | 0.0052 | 0.0091 | 0.0133 | 0.0197 | 0.0261 | 32% |
| Cs–Zn | 3.925 | 4 | 0.0032 | 0.0054 | 0.0095 | 0.0139 | 0.0206 | 0.0273 | 31% |

Where a shell is narrow, a measurement sees its thermal σ² and the static variance of its lengths added together. By kind, and split at any gap of over 0.2 Å, these are:

| Pair | Contacts in the primitive cell | Mean length (Å) | Static variance (Å²) | Thermal σ² at 20 K (Å²) | At 300 K | Range of lengths (Å) | Range of σ² at 300 K |
| --- | --- | --- | --- | --- | --- | --- | --- |
| Mg–F | 12 | 2.016 | 0.0002 | 0.0044 | 0.0068 | 2.002 to 2.032 | 0.0064 to 0.0074 |
| Ni–F | 12 | 2.000 | 0.0000 | 0.0032 | 0.0048 | 1.998 to 2.002 | 0.0047 to 0.0049 |
| Zn–F | 12 | 2.050 | 0.0005 | 0.0037 | 0.0068 | 2.029 to 2.082 | 0.0061 to 0.0080 |
| Cs–F | 72 | 3.104 | 0.0032 | 0.0059 | 0.0198 | 3.039 to 3.247 | 0.0164 to 0.0275 |
| Cs–Mg from 3.65 Å | 8 | 3.667 | 0.0001 | 0.0038 | 0.0123 | 3.652 to 3.674 | 0.0117 to 0.0140 |
| Cs–Mg from 3.91 Å | 6 | 3.918 | 0.0002 | 0.0040 | 0.0138 | 3.909 to 3.937 | 0.0136 to 0.0143 |
| Cs–Ni | 12 | 3.663 | 0.0000 | 0.0032 | 0.0132 | 3.657 to 3.669 | 0.0129 to 0.0135 |
| Cs–Zn from 3.64 Å | 8 | 3.657 | 0.0002 | 0.0030 | 0.0127 | 3.642 to 3.675 | 0.0118 to 0.0151 |
| Cs–Zn from 3.90 Å | 6 | 3.915 | 0.0002 | 0.0032 | 0.0137 | 3.895 to 3.925 | 0.0133 to 0.0139 |

#### Pair distribution

Every pair within 13.5 Å adds a Gaussian of variance σ² at its distance. With ρᵢⱼ(r) the pairs of two elements per Å and per atom, each counted from both of its atoms, ρ the atoms per Å³ and w an element's weight, G(r) = Σ wᵢ·wⱼ·ρᵢⱼ(r)/(⟨w⟩²·r) − 4πr·ρ. Here ρ = 1/15.886. For X-rays w is taken as the atomic number, and for neutrons it is the natural element's scattering length in pymatgen's table. At 300 K, in 1/Å²:

| r (Å) | X-rays | neutrons |
| --- | --- | --- |
| 1.20 | −0.95 | −0.95 |
| 1.30 | −1.03 | −1.03 |
| 1.40 | −1.11 | −1.11 |
| 1.50 | −1.19 | −1.19 |
| 1.60 | −1.27 | −1.27 |
| 1.70 | −1.34 | −1.34 |
| 1.80 | −1.37 | −1.28 |
| 1.90 | −0.58 | 0.98 |
| 2.00 | 1.17 | 5.42 |
| 2.10 | −0.07 | 1.93 |
| 2.20 | −1.47 | −1.22 |
| 2.30 | −1.80 | −1.78 |
| 2.40 | −1.88 | −1.79 |
| 2.50 | −1.84 | −1.28 |
| 2.60 | −1.61 | −0.47 |
| 2.70 | −1.04 | 0.08 |
| 2.80 | −0.92 | 0.32 |
| 2.90 | 0.24 | 1.84 |
| 3.00 | 2.08 | 3.36 |
| 3.10 | 2.54 | 2.98 |
| 3.20 | 1.05 | 0.92 |
| 3.30 | −0.80 | −0.89 |
| 3.40 | −1.56 | −1.54 |
| 3.50 | −0.42 | −1.20 |
| 3.60 | 2.04 | −0.49 |
| 3.70 | 2.50 | −0.62 |
| 3.80 | 0.98 | −1.42 |
| 3.90 | 0.67 | −1.21 |
| 4.00 | 1.09 | −0.11 |
| 4.10 | 0.42 | −0.16 |
| 4.20 | −0.51 | −1.06 |
| 4.30 | −0.10 | −1.21 |
| 4.40 | 0.77 | −1.10 |
| 4.50 | 0.68 | −1.09 |
| 4.60 | −0.34 | −1.29 |
| 4.70 | −1.32 | −1.57 |
| 4.80 | −1.47 | −1.31 |
| 4.90 | −0.16 | 0.31 |
| 5.00 | 2.15 | 2.72 |
| 5.10 | 3.07 | 3.56 |
| 5.20 | 1.68 | 2.41 |
| 5.30 | −0.07 | 1.12 |
| 5.40 | −1.06 | 0.33 |
| 5.50 | −1.72 | −0.45 |
| 5.60 | −2.23 | −1.09 |
| 5.70 | −2.35 | −0.99 |
| 5.80 | −1.84 | −0.26 |
| 5.90 | −0.77 | 0.39 |
| 6.00 | 0.69 | 0.78 |
| 6.10 | 1.38 | 0.63 |
| 6.20 | 0.37 | −0.07 |
| 6.30 | −0.78 | −0.15 |
| 6.40 | −1.14 | 0.27 |
| 6.50 | −1.30 | 0.24 |
| 6.60 | −1.17 | 0.11 |
| 6.70 | −0.85 | 0.27 |
| 6.80 | −0.84 | 0.17 |
| 6.90 | −0.53 | −0.28 |
| 7.00 | 0.72 | −0.54 |
| 7.10 | 1.99 | −0.51 |
| 7.20 | 1.91 | −0.36 |
| 7.30 | 1.08 | −0.03 |
| 7.40 | 0.79 | 0.44 |
| 7.50 | 1.26 | 0.73 |
| 7.60 | 1.67 | 0.56 |
| 7.70 | 1.37 | 0.29 |
| 7.80 | 0.82 | 0.59 |
| 7.90 | 0.75 | 1.30 |
| 8.00 | 1.26 | 1.85 |

#### Kinetic energies and isotopes

An atom's kinetic energy K is half of its share of every mode's energy, and its mean force constant is its mass times its mean square angular frequency. K exceeds the classical 3kT/2 by an amount that, when hot, goes as the force constant over the mass, so among one element's sites the stiffest draws the heavy isotopes most. Modes too soft to count elsewhere are given their classical energy here. For a nominal isotope one unit heavier than the element's mean mass m, whether or not it has one, ln β = (K/kT − 3/2)/(m + 1), to first order in the mass. For the first site below at 300 K that is (44.169/25.852 − 1.5)/(19.00 + 1) = 10.43×10⁻³. Between two phases at equilibrium the difference of their 1000 ln β is the vibrational part of the fractionation, per thousand. In the heaviest elements the nucleus's size matters more.

| Element | Atoms | Nearest neighbour (Å) | K at 20 K (meV) | K at 300 K | K at 600 K | Force constant (N/m) | 1000 ln β at 300 K | At 600 K |
| --- | --- | --- | --- | --- | --- | --- | --- | --- |
| F | 2 | 2.002 | 23.502 | 44.169 | 80.347 | 85 | 10.43 | 2.70 |
| F | 2 | 2.029 | 23.011 | 44.015 | 80.268 | 83 | 10.13 | 2.62 |
| F | 2 | 1.998 | 25.498 | 44.880 | 80.711 | 96 | 11.80 | 3.05 |
| F | 4 | 1.998 | 26.094 | 45.160 | 80.860 | 101 | 12.34 | 3.20 |
| F | 4 | 2.002 | 25.725 | 44.970 | 80.758 | 98 | 11.98 | 3.10 |
| F | 2 | 2.006 | 23.801 | 44.244 | 80.383 | 86 | 10.57 | 2.73 |
| F | 2 | 2.001 | 26.271 | 45.234 | 80.899 | 102 | 12.49 | 3.23 |
| Mg | 2 | 2.002 | 31.004 | 47.411 | 82.057 | 176 | 13.20 | 3.44 |
| Ni | 2 | 1.998 | 22.657 | 44.268 | 80.409 | 269 | 3.56 | 0.92 |
| Zn | 2 | 2.029 | 17.691 | 41.927 | 79.166 | 168 | 1.84 | 0.47 |
| Cs | 2 | 3.039 | 7.292 | 39.285 | 77.811 | 54 | 0.15 | 0.04 |
| Cs | 2 | 3.061 | 7.024 | 39.232 | 77.784 | 48 | 0.13 | 0.03 |
| Cs | 2 | 3.048 | 7.199 | 39.256 | 77.796 | 51 | 0.14 | 0.03 |

### Ordering F1-200

The phonons are the learned potential's, from a supercell of 2700 atoms and a mesh of 8×6×6 wave vectors. Distances are those of its static structure, with no thermal expansion.

#### Near contacts

Each row is a set of contacts that symmetry makes equal, in the first shell of its two elements. Two elements are listed if their shortest distance is within 1.25 times the larger of their nearest-neighbour distances. A shell ends at the widest gap in their distances that begins within 1.35 times the shortest. σ² is in Å². The last column is the share of the two atoms' separate motion at 300 K that their moving together removes.

| Pair | Length (Å) | In the primitive cell | σ² at 20 K | σ² at 100 K | σ² at 200 K | σ² at 300 K | σ² at 450 K | σ² at 600 K | Correlation |
| --- | --- | --- | --- | --- | --- | --- | --- | --- | --- |
| Mg–F | 1.997 | 1 | 0.0041 | 0.0043 | 0.0050 | 0.0062 | 0.0084 | 0.0107 | 60% |
| Mg–F | 1.998 | 1 | 0.0041 | 0.0043 | 0.0051 | 0.0063 | 0.0084 | 0.0108 | 60% |
| Mg–F | 1.999 | 1 | 0.0041 | 0.0043 | 0.0051 | 0.0063 | 0.0085 | 0.0108 | 59% |
| Mg–F | 2.001 | 1 | 0.0041 | 0.0043 | 0.0051 | 0.0063 | 0.0085 | 0.0109 | 59% |
| Mg–F | 2.002 | 1 | 0.0042 | 0.0043 | 0.0051 | 0.0064 | 0.0086 | 0.0110 | 59% |
| Mg–F | 2.004 | 1 | 0.0041 | 0.0043 | 0.0051 | 0.0063 | 0.0085 | 0.0109 | 59% |
| Mg–F | 2.004 | 1 | 0.0041 | 0.0043 | 0.0051 | 0.0063 | 0.0085 | 0.0109 | 59% |
| Mg–F | 2.004 | 1 | 0.0042 | 0.0044 | 0.0052 | 0.0064 | 0.0087 | 0.0111 | 58% |
| Mg–F | 2.005 | 1 | 0.0042 | 0.0044 | 0.0052 | 0.0065 | 0.0087 | 0.0112 | 59% |
| Mg–F | 2.005 | 1 | 0.0042 | 0.0044 | 0.0052 | 0.0065 | 0.0087 | 0.0112 | 59% |
| Mg–F | 2.007 | 1 | 0.0042 | 0.0043 | 0.0051 | 0.0064 | 0.0086 | 0.0110 | 59% |
| Mg–F | 2.007 | 1 | 0.0042 | 0.0043 | 0.0051 | 0.0064 | 0.0086 | 0.0110 | 59% |
| Mg–F | 2.019 | 1 | 0.0044 | 0.0046 | 0.0055 | 0.0069 | 0.0094 | 0.0120 | 60% |
| Mg–F | 2.021 | 1 | 0.0045 | 0.0046 | 0.0055 | 0.0070 | 0.0095 | 0.0121 | 60% |
| Mg–F | 2.022 | 1 | 0.0045 | 0.0046 | 0.0056 | 0.0070 | 0.0095 | 0.0122 | 60% |
| Mg–F | 2.022 | 1 | 0.0045 | 0.0046 | 0.0056 | 0.0070 | 0.0095 | 0.0122 | 59% |
| Mg–F | 2.023 | 1 | 0.0045 | 0.0047 | 0.0056 | 0.0070 | 0.0095 | 0.0123 | 60% |
| Mg–F | 2.023 | 1 | 0.0045 | 0.0047 | 0.0056 | 0.0070 | 0.0096 | 0.0123 | 59% |
| Mg–F | 2.023 | 1 | 0.0045 | 0.0046 | 0.0056 | 0.0070 | 0.0095 | 0.0122 | 59% |
| Mg–F | 2.025 | 1 | 0.0045 | 0.0047 | 0.0056 | 0.0071 | 0.0097 | 0.0124 | 59% |
| Mg–F | 2.032 | 1 | 0.0046 | 0.0048 | 0.0058 | 0.0074 | 0.0101 | 0.0129 | 58% |
| Mg–F | 2.032 | 1 | 0.0046 | 0.0048 | 0.0058 | 0.0074 | 0.0100 | 0.0129 | 58% |
| Mg–F | 2.032 | 1 | 0.0046 | 0.0048 | 0.0058 | 0.0073 | 0.0100 | 0.0129 | 58% |
| Mg–F | 2.033 | 1 | 0.0046 | 0.0048 | 0.0058 | 0.0074 | 0.0101 | 0.0130 | 58% |
| Ni–F | 1.996 | 1 | 0.0032 | 0.0032 | 0.0038 | 0.0047 | 0.0063 | 0.0081 | 73% |
| Ni–F | 1.997 | 1 | 0.0032 | 0.0032 | 0.0038 | 0.0046 | 0.0063 | 0.0080 | 73% |
| Ni–F | 1.997 | 1 | 0.0032 | 0.0033 | 0.0038 | 0.0047 | 0.0064 | 0.0081 | 73% |
| Ni–F | 1.998 | 1 | 0.0032 | 0.0032 | 0.0038 | 0.0047 | 0.0063 | 0.0081 | 73% |
| Ni–F | 1.998 | 1 | 0.0032 | 0.0033 | 0.0038 | 0.0048 | 0.0064 | 0.0082 | 73% |
| Ni–F | 1.998 | 1 | 0.0032 | 0.0032 | 0.0038 | 0.0047 | 0.0063 | 0.0080 | 73% |
| Ni–F | 1.999 | 1 | 0.0032 | 0.0032 | 0.0038 | 0.0047 | 0.0063 | 0.0081 | 73% |
| Ni–F | 1.999 | 1 | 0.0032 | 0.0033 | 0.0038 | 0.0048 | 0.0064 | 0.0082 | 73% |
| Ni–F | 2.000 | 1 | 0.0032 | 0.0033 | 0.0038 | 0.0047 | 0.0064 | 0.0081 | 73% |
| Ni–F | 2.000 | 1 | 0.0032 | 0.0033 | 0.0038 | 0.0047 | 0.0064 | 0.0081 | 73% |
| Ni–F | 2.000 | 1 | 0.0032 | 0.0033 | 0.0039 | 0.0048 | 0.0065 | 0.0083 | 72% |
| Ni–F | 2.001 | 1 | 0.0032 | 0.0033 | 0.0039 | 0.0048 | 0.0065 | 0.0083 | 73% |
| Ni–F | 2.001 | 1 | 0.0032 | 0.0033 | 0.0038 | 0.0047 | 0.0064 | 0.0082 | 72% |
| Ni–F | 2.001 | 1 | 0.0032 | 0.0033 | 0.0038 | 0.0047 | 0.0064 | 0.0082 | 73% |
| Ni–F | 2.002 | 1 | 0.0032 | 0.0033 | 0.0038 | 0.0048 | 0.0064 | 0.0082 | 72% |
| Ni–F | 2.002 | 1 | 0.0032 | 0.0033 | 0.0038 | 0.0048 | 0.0064 | 0.0082 | 73% |
| Ni–F | 2.002 | 1 | 0.0032 | 0.0033 | 0.0038 | 0.0048 | 0.0064 | 0.0082 | 73% |
| Ni–F | 2.002 | 1 | 0.0032 | 0.0033 | 0.0038 | 0.0048 | 0.0064 | 0.0082 | 72% |
| Ni–F | 2.022 | 1 | 0.0035 | 0.0036 | 0.0044 | 0.0055 | 0.0075 | 0.0097 | 67% |
| Ni–F | 2.022 | 1 | 0.0035 | 0.0036 | 0.0043 | 0.0055 | 0.0075 | 0.0096 | 66% |
| Ni–F | 2.030 | 1 | 0.0036 | 0.0037 | 0.0045 | 0.0058 | 0.0079 | 0.0102 | 65% |
| Ni–F | 2.034 | 1 | 0.0034 | 0.0036 | 0.0045 | 0.0057 | 0.0079 | 0.0102 | 62% |
| Ni–F | 2.035 | 1 | 0.0034 | 0.0036 | 0.0045 | 0.0058 | 0.0079 | 0.0102 | 62% |
| Ni–F | 2.038 | 1 | 0.0034 | 0.0036 | 0.0045 | 0.0057 | 0.0079 | 0.0101 | 61% |
| Zn–F | 2.011 | 1 | 0.0034 | 0.0036 | 0.0044 | 0.0056 | 0.0077 | 0.0099 | 71% |
| Zn–F | 2.013 | 1 | 0.0034 | 0.0036 | 0.0044 | 0.0056 | 0.0077 | 0.0100 | 71% |
| Zn–F | 2.019 | 1 | 0.0035 | 0.0037 | 0.0045 | 0.0058 | 0.0080 | 0.0103 | 70% |
| Zn–F | 2.027 | 1 | 0.0035 | 0.0037 | 0.0046 | 0.0060 | 0.0082 | 0.0106 | 69% |
| Zn–F | 2.027 | 1 | 0.0035 | 0.0037 | 0.0048 | 0.0062 | 0.0085 | 0.0110 | 61% |
| Zn–F | 2.028 | 1 | 0.0034 | 0.0037 | 0.0047 | 0.0060 | 0.0083 | 0.0107 | 62% |
| Zn–F | 2.029 | 1 | 0.0035 | 0.0038 | 0.0048 | 0.0062 | 0.0086 | 0.0111 | 61% |
| Zn–F | 2.030 | 1 | 0.0034 | 0.0037 | 0.0047 | 0.0061 | 0.0084 | 0.0109 | 61% |
| Zn–F | 2.030 | 1 | 0.0034 | 0.0037 | 0.0047 | 0.0061 | 0.0084 | 0.0109 | 61% |
| Zn–F | 2.032 | 1 | 0.0035 | 0.0037 | 0.0047 | 0.0061 | 0.0085 | 0.0109 | 61% |
| Zn–F | 2.032 | 1 | 0.0036 | 0.0038 | 0.0047 | 0.0061 | 0.0085 | 0.0109 | 69% |
| Zn–F | 2.032 | 1 | 0.0036 | 0.0038 | 0.0047 | 0.0061 | 0.0085 | 0.0109 | 69% |
| Zn–F | 2.033 | 1 | 0.0035 | 0.0038 | 0.0048 | 0.0062 | 0.0085 | 0.0110 | 60% |
| Zn–F | 2.035 | 1 | 0.0035 | 0.0038 | 0.0048 | 0.0063 | 0.0087 | 0.0112 | 60% |
| Zn–F | 2.036 | 1 | 0.0035 | 0.0038 | 0.0048 | 0.0063 | 0.0087 | 0.0113 | 60% |
| Zn–F | 2.070 | 1 | 0.0040 | 0.0043 | 0.0057 | 0.0075 | 0.0105 | 0.0136 | 58% |
| Zn–F | 2.073 | 1 | 0.0041 | 0.0045 | 0.0059 | 0.0079 | 0.0111 | 0.0145 | 57% |
| Zn–F | 2.076 | 1 | 0.0041 | 0.0044 | 0.0058 | 0.0077 | 0.0108 | 0.0141 | 57% |
| Zn–F | 2.077 | 1 | 0.0041 | 0.0044 | 0.0059 | 0.0078 | 0.0109 | 0.0142 | 57% |
| Zn–F | 2.077 | 1 | 0.0041 | 0.0045 | 0.0059 | 0.0078 | 0.0110 | 0.0143 | 57% |
| Zn–F | 2.078 | 1 | 0.0041 | 0.0045 | 0.0059 | 0.0078 | 0.0110 | 0.0143 | 57% |
| Zn–F | 2.080 | 1 | 0.0041 | 0.0045 | 0.0060 | 0.0079 | 0.0111 | 0.0145 | 56% |
| Zn–F | 2.081 | 1 | 0.0042 | 0.0046 | 0.0062 | 0.0082 | 0.0116 | 0.0152 | 55% |
| Zn–F | 2.081 | 1 | 0.0042 | 0.0046 | 0.0062 | 0.0082 | 0.0116 | 0.0152 | 55% |
| Cs–F | 3.027 | 1 | 0.0057 | 0.0073 | 0.0114 | 0.0161 | 0.0235 | 0.0311 | 33% |
| Cs–F | 3.029 | 1 | 0.0057 | 0.0073 | 0.0114 | 0.0162 | 0.0236 | 0.0312 | 33% |
| Cs–F | 3.034 | 1 | 0.0057 | 0.0073 | 0.0115 | 0.0163 | 0.0238 | 0.0315 | 32% |
| Cs–F | 3.035 | 1 | 0.0057 | 0.0073 | 0.0115 | 0.0163 | 0.0238 | 0.0315 | 32% |
| Cs–F | 3.042 | 1 | 0.0056 | 0.0072 | 0.0113 | 0.0161 | 0.0234 | 0.0309 | 33% |
| Cs–F | 3.045 | 1 | 0.0056 | 0.0073 | 0.0114 | 0.0162 | 0.0236 | 0.0311 | 33% |
| Cs–F | 3.048 | 1 | 0.0057 | 0.0073 | 0.0115 | 0.0163 | 0.0238 | 0.0314 | 33% |
| Cs–F | 3.050 | 1 | 0.0057 | 0.0074 | 0.0116 | 0.0164 | 0.0240 | 0.0317 | 31% |
| Cs–F | 3.050 | 1 | 0.0057 | 0.0073 | 0.0116 | 0.0164 | 0.0239 | 0.0316 | 31% |
| Cs–F | 3.050 | 1 | 0.0057 | 0.0073 | 0.0116 | 0.0164 | 0.0239 | 0.0316 | 32% |
| Cs–F | 3.051 | 1 | 0.0057 | 0.0073 | 0.0115 | 0.0164 | 0.0239 | 0.0315 | 31% |
| Cs–F | 3.051 | 1 | 0.0057 | 0.0074 | 0.0116 | 0.0164 | 0.0240 | 0.0317 | 32% |
| Cs–F | 3.052 | 1 | 0.0057 | 0.0073 | 0.0116 | 0.0164 | 0.0239 | 0.0316 | 31% |
| Cs–F | 3.052 | 1 | 0.0057 | 0.0074 | 0.0117 | 0.0166 | 0.0242 | 0.0319 | 31% |
| Cs–F | 3.053 | 1 | 0.0057 | 0.0074 | 0.0117 | 0.0166 | 0.0242 | 0.0319 | 31% |
| Cs–F | 3.053 | 1 | 0.0057 | 0.0074 | 0.0117 | 0.0165 | 0.0242 | 0.0319 | 32% |
| Cs–F | 3.055 | 1 | 0.0057 | 0.0074 | 0.0117 | 0.0165 | 0.0242 | 0.0319 | 32% |
| Cs–F | 3.055 | 1 | 0.0057 | 0.0074 | 0.0117 | 0.0165 | 0.0242 | 0.0319 | 31% |
| Cs–F | 3.057 | 1 | 0.0057 | 0.0074 | 0.0117 | 0.0166 | 0.0242 | 0.0320 | 31% |
| Cs–F | 3.058 | 1 | 0.0060 | 0.0082 | 0.0133 | 0.0190 | 0.0278 | 0.0368 | 31% |
| Cs–F | 3.060 | 1 | 0.0058 | 0.0074 | 0.0118 | 0.0167 | 0.0243 | 0.0321 | 32% |
| Cs–F | 3.062 | 1 | 0.0052 | 0.0075 | 0.0121 | 0.0172 | 0.0252 | 0.0333 | 26% |
| Cs–F | 3.064 | 1 | 0.0057 | 0.0073 | 0.0115 | 0.0163 | 0.0238 | 0.0314 | 31% |
| Cs–F | 3.065 | 1 | 0.0060 | 0.0082 | 0.0133 | 0.0190 | 0.0278 | 0.0367 | 30% |
| Cs–F | 3.065 | 1 | 0.0057 | 0.0073 | 0.0115 | 0.0163 | 0.0238 | 0.0314 | 31% |
| Cs–F | 3.065 | 1 | 0.0060 | 0.0083 | 0.0135 | 0.0193 | 0.0283 | 0.0374 | 29% |
| Cs–F | 3.065 | 1 | 0.0059 | 0.0081 | 0.0131 | 0.0187 | 0.0274 | 0.0362 | 30% |
| Cs–F | 3.067 | 1 | 0.0053 | 0.0076 | 0.0124 | 0.0176 | 0.0258 | 0.0341 | 25% |
| Cs–F | 3.067 | 1 | 0.0052 | 0.0076 | 0.0123 | 0.0175 | 0.0256 | 0.0338 | 25% |
| Cs–F | 3.067 | 1 | 0.0057 | 0.0073 | 0.0115 | 0.0163 | 0.0239 | 0.0315 | 30% |
| Cs–F | 3.067 | 1 | 0.0060 | 0.0081 | 0.0132 | 0.0188 | 0.0276 | 0.0365 | 29% |
| Cs–F | 3.067 | 1 | 0.0053 | 0.0076 | 0.0124 | 0.0176 | 0.0258 | 0.0341 | 26% |
| Cs–F | 3.068 | 1 | 0.0057 | 0.0073 | 0.0116 | 0.0164 | 0.0239 | 0.0316 | 30% |
| Cs–F | 3.069 | 1 | 0.0060 | 0.0082 | 0.0132 | 0.0189 | 0.0277 | 0.0366 | 29% |
| Cs–F | 3.069 | 1 | 0.0053 | 0.0077 | 0.0125 | 0.0178 | 0.0261 | 0.0345 | 25% |
| Cs–F | 3.070 | 1 | 0.0060 | 0.0082 | 0.0133 | 0.0189 | 0.0278 | 0.0367 | 29% |
| Cs–F | 3.071 | 1 | 0.0061 | 0.0084 | 0.0137 | 0.0196 | 0.0287 | 0.0379 | 29% |
| Cs–F | 3.071 | 1 | 0.0061 | 0.0084 | 0.0136 | 0.0195 | 0.0286 | 0.0378 | 30% |
| Cs–F | 3.073 | 1 | 0.0061 | 0.0084 | 0.0136 | 0.0195 | 0.0286 | 0.0378 | 29% |
| Cs–F | 3.073 | 1 | 0.0060 | 0.0083 | 0.0134 | 0.0192 | 0.0281 | 0.0372 | 30% |
| Cs–F | 3.073 | 1 | 0.0061 | 0.0084 | 0.0136 | 0.0195 | 0.0286 | 0.0378 | 30% |
| Cs–F | 3.074 | 1 | 0.0053 | 0.0077 | 0.0125 | 0.0178 | 0.0261 | 0.0344 | 25% |
| Cs–F | 3.075 | 1 | 0.0061 | 0.0084 | 0.0136 | 0.0194 | 0.0285 | 0.0377 | 29% |
| Cs–F | 3.075 | 1 | 0.0060 | 0.0083 | 0.0135 | 0.0192 | 0.0282 | 0.0373 | 29% |
| Cs–F | 3.075 | 1 | 0.0060 | 0.0083 | 0.0134 | 0.0192 | 0.0281 | 0.0371 | 30% |
| Cs–F | 3.075 | 1 | 0.0061 | 0.0084 | 0.0137 | 0.0195 | 0.0286 | 0.0379 | 28% |
| Cs–F | 3.075 | 1 | 0.0061 | 0.0084 | 0.0136 | 0.0195 | 0.0286 | 0.0378 | 29% |
| Cs–F | 3.075 | 1 | 0.0061 | 0.0084 | 0.0137 | 0.0196 | 0.0287 | 0.0379 | 30% |
| Cs–F | 3.076 | 1 | 0.0060 | 0.0083 | 0.0135 | 0.0194 | 0.0284 | 0.0375 | 28% |
| Cs–F | 3.076 | 1 | 0.0060 | 0.0083 | 0.0136 | 0.0194 | 0.0284 | 0.0376 | 28% |
| Cs–F | 3.076 | 1 | 0.0061 | 0.0084 | 0.0137 | 0.0196 | 0.0287 | 0.0380 | 29% |
| Cs–F | 3.076 | 1 | 0.0060 | 0.0083 | 0.0135 | 0.0193 | 0.0283 | 0.0374 | 30% |
| Cs–F | 3.076 | 1 | 0.0060 | 0.0083 | 0.0135 | 0.0192 | 0.0282 | 0.0373 | 28% |
| Cs–F | 3.076 | 1 | 0.0053 | 0.0077 | 0.0125 | 0.0178 | 0.0260 | 0.0344 | 25% |
| Cs–F | 3.076 | 1 | 0.0061 | 0.0084 | 0.0137 | 0.0196 | 0.0288 | 0.0381 | 28% |
| Cs–F | 3.077 | 1 | 0.0060 | 0.0083 | 0.0135 | 0.0192 | 0.0282 | 0.0373 | 29% |
| Cs–F | 3.078 | 1 | 0.0053 | 0.0077 | 0.0125 | 0.0179 | 0.0262 | 0.0346 | 25% |
| Cs–F | 3.078 | 1 | 0.0060 | 0.0083 | 0.0134 | 0.0192 | 0.0281 | 0.0372 | 28% |
| Cs–F | 3.078 | 1 | 0.0060 | 0.0083 | 0.0134 | 0.0192 | 0.0281 | 0.0372 | 28% |
| Cs–F | 3.078 | 1 | 0.0063 | 0.0087 | 0.0142 | 0.0204 | 0.0299 | 0.0396 | 29% |
| Cs–F | 3.079 | 1 | 0.0060 | 0.0083 | 0.0135 | 0.0194 | 0.0284 | 0.0375 | 28% |
| Cs–F | 3.079 | 1 | 0.0061 | 0.0084 | 0.0137 | 0.0196 | 0.0288 | 0.0380 | 29% |
| Cs–F | 3.079 | 1 | 0.0061 | 0.0085 | 0.0139 | 0.0198 | 0.0291 | 0.0384 | 28% |
| Cs–F | 3.080 | 1 | 0.0060 | 0.0083 | 0.0135 | 0.0194 | 0.0284 | 0.0375 | 28% |
| Cs–F | 3.080 | 1 | 0.0060 | 0.0083 | 0.0135 | 0.0194 | 0.0284 | 0.0375 | 28% |
| Cs–F | 3.080 | 1 | 0.0060 | 0.0083 | 0.0135 | 0.0194 | 0.0284 | 0.0375 | 29% |
| Cs–F | 3.081 | 1 | 0.0063 | 0.0087 | 0.0143 | 0.0204 | 0.0300 | 0.0397 | 27% |
| Cs–F | 3.081 | 1 | 0.0060 | 0.0083 | 0.0136 | 0.0194 | 0.0285 | 0.0377 | 29% |
| Cs–F | 3.081 | 1 | 0.0060 | 0.0083 | 0.0135 | 0.0193 | 0.0283 | 0.0374 | 29% |
| Cs–F | 3.081 | 1 | 0.0054 | 0.0078 | 0.0127 | 0.0182 | 0.0266 | 0.0352 | 24% |
| Cs–F | 3.082 | 1 | 0.0063 | 0.0088 | 0.0144 | 0.0206 | 0.0302 | 0.0399 | 27% |
| Cs–F | 3.083 | 1 | 0.0061 | 0.0085 | 0.0138 | 0.0198 | 0.0290 | 0.0383 | 30% |
| Cs–F | 3.083 | 1 | 0.0052 | 0.0080 | 0.0133 | 0.0191 | 0.0280 | 0.0370 | 22% |
| Cs–F | 3.083 | 1 | 0.0051 | 0.0075 | 0.0122 | 0.0174 | 0.0254 | 0.0336 | 24% |
| Cs–F | 3.083 | 1 | 0.0051 | 0.0075 | 0.0122 | 0.0174 | 0.0254 | 0.0336 | 24% |
| Cs–F | 3.084 | 1 | 0.0061 | 0.0085 | 0.0139 | 0.0198 | 0.0291 | 0.0385 | 29% |
| Cs–F | 3.084 | 1 | 0.0060 | 0.0083 | 0.0136 | 0.0195 | 0.0285 | 0.0377 | 28% |
| Cs–F | 3.084 | 1 | 0.0051 | 0.0075 | 0.0122 | 0.0174 | 0.0254 | 0.0336 | 24% |
| Cs–F | 3.085 | 1 | 0.0051 | 0.0075 | 0.0122 | 0.0174 | 0.0255 | 0.0337 | 24% |
| Cs–F | 3.085 | 1 | 0.0051 | 0.0080 | 0.0134 | 0.0191 | 0.0281 | 0.0371 | 21% |
| Cs–F | 3.085 | 1 | 0.0061 | 0.0084 | 0.0137 | 0.0195 | 0.0287 | 0.0379 | 28% |
| Cs–F | 3.087 | 1 | 0.0063 | 0.0088 | 0.0144 | 0.0206 | 0.0303 | 0.0401 | 27% |
| Cs–F | 3.087 | 1 | 0.0050 | 0.0075 | 0.0122 | 0.0173 | 0.0254 | 0.0335 | 23% |
| Cs–F | 3.087 | 1 | 0.0052 | 0.0081 | 0.0135 | 0.0193 | 0.0283 | 0.0374 | 22% |
| Cs–F | 3.088 | 1 | 0.0052 | 0.0076 | 0.0123 | 0.0176 | 0.0257 | 0.0339 | 24% |
| Cs–F | 3.089 | 1 | 0.0053 | 0.0082 | 0.0136 | 0.0195 | 0.0287 | 0.0379 | 23% |
| Cs–F | 3.090 | 1 | 0.0062 | 0.0086 | 0.0140 | 0.0201 | 0.0295 | 0.0390 | 28% |
| Cs–F | 3.090 | 1 | 0.0052 | 0.0081 | 0.0135 | 0.0193 | 0.0283 | 0.0374 | 23% |
| Cs–F | 3.090 | 1 | 0.0063 | 0.0088 | 0.0145 | 0.0208 | 0.0305 | 0.0404 | 27% |
| Cs–F | 3.092 | 1 | 0.0052 | 0.0076 | 0.0125 | 0.0178 | 0.0260 | 0.0343 | 23% |
| Cs–F | 3.092 | 1 | 0.0061 | 0.0085 | 0.0138 | 0.0198 | 0.0290 | 0.0384 | 28% |
| Cs–F | 3.092 | 1 | 0.0052 | 0.0076 | 0.0125 | 0.0178 | 0.0260 | 0.0344 | 23% |
| Cs–F | 3.093 | 1 | 0.0052 | 0.0077 | 0.0125 | 0.0178 | 0.0260 | 0.0344 | 23% |
| Cs–F | 3.093 | 1 | 0.0063 | 0.0089 | 0.0146 | 0.0209 | 0.0307 | 0.0407 | 28% |
| Cs–F | 3.094 | 1 | 0.0062 | 0.0086 | 0.0141 | 0.0202 | 0.0296 | 0.0392 | 28% |
| Cs–F | 3.095 | 1 | 0.0052 | 0.0076 | 0.0124 | 0.0176 | 0.0258 | 0.0341 | 23% |
| Cs–F | 3.097 | 1 | 0.0053 | 0.0083 | 0.0138 | 0.0198 | 0.0291 | 0.0385 | 21% |
| Cs–F | 3.100 | 1 | 0.0053 | 0.0077 | 0.0126 | 0.0180 | 0.0264 | 0.0349 | 22% |
| Cs–F | 3.105 | 1 | 0.0051 | 0.0080 | 0.0133 | 0.0191 | 0.0280 | 0.0370 | 21% |
| Cs–F | 3.105 | 1 | 0.0052 | 0.0077 | 0.0126 | 0.0180 | 0.0263 | 0.0348 | 22% |
| Cs–F | 3.106 | 1 | 0.0052 | 0.0077 | 0.0126 | 0.0180 | 0.0263 | 0.0348 | 22% |
| Cs–F | 3.106 | 1 | 0.0051 | 0.0081 | 0.0136 | 0.0195 | 0.0286 | 0.0378 | 20% |
| Cs–F | 3.107 | 1 | 0.0051 | 0.0081 | 0.0135 | 0.0193 | 0.0283 | 0.0375 | 21% |
| Cs–F | 3.109 | 1 | 0.0052 | 0.0082 | 0.0138 | 0.0198 | 0.0290 | 0.0384 | 19% |
| Cs–F | 3.112 | 1 | 0.0051 | 0.0077 | 0.0127 | 0.0181 | 0.0265 | 0.0350 | 22% |
| Cs–F | 3.113 | 1 | 0.0051 | 0.0082 | 0.0138 | 0.0198 | 0.0290 | 0.0384 | 19% |
| Cs–F | 3.114 | 1 | 0.0053 | 0.0078 | 0.0128 | 0.0183 | 0.0268 | 0.0354 | 22% |
| Cs–F | 3.117 | 1 | 0.0052 | 0.0083 | 0.0139 | 0.0200 | 0.0293 | 0.0388 | 20% |
| Cs–F | 3.118 | 1 | 0.0051 | 0.0083 | 0.0138 | 0.0199 | 0.0291 | 0.0386 | 20% |
| Cs–F | 3.119 | 1 | 0.0051 | 0.0082 | 0.0137 | 0.0197 | 0.0288 | 0.0382 | 19% |
| Cs–F | 3.119 | 1 | 0.0051 | 0.0081 | 0.0136 | 0.0195 | 0.0286 | 0.0378 | 20% |
| Cs–F | 3.121 | 1 | 0.0052 | 0.0082 | 0.0138 | 0.0198 | 0.0290 | 0.0384 | 19% |
| Cs–F | 3.122 | 1 | 0.0051 | 0.0081 | 0.0135 | 0.0194 | 0.0285 | 0.0377 | 18% |
| Cs–F | 3.124 | 1 | 0.0052 | 0.0083 | 0.0139 | 0.0199 | 0.0292 | 0.0386 | 19% |
| Cs–F | 3.124 | 1 | 0.0051 | 0.0082 | 0.0137 | 0.0196 | 0.0287 | 0.0380 | 19% |
| Cs–F | 3.125 | 1 | 0.0051 | 0.0082 | 0.0136 | 0.0195 | 0.0286 | 0.0379 | 18% |
| Cs–F | 3.126 | 1 | 0.0052 | 0.0083 | 0.0139 | 0.0200 | 0.0294 | 0.0388 | 18% |
| Cs–F | 3.132 | 1 | 0.0052 | 0.0083 | 0.0139 | 0.0199 | 0.0292 | 0.0386 | 19% |
| Cs–F | 3.132 | 1 | 0.0051 | 0.0082 | 0.0137 | 0.0197 | 0.0289 | 0.0382 | 19% |
| Cs–F | 3.134 | 1 | 0.0052 | 0.0084 | 0.0140 | 0.0201 | 0.0296 | 0.0391 | 17% |
| Cs–F | 3.174 | 1 | 0.0071 | 0.0105 | 0.0177 | 0.0256 | 0.0377 | 0.0499 | 20% |
| Cs–F | 3.188 | 1 | 0.0072 | 0.0107 | 0.0181 | 0.0261 | 0.0386 | 0.0511 | 18% |
| Cs–F | 3.199 | 1 | 0.0070 | 0.0103 | 0.0173 | 0.0250 | 0.0368 | 0.0488 | 17% |
| Cs–F | 3.205 | 1 | 0.0071 | 0.0104 | 0.0176 | 0.0255 | 0.0375 | 0.0497 | 17% |
| Cs–F | 3.207 | 1 | 0.0070 | 0.0104 | 0.0175 | 0.0253 | 0.0372 | 0.0493 | 17% |
| Cs–F | 3.208 | 1 | 0.0071 | 0.0104 | 0.0176 | 0.0255 | 0.0375 | 0.0497 | 16% |
| Cs–F | 3.208 | 1 | 0.0070 | 0.0104 | 0.0176 | 0.0254 | 0.0375 | 0.0496 | 17% |
| Cs–F | 3.209 | 1 | 0.0068 | 0.0099 | 0.0166 | 0.0239 | 0.0352 | 0.0466 | 17% |
| Cs–F | 3.210 | 1 | 0.0069 | 0.0102 | 0.0172 | 0.0248 | 0.0365 | 0.0484 | 16% |
| Cs–F | 3.212 | 1 | 0.0071 | 0.0104 | 0.0176 | 0.0255 | 0.0375 | 0.0497 | 16% |
| Cs–F | 3.212 | 1 | 0.0070 | 0.0104 | 0.0175 | 0.0253 | 0.0373 | 0.0494 | 16% |
| Cs–F | 3.214 | 1 | 0.0071 | 0.0105 | 0.0177 | 0.0255 | 0.0376 | 0.0499 | 17% |
| Cs–F | 3.214 | 1 | 0.0071 | 0.0105 | 0.0178 | 0.0257 | 0.0379 | 0.0502 | 16% |
| Cs–F | 3.216 | 1 | 0.0068 | 0.0100 | 0.0168 | 0.0242 | 0.0357 | 0.0473 | 17% |
| Cs–F | 3.216 | 1 | 0.0072 | 0.0108 | 0.0183 | 0.0265 | 0.0391 | 0.0518 | 16% |
| Cs–F | 3.217 | 1 | 0.0070 | 0.0104 | 0.0176 | 0.0254 | 0.0374 | 0.0495 | 17% |
| Cs–F | 3.217 | 1 | 0.0071 | 0.0105 | 0.0177 | 0.0256 | 0.0378 | 0.0500 | 17% |
| Cs–F | 3.220 | 1 | 0.0068 | 0.0101 | 0.0170 | 0.0245 | 0.0361 | 0.0479 | 17% |
| Cs–F | 3.221 | 1 | 0.0071 | 0.0105 | 0.0178 | 0.0257 | 0.0379 | 0.0502 | 15% |
| Cs–F | 3.221 | 1 | 0.0071 | 0.0105 | 0.0178 | 0.0257 | 0.0379 | 0.0503 | 15% |
| Cs–F | 3.222 | 1 | 0.0071 | 0.0106 | 0.0179 | 0.0259 | 0.0381 | 0.0506 | 16% |
| Cs–F | 3.223 | 1 | 0.0072 | 0.0109 | 0.0185 | 0.0267 | 0.0394 | 0.0523 | 16% |
| Cs–F | 3.225 | 1 | 0.0071 | 0.0105 | 0.0179 | 0.0258 | 0.0380 | 0.0504 | 16% |
| Cs–F | 3.231 | 1 | 0.0069 | 0.0102 | 0.0171 | 0.0247 | 0.0364 | 0.0482 | 16% |
| Cs–Mg | 3.658 | 1 | 0.0038 | 0.0052 | 0.0082 | 0.0116 | 0.0169 | 0.0223 | 37% |
| Cs–Mg | 3.661 | 1 | 0.0038 | 0.0053 | 0.0083 | 0.0118 | 0.0171 | 0.0226 | 36% |
| Cs–Mg | 3.662 | 1 | 0.0038 | 0.0052 | 0.0082 | 0.0115 | 0.0168 | 0.0221 | 39% |
| Cs–Mg | 3.664 | 1 | 0.0038 | 0.0052 | 0.0083 | 0.0117 | 0.0170 | 0.0224 | 36% |
| Cs–Mg | 3.664 | 1 | 0.0038 | 0.0052 | 0.0082 | 0.0116 | 0.0168 | 0.0222 | 38% |
| Cs–Mg | 3.666 | 1 | 0.0038 | 0.0052 | 0.0083 | 0.0116 | 0.0170 | 0.0224 | 38% |
| Cs–Mg | 3.667 | 1 | 0.0038 | 0.0052 | 0.0083 | 0.0117 | 0.0170 | 0.0224 | 38% |
| Cs–Mg | 3.669 | 1 | 0.0038 | 0.0052 | 0.0083 | 0.0117 | 0.0170 | 0.0225 | 38% |
| Cs–Mg | 3.670 | 1 | 0.0038 | 0.0053 | 0.0083 | 0.0118 | 0.0171 | 0.0226 | 38% |
| Cs–Mg | 3.675 | 1 | 0.0038 | 0.0052 | 0.0083 | 0.0117 | 0.0171 | 0.0225 | 36% |
| Cs–Mg | 3.677 | 1 | 0.0038 | 0.0052 | 0.0083 | 0.0116 | 0.0170 | 0.0224 | 38% |
| Cs–Mg | 3.678 | 1 | 0.0039 | 0.0060 | 0.0100 | 0.0142 | 0.0209 | 0.0276 | 30% |
| Cs–Mg | 3.680 | 1 | 0.0038 | 0.0053 | 0.0083 | 0.0117 | 0.0171 | 0.0225 | 38% |
| Cs–Mg | 3.688 | 1 | 0.0039 | 0.0061 | 0.0102 | 0.0146 | 0.0214 | 0.0282 | 30% |
| Cs–Mg | 3.696 | 1 | 0.0039 | 0.0062 | 0.0102 | 0.0146 | 0.0214 | 0.0283 | 29% |
| Cs–Mg | 3.700 | 1 | 0.0039 | 0.0062 | 0.0103 | 0.0148 | 0.0217 | 0.0286 | 29% |
| Cs–Mg | 3.882 | 1 | 0.0039 | 0.0057 | 0.0093 | 0.0132 | 0.0193 | 0.0255 | 34% |
| Cs–Mg | 3.889 | 1 | 0.0040 | 0.0058 | 0.0095 | 0.0135 | 0.0197 | 0.0260 | 33% |
| Cs–Mg | 3.898 | 1 | 0.0040 | 0.0059 | 0.0096 | 0.0136 | 0.0199 | 0.0263 | 33% |
| Cs–Mg | 3.901 | 1 | 0.0040 | 0.0059 | 0.0095 | 0.0136 | 0.0198 | 0.0262 | 33% |
| Cs–Mg | 3.905 | 1 | 0.0040 | 0.0059 | 0.0096 | 0.0136 | 0.0199 | 0.0263 | 33% |
| Cs–Mg | 3.907 | 1 | 0.0040 | 0.0059 | 0.0097 | 0.0137 | 0.0201 | 0.0266 | 31% |
| Cs–Mg | 3.909 | 1 | 0.0040 | 0.0059 | 0.0096 | 0.0136 | 0.0200 | 0.0264 | 32% |
| Cs–Mg | 3.910 | 1 | 0.0040 | 0.0059 | 0.0096 | 0.0137 | 0.0200 | 0.0264 | 31% |
| Cs–Mg | 3.912 | 1 | 0.0040 | 0.0059 | 0.0096 | 0.0136 | 0.0199 | 0.0263 | 33% |
| Cs–Mg | 3.912 | 1 | 0.0040 | 0.0059 | 0.0097 | 0.0138 | 0.0201 | 0.0266 | 31% |
| Cs–Mg | 3.913 | 1 | 0.0040 | 0.0059 | 0.0096 | 0.0137 | 0.0201 | 0.0265 | 31% |
| Cs–Mg | 3.921 | 1 | 0.0040 | 0.0060 | 0.0098 | 0.0139 | 0.0204 | 0.0270 | 32% |
| Cs–Ni | 3.641 | 1 | 0.0029 | 0.0046 | 0.0079 | 0.0114 | 0.0168 | 0.0223 | 38% |
| Cs–Ni | 3.645 | 1 | 0.0029 | 0.0046 | 0.0079 | 0.0114 | 0.0169 | 0.0224 | 38% |
| Cs–Ni | 3.654 | 1 | 0.0032 | 0.0052 | 0.0090 | 0.0132 | 0.0195 | 0.0258 | 37% |
| Cs–Ni | 3.655 | 1 | 0.0031 | 0.0051 | 0.0089 | 0.0130 | 0.0192 | 0.0254 | 38% |
| Cs–Ni | 3.655 | 1 | 0.0032 | 0.0051 | 0.0089 | 0.0130 | 0.0193 | 0.0256 | 38% |
| Cs–Ni | 3.656 | 1 | 0.0032 | 0.0051 | 0.0090 | 0.0131 | 0.0194 | 0.0258 | 38% |
| Cs–Ni | 3.657 | 1 | 0.0032 | 0.0052 | 0.0091 | 0.0132 | 0.0195 | 0.0259 | 38% |
| Cs–Ni | 3.657 | 1 | 0.0032 | 0.0051 | 0.0090 | 0.0131 | 0.0194 | 0.0257 | 38% |
| Cs–Ni | 3.658 | 1 | 0.0031 | 0.0051 | 0.0088 | 0.0129 | 0.0191 | 0.0253 | 38% |
| Cs–Ni | 3.658 | 1 | 0.0032 | 0.0052 | 0.0091 | 0.0133 | 0.0196 | 0.0260 | 38% |
| Cs–Ni | 3.660 | 1 | 0.0032 | 0.0052 | 0.0091 | 0.0132 | 0.0195 | 0.0259 | 37% |
| Cs–Ni | 3.660 | 1 | 0.0032 | 0.0052 | 0.0091 | 0.0132 | 0.0196 | 0.0260 | 37% |
| Cs–Ni | 3.662 | 1 | 0.0032 | 0.0051 | 0.0090 | 0.0131 | 0.0194 | 0.0257 | 38% |
| Cs–Ni | 3.663 | 1 | 0.0032 | 0.0052 | 0.0091 | 0.0132 | 0.0195 | 0.0259 | 37% |
| Cs–Ni | 3.663 | 1 | 0.0032 | 0.0052 | 0.0091 | 0.0133 | 0.0197 | 0.0262 | 37% |
| Cs–Ni | 3.664 | 1 | 0.0030 | 0.0046 | 0.0079 | 0.0114 | 0.0169 | 0.0224 | 36% |
| Cs–Ni | 3.664 | 1 | 0.0032 | 0.0051 | 0.0090 | 0.0131 | 0.0194 | 0.0258 | 38% |
| Cs–Ni | 3.666 | 1 | 0.0032 | 0.0052 | 0.0091 | 0.0132 | 0.0196 | 0.0260 | 38% |
| Cs–Ni | 3.666 | 1 | 0.0032 | 0.0052 | 0.0090 | 0.0132 | 0.0195 | 0.0259 | 37% |
| Cs–Ni | 3.666 | 1 | 0.0032 | 0.0052 | 0.0091 | 0.0133 | 0.0197 | 0.0262 | 36% |
| Cs–Ni | 3.668 | 1 | 0.0032 | 0.0056 | 0.0100 | 0.0147 | 0.0217 | 0.0288 | 28% |
| Cs–Ni | 3.670 | 1 | 0.0032 | 0.0053 | 0.0093 | 0.0135 | 0.0200 | 0.0266 | 37% |
| Cs–Ni | 3.888 | 1 | 0.0031 | 0.0052 | 0.0091 | 0.0133 | 0.0196 | 0.0260 | 31% |
| Cs–Ni | 3.914 | 1 | 0.0032 | 0.0053 | 0.0094 | 0.0137 | 0.0203 | 0.0269 | 32% |
| Cs–Ni | 3.917 | 1 | 0.0032 | 0.0053 | 0.0094 | 0.0137 | 0.0202 | 0.0269 | 31% |
| Cs–Zn | 3.633 | 1 | 0.0031 | 0.0055 | 0.0097 | 0.0142 | 0.0210 | 0.0279 | 30% |
| Cs–Zn | 3.639 | 1 | 0.0030 | 0.0046 | 0.0080 | 0.0117 | 0.0172 | 0.0228 | 38% |
| Cs–Zn | 3.640 | 1 | 0.0030 | 0.0046 | 0.0080 | 0.0116 | 0.0171 | 0.0227 | 39% |
| Cs–Zn | 3.641 | 1 | 0.0030 | 0.0047 | 0.0081 | 0.0118 | 0.0174 | 0.0231 | 38% |
| Cs–Zn | 3.641 | 1 | 0.0030 | 0.0047 | 0.0081 | 0.0117 | 0.0174 | 0.0230 | 36% |
| Cs–Zn | 3.641 | 1 | 0.0030 | 0.0046 | 0.0081 | 0.0117 | 0.0173 | 0.0230 | 38% |
| Cs–Zn | 3.646 | 1 | 0.0030 | 0.0046 | 0.0080 | 0.0116 | 0.0171 | 0.0227 | 37% |
| Cs–Zn | 3.648 | 1 | 0.0032 | 0.0056 | 0.0099 | 0.0145 | 0.0215 | 0.0285 | 29% |
| Cs–Zn | 3.650 | 1 | 0.0032 | 0.0056 | 0.0100 | 0.0146 | 0.0216 | 0.0287 | 29% |
| Cs–Zn | 3.651 | 1 | 0.0030 | 0.0047 | 0.0081 | 0.0117 | 0.0173 | 0.0230 | 36% |
| Cs–Zn | 3.655 | 1 | 0.0030 | 0.0047 | 0.0081 | 0.0118 | 0.0174 | 0.0231 | 37% |
| Cs–Zn | 3.658 | 1 | 0.0030 | 0.0047 | 0.0081 | 0.0118 | 0.0174 | 0.0231 | 37% |
| Cs–Zn | 3.668 | 1 | 0.0033 | 0.0054 | 0.0096 | 0.0141 | 0.0209 | 0.0277 | 39% |
| Cs–Zn | 3.668 | 1 | 0.0032 | 0.0053 | 0.0094 | 0.0137 | 0.0204 | 0.0270 | 39% |
| Cs–Zn | 3.672 | 1 | 0.0033 | 0.0055 | 0.0097 | 0.0142 | 0.0211 | 0.0280 | 38% |
| Cs–Zn | 3.673 | 1 | 0.0033 | 0.0054 | 0.0096 | 0.0140 | 0.0208 | 0.0276 | 40% |
| Cs–Zn | 3.676 | 1 | 0.0033 | 0.0054 | 0.0096 | 0.0141 | 0.0209 | 0.0277 | 40% |
| Cs–Zn | 3.680 | 1 | 0.0033 | 0.0056 | 0.0099 | 0.0145 | 0.0214 | 0.0285 | 38% |
| Cs–Zn | 3.912 | 1 | 0.0032 | 0.0053 | 0.0093 | 0.0136 | 0.0202 | 0.0268 | 33% |
| Cs–Zn | 3.917 | 1 | 0.0032 | 0.0053 | 0.0094 | 0.0137 | 0.0203 | 0.0269 | 33% |
| Cs–Zn | 3.917 | 1 | 0.0032 | 0.0053 | 0.0094 | 0.0137 | 0.0203 | 0.0269 | 31% |
| Cs–Zn | 3.920 | 1 | 0.0032 | 0.0053 | 0.0094 | 0.0138 | 0.0204 | 0.0271 | 31% |
| Cs–Zn | 3.923 | 1 | 0.0032 | 0.0053 | 0.0094 | 0.0138 | 0.0204 | 0.0271 | 32% |
| Cs–Zn | 3.927 | 1 | 0.0032 | 0.0053 | 0.0094 | 0.0138 | 0.0204 | 0.0271 | 33% |
| Cs–Zn | 3.927 | 1 | 0.0032 | 0.0054 | 0.0096 | 0.0140 | 0.0207 | 0.0275 | 30% |
| Cs–Zn | 3.932 | 1 | 0.0032 | 0.0054 | 0.0097 | 0.0141 | 0.0209 | 0.0278 | 31% |
| Cs–Zn | 3.937 | 1 | 0.0032 | 0.0055 | 0.0097 | 0.0142 | 0.0210 | 0.0279 | 31% |

Where a shell is narrow, a measurement sees its thermal σ² and the static variance of its lengths added together. By kind, and split at any gap of over 0.2 Å, these are:

| Pair | Contacts in the primitive cell | Mean length (Å) | Static variance (Å²) | Thermal σ² at 20 K (Å²) | At 300 K | Range of lengths (Å) | Range of σ² at 300 K |
| --- | --- | --- | --- | --- | --- | --- | --- |
| Mg–F | 24 | 2.014 | 0.0001 | 0.0043 | 0.0067 | 1.997 to 2.033 | 0.0062 to 0.0074 |
| Ni–F | 24 | 2.007 | 0.0002 | 0.0033 | 0.0050 | 1.996 to 2.038 | 0.0046 to 0.0058 |
| Zn–F | 24 | 2.046 | 0.0006 | 0.0037 | 0.0067 | 2.011 to 2.081 | 0.0056 to 0.0082 |
| Cs–F | 144 | 3.103 | 0.0029 | 0.0059 | 0.0197 | 3.027 to 3.231 | 0.0161 to 0.0267 |
| Cs–Mg | 28 | 3.773 | 0.0133 | 0.0039 | 0.0129 | 3.658 to 3.921 | 0.0115 to 0.0148 |
| Cs–Ni from 3.64 Å | 22 | 3.659 | 0.0000 | 0.0031 | 0.0130 | 3.641 to 3.670 | 0.0114 to 0.0147 |
| Cs–Ni from 3.89 Å | 3 | 3.906 | 0.0002 | 0.0032 | 0.0135 | 3.888 to 3.917 | 0.0133 to 0.0137 |
| Cs–Zn from 3.63 Å | 18 | 3.654 | 0.0002 | 0.0031 | 0.0130 | 3.633 to 3.680 | 0.0116 to 0.0146 |
| Cs–Zn from 3.91 Å | 9 | 3.924 | 0.0001 | 0.0032 | 0.0138 | 3.912 to 3.937 | 0.0136 to 0.0142 |

#### Pair distribution

Every pair within 13.5 Å adds a Gaussian of variance σ² at its distance. With ρᵢⱼ(r) the pairs of two elements per Å and per atom, each counted from both of its atoms, ρ the atoms per Å³ and w an element's weight, G(r) = Σ wᵢ·wⱼ·ρᵢⱼ(r)/(⟨w⟩²·r) − 4πr·ρ. Here ρ = 1/15.878. For X-rays w is taken as the atomic number, and for neutrons it is the natural element's scattering length in pymatgen's table. At 300 K, in 1/Å²:

| r (Å) | X-rays | neutrons |
| --- | --- | --- |
| 1.20 | −0.95 | −0.95 |
| 1.30 | −1.03 | −1.03 |
| 1.40 | −1.11 | −1.11 |
| 1.50 | −1.19 | −1.19 |
| 1.60 | −1.27 | −1.27 |
| 1.70 | −1.34 | −1.34 |
| 1.80 | −1.37 | −1.28 |
| 1.90 | −0.60 | 0.89 |
| 2.00 | 1.16 | 5.34 |
| 2.10 | −0.04 | 2.07 |
| 2.20 | −1.47 | −1.20 |
| 2.30 | −1.80 | −1.78 |
| 2.40 | −1.88 | −1.79 |
| 2.50 | −1.84 | −1.30 |
| 2.60 | −1.59 | −0.48 |
| 2.70 | −1.03 | 0.07 |
| 2.80 | −0.92 | 0.32 |
| 2.90 | 0.23 | 1.81 |
| 3.00 | 2.09 | 3.29 |
| 3.10 | 2.57 | 3.00 |
| 3.20 | 1.07 | 0.97 |
| 3.30 | −0.81 | −0.87 |
| 3.40 | −1.56 | −1.54 |
| 3.50 | −0.38 | −1.22 |
| 3.60 | 2.07 | −0.53 |
| 3.70 | 2.47 | −0.66 |
| 3.80 | 0.91 | −1.41 |
| 3.90 | 0.58 | −1.18 |
| 4.00 | 0.98 | −0.11 |
| 4.10 | 0.39 | −0.19 |
| 4.20 | −0.44 | −1.06 |
| 4.30 | 0.00 | −1.14 |
| 4.40 | 0.82 | −0.99 |
| 4.50 | 0.63 | −0.98 |
| 4.60 | −0.44 | −1.18 |
| 4.70 | −1.38 | −1.46 |
| 4.80 | −1.49 | −1.23 |
| 4.90 | −0.19 | 0.30 |
| 5.00 | 2.13 | 2.66 |
| 5.10 | 3.12 | 3.53 |
| 5.20 | 1.80 | 2.41 |
| 5.30 | −0.01 | 1.09 |
| 5.40 | −1.08 | 0.27 |
| 5.50 | −1.78 | −0.54 |
| 5.60 | −2.28 | −1.17 |
| 5.70 | −2.35 | −1.08 |
| 5.80 | −1.78 | −0.35 |
| 5.90 | −0.68 | 0.32 |
| 6.00 | 0.79 | 0.72 |
| 6.10 | 1.43 | 0.57 |
| 6.20 | 0.39 | −0.09 |
| 6.30 | −0.73 | −0.07 |
| 6.40 | −1.12 | 0.42 |
| 6.50 | −1.36 | 0.35 |
| 6.60 | −1.24 | 0.14 |
| 6.70 | −0.87 | 0.23 |
| 6.80 | −0.78 | 0.08 |
| 6.90 | −0.46 | −0.37 |
| 7.00 | 0.74 | −0.61 |
| 7.10 | 1.92 | −0.52 |
| 7.20 | 1.80 | −0.35 |
| 7.30 | 1.02 | −0.04 |
| 7.40 | 0.78 | 0.42 |
| 7.50 | 1.24 | 0.77 |
| 7.60 | 1.62 | 0.65 |
| 7.70 | 1.36 | 0.40 |
| 7.80 | 0.87 | 0.68 |
| 7.90 | 0.82 | 1.34 |
| 8.00 | 1.30 | 1.85 |

#### Kinetic energies and isotopes

An atom's kinetic energy K is half of its share of every mode's energy, and its mean force constant is its mass times its mean square angular frequency. K exceeds the classical 3kT/2 by an amount that, when hot, goes as the force constant over the mass, so among one element's sites the stiffest draws the heavy isotopes most. Modes too soft to count elsewhere are given their classical energy here. For a nominal isotope one unit heavier than the element's mean mass m, whether or not it has one, ln β = (K/kT − 3/2)/(m + 1), to first order in the mass. For the first site below at 300 K that is (44.095/25.852 − 1.5)/(19.00 + 1) = 10.28×10⁻³. Between two phases at equilibrium the difference of their 1000 ln β is the vibrational part of the fractionation, per thousand. In the heaviest elements the nucleus's size matters more.

| Element | Atoms | Nearest neighbour (Å) | K at 20 K (meV) | K at 300 K | K at 600 K | Force constant (N/m) | 1000 ln β at 300 K | At 600 K |
| --- | --- | --- | --- | --- | --- | --- | --- | --- |
| F | 1 | 2.005 | 23.389 | 44.095 | 80.306 | 84 | 10.28 | 2.66 |
| F | 1 | 2.005 | 23.386 | 44.092 | 80.304 | 84 | 10.28 | 2.66 |
| F | 1 | 1.999 | 23.503 | 44.171 | 80.348 | 85 | 10.43 | 2.70 |
| F | 1 | 1.998 | 26.129 | 45.169 | 80.865 | 101 | 12.36 | 3.20 |
| F | 1 | 1.999 | 26.117 | 45.164 | 80.863 | 101 | 12.35 | 3.20 |
| F | 1 | 2.027 | 25.749 | 44.967 | 80.756 | 98 | 11.97 | 3.09 |
| F | 1 | 1.997 | 26.191 | 45.196 | 80.880 | 101 | 12.41 | 3.21 |
| F | 1 | 1.998 | 25.641 | 44.939 | 80.742 | 97 | 11.92 | 3.08 |
| F | 1 | 1.997 | 25.627 | 44.929 | 80.737 | 97 | 11.90 | 3.08 |
| F | 1 | 1.998 | 23.552 | 44.196 | 80.361 | 86 | 10.48 | 2.71 |
| F | 1 | 2.029 | 23.346 | 44.110 | 80.316 | 84 | 10.31 | 2.67 |
| F | 1 | 2.002 | 23.473 | 44.145 | 80.333 | 85 | 10.38 | 2.69 |
| F | 1 | 2.022 | 25.784 | 44.985 | 80.765 | 98 | 12.01 | 3.10 |
| F | 1 | 2.000 | 26.195 | 45.202 | 80.883 | 101 | 12.43 | 3.22 |
| F | 1 | 2.002 | 26.219 | 45.212 | 80.888 | 102 | 12.45 | 3.22 |
| F | 1 | 2.019 | 24.845 | 44.586 | 80.555 | 91 | 11.23 | 2.90 |
| F | 1 | 2.001 | 25.650 | 44.940 | 80.743 | 97 | 11.92 | 3.08 |
| F | 1 | 2.001 | 26.141 | 45.175 | 80.868 | 101 | 12.37 | 3.20 |
| F | 1 | 2.004 | 23.793 | 44.241 | 80.382 | 86 | 10.57 | 2.73 |
| F | 1 | 2.004 | 23.803 | 44.247 | 80.386 | 86 | 10.58 | 2.74 |
| F | 1 | 2.004 | 23.728 | 44.222 | 80.372 | 86 | 10.53 | 2.72 |
| F | 1 | 2.002 | 26.210 | 45.199 | 80.880 | 101 | 12.42 | 3.21 |
| F | 1 | 2.002 | 26.215 | 45.200 | 80.881 | 101 | 12.42 | 3.22 |
| F | 1 | 2.001 | 26.248 | 45.220 | 80.892 | 102 | 12.46 | 3.23 |
| F | 1 | 1.999 | 25.587 | 44.912 | 80.728 | 97 | 11.87 | 3.07 |
| F | 1 | 1.998 | 26.134 | 45.168 | 80.864 | 101 | 12.36 | 3.20 |
| F | 1 | 2.011 | 24.880 | 44.614 | 80.571 | 92 | 11.29 | 2.92 |
| F | 1 | 2.027 | 23.395 | 44.147 | 80.336 | 85 | 10.39 | 2.69 |
| F | 1 | 1.997 | 23.622 | 44.242 | 80.387 | 86 | 10.57 | 2.74 |
| F | 1 | 2.001 | 23.552 | 44.192 | 80.359 | 85 | 10.47 | 2.71 |
| F | 1 | 2.000 | 26.245 | 45.226 | 80.895 | 102 | 12.47 | 3.23 |
| F | 1 | 2.022 | 25.824 | 45.006 | 80.776 | 98 | 12.05 | 3.11 |
| F | 1 | 2.002 | 26.185 | 45.189 | 80.876 | 101 | 12.40 | 3.21 |
| F | 1 | 1.996 | 25.631 | 44.942 | 80.745 | 97 | 11.92 | 3.08 |
| F | 1 | 2.013 | 24.832 | 44.592 | 80.559 | 91 | 11.24 | 2.90 |
| F | 1 | 2.000 | 25.554 | 44.900 | 80.722 | 96 | 11.84 | 3.06 |
| Mg | 1 | 2.002 | 31.051 | 47.423 | 82.063 | 176 | 13.22 | 3.44 |
| Mg | 1 | 2.004 | 30.878 | 47.336 | 82.016 | 174 | 13.08 | 3.41 |
| Mg | 1 | 2.001 | 31.107 | 47.455 | 82.080 | 177 | 13.26 | 3.46 |
| Mg | 1 | 1.997 | 31.331 | 47.566 | 82.140 | 179 | 13.43 | 3.50 |
| Ni | 1 | 2.022 | 21.167 | 43.266 | 79.865 | 217 | 2.91 | 0.75 |
| Ni | 1 | 1.998 | 22.660 | 44.266 | 80.408 | 269 | 3.56 | 0.92 |
| Ni | 1 | 1.996 | 22.697 | 44.289 | 80.420 | 270 | 3.57 | 0.93 |
| Ni | 1 | 1.997 | 22.704 | 44.289 | 80.421 | 270 | 3.57 | 0.93 |
| Zn | 1 | 2.029 | 17.574 | 41.888 | 79.145 | 166 | 1.81 | 0.46 |
| Zn | 1 | 2.011 | 18.451 | 42.570 | 79.511 | 205 | 2.21 | 0.57 |
| Zn | 1 | 2.032 | 17.483 | 41.865 | 79.133 | 165 | 1.80 | 0.46 |
| Zn | 1 | 2.027 | 17.554 | 41.896 | 79.150 | 166 | 1.82 | 0.46 |
| Cs | 1 | 3.067 | 7.081 | 39.240 | 77.788 | 49 | 0.13 | 0.03 |
| Cs | 1 | 3.034 | 7.355 | 39.292 | 77.814 | 55 | 0.15 | 0.04 |
| Cs | 1 | 3.065 | 7.105 | 39.244 | 77.790 | 49 | 0.13 | 0.03 |
| Cs | 1 | 3.069 | 7.087 | 39.241 | 77.788 | 49 | 0.13 | 0.03 |
| Cs | 1 | 3.029 | 7.365 | 39.293 | 77.815 | 55 | 0.15 | 0.04 |
| Cs | 1 | 3.058 | 7.126 | 39.247 | 77.791 | 50 | 0.14 | 0.03 |
| Cs | 1 | 3.062 | 7.185 | 39.255 | 77.796 | 51 | 0.14 | 0.03 |
| Cs | 1 | 3.050 | 7.316 | 39.288 | 77.812 | 54 | 0.15 | 0.04 |
| Cs | 1 | 3.069 | 7.098 | 39.243 | 77.789 | 49 | 0.13 | 0.03 |
| Cs | 1 | 3.067 | 7.120 | 39.245 | 77.790 | 49 | 0.13 | 0.03 |
| Cs | 1 | 3.027 | 7.333 | 39.290 | 77.813 | 54 | 0.15 | 0.04 |
| Cs | 1 | 3.071 | 7.038 | 39.233 | 77.785 | 48 | 0.13 | 0.03 |

### Ordering F1-66

The phonons are the learned potential's, from a supercell of 2700 atoms and a mesh of 8×6×6 wave vectors. Distances are those of its static structure, with no thermal expansion.

#### Near contacts

Each row is a set of contacts that symmetry makes equal, in the first shell of its two elements. Two elements are listed if their shortest distance is within 1.25 times the larger of their nearest-neighbour distances. A shell ends at the widest gap in their distances that begins within 1.35 times the shortest. σ² is in Å². The last column is the share of the two atoms' separate motion at 300 K that their moving together removes.

| Pair | Length (Å) | In the primitive cell | σ² at 20 K | σ² at 100 K | σ² at 200 K | σ² at 300 K | σ² at 450 K | σ² at 600 K | Correlation |
| --- | --- | --- | --- | --- | --- | --- | --- | --- | --- |
| Mg–F | 1.972 | 1 | 0.0039 | 0.0040 | 0.0046 | 0.0056 | 0.0074 | 0.0095 | 69% |
| Mg–F | 1.972 | 1 | 0.0039 | 0.0040 | 0.0046 | 0.0056 | 0.0074 | 0.0095 | 70% |
| Mg–F | 1.974 | 1 | 0.0039 | 0.0040 | 0.0046 | 0.0056 | 0.0075 | 0.0095 | 70% |
| Mg–F | 1.975 | 1 | 0.0039 | 0.0040 | 0.0046 | 0.0057 | 0.0075 | 0.0096 | 70% |
| Mg–F | 1.976 | 1 | 0.0039 | 0.0040 | 0.0047 | 0.0057 | 0.0076 | 0.0096 | 69% |
| Mg–F | 1.976 | 1 | 0.0039 | 0.0040 | 0.0047 | 0.0057 | 0.0076 | 0.0096 | 70% |
| Mg–F | 1.997 | 1 | 0.0041 | 0.0043 | 0.0050 | 0.0062 | 0.0084 | 0.0107 | 60% |
| Mg–F | 1.999 | 1 | 0.0041 | 0.0043 | 0.0051 | 0.0063 | 0.0085 | 0.0108 | 60% |
| Mg–F | 2.000 | 1 | 0.0041 | 0.0043 | 0.0051 | 0.0063 | 0.0085 | 0.0109 | 59% |
| Mg–F | 2.000 | 1 | 0.0041 | 0.0043 | 0.0051 | 0.0063 | 0.0085 | 0.0109 | 60% |
| Mg–F | 2.000 | 1 | 0.0041 | 0.0043 | 0.0051 | 0.0063 | 0.0085 | 0.0109 | 59% |
| Mg–F | 2.000 | 1 | 0.0041 | 0.0043 | 0.0051 | 0.0063 | 0.0085 | 0.0109 | 60% |
| Mg–F | 2.001 | 1 | 0.0041 | 0.0043 | 0.0051 | 0.0064 | 0.0086 | 0.0110 | 60% |
| Mg–F | 2.001 | 1 | 0.0041 | 0.0043 | 0.0050 | 0.0062 | 0.0084 | 0.0107 | 60% |
| Mg–F | 2.003 | 1 | 0.0041 | 0.0043 | 0.0051 | 0.0063 | 0.0085 | 0.0108 | 59% |
| Mg–F | 2.020 | 1 | 0.0044 | 0.0046 | 0.0055 | 0.0069 | 0.0094 | 0.0121 | 60% |
| Mg–F | 2.021 | 1 | 0.0045 | 0.0046 | 0.0055 | 0.0070 | 0.0095 | 0.0121 | 60% |
| Mg–F | 2.021 | 1 | 0.0045 | 0.0046 | 0.0055 | 0.0070 | 0.0095 | 0.0121 | 60% |
| Mg–F | 2.022 | 1 | 0.0045 | 0.0046 | 0.0056 | 0.0070 | 0.0095 | 0.0122 | 60% |
| Mg–F | 2.023 | 1 | 0.0045 | 0.0046 | 0.0056 | 0.0070 | 0.0095 | 0.0122 | 59% |
| Mg–F | 2.025 | 1 | 0.0045 | 0.0047 | 0.0056 | 0.0071 | 0.0097 | 0.0124 | 59% |
| Mg–F | 2.027 | 1 | 0.0045 | 0.0047 | 0.0057 | 0.0072 | 0.0098 | 0.0125 | 59% |
| Mg–F | 2.033 | 1 | 0.0046 | 0.0048 | 0.0058 | 0.0074 | 0.0101 | 0.0130 | 58% |
| Mg–F | 2.034 | 1 | 0.0047 | 0.0048 | 0.0059 | 0.0075 | 0.0102 | 0.0131 | 58% |
| Ni–F | 1.992 | 1 | 0.0031 | 0.0032 | 0.0037 | 0.0046 | 0.0061 | 0.0078 | 73% |
| Ni–F | 1.993 | 1 | 0.0031 | 0.0032 | 0.0037 | 0.0046 | 0.0061 | 0.0078 | 74% |
| Ni–F | 1.994 | 1 | 0.0031 | 0.0032 | 0.0037 | 0.0046 | 0.0061 | 0.0078 | 74% |
| Ni–F | 1.998 | 1 | 0.0032 | 0.0033 | 0.0038 | 0.0047 | 0.0064 | 0.0082 | 73% |
| Ni–F | 1.998 | 1 | 0.0032 | 0.0032 | 0.0038 | 0.0047 | 0.0063 | 0.0080 | 73% |
| Ni–F | 1.998 | 1 | 0.0032 | 0.0033 | 0.0038 | 0.0047 | 0.0064 | 0.0082 | 73% |
| Ni–F | 1.999 | 1 | 0.0032 | 0.0033 | 0.0039 | 0.0048 | 0.0064 | 0.0082 | 73% |
| Ni–F | 1.999 | 1 | 0.0032 | 0.0033 | 0.0038 | 0.0048 | 0.0064 | 0.0082 | 73% |
| Ni–F | 1.999 | 1 | 0.0032 | 0.0033 | 0.0038 | 0.0048 | 0.0064 | 0.0082 | 73% |
| Ni–F | 2.001 | 1 | 0.0032 | 0.0033 | 0.0038 | 0.0047 | 0.0064 | 0.0082 | 73% |
| Ni–F | 2.001 | 1 | 0.0032 | 0.0033 | 0.0038 | 0.0047 | 0.0064 | 0.0082 | 73% |
| Ni–F | 2.001 | 1 | 0.0032 | 0.0033 | 0.0038 | 0.0047 | 0.0064 | 0.0082 | 73% |
| Ni–F | 2.001 | 1 | 0.0032 | 0.0033 | 0.0038 | 0.0047 | 0.0064 | 0.0082 | 73% |
| Ni–F | 2.001 | 1 | 0.0032 | 0.0033 | 0.0039 | 0.0048 | 0.0065 | 0.0083 | 72% |
| Ni–F | 2.002 | 1 | 0.0032 | 0.0033 | 0.0038 | 0.0048 | 0.0064 | 0.0082 | 73% |
| Ni–F | 2.005 | 1 | 0.0032 | 0.0033 | 0.0039 | 0.0049 | 0.0066 | 0.0084 | 72% |
| Ni–F | 2.008 | 1 | 0.0033 | 0.0033 | 0.0039 | 0.0049 | 0.0067 | 0.0085 | 72% |
| Ni–F | 2.009 | 1 | 0.0033 | 0.0034 | 0.0040 | 0.0049 | 0.0067 | 0.0086 | 71% |
| Ni–F | 2.023 | 1 | 0.0035 | 0.0036 | 0.0043 | 0.0054 | 0.0074 | 0.0095 | 66% |
| Ni–F | 2.025 | 1 | 0.0035 | 0.0036 | 0.0043 | 0.0055 | 0.0075 | 0.0097 | 66% |
| Ni–F | 2.029 | 1 | 0.0035 | 0.0037 | 0.0044 | 0.0056 | 0.0077 | 0.0100 | 66% |
| Ni–F | 2.033 | 1 | 0.0034 | 0.0036 | 0.0045 | 0.0057 | 0.0078 | 0.0101 | 62% |
| Ni–F | 2.035 | 1 | 0.0034 | 0.0036 | 0.0045 | 0.0058 | 0.0079 | 0.0102 | 62% |
| Ni–F | 2.035 | 1 | 0.0034 | 0.0036 | 0.0044 | 0.0057 | 0.0078 | 0.0100 | 62% |
| Zn–F | 2.029 | 1 | 0.0034 | 0.0037 | 0.0047 | 0.0060 | 0.0084 | 0.0108 | 62% |
| Zn–F | 2.030 | 1 | 0.0034 | 0.0037 | 0.0047 | 0.0061 | 0.0084 | 0.0109 | 61% |
| Zn–F | 2.030 | 1 | 0.0035 | 0.0038 | 0.0048 | 0.0062 | 0.0087 | 0.0112 | 60% |
| Zn–F | 2.031 | 1 | 0.0035 | 0.0038 | 0.0048 | 0.0063 | 0.0087 | 0.0113 | 60% |
| Zn–F | 2.031 | 1 | 0.0034 | 0.0037 | 0.0047 | 0.0061 | 0.0084 | 0.0109 | 61% |
| Zn–F | 2.031 | 1 | 0.0035 | 0.0037 | 0.0047 | 0.0061 | 0.0085 | 0.0110 | 61% |
| Zn–F | 2.031 | 1 | 0.0035 | 0.0037 | 0.0047 | 0.0061 | 0.0085 | 0.0110 | 61% |
| Zn–F | 2.032 | 1 | 0.0035 | 0.0037 | 0.0048 | 0.0062 | 0.0085 | 0.0110 | 61% |
| Zn–F | 2.032 | 1 | 0.0035 | 0.0038 | 0.0048 | 0.0063 | 0.0087 | 0.0113 | 60% |
| Zn–F | 2.033 | 1 | 0.0035 | 0.0038 | 0.0049 | 0.0064 | 0.0088 | 0.0114 | 60% |
| Zn–F | 2.033 | 1 | 0.0035 | 0.0038 | 0.0049 | 0.0064 | 0.0088 | 0.0114 | 60% |
| Zn–F | 2.033 | 1 | 0.0035 | 0.0038 | 0.0049 | 0.0063 | 0.0088 | 0.0113 | 60% |
| Zn–F | 2.064 | 1 | 0.0040 | 0.0042 | 0.0055 | 0.0073 | 0.0102 | 0.0132 | 59% |
| Zn–F | 2.065 | 1 | 0.0039 | 0.0042 | 0.0055 | 0.0072 | 0.0101 | 0.0131 | 59% |
| Zn–F | 2.066 | 1 | 0.0040 | 0.0043 | 0.0056 | 0.0074 | 0.0103 | 0.0134 | 59% |
| Zn–F | 2.067 | 1 | 0.0040 | 0.0043 | 0.0056 | 0.0074 | 0.0104 | 0.0135 | 59% |
| Zn–F | 2.068 | 1 | 0.0040 | 0.0043 | 0.0056 | 0.0074 | 0.0104 | 0.0136 | 58% |
| Zn–F | 2.072 | 1 | 0.0040 | 0.0044 | 0.0057 | 0.0076 | 0.0106 | 0.0138 | 58% |
| Zn–F | 2.076 | 1 | 0.0041 | 0.0045 | 0.0059 | 0.0079 | 0.0111 | 0.0144 | 57% |
| Zn–F | 2.077 | 1 | 0.0041 | 0.0045 | 0.0059 | 0.0078 | 0.0110 | 0.0144 | 57% |
| Zn–F | 2.077 | 1 | 0.0041 | 0.0045 | 0.0059 | 0.0078 | 0.0110 | 0.0143 | 57% |
| Zn–F | 2.078 | 1 | 0.0041 | 0.0045 | 0.0059 | 0.0078 | 0.0110 | 0.0143 | 57% |
| Zn–F | 2.078 | 1 | 0.0041 | 0.0045 | 0.0059 | 0.0078 | 0.0110 | 0.0144 | 57% |
| Zn–F | 2.079 | 1 | 0.0041 | 0.0045 | 0.0059 | 0.0079 | 0.0111 | 0.0144 | 57% |
| Cs–F | 3.029 | 1 | 0.0057 | 0.0073 | 0.0115 | 0.0163 | 0.0238 | 0.0314 | 33% |
| Cs–F | 3.033 | 1 | 0.0058 | 0.0074 | 0.0117 | 0.0166 | 0.0242 | 0.0320 | 33% |
| Cs–F | 3.039 | 1 | 0.0058 | 0.0075 | 0.0118 | 0.0168 | 0.0245 | 0.0324 | 34% |
| Cs–F | 3.042 | 1 | 0.0057 | 0.0073 | 0.0114 | 0.0161 | 0.0235 | 0.0311 | 33% |
| Cs–F | 3.046 | 1 | 0.0058 | 0.0075 | 0.0119 | 0.0168 | 0.0246 | 0.0325 | 32% |
| Cs–F | 3.046 | 1 | 0.0057 | 0.0073 | 0.0115 | 0.0163 | 0.0237 | 0.0313 | 32% |
| Cs–F | 3.048 | 1 | 0.0058 | 0.0076 | 0.0120 | 0.0170 | 0.0249 | 0.0329 | 32% |
| Cs–F | 3.049 | 1 | 0.0057 | 0.0073 | 0.0116 | 0.0164 | 0.0239 | 0.0316 | 33% |
| Cs–F | 3.049 | 1 | 0.0051 | 0.0073 | 0.0117 | 0.0167 | 0.0244 | 0.0322 | 27% |
| Cs–F | 3.050 | 1 | 0.0059 | 0.0077 | 0.0122 | 0.0173 | 0.0253 | 0.0334 | 33% |
| Cs–F | 3.050 | 1 | 0.0057 | 0.0074 | 0.0117 | 0.0166 | 0.0242 | 0.0319 | 32% |
| Cs–F | 3.052 | 1 | 0.0058 | 0.0074 | 0.0118 | 0.0167 | 0.0244 | 0.0322 | 31% |
| Cs–F | 3.053 | 1 | 0.0058 | 0.0074 | 0.0117 | 0.0166 | 0.0243 | 0.0321 | 31% |
| Cs–F | 3.056 | 1 | 0.0058 | 0.0075 | 0.0119 | 0.0168 | 0.0246 | 0.0325 | 31% |
| Cs–F | 3.057 | 1 | 0.0051 | 0.0074 | 0.0119 | 0.0169 | 0.0247 | 0.0326 | 26% |
| Cs–F | 3.057 | 1 | 0.0051 | 0.0074 | 0.0119 | 0.0169 | 0.0248 | 0.0327 | 26% |
| Cs–F | 3.058 | 1 | 0.0057 | 0.0074 | 0.0117 | 0.0166 | 0.0243 | 0.0321 | 31% |
| Cs–F | 3.059 | 1 | 0.0058 | 0.0075 | 0.0119 | 0.0168 | 0.0246 | 0.0325 | 31% |
| Cs–F | 3.059 | 1 | 0.0059 | 0.0077 | 0.0123 | 0.0174 | 0.0255 | 0.0336 | 32% |
| Cs–F | 3.059 | 1 | 0.0056 | 0.0072 | 0.0114 | 0.0161 | 0.0235 | 0.0311 | 32% |
| Cs–F | 3.060 | 1 | 0.0058 | 0.0075 | 0.0119 | 0.0168 | 0.0246 | 0.0324 | 31% |
| Cs–F | 3.062 | 1 | 0.0058 | 0.0075 | 0.0119 | 0.0169 | 0.0247 | 0.0326 | 31% |
| Cs–F | 3.063 | 1 | 0.0052 | 0.0075 | 0.0121 | 0.0173 | 0.0253 | 0.0334 | 26% |
| Cs–F | 3.064 | 1 | 0.0060 | 0.0083 | 0.0134 | 0.0191 | 0.0281 | 0.0371 | 30% |
| Cs–F | 3.064 | 1 | 0.0060 | 0.0082 | 0.0133 | 0.0190 | 0.0279 | 0.0369 | 30% |
| Cs–F | 3.065 | 1 | 0.0059 | 0.0080 | 0.0129 | 0.0184 | 0.0269 | 0.0355 | 32% |
| Cs–F | 3.065 | 1 | 0.0060 | 0.0082 | 0.0134 | 0.0191 | 0.0280 | 0.0370 | 30% |
| Cs–F | 3.065 | 1 | 0.0052 | 0.0075 | 0.0122 | 0.0174 | 0.0255 | 0.0337 | 26% |
| Cs–F | 3.066 | 1 | 0.0060 | 0.0083 | 0.0135 | 0.0192 | 0.0282 | 0.0373 | 30% |
| Cs–F | 3.067 | 1 | 0.0052 | 0.0076 | 0.0124 | 0.0176 | 0.0258 | 0.0340 | 25% |
| Cs–F | 3.067 | 1 | 0.0057 | 0.0073 | 0.0116 | 0.0164 | 0.0239 | 0.0316 | 32% |
| Cs–F | 3.068 | 1 | 0.0060 | 0.0079 | 0.0126 | 0.0179 | 0.0262 | 0.0346 | 31% |
| Cs–F | 3.068 | 1 | 0.0053 | 0.0077 | 0.0125 | 0.0177 | 0.0260 | 0.0343 | 25% |
| Cs–F | 3.068 | 1 | 0.0058 | 0.0076 | 0.0121 | 0.0172 | 0.0252 | 0.0333 | 30% |
| Cs–F | 3.068 | 1 | 0.0061 | 0.0083 | 0.0136 | 0.0194 | 0.0285 | 0.0376 | 29% |
| Cs–F | 3.069 | 1 | 0.0058 | 0.0076 | 0.0120 | 0.0171 | 0.0250 | 0.0330 | 30% |
| Cs–F | 3.069 | 1 | 0.0053 | 0.0077 | 0.0125 | 0.0178 | 0.0260 | 0.0344 | 25% |
| Cs–F | 3.069 | 1 | 0.0060 | 0.0083 | 0.0135 | 0.0193 | 0.0283 | 0.0374 | 29% |
| Cs–F | 3.070 | 1 | 0.0049 | 0.0072 | 0.0117 | 0.0167 | 0.0244 | 0.0322 | 25% |
| Cs–F | 3.070 | 1 | 0.0061 | 0.0084 | 0.0136 | 0.0195 | 0.0285 | 0.0377 | 29% |
| Cs–F | 3.071 | 1 | 0.0061 | 0.0083 | 0.0135 | 0.0193 | 0.0284 | 0.0375 | 29% |
| Cs–F | 3.071 | 1 | 0.0059 | 0.0081 | 0.0130 | 0.0186 | 0.0273 | 0.0360 | 30% |
| Cs–F | 3.072 | 1 | 0.0060 | 0.0082 | 0.0133 | 0.0189 | 0.0278 | 0.0367 | 29% |
| Cs–F | 3.073 | 1 | 0.0053 | 0.0077 | 0.0125 | 0.0178 | 0.0261 | 0.0345 | 25% |
| Cs–F | 3.074 | 1 | 0.0059 | 0.0077 | 0.0122 | 0.0174 | 0.0254 | 0.0335 | 30% |
| Cs–F | 3.074 | 1 | 0.0053 | 0.0077 | 0.0125 | 0.0179 | 0.0261 | 0.0346 | 25% |
| Cs–F | 3.075 | 1 | 0.0053 | 0.0077 | 0.0125 | 0.0178 | 0.0260 | 0.0344 | 25% |
| Cs–F | 3.075 | 1 | 0.0061 | 0.0084 | 0.0137 | 0.0196 | 0.0287 | 0.0379 | 30% |
| Cs–F | 3.075 | 1 | 0.0060 | 0.0082 | 0.0134 | 0.0191 | 0.0280 | 0.0370 | 30% |
| Cs–F | 3.076 | 1 | 0.0060 | 0.0082 | 0.0134 | 0.0192 | 0.0281 | 0.0371 | 29% |
| Cs–F | 3.076 | 1 | 0.0059 | 0.0081 | 0.0131 | 0.0188 | 0.0275 | 0.0363 | 31% |
| Cs–F | 3.077 | 1 | 0.0060 | 0.0082 | 0.0133 | 0.0190 | 0.0279 | 0.0368 | 30% |
| Cs–F | 3.077 | 1 | 0.0061 | 0.0084 | 0.0137 | 0.0196 | 0.0288 | 0.0380 | 30% |
| Cs–F | 3.078 | 1 | 0.0060 | 0.0083 | 0.0135 | 0.0193 | 0.0283 | 0.0374 | 29% |
| Cs–F | 3.078 | 1 | 0.0060 | 0.0082 | 0.0134 | 0.0191 | 0.0280 | 0.0370 | 29% |
| Cs–F | 3.078 | 1 | 0.0060 | 0.0083 | 0.0134 | 0.0192 | 0.0282 | 0.0372 | 30% |
| Cs–F | 3.079 | 1 | 0.0060 | 0.0083 | 0.0136 | 0.0194 | 0.0285 | 0.0377 | 30% |
| Cs–F | 3.079 | 1 | 0.0061 | 0.0085 | 0.0138 | 0.0197 | 0.0289 | 0.0383 | 28% |
| Cs–F | 3.079 | 1 | 0.0060 | 0.0083 | 0.0136 | 0.0194 | 0.0285 | 0.0376 | 29% |
| Cs–F | 3.079 | 1 | 0.0061 | 0.0085 | 0.0138 | 0.0197 | 0.0289 | 0.0382 | 30% |
| Cs–F | 3.080 | 1 | 0.0060 | 0.0083 | 0.0136 | 0.0194 | 0.0284 | 0.0376 | 28% |
| Cs–F | 3.081 | 1 | 0.0061 | 0.0085 | 0.0138 | 0.0198 | 0.0290 | 0.0383 | 30% |
| Cs–F | 3.082 | 1 | 0.0061 | 0.0084 | 0.0137 | 0.0195 | 0.0287 | 0.0379 | 28% |
| Cs–F | 3.082 | 1 | 0.0062 | 0.0085 | 0.0139 | 0.0200 | 0.0293 | 0.0387 | 29% |
| Cs–F | 3.082 | 1 | 0.0060 | 0.0082 | 0.0134 | 0.0191 | 0.0280 | 0.0370 | 29% |
| Cs–F | 3.083 | 1 | 0.0062 | 0.0086 | 0.0140 | 0.0201 | 0.0295 | 0.0390 | 29% |
| Cs–F | 3.083 | 1 | 0.0062 | 0.0086 | 0.0141 | 0.0201 | 0.0295 | 0.0390 | 28% |
| Cs–F | 3.083 | 1 | 0.0051 | 0.0075 | 0.0121 | 0.0173 | 0.0253 | 0.0334 | 24% |
| Cs–F | 3.084 | 1 | 0.0050 | 0.0075 | 0.0122 | 0.0173 | 0.0254 | 0.0335 | 24% |
| Cs–F | 3.085 | 1 | 0.0061 | 0.0084 | 0.0137 | 0.0196 | 0.0287 | 0.0380 | 28% |
| Cs–F | 3.085 | 1 | 0.0062 | 0.0086 | 0.0141 | 0.0202 | 0.0297 | 0.0393 | 27% |
| Cs–F | 3.085 | 1 | 0.0051 | 0.0075 | 0.0122 | 0.0174 | 0.0254 | 0.0336 | 24% |
| Cs–F | 3.085 | 1 | 0.0060 | 0.0084 | 0.0136 | 0.0195 | 0.0285 | 0.0377 | 28% |
| Cs–F | 3.086 | 1 | 0.0060 | 0.0084 | 0.0137 | 0.0195 | 0.0286 | 0.0379 | 28% |
| Cs–F | 3.086 | 1 | 0.0062 | 0.0086 | 0.0141 | 0.0202 | 0.0297 | 0.0393 | 28% |
| Cs–F | 3.086 | 1 | 0.0061 | 0.0084 | 0.0138 | 0.0197 | 0.0288 | 0.0382 | 29% |
| Cs–F | 3.087 | 1 | 0.0051 | 0.0075 | 0.0122 | 0.0173 | 0.0254 | 0.0335 | 24% |
| Cs–F | 3.087 | 1 | 0.0061 | 0.0084 | 0.0138 | 0.0197 | 0.0289 | 0.0382 | 29% |
| Cs–F | 3.088 | 1 | 0.0051 | 0.0075 | 0.0122 | 0.0174 | 0.0255 | 0.0337 | 24% |
| Cs–F | 3.088 | 1 | 0.0061 | 0.0084 | 0.0137 | 0.0196 | 0.0288 | 0.0381 | 27% |
| Cs–F | 3.088 | 1 | 0.0062 | 0.0086 | 0.0141 | 0.0202 | 0.0296 | 0.0391 | 27% |
| Cs–F | 3.088 | 1 | 0.0062 | 0.0086 | 0.0141 | 0.0202 | 0.0297 | 0.0392 | 27% |
| Cs–F | 3.089 | 1 | 0.0061 | 0.0084 | 0.0138 | 0.0197 | 0.0289 | 0.0383 | 28% |
| Cs–F | 3.089 | 1 | 0.0061 | 0.0084 | 0.0137 | 0.0196 | 0.0287 | 0.0380 | 28% |
| Cs–F | 3.090 | 1 | 0.0062 | 0.0087 | 0.0142 | 0.0204 | 0.0299 | 0.0396 | 27% |
| Cs–F | 3.091 | 1 | 0.0062 | 0.0087 | 0.0142 | 0.0204 | 0.0299 | 0.0395 | 28% |
| Cs–F | 3.092 | 1 | 0.0054 | 0.0078 | 0.0128 | 0.0183 | 0.0267 | 0.0353 | 23% |
| Cs–F | 3.092 | 1 | 0.0052 | 0.0075 | 0.0122 | 0.0174 | 0.0255 | 0.0336 | 24% |
| Cs–F | 3.093 | 1 | 0.0062 | 0.0087 | 0.0142 | 0.0204 | 0.0300 | 0.0396 | 27% |
| Cs–F | 3.095 | 1 | 0.0061 | 0.0085 | 0.0139 | 0.0200 | 0.0293 | 0.0387 | 27% |
| Cs–F | 3.098 | 1 | 0.0063 | 0.0088 | 0.0145 | 0.0208 | 0.0305 | 0.0404 | 27% |
| Cs–F | 3.099 | 1 | 0.0052 | 0.0077 | 0.0125 | 0.0179 | 0.0261 | 0.0345 | 23% |
| Cs–F | 3.102 | 1 | 0.0051 | 0.0080 | 0.0134 | 0.0192 | 0.0282 | 0.0373 | 21% |
| Cs–F | 3.108 | 1 | 0.0051 | 0.0082 | 0.0137 | 0.0197 | 0.0289 | 0.0382 | 19% |
| Cs–F | 3.108 | 1 | 0.0051 | 0.0082 | 0.0137 | 0.0196 | 0.0288 | 0.0381 | 20% |
| Cs–F | 3.108 | 1 | 0.0053 | 0.0078 | 0.0128 | 0.0182 | 0.0267 | 0.0353 | 22% |
| Cs–F | 3.110 | 1 | 0.0052 | 0.0078 | 0.0127 | 0.0181 | 0.0265 | 0.0351 | 22% |
| Cs–F | 3.112 | 1 | 0.0051 | 0.0077 | 0.0126 | 0.0180 | 0.0264 | 0.0349 | 22% |
| Cs–F | 3.112 | 1 | 0.0053 | 0.0079 | 0.0129 | 0.0185 | 0.0271 | 0.0358 | 22% |
| Cs–F | 3.114 | 1 | 0.0052 | 0.0083 | 0.0139 | 0.0199 | 0.0292 | 0.0387 | 21% |
| Cs–F | 3.115 | 1 | 0.0051 | 0.0083 | 0.0139 | 0.0199 | 0.0292 | 0.0386 | 20% |
| Cs–F | 3.116 | 1 | 0.0052 | 0.0084 | 0.0141 | 0.0203 | 0.0298 | 0.0394 | 20% |
| Cs–F | 3.117 | 1 | 0.0052 | 0.0083 | 0.0140 | 0.0201 | 0.0295 | 0.0390 | 18% |
| Cs–F | 3.119 | 1 | 0.0051 | 0.0082 | 0.0138 | 0.0198 | 0.0290 | 0.0384 | 19% |
| Cs–F | 3.120 | 1 | 0.0051 | 0.0082 | 0.0138 | 0.0198 | 0.0290 | 0.0384 | 20% |
| Cs–F | 3.121 | 1 | 0.0052 | 0.0084 | 0.0141 | 0.0203 | 0.0298 | 0.0394 | 20% |
| Cs–F | 3.121 | 1 | 0.0052 | 0.0085 | 0.0142 | 0.0204 | 0.0300 | 0.0397 | 19% |
| Cs–F | 3.122 | 1 | 0.0052 | 0.0085 | 0.0143 | 0.0205 | 0.0302 | 0.0399 | 18% |
| Cs–F | 3.124 | 1 | 0.0052 | 0.0084 | 0.0140 | 0.0201 | 0.0295 | 0.0391 | 19% |
| Cs–F | 3.126 | 1 | 0.0052 | 0.0084 | 0.0140 | 0.0201 | 0.0296 | 0.0391 | 19% |
| Cs–F | 3.126 | 1 | 0.0052 | 0.0086 | 0.0145 | 0.0208 | 0.0305 | 0.0404 | 19% |
| Cs–F | 3.126 | 1 | 0.0053 | 0.0084 | 0.0141 | 0.0203 | 0.0298 | 0.0394 | 19% |
| Cs–F | 3.128 | 1 | 0.0052 | 0.0085 | 0.0142 | 0.0205 | 0.0301 | 0.0398 | 18% |
| Cs–F | 3.130 | 1 | 0.0052 | 0.0085 | 0.0142 | 0.0205 | 0.0300 | 0.0397 | 19% |
| Cs–F | 3.131 | 1 | 0.0053 | 0.0086 | 0.0144 | 0.0207 | 0.0304 | 0.0402 | 18% |
| Cs–F | 3.132 | 1 | 0.0053 | 0.0086 | 0.0144 | 0.0207 | 0.0304 | 0.0403 | 19% |
| Cs–F | 3.135 | 1 | 0.0053 | 0.0086 | 0.0145 | 0.0208 | 0.0306 | 0.0405 | 18% |
| Cs–F | 3.144 | 1 | 0.0054 | 0.0087 | 0.0147 | 0.0211 | 0.0310 | 0.0410 | 17% |
| Cs–F | 3.149 | 1 | 0.0054 | 0.0088 | 0.0149 | 0.0214 | 0.0315 | 0.0417 | 17% |
| Cs–F | 3.149 | 1 | 0.0054 | 0.0087 | 0.0146 | 0.0211 | 0.0309 | 0.0410 | 17% |
| Cs–F | 3.179 | 1 | 0.0071 | 0.0104 | 0.0176 | 0.0254 | 0.0374 | 0.0495 | 18% |
| Cs–F | 3.181 | 1 | 0.0071 | 0.0105 | 0.0177 | 0.0255 | 0.0376 | 0.0499 | 19% |
| Cs–F | 3.198 | 1 | 0.0070 | 0.0102 | 0.0171 | 0.0247 | 0.0364 | 0.0482 | 18% |
| Cs–F | 3.199 | 1 | 0.0072 | 0.0107 | 0.0181 | 0.0262 | 0.0386 | 0.0512 | 17% |
| Cs–F | 3.200 | 1 | 0.0072 | 0.0107 | 0.0181 | 0.0262 | 0.0386 | 0.0511 | 17% |
| Cs–F | 3.200 | 1 | 0.0069 | 0.0101 | 0.0171 | 0.0246 | 0.0362 | 0.0480 | 18% |
| Cs–F | 3.201 | 1 | 0.0070 | 0.0103 | 0.0173 | 0.0250 | 0.0369 | 0.0488 | 18% |
| Cs–F | 3.202 | 1 | 0.0070 | 0.0103 | 0.0174 | 0.0251 | 0.0370 | 0.0490 | 18% |
| Cs–F | 3.202 | 1 | 0.0068 | 0.0099 | 0.0167 | 0.0240 | 0.0354 | 0.0469 | 18% |
| Cs–F | 3.205 | 1 | 0.0073 | 0.0108 | 0.0184 | 0.0266 | 0.0392 | 0.0520 | 17% |
| Cs–F | 3.206 | 1 | 0.0070 | 0.0103 | 0.0173 | 0.0250 | 0.0368 | 0.0488 | 17% |
| Cs–F | 3.207 | 1 | 0.0070 | 0.0103 | 0.0174 | 0.0251 | 0.0370 | 0.0490 | 17% |
| Cs–F | 3.208 | 1 | 0.0073 | 0.0109 | 0.0186 | 0.0269 | 0.0397 | 0.0526 | 17% |
| Cs–F | 3.209 | 1 | 0.0071 | 0.0105 | 0.0178 | 0.0258 | 0.0380 | 0.0504 | 17% |
| Cs–F | 3.209 | 1 | 0.0070 | 0.0104 | 0.0176 | 0.0254 | 0.0374 | 0.0495 | 17% |
| Cs–F | 3.209 | 1 | 0.0071 | 0.0106 | 0.0179 | 0.0259 | 0.0382 | 0.0506 | 16% |
| Cs–F | 3.213 | 1 | 0.0070 | 0.0103 | 0.0174 | 0.0252 | 0.0371 | 0.0491 | 17% |
| Cs–F | 3.215 | 1 | 0.0068 | 0.0099 | 0.0166 | 0.0240 | 0.0353 | 0.0468 | 17% |
| Cs–F | 3.217 | 1 | 0.0071 | 0.0105 | 0.0177 | 0.0256 | 0.0377 | 0.0500 | 17% |
| Cs–F | 3.222 | 1 | 0.0071 | 0.0105 | 0.0177 | 0.0256 | 0.0377 | 0.0500 | 16% |
| Cs–F | 3.224 | 1 | 0.0071 | 0.0105 | 0.0177 | 0.0256 | 0.0377 | 0.0499 | 16% |
| Cs–F | 3.227 | 1 | 0.0071 | 0.0106 | 0.0179 | 0.0259 | 0.0382 | 0.0506 | 16% |
| Cs–F | 3.227 | 1 | 0.0071 | 0.0105 | 0.0178 | 0.0258 | 0.0380 | 0.0503 | 16% |
| Cs–F | 3.228 | 1 | 0.0068 | 0.0101 | 0.0170 | 0.0245 | 0.0361 | 0.0478 | 16% |
| Cs–Mg | 3.645 | 1 | 0.0037 | 0.0051 | 0.0081 | 0.0114 | 0.0166 | 0.0218 | 39% |
| Cs–Mg | 3.662 | 1 | 0.0038 | 0.0052 | 0.0082 | 0.0116 | 0.0169 | 0.0222 | 38% |
| Cs–Mg | 3.664 | 1 | 0.0038 | 0.0052 | 0.0083 | 0.0117 | 0.0170 | 0.0225 | 38% |
| Cs–Mg | 3.666 | 1 | 0.0038 | 0.0052 | 0.0082 | 0.0116 | 0.0168 | 0.0222 | 38% |
| Cs–Mg | 3.666 | 1 | 0.0038 | 0.0053 | 0.0083 | 0.0118 | 0.0171 | 0.0226 | 38% |
| Cs–Mg | 3.668 | 1 | 0.0038 | 0.0052 | 0.0082 | 0.0116 | 0.0169 | 0.0223 | 38% |
| Cs–Mg | 3.674 | 1 | 0.0040 | 0.0057 | 0.0092 | 0.0130 | 0.0190 | 0.0251 | 40% |
| Cs–Mg | 3.674 | 1 | 0.0038 | 0.0059 | 0.0098 | 0.0140 | 0.0204 | 0.0270 | 30% |
| Cs–Mg | 3.678 | 1 | 0.0040 | 0.0058 | 0.0094 | 0.0133 | 0.0195 | 0.0258 | 39% |
| Cs–Mg | 3.678 | 1 | 0.0038 | 0.0053 | 0.0083 | 0.0118 | 0.0171 | 0.0226 | 36% |
| Cs–Mg | 3.679 | 1 | 0.0038 | 0.0053 | 0.0085 | 0.0120 | 0.0175 | 0.0231 | 36% |
| Cs–Mg | 3.679 | 1 | 0.0040 | 0.0057 | 0.0093 | 0.0133 | 0.0194 | 0.0256 | 40% |
| Cs–Mg | 3.680 | 1 | 0.0040 | 0.0057 | 0.0093 | 0.0132 | 0.0193 | 0.0254 | 39% |
| Cs–Mg | 3.681 | 1 | 0.0038 | 0.0053 | 0.0084 | 0.0118 | 0.0172 | 0.0227 | 36% |
| Cs–Mg | 3.684 | 1 | 0.0040 | 0.0058 | 0.0094 | 0.0134 | 0.0196 | 0.0258 | 40% |
| Cs–Mg | 3.685 | 1 | 0.0039 | 0.0061 | 0.0100 | 0.0143 | 0.0210 | 0.0277 | 30% |
| Cs–Mg | 3.687 | 1 | 0.0040 | 0.0058 | 0.0094 | 0.0134 | 0.0197 | 0.0260 | 39% |
| Cs–Mg | 3.690 | 1 | 0.0039 | 0.0060 | 0.0100 | 0.0143 | 0.0210 | 0.0277 | 30% |
| Cs–Mg | 3.892 | 1 | 0.0040 | 0.0058 | 0.0094 | 0.0134 | 0.0196 | 0.0259 | 32% |
| Cs–Mg | 3.904 | 1 | 0.0040 | 0.0059 | 0.0096 | 0.0137 | 0.0200 | 0.0264 | 33% |
| Cs–Mg | 3.904 | 1 | 0.0040 | 0.0059 | 0.0096 | 0.0136 | 0.0199 | 0.0263 | 33% |
| Cs–Mg | 3.905 | 1 | 0.0040 | 0.0059 | 0.0096 | 0.0137 | 0.0201 | 0.0265 | 33% |
| Cs–Mg | 3.909 | 1 | 0.0040 | 0.0059 | 0.0097 | 0.0138 | 0.0201 | 0.0266 | 31% |
| Cs–Mg | 3.915 | 1 | 0.0040 | 0.0059 | 0.0097 | 0.0138 | 0.0201 | 0.0266 | 31% |
| Cs–Mg | 3.920 | 1 | 0.0040 | 0.0060 | 0.0098 | 0.0139 | 0.0203 | 0.0269 | 32% |
| Cs–Mg | 3.921 | 1 | 0.0040 | 0.0060 | 0.0098 | 0.0140 | 0.0204 | 0.0270 | 32% |
| Cs–Mg | 3.925 | 1 | 0.0040 | 0.0060 | 0.0098 | 0.0139 | 0.0203 | 0.0269 | 32% |
| Cs–Ni | 3.655 | 1 | 0.0030 | 0.0047 | 0.0081 | 0.0117 | 0.0173 | 0.0230 | 37% |
| Cs–Ni | 3.656 | 1 | 0.0031 | 0.0050 | 0.0088 | 0.0128 | 0.0190 | 0.0252 | 38% |
| Cs–Ni | 3.656 | 1 | 0.0032 | 0.0052 | 0.0090 | 0.0132 | 0.0195 | 0.0259 | 38% |
| Cs–Ni | 3.657 | 1 | 0.0030 | 0.0047 | 0.0080 | 0.0117 | 0.0172 | 0.0229 | 35% |
| Cs–Ni | 3.658 | 1 | 0.0032 | 0.0052 | 0.0091 | 0.0132 | 0.0195 | 0.0259 | 38% |
| Cs–Ni | 3.658 | 1 | 0.0032 | 0.0052 | 0.0091 | 0.0132 | 0.0195 | 0.0259 | 38% |
| Cs–Ni | 3.659 | 1 | 0.0031 | 0.0051 | 0.0089 | 0.0129 | 0.0191 | 0.0253 | 39% |
| Cs–Ni | 3.660 | 1 | 0.0032 | 0.0052 | 0.0091 | 0.0132 | 0.0195 | 0.0259 | 38% |
| Cs–Ni | 3.663 | 1 | 0.0032 | 0.0053 | 0.0093 | 0.0135 | 0.0200 | 0.0265 | 37% |
| Cs–Ni | 3.665 | 1 | 0.0032 | 0.0052 | 0.0092 | 0.0134 | 0.0198 | 0.0263 | 37% |
| Cs–Ni | 3.665 | 1 | 0.0032 | 0.0051 | 0.0090 | 0.0131 | 0.0194 | 0.0257 | 37% |
| Cs–Ni | 3.666 | 1 | 0.0032 | 0.0052 | 0.0091 | 0.0133 | 0.0196 | 0.0261 | 38% |
| Cs–Ni | 3.666 | 1 | 0.0032 | 0.0052 | 0.0091 | 0.0132 | 0.0195 | 0.0259 | 38% |
| Cs–Ni | 3.668 | 1 | 0.0032 | 0.0052 | 0.0091 | 0.0133 | 0.0197 | 0.0261 | 38% |
| Cs–Ni | 3.668 | 1 | 0.0032 | 0.0052 | 0.0091 | 0.0133 | 0.0197 | 0.0261 | 37% |
| Cs–Ni | 3.668 | 1 | 0.0032 | 0.0052 | 0.0091 | 0.0132 | 0.0195 | 0.0259 | 38% |
| Cs–Ni | 3.669 | 1 | 0.0032 | 0.0052 | 0.0092 | 0.0134 | 0.0198 | 0.0262 | 38% |
| Cs–Ni | 3.669 | 1 | 0.0032 | 0.0052 | 0.0091 | 0.0133 | 0.0196 | 0.0260 | 37% |
| Cs–Ni | 3.671 | 1 | 0.0032 | 0.0052 | 0.0092 | 0.0133 | 0.0198 | 0.0262 | 37% |
| Cs–Ni | 3.673 | 1 | 0.0032 | 0.0052 | 0.0092 | 0.0133 | 0.0197 | 0.0262 | 37% |
| Cs–Ni | 3.674 | 1 | 0.0032 | 0.0056 | 0.0100 | 0.0146 | 0.0216 | 0.0287 | 28% |
| Cs–Ni | 3.677 | 1 | 0.0030 | 0.0048 | 0.0083 | 0.0120 | 0.0177 | 0.0235 | 36% |
| Cs–Ni | 3.879 | 1 | 0.0031 | 0.0050 | 0.0088 | 0.0128 | 0.0189 | 0.0251 | 34% |
| Cs–Ni | 3.898 | 1 | 0.0031 | 0.0052 | 0.0090 | 0.0132 | 0.0195 | 0.0258 | 33% |
| Cs–Ni | 3.904 | 1 | 0.0031 | 0.0052 | 0.0091 | 0.0133 | 0.0197 | 0.0261 | 31% |
| Cs–Zn | 3.627 | 1 | 0.0030 | 0.0046 | 0.0080 | 0.0116 | 0.0172 | 0.0228 | 39% |
| Cs–Zn | 3.641 | 1 | 0.0030 | 0.0047 | 0.0082 | 0.0119 | 0.0177 | 0.0234 | 36% |
| Cs–Zn | 3.645 | 1 | 0.0032 | 0.0055 | 0.0098 | 0.0143 | 0.0212 | 0.0282 | 29% |
| Cs–Zn | 3.646 | 1 | 0.0030 | 0.0047 | 0.0081 | 0.0118 | 0.0175 | 0.0232 | 38% |
| Cs–Zn | 3.646 | 1 | 0.0032 | 0.0056 | 0.0099 | 0.0145 | 0.0215 | 0.0286 | 29% |
| Cs–Zn | 3.646 | 1 | 0.0030 | 0.0047 | 0.0082 | 0.0120 | 0.0177 | 0.0235 | 36% |
| Cs–Zn | 3.648 | 1 | 0.0030 | 0.0047 | 0.0082 | 0.0119 | 0.0176 | 0.0233 | 36% |
| Cs–Zn | 3.654 | 1 | 0.0032 | 0.0055 | 0.0098 | 0.0144 | 0.0214 | 0.0284 | 29% |
| Cs–Zn | 3.654 | 1 | 0.0030 | 0.0048 | 0.0083 | 0.0121 | 0.0180 | 0.0238 | 38% |
| Cs–Zn | 3.655 | 1 | 0.0030 | 0.0047 | 0.0082 | 0.0120 | 0.0178 | 0.0236 | 38% |
| Cs–Zn | 3.657 | 1 | 0.0032 | 0.0056 | 0.0100 | 0.0146 | 0.0217 | 0.0288 | 29% |
| Cs–Zn | 3.659 | 1 | 0.0030 | 0.0047 | 0.0082 | 0.0120 | 0.0177 | 0.0235 | 36% |
| Cs–Zn | 3.670 | 1 | 0.0030 | 0.0048 | 0.0084 | 0.0123 | 0.0182 | 0.0241 | 37% |
| Cs–Zn | 3.670 | 1 | 0.0030 | 0.0048 | 0.0083 | 0.0121 | 0.0179 | 0.0238 | 37% |
| Cs–Zn | 3.679 | 1 | 0.0030 | 0.0049 | 0.0085 | 0.0124 | 0.0183 | 0.0243 | 37% |
| Cs–Zn | 3.684 | 1 | 0.0030 | 0.0049 | 0.0085 | 0.0124 | 0.0183 | 0.0243 | 37% |
| Cs–Zn | 3.905 | 1 | 0.0032 | 0.0053 | 0.0093 | 0.0136 | 0.0201 | 0.0267 | 33% |
| Cs–Zn | 3.912 | 1 | 0.0032 | 0.0053 | 0.0093 | 0.0136 | 0.0201 | 0.0267 | 32% |
| Cs–Zn | 3.912 | 1 | 0.0032 | 0.0053 | 0.0093 | 0.0136 | 0.0201 | 0.0267 | 33% |
| Cs–Zn | 3.913 | 1 | 0.0032 | 0.0053 | 0.0093 | 0.0136 | 0.0202 | 0.0268 | 33% |
| Cs–Zn | 3.914 | 1 | 0.0032 | 0.0053 | 0.0093 | 0.0136 | 0.0201 | 0.0267 | 33% |
| Cs–Zn | 3.915 | 1 | 0.0032 | 0.0054 | 0.0095 | 0.0139 | 0.0205 | 0.0273 | 33% |
| Cs–Zn | 3.915 | 1 | 0.0032 | 0.0053 | 0.0093 | 0.0136 | 0.0201 | 0.0267 | 33% |
| Cs–Zn | 3.919 | 1 | 0.0032 | 0.0054 | 0.0095 | 0.0139 | 0.0206 | 0.0274 | 30% |
| Cs–Zn | 3.922 | 1 | 0.0032 | 0.0053 | 0.0094 | 0.0137 | 0.0203 | 0.0269 | 31% |
| Cs–Zn | 3.925 | 1 | 0.0032 | 0.0054 | 0.0095 | 0.0139 | 0.0206 | 0.0274 | 30% |
| Cs–Zn | 3.928 | 1 | 0.0032 | 0.0054 | 0.0096 | 0.0140 | 0.0208 | 0.0276 | 32% |
| Cs–Zn | 3.937 | 1 | 0.0032 | 0.0055 | 0.0097 | 0.0142 | 0.0210 | 0.0279 | 31% |

Where a shell is narrow, a measurement sees its thermal σ² and the static variance of its lengths added together. By kind, and split at any gap of over 0.2 Å, these are:

| Pair | Contacts in the primitive cell | Mean length (Å) | Static variance (Å²) | Thermal σ² at 20 K (Å²) | At 300 K | Range of lengths (Å) | Range of σ² at 300 K |
| --- | --- | --- | --- | --- | --- | --- | --- |
| Mg–F | 24 | 2.003 | 0.0004 | 0.0042 | 0.0064 | 1.972 to 2.034 | 0.0056 to 0.0075 |
| Ni–F | 24 | 2.007 | 0.0002 | 0.0033 | 0.0050 | 1.992 to 2.035 | 0.0046 to 0.0058 |
| Zn–F | 24 | 2.052 | 0.0004 | 0.0038 | 0.0069 | 2.029 to 2.079 | 0.0060 to 0.0079 |
| Cs–F | 144 | 3.104 | 0.0027 | 0.0059 | 0.0199 | 3.029 to 3.228 | 0.0161 to 0.0269 |
| Cs–Mg from 3.65 Å | 18 | 3.674 | 0.0001 | 0.0039 | 0.0126 | 3.645 to 3.690 | 0.0114 to 0.0143 |
| Cs–Mg from 3.89 Å | 9 | 3.911 | 0.0001 | 0.0040 | 0.0137 | 3.892 to 3.925 | 0.0134 to 0.0140 |
| Cs–Ni from 3.65 Å | 22 | 3.665 | 0.0000 | 0.0031 | 0.0131 | 3.655 to 3.677 | 0.0117 to 0.0146 |
| Cs–Ni from 3.88 Å | 3 | 3.894 | 0.0001 | 0.0031 | 0.0131 | 3.879 to 3.904 | 0.0128 to 0.0133 |
| Cs–Zn from 3.63 Å | 16 | 3.655 | 0.0002 | 0.0030 | 0.0127 | 3.627 to 3.684 | 0.0116 to 0.0146 |
| Cs–Zn from 3.90 Å | 12 | 3.918 | 0.0001 | 0.0032 | 0.0138 | 3.905 to 3.937 | 0.0136 to 0.0142 |

#### Pair distribution

Every pair within 13.5 Å adds a Gaussian of variance σ² at its distance. With ρᵢⱼ(r) the pairs of two elements per Å and per atom, each counted from both of its atoms, ρ the atoms per Å³ and w an element's weight, G(r) = Σ wᵢ·wⱼ·ρᵢⱼ(r)/(⟨w⟩²·r) − 4πr·ρ. Here ρ = 1/15.897. For X-rays w is taken as the atomic number, and for neutrons it is the natural element's scattering length in pymatgen's table. At 300 K, in 1/Å²:

| r (Å) | X-rays | neutrons |
| --- | --- | --- |
| 1.20 | −0.95 | −0.95 |
| 1.30 | −1.03 | −1.03 |
| 1.40 | −1.11 | −1.11 |
| 1.50 | −1.19 | −1.19 |
| 1.60 | −1.26 | −1.26 |
| 1.70 | −1.34 | −1.34 |
| 1.80 | −1.37 | −1.26 |
| 1.90 | −0.59 | 0.98 |
| 2.00 | 1.12 | 5.29 |
| 2.10 | −0.02 | 2.02 |
| 2.20 | −1.45 | −1.19 |
| 2.30 | −1.80 | −1.78 |
| 2.40 | −1.87 | −1.78 |
| 2.50 | −1.83 | −1.26 |
| 2.60 | −1.58 | −0.41 |
| 2.70 | −1.12 | 0.06 |
| 2.80 | −1.03 | 0.22 |
| 2.90 | 0.21 | 1.88 |
| 3.00 | 2.06 | 3.36 |
| 3.10 | 2.56 | 2.95 |
| 3.20 | 1.09 | 0.93 |
| 3.30 | −0.78 | −0.89 |
| 3.40 | −1.59 | −1.57 |
| 3.50 | −0.52 | −1.25 |
| 3.60 | 1.89 | −0.54 |
| 3.70 | 2.45 | −0.61 |
| 3.80 | 1.07 | −1.34 |
| 3.90 | 0.76 | −1.14 |
| 4.00 | 1.11 | −0.12 |
| 4.10 | 0.51 | −0.19 |
| 4.20 | −0.31 | −1.02 |
| 4.30 | 0.06 | −1.18 |
| 4.40 | 0.80 | −1.11 |
| 4.50 | 0.64 | −1.01 |
| 4.60 | −0.37 | −1.12 |
| 4.70 | −1.30 | −1.41 |
| 4.80 | −1.47 | −1.22 |
| 4.90 | −0.27 | 0.24 |
| 5.00 | 1.95 | 2.55 |
| 5.10 | 2.94 | 3.44 |
| 5.20 | 1.69 | 2.40 |
| 5.30 | −0.02 | 1.15 |
| 5.40 | −1.04 | 0.36 |
| 5.50 | −1.73 | −0.43 |
| 5.60 | −2.21 | −1.04 |
| 5.70 | −2.32 | −0.98 |
| 5.80 | −1.88 | −0.37 |
| 5.90 | −0.95 | 0.18 |
| 6.00 | 0.49 | 0.55 |
| 6.10 | 1.36 | 0.54 |
| 6.20 | 0.55 | −0.01 |
| 6.30 | −0.60 | −0.08 |
| 6.40 | −1.13 | 0.30 |
| 6.50 | −1.41 | 0.32 |
| 6.60 | −1.28 | 0.18 |
| 6.70 | −0.92 | 0.20 |
| 6.80 | −0.85 | 0.03 |
| 6.90 | −0.53 | −0.37 |
| 7.00 | 0.76 | −0.55 |
| 7.10 | 2.14 | −0.44 |
| 7.20 | 2.17 | −0.28 |
| 7.30 | 1.35 | 0.04 |
| 7.40 | 0.97 | 0.51 |
| 7.50 | 1.28 | 0.78 |
| 7.60 | 1.61 | 0.59 |
| 7.70 | 1.37 | 0.33 |
| 7.80 | 0.87 | 0.61 |
| 7.90 | 0.78 | 1.24 |
| 8.00 | 1.27 | 1.80 |

#### Kinetic energies and isotopes

An atom's kinetic energy K is half of its share of every mode's energy, and its mean force constant is its mass times its mean square angular frequency. K exceeds the classical 3kT/2 by an amount that, when hot, goes as the force constant over the mass, so among one element's sites the stiffest draws the heavy isotopes most. Modes too soft to count elsewhere are given their classical energy here. For a nominal isotope one unit heavier than the element's mean mass m, whether or not it has one, ln β = (K/kT − 3/2)/(m + 1), to first order in the mass. For the first site below at 300 K that is (44.147/25.852 − 1.5)/(19.00 + 1) = 10.38×10⁻³. Between two phases at equilibrium the difference of their 1000 ln β is the vibrational part of the fractionation, per thousand. In the heaviest elements the nucleus's size matters more.

| Element | Atoms | Nearest neighbour (Å) | K at 20 K (meV) | K at 300 K | K at 600 K | Force constant (N/m) | 1000 ln β at 300 K | At 600 K |
| --- | --- | --- | --- | --- | --- | --- | --- | --- |
| F | 1 | 2.001 | 23.455 | 44.147 | 80.335 | 85 | 10.38 | 2.69 |
| F | 1 | 1.999 | 23.497 | 44.177 | 80.351 | 85 | 10.44 | 2.70 |
| F | 1 | 2.030 | 22.934 | 43.972 | 80.245 | 82 | 10.05 | 2.60 |
| F | 1 | 2.001 | 26.247 | 45.225 | 80.894 | 102 | 12.47 | 3.23 |
| F | 1 | 2.001 | 26.257 | 45.227 | 80.896 | 102 | 12.47 | 3.23 |
| F | 1 | 2.009 | 26.619 | 45.347 | 80.957 | 104 | 12.71 | 3.29 |
| F | 1 | 1.998 | 25.603 | 44.917 | 80.731 | 97 | 11.87 | 3.07 |
| F | 1 | 1.999 | 25.545 | 44.892 | 80.717 | 96 | 11.83 | 3.06 |
| F | 1 | 1.972 | 25.271 | 44.823 | 80.685 | 95 | 11.69 | 3.03 |
| F | 1 | 2.033 | 22.950 | 43.960 | 80.238 | 82 | 10.02 | 2.59 |
| F | 1 | 2.032 | 23.282 | 44.073 | 80.296 | 84 | 10.24 | 2.65 |
| F | 1 | 2.000 | 23.577 | 44.197 | 80.362 | 86 | 10.48 | 2.71 |
| F | 1 | 2.005 | 26.473 | 45.291 | 80.928 | 103 | 12.60 | 3.26 |
| F | 1 | 1.972 | 25.229 | 44.807 | 80.677 | 95 | 11.66 | 3.02 |
| F | 1 | 1.998 | 26.062 | 45.145 | 80.853 | 101 | 12.32 | 3.19 |
| F | 1 | 1.994 | 26.266 | 45.250 | 80.909 | 102 | 12.52 | 3.24 |
| F | 1 | 1.975 | 25.374 | 44.870 | 80.709 | 96 | 11.78 | 3.05 |
| F | 1 | 1.999 | 25.647 | 44.940 | 80.743 | 97 | 11.92 | 3.08 |
| F | 1 | 1.997 | 23.524 | 44.196 | 80.362 | 86 | 10.48 | 2.71 |
| F | 1 | 2.000 | 23.484 | 44.164 | 80.344 | 85 | 10.42 | 2.70 |
| F | 1 | 2.033 | 23.223 | 44.057 | 80.288 | 83 | 10.21 | 2.64 |
| F | 1 | 2.002 | 26.231 | 45.214 | 80.888 | 102 | 12.45 | 3.22 |
| F | 1 | 2.001 | 26.211 | 45.206 | 80.884 | 101 | 12.43 | 3.22 |
| F | 1 | 1.976 | 25.448 | 44.895 | 80.722 | 97 | 11.83 | 3.06 |
| F | 1 | 1.999 | 25.562 | 44.899 | 80.721 | 96 | 11.84 | 3.06 |
| F | 1 | 1.998 | 25.610 | 44.920 | 80.732 | 97 | 11.88 | 3.07 |
| F | 1 | 1.992 | 26.193 | 45.207 | 80.886 | 102 | 12.44 | 3.22 |
| F | 1 | 2.000 | 23.776 | 44.251 | 80.388 | 86 | 10.59 | 2.74 |
| F | 1 | 2.000 | 23.520 | 44.176 | 80.350 | 85 | 10.44 | 2.70 |
| F | 1 | 2.001 | 23.921 | 44.313 | 80.421 | 87 | 10.71 | 2.77 |
| F | 1 | 1.976 | 25.382 | 44.863 | 80.705 | 96 | 11.77 | 3.05 |
| F | 1 | 2.008 | 26.544 | 45.318 | 80.942 | 103 | 12.65 | 3.27 |
| F | 1 | 2.001 | 26.168 | 45.192 | 80.877 | 101 | 12.41 | 3.21 |
| F | 1 | 1.974 | 25.427 | 44.890 | 80.720 | 96 | 11.82 | 3.06 |
| F | 1 | 1.993 | 26.295 | 45.259 | 80.914 | 102 | 12.54 | 3.25 |
| F | 1 | 2.001 | 25.754 | 44.986 | 80.767 | 98 | 12.01 | 3.11 |
| Mg | 1 | 1.997 | 31.314 | 47.557 | 82.135 | 179 | 13.42 | 3.50 |
| Mg | 1 | 1.972 | 34.183 | 49.625 | 83.293 | 226 | 16.58 | 4.38 |
| Mg | 1 | 2.000 | 31.170 | 47.489 | 82.099 | 178 | 13.32 | 3.47 |
| Mg | 1 | 2.000 | 31.066 | 47.429 | 82.066 | 176 | 13.22 | 3.45 |
| Ni | 1 | 2.023 | 21.177 | 43.245 | 79.854 | 216 | 2.89 | 0.74 |
| Ni | 1 | 1.998 | 22.651 | 44.266 | 80.408 | 269 | 3.56 | 0.92 |
| Ni | 1 | 1.998 | 22.666 | 44.275 | 80.412 | 269 | 3.56 | 0.93 |
| Ni | 1 | 1.992 | 22.660 | 44.248 | 80.398 | 268 | 3.54 | 0.92 |
| Zn | 1 | 2.031 | 17.662 | 41.930 | 79.168 | 168 | 1.84 | 0.47 |
| Zn | 1 | 2.029 | 17.561 | 41.884 | 79.143 | 166 | 1.81 | 0.46 |
| Zn | 1 | 2.030 | 17.593 | 41.899 | 79.151 | 167 | 1.82 | 0.46 |
| Zn | 1 | 2.030 | 17.689 | 41.944 | 79.175 | 169 | 1.84 | 0.47 |
| Cs | 1 | 3.073 | 7.099 | 39.243 | 77.789 | 49 | 0.13 | 0.03 |
| Cs | 1 | 3.029 | 7.317 | 39.288 | 77.812 | 54 | 0.15 | 0.04 |
| Cs | 1 | 3.064 | 7.142 | 39.248 | 77.792 | 50 | 0.14 | 0.03 |
| Cs | 1 | 3.063 | 7.102 | 39.243 | 77.790 | 49 | 0.13 | 0.03 |
| Cs | 1 | 3.039 | 7.220 | 39.272 | 77.804 | 52 | 0.14 | 0.04 |
| Cs | 1 | 3.065 | 7.063 | 39.238 | 77.787 | 49 | 0.13 | 0.03 |
| Cs | 1 | 3.068 | 7.069 | 39.237 | 77.787 | 49 | 0.13 | 0.03 |
| Cs | 1 | 3.033 | 7.274 | 39.283 | 77.810 | 54 | 0.15 | 0.04 |
| Cs | 1 | 3.057 | 7.157 | 39.251 | 77.794 | 50 | 0.14 | 0.03 |
| Cs | 1 | 3.049 | 7.228 | 39.261 | 77.799 | 51 | 0.14 | 0.04 |
| Cs | 1 | 3.046 | 7.138 | 39.260 | 77.798 | 51 | 0.14 | 0.03 |
| Cs | 1 | 3.069 | 7.076 | 39.240 | 77.788 | 49 | 0.13 | 0.03 |

### Limits

As a test, six supercells were drawn from the harmonic phonons' own distribution of displacements, with zero-point motion. This is the rms force that the harmonic constants miss in them, as a share of the whole, at the first of 100, 300 and 600 K where it passes 40%. The test's supercell is smaller than the phonons', and has harmonic constants of its own. A large share need not shift an element's mean frequency much.

| T (K) | All atoms of ordering F1-8 | F | Mg | Ni | Zn | Cs |
| --- | --- | --- | --- | --- | --- | --- |
| 600 | 40% | 40% | 42% | 34% | 48% | 39% |

| T (K) | All atoms of ordering S5 | F | Mg | Ni | Zn | Cs |
| --- | --- | --- | --- | --- | --- | --- |
| 600 | 39% | 38% | 42% | 37% | 43% | 37% |

| T (K) | All atoms of ordering F1-200 | F | Zn | Mg | Ni | Cs |
| --- | --- | --- | --- | --- | --- | --- |
| 600 | 40% | 39% | 46% | 43% | 35% | 39% |

| T (K) | All atoms of ordering F1-66 | F | Zn | Mg | Ni | Cs |
| --- | --- | --- | --- | --- | --- | --- |
| 600 | 41% | 40% | 52% | 42% | 34% | 39% |

The motion is harmonic, so the peaks are symmetric. These values have no error bar of their own. The potential has no spins, so magnetic order, its heat capacity and its coupling to the lattice are left out. In ordering F1-8 40% of the rms force at 600 K isn't harmonic, so its values at that temperature and above are rough. For Zn in ordering S5 43% of the rms force isn't harmonic at 600 K, so that element's motion is rough from there. For Zn in ordering F1-200 46% of the rms force isn't harmonic at 600 K, so that element's motion is rough from there. In ordering F1-66 41% of the rms force at 600 K isn't harmonic, so its values at that temperature and above are rough. No separate long-range electric term is added to the phonons, so the splitting of longitudinal from transverse optical modes is missing at Γ and rough near it.

## Optical properties of Cs3MgZnNiF9 in polymorph F1

Values are weighted means over 3 orderings of this polymorph, ordering F1-8 (C2/m) (67%), ordering S5 (P21/m) (17%) and ordering F1-200 (P1) (12%), which together stand for 96% of its weight at 300 K. Each one's share includes the orderings that it stands for, which have no DFT of their own. Their spin orders differ, so the means and the spread mix the effect of that with the effect of the atoms' order.

### Ordering F1-8 (C2/m)

#### Set-up

The cell has 30 atoms, and these vectors in Å, which fix the axes x, y and z and all fractional coordinates: a₁ = (0.0000, -6.1046, 0.0000); a₂ = (-7.5842, 3.0523, 0.0037); a₃ = (2.4536, 0.0000, -10.2830). The ground state is that of r²SCAN+rVV10 in VASP, at 600 eV on a 4×3×3 mesh, with 244 valence electrons. A Hubbard U − J of 2.6 eV on the d shell of Ni is added, as calculated in VASP for this composition, chosen within the range tried to match HSE06's moment, and the structure is kept as it was relaxed, without a U and with the relaxation's own spins. The spins are in the lowest collinear order that was found for a cell of 30 atoms, with opposed sublattices.

```
       N       E                     dE             d eps       ncg     rms          rms(c)
DAV:   1     0.550799896065E+04    0.55080E+04   -0.10896E+05 16730   0.310E+03
DAV:   2     0.137916904000E+04   -0.41288E+04   -0.38682E+04 19150   0.116E+03
DAV:   3    -0.120371461266E+03   -0.14995E+04   -0.14294E+04 22610   0.685E+02
DAV:   4    -0.417371827900E+03   -0.29700E+03   -0.29111E+03 22800   0.319E+02
DAV:   5    -0.437833151104E+03   -0.20461E+02   -0.19982E+02 22080   0.881E+01
DAV:   6    -0.440645574957E+03   -0.28124E+01   -0.27256E+01 19770   0.292E+01    0.452E+01
DAV:   7    -0.349546645790E+03    0.91099E+02   -0.16245E+02 22130   0.168E+02    0.208E+01
DAV:   8    -0.347517207316E+03    0.20294E+01   -0.14251E+01 22260   0.776E+01    0.131E+01
DAV:   9    -0.345985367489E+03    0.15318E+01   -0.11721E+01 20570   0.863E+01    0.672E+00
DAV:  10    -0.346755537675E+03   -0.77017E+00   -0.70370E+00 22800   0.235E+01    0.496E+00
DAV:  11    -0.346772291311E+03   -0.16754E-01   -0.10296E+00 21930   0.162E+01    0.223E+00
DAV:  12    -0.346829668637E+03   -0.57377E-01   -0.17817E-01 22410   0.117E+01    0.863E-01
DAV:  13    -0.346831126897E+03   -0.14583E-02   -0.50155E-02 22360   0.514E+00    0.720E-01
DAV:  14    -0.346832420446E+03   -0.12935E-02   -0.24872E-02 21240   0.363E+00    0.394E-01
DAV:  15    -0.346832539258E+03   -0.11881E-03   -0.93318E-03 21870   0.853E-01    0.241E-01
DAV:  16    -0.346832427700E+03    0.11156E-03   -0.18318E-03 22090   0.604E-01    0.141E-01
DAV:  17    -0.346832264717E+03    0.16298E-03   -0.66206E-04 22250   0.510E-01    0.569E-02
DAV:  18    -0.346832245845E+03    0.18872E-04   -0.12791E-04 16810   0.333E-01    0.259E-02
DAV:  19    -0.346832235267E+03    0.10578E-04   -0.25727E-05 10200   0.104E-01    0.127E-02
DAV:  20    -0.346832253400E+03   -0.18134E-04   -0.11497E-04 16950   0.132E-01    0.182E-02
DAV:  21    -0.346832253653E+03   -0.25221E-06   -0.59554E-06  9070   0.694E-02
   1 F= -.34683225E+03 E0= -.34683225E+03  d E =-.103111E-96  mag=     0.0000
```

Its density was then held while many empty bands were found on other meshes. ε₂ is the sum of the squared dipoles of all the vertical transitions at each energy, integrated by tetrahedra, and ε₁ follows from it by the Kramers–Kronig relation. This treats electrons and holes as independent, so it has no excitons, no local fields and no transitions that need a phonon. These are the optical run's main settings.

```
ENCUT = 600
NBANDS = 266
ISMEAR = -5
SIGMA = 0.03
ISPIN = 2
LDAU = True
LDAUL = -1 -1 2 -1 -1
LDAUU = 0.0 0.0 2.6 0.0 0.0
METAGGA = R2SCAN
LUSE_VDW = True
BPARAM = 11.95
CPARAM = 0.0093
ICHARG = 11
LOPTICS = True
OMEGAMAX = 120
NEDOS = 12001
CSHIFT = 1e-06
```

#### Convergence

On the 3×3×2 mesh VASP's real part begins with the static tensor:

```
  frequency dependent      REAL DIELECTRIC FUNCTION (independent particle, no local field effects) density-density
     E(ev)        X           Y           Z          XY          YZ          ZX
    0.000000    2.368085    2.349115    2.353930   -0.000000   -0.000000    0.005581
```

On the 4×4×3 mesh VASP's real part begins with the static tensor:

```
  frequency dependent      REAL DIELECTRIC FUNCTION (independent particle, no local field effects) density-density
     E(ev)        X           Y           Z          XY          YZ          ZX
    0.000000    2.357488    2.336395    2.343326   -0.000000   -0.000000    0.005970
```

| Mesh | Distinct points | Bands | Complete to (eV) | Least direct gap (eV) | ε₁(0) along x | Along y | Along z | Mean |
| --- | --- | --- | --- | --- | --- | --- | --- | --- |
| 3×3×2 | 8 | 280 | 25.26 | 5.576 | 2.368 | 2.349 | 2.354 | 2.357 |
| 4×4×3 | 17 | 270 | 24.12 | 5.576 | 2.357 | 2.336 | 2.343 | 2.346 |

A run is complete up to its top band's lowest level, measured from the valence top. VASP rounds the number of bands up to suit its processors, so two meshes can have unlike numbers. The finer mesh is the one used from here on. As a check, the static limit was also summed directly from the dipoles at the mesh's points, as ε = 1 + (8π e²/V) Σ w r²/ΔE, where r² is the squared dipole as a mean over x, y and z, with e² = 14.400 eV Å, V = 476.03 Å³ and w each point's weight with its spins. That gives 2.345, against 2.346 from VASP. Up to 22 eV, where both runs are complete, this sum is 2.271 on the coarser mesh and 2.270 on the finer. The table shows how this sum and the oscillator strengths build up with the transitions' energy.

| Up to (eV) | ε₁(0) so far | Electrons' worth of strength |
| --- | --- | --- |
| 6 | 1.001 | 0.01 |
| 7 | 1.004 | 0.06 |
| 8 | 1.048 | 0.92 |
| 9 | 1.125 | 2.83 |
| 10 | 1.207 | 5.40 |
| 11 | 1.318 | 9.65 |
| 12 | 1.431 | 14.78 |
| 13 | 1.524 | 19.79 |
| 14 | 1.636 | 26.89 |
| 16 | 1.966 | 52.20 |
| 18 | 2.134 | 68.84 |
| 20 | 2.223 | 79.85 |
| 22 | 2.270 | 86.96 |
| 24 | 2.307 | 93.75 |
| 26 | 2.333 | 99.15 |
| 28 | 2.341 | 101.09 |
| 30 | 2.343 | 101.74 |
| all | 2.345 | 104.53 |

A complete set of bands would give about the cell's 244 electrons, so 139 are missing, all in transitions above 24.12 eV. One electron's strength at the energy ΔE adds (4π e² ħ²/mV)/ΔE² = 2.90 eV²/ΔE² to the static permittivity. So the permittivity here is too low, by at most 139 × 2.90/24.12² = 0.69, and by less as far as those transitions lie higher.

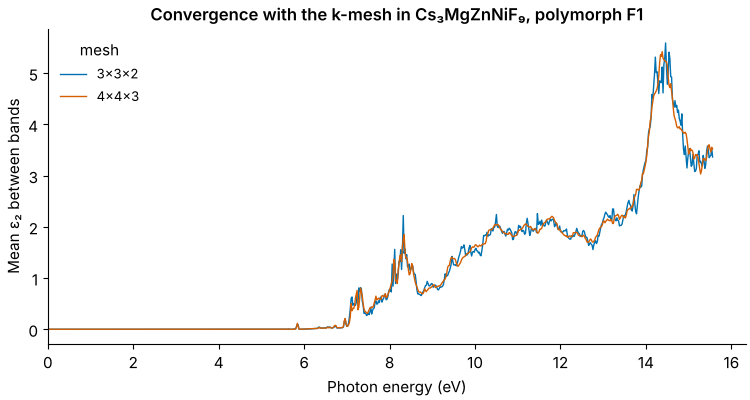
Ordering F1-8 (C2/m). The mean ε₂ of transitions between bands on each k-mesh, as calculated, with no shift and no further smoothing.

#### The gap

The band edges were sought on the finer mesh and in a further run at the held density, at Γ and at the points where the band edges lay without a U. These are VASP's levels in eV round the gap, where the edges and the least direct gap lie. The two spins have the same levels, so either stands for both.

```
 spin component 1
 k-point     3 :       0.0000    0.5000    0.0000
  band No.  band energies     occupation
    121       0.7771      1.00000
    122       0.8011      1.00000
    123       6.4043      0.00000
    124       6.4282      0.00000
 spin component 1
 k-point     1 :       0.0000    0.0000    0.0000
  band No.  band energies     occupation
    121       0.7606      1.00000
    122       0.7655      1.00000
    123       6.3416      0.00000
    124       6.4070      0.00000
```

So r²SCAN+rVV10+U has the valence top at (0, 0.5, 0) and the conduction bottom at Γ, and its gap is 6.3416 − 0.8011 = 5.540 eV. The least direct gap is 5.576 eV, at Γ.

A semilocal functional tends to make gaps too narrow, so the levels were calculated again in the hybrid HSE06, with no U. A gap needs fewer k-points than a spectrum does. It was run at 500 eV on a 3×2×2 mesh, with the points where the band edges lay without a U added at no weight where the mesh lacks them. r²SCAN+U was run first with the same settings and no rVV10, to give the starting orbitals and a gap to compare with.

```
 spin component 1
 k-point     3 :       0.0000    0.5000    0.0000
  band No.  band energies     occupation
    121       0.7784      1.00000
    122       0.8033      1.00000
    123       6.4169      0.00000
    124       6.4401      0.00000
 spin component 1
 k-point     1 :       0.0000    0.0000    0.0000
  band No.  band energies     occupation
    121       0.7622      1.00000
    122       0.7679      1.00000
    123       6.4080      0.00000
    124       6.4196      0.00000
 spin component 1
 k-point     7 :       0.0000    0.5000    0.5000
  band No.  band energies     occupation
    121       0.7724      1.00000
    122       0.8027      1.00000
    123       6.4133      0.00000
    124       6.4376      0.00000
```

Its gap is 6.4080 − 0.8033 = 5.605 eV, and its least direct gap among these few points 5.611 eV. The hybrid then took these settings and cycles.

```
ENCUT = 500
NBANDS = 140
ISPIN = 2
GGA = PE
LHFCALC = True
HFSCREEN = 0.20787
PRECFOCK = Fast
```

```
       N       E                     dE             d eps       ncg     rms          rms(c)
DAV:   1    -0.178286409301E+03   -0.17829E+03   -0.25766E+00  8680   0.449E+01    0.244E+01
DAV:   2    -0.178338769121E+03   -0.52360E-01   -0.47694E-01  9700   0.647E+00    0.259E+01
DAV:   3    -0.178339101188E+03   -0.33207E-03   -0.24702E-02  9580   0.346E+00    0.209E+01
DAV:   4    -0.178338708056E+03    0.39313E-03   -0.35797E-03  6400   0.118E+00    0.160E+01
DAV:   5    -0.178338411194E+03    0.29686E-03   -0.88619E-04  3600   0.409E-01    0.122E+01
DAV:   6    -0.178338222622E+03    0.18857E-03   -0.53782E-04  3600   0.403E-01    0.924E+00
DAV:   7    -0.178338141514E+03    0.81108E-04   -0.65675E-04  3600   0.345E-01
   1 F= -.17833814E+03 E0= -.17833814E+03  d E =-.213604E-44  mag=    -0.0000
```

These are its levels at every point that was run, in spin 1.

```
 spin component 1
 k-point     1 :       0.0000    0.0000    0.0000
  band No.  band energies     occupation
    121      -0.0539      1.00000
    122      -0.0496      1.00000
    123       6.6610      0.00000
    124       6.6778      0.00000
 k-point     2 :       0.3333    0.0000    0.0000
  band No.  band energies     occupation
    121      -0.0587      1.00000
    122      -0.0418      1.00000
    123       6.6569      0.00000
    124       6.6724      0.00000
 k-point     3 :       0.0000    0.5000    0.0000
  band No.  band energies     occupation
    121      -0.0413      1.00000
    122      -0.0195      1.00000
    123       6.6570      0.00000
    124       6.6865      0.00000
 k-point     4 :       0.3333    0.5000    0.0000
  band No.  band energies     occupation
    121      -0.0530      1.00000
    122      -0.0383      1.00000
    123       6.6585      0.00000
    124       6.6707      0.00000
 k-point     5 :       0.0000    0.0000    0.5000
  band No.  band energies     occupation
    121      -0.0535      1.00000
    122      -0.0501      1.00000
    123       6.6602      0.00000
    124       6.6793      0.00000
 k-point     6 :       0.3333    0.0000    0.5000
  band No.  band energies     occupation
    121      -0.0584      1.00000
    122      -0.0406      1.00000
    123       6.6573      0.00000
    124       6.6725      0.00000
 k-point     7 :       0.0000    0.5000    0.5000
  band No.  band energies     occupation
    121      -0.0450      1.00000
    122      -0.0200      1.00000
    123       6.6529      0.00000
    124       6.6837      0.00000
 k-point     8 :       0.3333    0.5000    0.5000
  band No.  band energies     occupation
    121      -0.0531      1.00000
    122      -0.0379      1.00000
    123       6.6595      0.00000
    124       6.6704      0.00000
 k-point     9 :      -0.5000    0.5000   -0.5000
  band No.  band energies     occupation
    121      -0.0601      1.00000
    122      -0.0367      1.00000
    123       6.6530      0.00000
    124       6.6755      0.00000
```

The valence top lies at (0, 0.5, 0) and the conduction bottom at (0, 0.5, 0.5), so the gap is 6.6529 − (-0.0195) = 6.672 eV. Among these points the least direct gap is 6.673 eV, at (0, 0.5, 0.5). At the same settings the hybrid thus changes the gap by +1.068 eV. Those settings, with no rVV10, a lower cutoff and fewer points, take the gap from r²SCAN+rVV10+U's 5.540 to 5.605 eV, which no error bar here covers. Against the gap of the spectrum's own bands, HSE06's lies 6.6724 − 5.5405 = 1.1319 eV higher. Moving all their empty levels up by that puts their least direct gap at 5.576 + 1.132 = 6.71 eV.

For an error bar both were run again on a 2×2×1 mesh. First r²SCAN+U, then HSE06:

```
 spin component 1
 k-point     3 :       0.0000    0.5000    0.0000
  band No.  band energies     occupation
    121       0.7788      1.00000
    122       0.8040      1.00000
    123       6.4173      0.00000
    124       6.4402      0.00000
 spin component 1
 k-point     1 :       0.0000    0.0000    0.0000
  band No.  band energies     occupation
    121       0.7626      1.00000
    122       0.7685      1.00000
    123       6.4087      0.00000
    124       6.4200      0.00000
```

```
 spin component 1
 k-point     3 :       0.0000    0.5000    0.0000
  band No.  band energies     occupation
    121      -0.0416      1.00000
    122      -0.0197      1.00000
    123       6.6572      0.00000
    124       6.6863      0.00000
 spin component 1
 k-point     2 :       0.5000    0.0000    0.0000
  band No.  band energies     occupation
    121      -0.0607      1.00000
    122      -0.0387      1.00000
    123       6.6516      0.00000
    124       6.6754      0.00000
```

Here the gaps are 6.4087 − 0.8040 = 5.605 eV and 6.6516 − (-0.0197) = 6.671 eV, so the hybrid's change is +1.067 eV. HSE06's gaps on the two meshes differ by |6.6724 − 6.6713| = 0.0011 eV.

Spin–orbit coupling was left out, since without a U no p, d or f shell of arsenic or a heavier element makes up 5% of either band edge.

#### Which transitions are allowed

A transition's oscillator strength along an axis is f = ΔE |r|² / (ħ²/2m), with r the dipole between its two states, read from VASP's file WAVEDER. It is added up over degenerate levels, for one spin. ħ²/2m is 3.810 eV Å². Here and below, physical constants are CODATA's. V1 is the highest filled band and C1 the lowest empty one. Here a transition counts as allowed if f reaches 0.05 along some axis, as forbidden if it stays under 0.001, and as weak in between. These are the lowest at the points of the further run, among those from at most the 11 highest filled bands to at most the 7 lowest empty ones, with r²SCAN+rVV10+U's own energies.

At Γ:

| ΔE (eV) | From | To | r² along x, y, z (Å²) | f along x | f along y | f along z | Kind |
| --- | --- | --- | --- | --- | --- | --- | --- |
| 5.576 | V1 (Ni d 81% and F p 17%) | C1 (Zn s 40%, Cs s 23%, F s 16% and F p 10%) | 0.0000, 0.0000, 0.0000 | 0.0000 | 0.0001 | 0.0000 | forbidden |
| 5.581 | V2 (Ni d 81% and F p 17%) | C1 (Zn s 40%, Cs s 23%, F s 16% and F p 10%) | 0.0005, 0.0000, 0.0008 | 0.0007 | 0.0000 | 0.0011 | weak |
| 5.641 | V1 (Ni d 81% and F p 17%) | C2 (Ni d 89%) | 0.0000, 0.0000, 0.0000 | 0.0000 | 0.0000 | 0.0000 | forbidden |
| 5.646 | V2 (Ni d 81% and F p 17%) | C2 (Ni d 89%) | 0.0000, 0.0000, 0.0000 | 0.0000 | 0.0000 | 0.0000 | forbidden |
| 5.655 | V1 (Ni d 81% and F p 17%) | C3 (Ni d 89%) | 0.0000, 0.0000, 0.0000 | 0.0000 | 0.0000 | 0.0000 | forbidden |
| 5.659 | V2 (Ni d 81% and F p 17%) | C3 (Ni d 89%) | 0.0000, 0.0000, 0.0000 | 0.0000 | 0.0000 | 0.0000 | forbidden |
| 5.726 | V3 (Ni d 84% and F p 14%) | C1 (Zn s 40%, Cs s 23%, F s 16% and F p 10%) | 0.0024, 0.0000, 0.0009 | 0.0035 | 0.0000 | 0.0014 | weak |
| 5.762 | V4 (F p 52% and Ni d 47%) | C1 (Zn s 40%, Cs s 23%, F s 16% and F p 10%) | 0.0000, 0.0008, 0.0000 | 0.0000 | 0.0013 | 0.0000 | weak |
| 5.764 | V5 (F p 49% and Ni d 48%) | C1 (Zn s 40%, Cs s 23%, F s 16% and F p 10%) | 0.0000, 0.0000, 0.0003 | 0.0000 | 0.0000 | 0.0004 | forbidden |
| 5.791 | V3 (Ni d 84% and F p 14%) | C2 (Ni d 89%) | 0.0000, 0.0000, 0.0001 | 0.0000 | 0.0000 | 0.0001 | forbidden |

At (-0.5, 0.5, -0.5):

| ΔE (eV) | From | To | r² along x, y, z (Å²) | f along x | f along y | f along z | Kind |
| --- | --- | --- | --- | --- | --- | --- | --- |
| 5.618 | V1 (Ni d 81% and F p 18%) | C1 (Ni d 89%) | 0.0000, 0.0000, 0.0000 | 0.0000 | 0.0000 | 0.0000 | forbidden |
| 5.639 | V1 (Ni d 81% and F p 18%) | C2 (Ni d 89%) | 0.0000, 0.0000, 0.0000 | 0.0000 | 0.0000 | 0.0000 | forbidden |
| 5.647 | V2 (Ni d 83% and F p 16%) | C1 (Ni d 89%) | 0.0000, 0.0000, 0.0000 | 0.0000 | 0.0000 | 0.0000 | forbidden |
| 5.668 | V2 (Ni d 83% and F p 16%) | C2 (Ni d 89%) | 0.0000, 0.0000, 0.0000 | 0.0000 | 0.0000 | 0.0000 | forbidden |
| 5.761 | V3 (Ni d 85% and F p 14%) | C1 (Ni d 89%) | 0.0000, 0.0000, 0.0000 | 0.0000 | 0.0000 | 0.0000 | forbidden |
| 5.782 | V3 (Ni d 85% and F p 14%) | C2 (Ni d 89%) | 0.0000, 0.0000, 0.0000 | 0.0000 | 0.0000 | 0.0000 | forbidden |
| 5.810 | V4 (F p 51% and Ni d 47%) | C1 (Ni d 89%) | 0.0000, 0.0000, 0.0000 | 0.0000 | 0.0000 | 0.0000 | forbidden |
| 5.831 | V4 (F p 51% and Ni d 47%) | C2 (Ni d 89%) | 0.0000, 0.0000, 0.0000 | 0.0000 | 0.0000 | 0.0000 | forbidden |
| 5.850 | V5 (F p 51% and Ni d 47%) | C1 (Ni d 89%) | 0.0000, 0.0000, 0.0000 | 0.0000 | 0.0000 | 0.0000 | forbidden |
| 5.871 | V5 (F p 51% and Ni d 47%) | C2 (Ni d 89%) | 0.0000, 0.0000, 0.0000 | 0.0000 | 0.0000 | 0.0000 | forbidden |

At (0, 0.5, 0):

| ΔE (eV) | From | To | r² along x, y, z (Å²) | f along x | f along y | f along z | Kind |
| --- | --- | --- | --- | --- | --- | --- | --- |
| 5.603 | V1 (Ni d 78% and F p 20%) | C1 (Ni d 89%) | 0.0000, 0.0000, 0.0000 | 0.0000 | 0.0000 | 0.0000 | forbidden |
| 5.627 | V1 (Ni d 78% and F p 20%) | C2 (Ni d 89%) | 0.0000, 0.0000, 0.0000 | 0.0000 | 0.0000 | 0.0000 | forbidden |
| 5.627 | V2 (Ni d 80% and F p 18%) | C1 (Ni d 89%) | 0.0000, 0.0000, 0.0000 | 0.0000 | 0.0000 | 0.0000 | forbidden |
| 5.651 | V2 (Ni d 80% and F p 18%) | C2 (Ni d 89%) | 0.0000, 0.0000, 0.0000 | 0.0000 | 0.0000 | 0.0000 | forbidden |
| 5.764 | V3 (Ni d 85% and F p 14%) | C1 (Ni d 89%) | 0.0000, 0.0000, 0.0000 | 0.0000 | 0.0000 | 0.0000 | forbidden |
| 5.788 | V3 (Ni d 85% and F p 14%) | C2 (Ni d 89%) | 0.0000, 0.0000, 0.0000 | 0.0000 | 0.0000 | 0.0000 | forbidden |
| 5.811 | V4 (F p 53% and Ni d 46%) | C1 (Ni d 89%) | 0.0000, 0.0000, 0.0000 | 0.0000 | 0.0000 | 0.0000 | forbidden |
| 5.835 | V4 (F p 53% and Ni d 46%) | C2 (Ni d 89%) | 0.0000, 0.0000, 0.0000 | 0.0000 | 0.0000 | 0.0000 | forbidden |
| 5.853 | V5 (F p 52% and Ni d 47%) | C1 (Ni d 89%) | 0.0000, 0.0000, 0.0000 | 0.0000 | 0.0000 | 0.0000 | forbidden |
| 5.877 | V5 (F p 52% and Ni d 47%) | C2 (Ni d 89%) | 0.0000, 0.0000, 0.0000 | 0.0000 | 0.0000 | 0.0000 | forbidden |

The lowest transition, at Γ, goes from Ni d 81% and F p 17% to Zn s 40%, Cs s 23%, F s 16% and F p 10%. It is forbidden. None of the transitions listed is allowed.

#### The spectrum

These are rows of VASP's imaginary part, every 0.1 eV and then every 0.5, on the 4×4×3 mesh, from just under the gap, before any shift.

```
  frequency dependent IMAGINARY DIELECTRIC FUNCTION (independent particle, no local field effects) density-density
     E(ev)      X         Y         Z        XY        YZ        ZX
    5.300000    0.000000    0.000000    0.000000    0.000000    0.000000    0.000000
    5.400000    0.000000    0.000000    0.000000    0.000000    0.000000    0.000000
    5.500000    0.000000    0.000000    0.000000    0.000000    0.000000    0.000000
    5.600000    0.000137    0.000065    0.000185   -0.000000   -0.000000    0.000151
    5.700000    0.000024    0.000012    0.000040   -0.000000   -0.000000    0.000017
    5.800000    0.004040    0.003817    0.001261   -0.000000    0.000000    0.000030
    5.900000    0.001826    0.000511    0.001773   -0.000000   -0.000000    0.000996
    6.000000    0.006095    0.001619    0.004264   -0.000000   -0.000000    0.002717
    6.100000    0.013266    0.003896    0.007510   -0.000000   -0.000000    0.005146
    6.200000    0.020896    0.006032    0.011199   -0.000000   -0.000000    0.007404
    6.300000    0.027911    0.006699    0.014223   -0.000000   -0.000000    0.009422
    6.400000    0.037226    0.008235    0.019686   -0.000000   -0.000000    0.011826
    6.500000    0.039023    0.006255    0.019598   -0.000000   -0.000000    0.014180
    6.600000    0.064855    0.025006    0.050519   -0.000000   -0.000000    0.002709
    6.700000    0.059808    0.042028    0.085009   -0.000000   -0.000000    0.037805
    6.800000    0.035105    0.009795    0.052389   -0.000000   -0.000000    0.015971
    6.900000    0.032872    0.008919    0.066206   -0.000000   -0.000000    0.023830
    7.000000    0.059613    0.026646    0.089008   -0.000000   -0.000000    0.027460
    7.100000    0.773220    0.216270    0.852652   -0.000000   -0.000000    0.335462
    7.200000    1.171357    0.348906    0.404134   -0.000000   -0.000000    0.079410
    7.300000    1.019603    0.361330    0.480168   -0.000000   -0.000000    0.228386
    7.400000    0.478629    0.394095    0.332068   -0.000000    0.000000    0.014517
    7.500000    0.364419    0.314129    0.345549   -0.000000    0.000000   -0.013738
    7.600000    0.393328    0.410882    0.468339    0.000000    0.000000   -0.023690
    7.700000    0.480429    0.546367    0.607408    0.000000   -0.000000    0.005493
    7.800000    0.559693    0.565829    0.580789    0.000000   -0.000000    0.021370
    7.900000    0.744569    0.706387    0.840894   -0.000000   -0.000000    0.012763
    8.000000    0.752748    0.719085    0.828735   -0.000000   -0.000000   -0.004157
    8.100000    0.833090    1.322558    1.659575    0.000000    0.000000   -0.122490
    8.200000    1.351727    0.962593    1.239853   -0.000000   -0.000000    0.337677
    8.300000    2.504137    1.101835    1.321122   -0.000000   -0.000000    0.205453
    8.400000    1.721977    1.006295    1.468174   -0.000000   -0.000000    0.376754
    8.500000    1.006871    0.708906    1.825575   -0.000000   -0.000000    0.083088
    8.600000    0.719859    0.718249    1.300414    0.000000   -0.000000   -0.056029
    8.700000    0.708960    0.790506    0.681099    0.000000    0.000000   -0.084526
    8.800000    0.825979    0.807498    0.505410   -0.000000    0.000000    0.016511
    8.900000    0.986020    0.808426    0.517586   -0.000000    0.000000   -0.024585
    9.000000    1.075950    0.894569    0.564208   -0.000000    0.000000   -0.037321
    9.100000    0.982912    0.998079    0.538870    0.000000    0.000000    0.000604
    9.200000    0.981813    0.960194    0.666207   -0.000000    0.000000    0.014532
    9.300000    0.937568    1.188802    0.805860    0.000000    0.000000   -0.074638
    9.400000    1.002463    1.512076    1.151684    0.000000    0.000000   -0.221743
    9.500000    0.906976    1.669177    1.524437    0.000000    0.000000   -0.212096
    9.600000    0.900855    1.488382    1.290735    0.000000    0.000000   -0.121173
    9.700000    1.165431    1.577327    1.403524    0.000000    0.000000   -0.129687
    9.800000    1.246816    1.541684    1.600226    0.000000    0.000000   -0.116107
    9.900000    1.146296    1.721976    1.776090    0.000000    0.000000   -0.162119
   10.000000    1.248948    1.921311    1.765725    0.000000    0.000000   -0.085025
   10.100000    1.365457    1.875245    1.704765    0.000000    0.000000   -0.071542
   10.200000    1.672219    1.692626    1.630808    0.000000    0.000000   -0.000119
   10.300000    2.013677    1.820849    1.720522   -0.000000   -0.000000    0.045996
   10.400000    2.081810    1.867458    1.904182   -0.000000   -0.000000    0.076573
   10.500000    1.989427    1.984087    2.112548   -0.000000   -0.000000    0.029561
   10.600000    1.980234    1.969659    1.885940    0.000000    0.000000   -0.050075
   10.700000    2.023711    1.870468    1.705330   -0.000000    0.000000   -0.005362
   10.800000    1.992284    1.866487    1.822363   -0.000000   -0.000000    0.070947
   10.900000    1.941237    1.776707    1.735778   -0.000000   -0.000000    0.091997
   11.000000    2.007967    1.872282    1.792239   -0.000000   -0.000000    0.041573
   11.100000    1.964275    1.955886    1.968282    0.000000    0.000000   -0.075789
   11.200000    2.036140    1.989875    2.138444   -0.000000    0.000000   -0.077977
   11.300000    2.068963    1.945352    2.053614   -0.000000    0.000000   -0.069042
   11.400000    2.008591    1.879766    2.021501   -0.000000   -0.000000   -0.012513
   11.500000    1.987681    1.848617    1.884688   -0.000000   -0.000000    0.019453
   11.600000    2.129245    2.000263    2.047943   -0.000000   -0.000000    0.010255
   11.700000    2.257772    2.107265    2.093071   -0.000000   -0.000000    0.026188
   11.800000    2.122259    2.221905    2.280059    0.000000    0.000000   -0.021417
   11.900000    2.001026    2.122598    2.059795    0.000000   -0.000000    0.015395
   12.000000    1.958495    1.931411    1.878325   -0.000000   -0.000000    0.089434
   12.100000    1.873522    1.840373    1.792869   -0.000000   -0.000000    0.049331
   12.200000    1.819771    1.778412    1.842411   -0.000000   -0.000000   -0.012305
   12.300000    1.975387    1.777259    1.953104   -0.000000   -0.000000    0.043776
   12.400000    1.969026    1.851841    1.862500   -0.000000   -0.000000    0.097952
   12.500000    1.783402    1.762260    1.862600   -0.000000   -0.000000    0.094508
   12.600000    1.739565    1.760414    1.781206    0.000000    0.000000   -0.017525
   12.700000    1.731265    1.796748    1.751718    0.000000    0.000000   -0.037548
   12.800000    1.655818    1.871525    1.684709    0.000000    0.000000    0.013058
   12.900000    1.850750    2.066574    1.940315    0.000000    0.000000   -0.057756
   13.000000    1.907720    2.147570    2.291168    0.000000    0.000000   -0.058431
   13.100000    1.946136    2.262322    2.262002    0.000000    0.000000   -0.050405
   13.200000    1.940548    2.164385    2.285220    0.000000   -0.000000   -0.006236
   13.300000    2.044510    2.294364    2.310022    0.000000    0.000000   -0.094874
   13.400000    2.046164    2.163781    2.316681    0.000000    0.000000   -0.084323
   13.500000    2.275461    2.168237    2.182515   -0.000000    0.000000   -0.055565
   13.600000    2.488765    2.266752    2.239935   -0.000000   -0.000000    0.046052
   13.700000    2.582710    2.411113    2.314888   -0.000000   -0.000000    0.133544
   13.800000    3.112264    2.468115    2.627704   -0.000000   -0.000000    0.069302
   13.900000    3.315142    2.692957    2.681267   -0.000000   -0.000000    0.044792
   14.000000    3.549246    3.120078    3.142140   -0.000000   -0.000000    0.133915
   14.100000    4.293366    3.880812    4.092896   -0.000000    0.000000   -0.091054
   14.200000    4.508896    4.698174    4.565386    0.000000    0.000000   -0.086646
   14.300000    4.894349    5.112709    4.781856    0.000000   -0.000000    0.083914
   14.400000    6.015623    4.855107    4.880170   -0.000000   -0.000000    0.139737
   14.500000    5.599877    5.041177    4.872092   -0.000000    0.000000   -0.027225
   14.600000    4.485236    5.252547    4.186260    0.000000    0.000000    0.235977
   14.700000    3.637740    4.314378    4.212142    0.000000    0.000000   -0.057971
   14.800000    3.709356    4.087210    3.920964    0.000000    0.000000   -0.219083
   14.900000    3.294188    4.009024    4.146092    0.000000    0.000000   -0.290076
   15.000000    3.095269    3.399151    3.707780    0.000000    0.000000   -0.143137
   15.100000    3.006723    3.777359    3.600350    0.000000    0.000000   -0.037385
   15.200000    3.085875    3.598659    3.549622    0.000000   -0.000000    0.108006
   15.300000    3.198561    3.009217    3.078736   -0.000000    0.000000   -0.124919
   15.400000    3.294876    3.159970    3.386918   -0.000000    0.000000   -0.137154
   15.500000    3.371863    3.752553    3.495382    0.000000    0.000000   -0.184330
   16.000000    3.090813    2.679570    2.720272   -0.000000   -0.000000    0.004184
   16.500000    2.392521    2.105517    2.066933   -0.000000   -0.000000    0.031803
   17.000000    2.491518    2.327437    2.402681   -0.000000   -0.000000    0.079399
   17.500000    1.869885    2.121531    1.980521    0.000000    0.000000   -0.017204
   18.000000    1.626637    1.817852    1.696806    0.000000    0.000000   -0.057308
   18.500000    1.519996    1.323831    1.305003   -0.000000   -0.000000    0.040904
   19.000000    1.203844    1.236591    1.205269    0.000000    0.000000   -0.085462
   19.500000    1.100426    1.202232    1.174878    0.000000    0.000000   -0.017444
   20.000000    1.093556    0.999641    0.999773   -0.000000   -0.000000    0.098088
   20.500000    0.905761    0.844539    0.872238   -0.000000   -0.000000    0.002956
   21.000000    0.714224    0.703586    0.750755   -0.000000    0.000000   -0.022230
   21.500000    0.705623    0.636438    0.630057   -0.000000    0.000000   -0.007281
   22.000000    0.660972    0.647291    0.617109   -0.000000    0.000000   -0.008938
   22.500000    0.660952    0.585197    0.547893   -0.000000   -0.000000    0.015654
   23.000000    0.670403    0.621040    0.582224   -0.000000    0.000000    0.007292
   23.500000    0.715530    0.647434    0.671208   -0.000000    0.000000   -0.014068
```

Every transition under 30 eV was moved up by the 1.132 eV that brings the gap to HSE06's, with its dipole kept, and ε₁ was found again. That takes the mean static permittivity from 2.35 to 2.24, with principal values from 2.23 to 2.25.

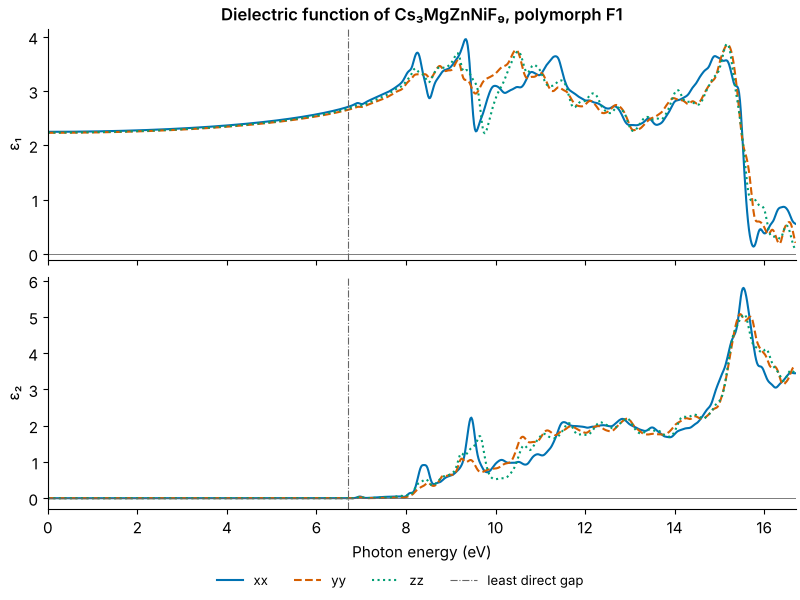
Ordering F1-8 (C2/m). The real (top) and imaginary (bottom) diagonal parts of the dielectric tensor from independent transitions in r²SCAN+rVV10+U, moved up by 1.13 eV to HSE06's gap, smoothed by 0.05 eV.

The table gives the tensor that results, in the axes above, each value as a mean over 0.02 eV. The complex index is n + ik = √ε, the absorption coefficient is α = 4πk/λ, and the reflectance face on is |(√ε − 1)/(√ε + 1)|². In the table n, k and α are those of the mean of the tensor's diagonal, and R is the mean over its three principal polarisations.

| Energy (eV) | ε₁ xx | ε₁ yy | ε₁ zz | ε₁ xz | ε₂ xx | ε₂ yy | ε₂ zz | ε₂ xz | n | k | α (1/µm) | R (%) |
| --- | --- | --- | --- | --- | --- | --- | --- | --- | --- | --- | --- | --- |
| 0.0 | 2.25 | 2.23 | 2.24 | 0.01 | 0.00 | 0.00 | 0.00 | 0.00 | 1.497 | 0.000 | 0.00 | 4.0 |
| 0.5 | 2.25 | 2.23 | 2.24 | 0.01 | 0.00 | 0.00 | 0.00 | 0.00 | 1.497 | 0.000 | 0.00 | 4.0 |
| 1.0 | 2.26 | 2.24 | 2.24 | 0.01 | 0.00 | 0.00 | 0.00 | 0.00 | 1.499 | 0.000 | 0.00 | 4.0 |
| 1.5 | 2.26 | 2.25 | 2.25 | 0.01 | 0.00 | 0.00 | 0.00 | 0.00 | 1.501 | 0.000 | 0.00 | 4.0 |
| 2.0 | 2.28 | 2.26 | 2.26 | 0.01 | 0.00 | 0.00 | 0.00 | 0.00 | 1.505 | 0.000 | 0.00 | 4.1 |
| 2.5 | 2.29 | 2.27 | 2.28 | 0.01 | 0.00 | 0.00 | 0.00 | 0.00 | 1.510 | 0.000 | 0.00 | 4.1 |
| 3.0 | 2.31 | 2.29 | 2.30 | 0.01 | 0.00 | 0.00 | 0.00 | 0.00 | 1.517 | 0.000 | 0.00 | 4.2 |
| 3.5 | 2.34 | 2.32 | 2.32 | 0.01 | 0.00 | 0.00 | 0.00 | 0.00 | 1.525 | 0.000 | 0.00 | 4.3 |
| 4.0 | 2.37 | 2.34 | 2.35 | 0.01 | 0.00 | 0.00 | 0.00 | 0.00 | 1.534 | 0.000 | 0.00 | 4.4 |
| 4.5 | 2.40 | 2.38 | 2.39 | 0.01 | 0.00 | 0.00 | 0.00 | 0.00 | 1.546 | 0.000 | 0.00 | 4.6 |
| 5.0 | 2.45 | 2.42 | 2.43 | 0.01 | 0.00 | 0.00 | 0.00 | 0.00 | 1.560 | 0.000 | 0.00 | 4.8 |
| 5.5 | 2.50 | 2.47 | 2.48 | 0.01 | 0.00 | 0.00 | 0.00 | 0.00 | 1.577 | 0.000 | 0.00 | 5.0 |
| 5.8 | 2.54 | 2.51 | 2.52 | 0.01 | 0.00 | 0.00 | 0.00 | 0.00 | 1.589 | 0.000 | 0.00 | 5.2 |
| 5.9 | 2.56 | 2.52 | 2.54 | 0.01 | 0.00 | 0.00 | 0.00 | 0.00 | 1.593 | 0.000 | 0.00 | 5.2 |
| 6.0 | 2.57 | 2.53 | 2.55 | 0.01 | 0.00 | 0.00 | 0.00 | 0.00 | 1.597 | 0.000 | 0.00 | 5.3 |
| 6.1 | 2.59 | 2.55 | 2.57 | 0.01 | 0.00 | 0.00 | 0.00 | 0.00 | 1.602 | 0.000 | 0.00 | 5.4 |
| 6.2 | 2.60 | 2.56 | 2.58 | 0.01 | 0.00 | 0.00 | 0.00 | 0.00 | 1.607 | 0.000 | 0.00 | 5.4 |
| 6.3 | 2.62 | 2.58 | 2.60 | 0.01 | 0.00 | 0.00 | 0.00 | 0.00 | 1.612 | 0.000 | 0.00 | 5.5 |
| 6.4 | 2.64 | 2.60 | 2.62 | 0.01 | 0.00 | 0.00 | 0.00 | 0.00 | 1.618 | 0.000 | 0.00 | 5.6 |
| 6.5 | 2.66 | 2.61 | 2.63 | 0.02 | 0.00 | 0.00 | 0.00 | 0.00 | 1.624 | 0.000 | 0.00 | 5.7 |
| 6.6 | 2.68 | 2.63 | 2.66 | 0.02 | 0.00 | 0.00 | 0.00 | 0.00 | 1.630 | 0.000 | 0.00 | 5.7 |
| 6.7 | 2.71 | 2.65 | 2.68 | 0.02 | 0.00 | 0.00 | 0.00 | 0.00 | 1.637 | 0.000 | 0.00 | 5.8 |
| 6.8 | 2.73 | 2.68 | 2.70 | 0.02 | 0.00 | 0.00 | 0.00 | 0.00 | 1.644 | 0.000 | 0.01 | 5.9 |
| 6.9 | 2.78 | 2.71 | 2.74 | 0.02 | 0.01 | 0.00 | 0.00 | 0.00 | 1.656 | 0.001 | 0.08 | 6.1 |
| 7.0 | 2.71 | 2.68 | 2.69 | 0.01 | 0.04 | 0.03 | 0.04 | -0.01 | 1.641 | 0.012 | 0.82 | 5.9 |
| 7.1 | 2.80 | 2.73 | 2.76 | 0.02 | 0.00 | 0.00 | 0.00 | 0.00 | 1.663 | 0.001 | 0.06 | 6.2 |
| 7.2 | 2.84 | 2.77 | 2.80 | 0.03 | 0.01 | 0.00 | 0.01 | 0.00 | 1.673 | 0.002 | 0.15 | 6.3 |
| 7.3 | 2.87 | 2.79 | 2.83 | 0.03 | 0.02 | 0.01 | 0.01 | 0.01 | 1.683 | 0.003 | 0.25 | 6.5 |
| 7.4 | 2.91 | 2.83 | 2.87 | 0.03 | 0.03 | 0.01 | 0.01 | 0.01 | 1.694 | 0.004 | 0.34 | 6.6 |
| 7.5 | 2.94 | 2.86 | 2.89 | 0.02 | 0.04 | 0.01 | 0.04 | 0.02 | 1.703 | 0.009 | 0.69 | 6.8 |
| 7.6 | 2.98 | 2.90 | 2.95 | 0.03 | 0.04 | 0.01 | 0.02 | 0.01 | 1.715 | 0.006 | 0.47 | 6.9 |
| 7.7 | 3.03 | 2.94 | 2.99 | 0.03 | 0.04 | 0.02 | 0.05 | 0.01 | 1.729 | 0.010 | 0.80 | 7.1 |
| 7.8 | 3.09 | 3.01 | 3.06 | 0.04 | 0.04 | 0.02 | 0.03 | 0.02 | 1.748 | 0.008 | 0.67 | 7.4 |
| 7.9 | 3.14 | 3.01 | 3.06 | 0.02 | 0.04 | 0.02 | 0.05 | 0.02 | 1.753 | 0.010 | 0.82 | 7.5 |
| 8.0 | 3.28 | 3.12 | 3.18 | 0.03 | 0.03 | 0.01 | 0.06 | 0.02 | 1.787 | 0.009 | 0.71 | 8.0 |
| 8.1 | 3.30 | 3.16 | 3.25 | 0.08 | 0.27 | 0.12 | 0.13 | -0.04 | 1.799 | 0.048 | 3.91 | 8.2 |
| 8.2 | 3.74 | 3.36 | 3.55 | 0.13 | 0.12 | 0.22 | 0.20 | 0.03 | 1.885 | 0.048 | 3.98 | 9.4 |
| 8.3 | 3.81 | 3.33 | 3.29 | 0.08 | 0.70 | 0.25 | 0.33 | 0.04 | 1.867 | 0.114 | 9.62 | 9.3 |
| 8.4 | 3.19 | 3.25 | 3.26 | -0.01 | 0.57 | 0.22 | 0.41 | 0.22 | 1.802 | 0.112 | 9.52 | 8.4 |
| 8.5 | 2.69 | 3.23 | 3.03 | -0.25 | 0.84 | 0.51 | 0.44 | 0.05 | 1.736 | 0.171 | 14.76 | 7.7 |
| 8.6 | 3.05 | 3.28 | 3.28 | -0.07 | 0.31 | 0.30 | 0.34 | -0.03 | 1.792 | 0.088 | 7.67 | 8.1 |
| 8.7 | 3.21 | 3.42 | 3.42 | -0.06 | 0.45 | 0.38 | 0.44 | -0.07 | 1.833 | 0.116 | 10.21 | 8.8 |
| 8.8 | 3.37 | 3.45 | 3.47 | 0.02 | 0.47 | 0.72 | 0.61 | 0.05 | 1.860 | 0.162 | 14.44 | 9.3 |
| 8.9 | 3.38 | 3.35 | 3.42 | 0.01 | 0.59 | 0.58 | 0.60 | 0.01 | 1.847 | 0.160 | 14.41 | 9.1 |
| 9.0 | 3.44 | 3.37 | 3.50 | -0.01 | 0.61 | 0.68 | 0.63 | 0.04 | 1.862 | 0.172 | 15.67 | 9.4 |
| 9.1 | 3.58 | 3.52 | 3.66 | -0.02 | 0.70 | 0.64 | 0.75 | 0.04 | 1.902 | 0.184 | 16.94 | 10.0 |
| 9.2 | 3.67 | 3.68 | 3.81 | 0.01 | 0.76 | 1.00 | 1.21 | -0.04 | 1.945 | 0.255 | 23.79 | 11.0 |
| 9.3 | 3.91 | 3.18 | 3.36 | 0.28 | 0.88 | 0.97 | 0.94 | 0.09 | 1.882 | 0.247 | 23.27 | 10.0 |
| 9.4 | 3.77 | 3.20 | 3.29 | -0.11 | 1.90 | 1.00 | 1.30 | 0.35 | 1.886 | 0.371 | 35.34 | 10.9 |
| 9.5 | 2.22 | 2.93 | 3.15 | -0.08 | 2.10 | 0.96 | 1.38 | 0.22 | 1.718 | 0.430 | 41.41 | 9.8 |
| 9.6 | 2.30 | 2.95 | 3.19 | -0.29 | 1.00 | 0.71 | 1.51 | 0.12 | 1.707 | 0.314 | 30.55 | 8.1 |
| 9.7 | 2.49 | 3.15 | 2.18 | -0.27 | 0.86 | 0.69 | 1.59 | -0.01 | 1.646 | 0.318 | 31.31 | 7.7 |
| 9.8 | 2.82 | 3.23 | 2.23 | -0.15 | 0.69 | 0.79 | 0.79 | -0.09 | 1.676 | 0.226 | 22.43 | 7.1 |
| 9.9 | 3.06 | 3.27 | 2.59 | -0.06 | 0.75 | 0.80 | 0.54 | -0.02 | 1.737 | 0.200 | 20.04 | 7.7 |
| 10.0 | 3.10 | 3.31 | 2.87 | -0.12 | 0.94 | 0.81 | 0.49 | -0.01 | 1.772 | 0.210 | 21.32 | 8.3 |
| 10.1 | 3.05 | 3.42 | 3.05 | -0.10 | 1.05 | 0.85 | 0.55 | -0.04 | 1.796 | 0.227 | 23.28 | 8.7 |
| 10.2 | 2.92 | 3.46 | 3.19 | -0.06 | 1.01 | 0.94 | 0.52 | -0.03 | 1.801 | 0.229 | 23.70 | 8.8 |
| 10.3 | 3.01 | 3.51 | 3.42 | -0.13 | 0.98 | 0.95 | 0.62 | 0.03 | 1.835 | 0.231 | 24.15 | 9.3 |
| 10.4 | 3.03 | 3.73 | 3.59 | -0.20 | 0.97 | 1.11 | 0.78 | -0.06 | 1.875 | 0.255 | 26.84 | 10.0 |
| 10.5 | 3.09 | 3.75 | 3.76 | -0.18 | 1.03 | 1.52 | 1.13 | -0.23 | 1.907 | 0.321 | 34.17 | 10.8 |
| 10.6 | 3.06 | 3.39 | 3.60 | -0.03 | 0.93 | 1.77 | 1.50 | -0.21 | 1.868 | 0.374 | 40.16 | 10.7 |
| 10.7 | 3.21 | 3.18 | 3.26 | 0.05 | 0.90 | 1.55 | 1.39 | -0.15 | 1.827 | 0.350 | 38.00 | 10.0 |
| 10.8 | 3.38 | 3.29 | 3.48 | 0.01 | 1.11 | 1.55 | 1.30 | -0.12 | 1.873 | 0.353 | 38.62 | 10.6 |
| 10.9 | 3.33 | 3.26 | 3.47 | 0.04 | 1.19 | 1.54 | 1.56 | -0.12 | 1.871 | 0.383 | 42.26 | 10.8 |
| 11.0 | 3.26 | 3.37 | 3.40 | 0.04 | 1.18 | 1.64 | 1.70 | -0.14 | 1.872 | 0.402 | 44.86 | 11.0 |
| 11.1 | 3.44 | 3.27 | 3.14 | 0.12 | 1.18 | 1.85 | 1.78 | -0.11 | 1.863 | 0.431 | 48.45 | 11.2 |
| 11.2 | 3.52 | 3.05 | 3.10 | 0.09 | 1.34 | 1.84 | 1.66 | -0.05 | 1.847 | 0.437 | 49.56 | 11.0 |
| 11.3 | 3.68 | 2.96 | 3.09 | 0.14 | 1.58 | 1.73 | 1.66 | -0.02 | 1.856 | 0.446 | 51.05 | 11.2 |
| 11.4 | 3.71 | 3.11 | 3.22 | 0.13 | 1.83 | 1.78 | 1.70 | 0.01 | 1.888 | 0.469 | 54.14 | 11.8 |
| 11.5 | 3.28 | 3.01 | 3.20 | 0.07 | 2.11 | 1.87 | 1.85 | 0.07 | 1.854 | 0.524 | 61.06 | 11.9 |
| 11.6 | 3.04 | 3.02 | 3.05 | -0.03 | 2.09 | 1.94 | 2.09 | 0.09 | 1.829 | 0.558 | 65.62 | 12.0 |
| 11.7 | 2.99 | 2.83 | 2.68 | -0.02 | 2.00 | 1.99 | 2.03 | -0.05 | 1.775 | 0.565 | 67.00 | 11.5 |
| 11.8 | 2.95 | 2.72 | 2.71 | 0.06 | 1.99 | 1.92 | 1.76 | -0.03 | 1.756 | 0.538 | 64.32 | 10.9 |
| 11.9 | 2.89 | 2.72 | 2.82 | 0.09 | 1.96 | 1.86 | 1.75 | 0.02 | 1.757 | 0.527 | 63.59 | 10.8 |
| 12.0 | 2.81 | 2.73 | 2.80 | 0.01 | 1.96 | 1.78 | 1.73 | 0.08 | 1.747 | 0.521 | 63.39 | 10.6 |
| 12.1 | 2.86 | 2.83 | 2.93 | -0.06 | 1.94 | 1.84 | 1.75 | 0.04 | 1.772 | 0.519 | 63.70 | 10.9 |
| 12.2 | 2.78 | 2.76 | 2.97 | -0.09 | 1.96 | 1.97 | 1.92 | -0.05 | 1.773 | 0.550 | 68.04 | 11.3 |
| 12.3 | 2.78 | 2.66 | 2.87 | -0.01 | 2.00 | 2.02 | 2.12 | -0.06 | 1.763 | 0.581 | 72.39 | 11.5 |
| 12.4 | 2.74 | 2.59 | 2.67 | 0.04 | 2.02 | 1.91 | 2.07 | -0.11 | 1.731 | 0.577 | 72.58 | 11.1 |
| 12.5 | 2.69 | 2.63 | 2.62 | 0.09 | 1.97 | 1.86 | 2.01 | -0.04 | 1.722 | 0.565 | 71.57 | 10.9 |
| 12.6 | 2.70 | 2.69 | 2.58 | 0.06 | 1.93 | 1.80 | 1.90 | 0.03 | 1.719 | 0.546 | 69.79 | 10.6 |
| 12.7 | 2.72 | 2.76 | 2.75 | 0.03 | 2.09 | 1.95 | 1.95 | 0.02 | 1.751 | 0.569 | 73.28 | 11.3 |
| 12.8 | 2.64 | 2.70 | 2.66 | 0.03 | 2.19 | 2.09 | 2.08 | 0.02 | 1.743 | 0.608 | 78.82 | 11.7 |
| 12.9 | 2.42 | 2.59 | 2.61 | 0.01 | 2.15 | 2.19 | 2.20 | -0.02 | 1.716 | 0.636 | 83.10 | 11.8 |
| 13.0 | 2.37 | 2.34 | 2.28 | 0.07 | 2.01 | 2.19 | 2.14 | -0.03 | 1.655 | 0.638 | 84.07 | 11.2 |
| 13.1 | 2.39 | 2.29 | 2.26 | 0.09 | 1.97 | 1.95 | 1.92 | 0.08 | 1.634 | 0.596 | 79.19 | 10.4 |
| 13.2 | 2.37 | 2.29 | 2.36 | -0.01 | 1.89 | 1.89 | 1.78 | 0.08 | 1.632 | 0.568 | 75.97 | 10.0 |
| 13.3 | 2.40 | 2.37 | 2.51 | 0.00 | 1.86 | 1.76 | 1.77 | 0.02 | 1.649 | 0.545 | 73.47 | 9.8 |
| 13.4 | 2.52 | 2.45 | 2.55 | 0.03 | 1.85 | 1.74 | 1.85 | 0.04 | 1.674 | 0.542 | 73.60 | 10.0 |
| 13.5 | 2.44 | 2.52 | 2.44 | 0.01 | 2.01 | 1.78 | 1.89 | 0.07 | 1.670 | 0.566 | 77.48 | 10.3 |
| 13.6 | 2.35 | 2.55 | 2.51 | -0.04 | 1.89 | 1.75 | 1.85 | 0.11 | 1.665 | 0.549 | 75.68 | 10.1 |
| 13.7 | 2.39 | 2.59 | 2.44 | -0.10 | 1.80 | 1.77 | 1.83 | 0.02 | 1.662 | 0.541 | 75.14 | 9.9 |
| 13.8 | 2.55 | 2.74 | 2.59 | -0.03 | 1.69 | 1.75 | 1.71 | -0.04 | 1.698 | 0.505 | 70.63 | 9.9 |
| 13.9 | 2.65 | 2.83 | 2.74 | -0.04 | 1.66 | 1.83 | 1.64 | 0.03 | 1.728 | 0.495 | 69.69 | 10.1 |
| 14.0 | 2.84 | 2.88 | 2.99 | -0.07 | 1.75 | 2.03 | 1.80 | -0.03 | 1.782 | 0.522 | 74.02 | 11.0 |
| 14.1 | 2.82 | 2.84 | 3.07 | -0.02 | 1.85 | 2.08 | 2.13 | -0.07 | 1.796 | 0.562 | 80.36 | 11.7 |
| 14.2 | 2.89 | 2.86 | 2.81 | 0.00 | 1.92 | 2.18 | 2.26 | -0.05 | 1.791 | 0.591 | 85.08 | 12.0 |
| 14.3 | 2.92 | 2.73 | 2.82 | 0.05 | 1.94 | 2.21 | 2.24 | -0.04 | 1.784 | 0.597 | 86.51 | 12.0 |
| 14.4 | 3.10 | 2.89 | 2.82 | -0.07 | 2.00 | 2.24 | 2.34 | -0.01 | 1.817 | 0.604 | 88.12 | 12.5 |
| 14.5 | 3.13 | 2.71 | 2.73 | 0.04 | 2.05 | 2.24 | 2.27 | -0.08 | 1.796 | 0.609 | 89.50 | 12.3 |
| 14.6 | 3.30 | 2.81 | 2.76 | 0.10 | 2.23 | 2.18 | 2.19 | -0.10 | 1.822 | 0.604 | 89.33 | 12.5 |
| 14.7 | 3.43 | 3.03 | 3.01 | 0.15 | 2.45 | 2.27 | 2.25 | 0.02 | 1.881 | 0.618 | 92.04 | 13.3 |
| 14.8 | 3.50 | 3.17 | 3.11 | 0.10 | 2.49 | 2.35 | 2.35 | 0.14 | 1.911 | 0.627 | 94.04 | 13.8 |
| 14.9 | 3.72 | 3.20 | 3.29 | -0.04 | 2.94 | 2.49 | 2.59 | 0.14 | 1.966 | 0.680 | 102.75 | 15.1 |
| 15.0 | 3.64 | 3.55 | 3.39 | 0.01 | 3.21 | 2.56 | 2.67 | -0.02 | 2.004 | 0.702 | 106.73 | 15.8 |
| 15.1 | 3.52 | 3.76 | 3.75 | -0.04 | 3.49 | 3.02 | 2.92 | 0.16 | 2.063 | 0.762 | 116.59 | 17.2 |
| 15.2 | 3.60 | 3.89 | 3.92 | -0.18 | 4.00 | 3.65 | 3.77 | -0.03 | 2.142 | 0.888 | 136.80 | 19.7 |
| 15.3 | 3.19 | 3.68 | 3.35 | 0.00 | 4.49 | 4.35 | 4.63 | -0.24 | 2.127 | 1.056 | 163.75 | 21.9 |
| 15.4 | 3.15 | 3.02 | 2.83 | 0.08 | 4.52 | 4.93 | 4.74 | 0.07 | 2.074 | 1.140 | 178.01 | 22.8 |
| 15.5 | 2.49 | 2.06 | 2.17 | 0.07 | 5.94 | 5.17 | 4.99 | 0.08 | 2.007 | 1.337 | 210.06 | 25.8 |
| 15.6 | 0.95 | 1.95 | 1.33 | 0.00 | 5.59 | 4.92 | 5.18 | 0.01 | 1.848 | 1.415 | 223.70 | 27.0 |
| 15.7 | 0.27 | 1.46 | 0.92 | -0.10 | 4.76 | 5.09 | 4.41 | 0.34 | 1.691 | 1.405 | 223.56 | 26.7 |
| 15.8 | 0.11 | 0.52 | 1.07 | -0.26 | 3.89 | 4.33 | 4.21 | -0.07 | 1.540 | 1.345 | 215.37 | 25.7 |
| 15.9 | 0.62 | 0.61 | 0.83 | -0.25 | 3.66 | 4.14 | 4.03 | -0.13 | 1.531 | 1.288 | 207.61 | 24.1 |
| 16.0 | 0.29 | 0.53 | 0.92 | -0.06 | 3.52 | 3.98 | 4.04 | -0.33 | 1.496 | 1.287 | 208.69 | 24.2 |
| 16.1 | 0.47 | 0.21 | 0.29 | 0.17 | 3.17 | 3.70 | 4.09 | -0.23 | 1.413 | 1.293 | 211.02 | 24.5 |
| 16.2 | 0.52 | 0.55 | 0.31 | 0.19 | 3.09 | 3.73 | 3.67 | -0.07 | 1.411 | 1.238 | 203.34 | 23.1 |
| 16.3 | 0.85 | 0.25 | 0.38 | 0.06 | 3.08 | 3.62 | 3.52 | 0.16 | 1.403 | 1.214 | 200.59 | 22.6 |
| 16.4 | 0.82 | 0.27 | 0.24 | -0.03 | 3.15 | 2.96 | 3.16 | -0.15 | 1.334 | 1.158 | 192.41 | 21.5 |
| 16.5 | 0.80 | 0.47 | 0.57 | 0.00 | 3.37 | 3.23 | 3.38 | -0.06 | 1.413 | 1.177 | 196.84 | 21.6 |
| 16.6 | 0.61 | 0.66 | 0.31 | 0.12 | 3.58 | 3.52 | 3.70 | -0.18 | 1.442 | 1.247 | 209.78 | 23.3 |
| 16.7 | 0.54 | 0.08 | 0.04 | 0.30 | 3.46 | 3.62 | 3.41 | -0.01 | 1.364 | 1.281 | 216.91 | 24.7 |
| 17.0 | -0.32 | -0.19 | -0.28 | 0.04 | 3.36 | 3.18 | 2.99 | 0.23 | 1.209 | 1.313 | 226.21 | 26.8 |
| 17.5 | -0.25 | -0.14 | -0.17 | -0.01 | 2.51 | 2.08 | 2.32 | 0.08 | 1.031 | 1.117 | 198.13 | 23.2 |
| 18.0 | -0.27 | 0.03 | 0.13 | -0.09 | 2.59 | 2.30 | 2.31 | 0.02 | 1.087 | 1.104 | 201.33 | 22.0 |
| 18.5 | -0.55 | -0.25 | -0.51 | -0.08 | 2.02 | 2.33 | 2.23 | -0.16 | 0.949 | 1.156 | 216.80 | 26.3 |
| 19.0 | -0.30 | -0.50 | -0.53 | -0.01 | 1.69 | 1.78 | 1.84 | -0.11 | 0.829 | 1.066 | 205.21 | 26.0 |
| 19.5 | -0.48 | -0.57 | -0.61 | -0.02 | 1.67 | 1.45 | 1.46 | 0.03 | 0.732 | 1.043 | 206.15 | 28.5 |
| 20.0 | -0.40 | -0.38 | -0.42 | -0.01 | 1.22 | 1.40 | 1.38 | 0.00 | 0.704 | 0.946 | 191.74 | 25.9 |
| 20.5 | -0.26 | -0.34 | -0.23 | 0.00 | 1.12 | 1.21 | 1.24 | -0.05 | 0.687 | 0.865 | 179.74 | 23.6 |
| 21.0 | -0.20 | -0.30 | -0.28 | 0.01 | 1.05 | 1.01 | 1.07 | 0.01 | 0.638 | 0.817 | 173.88 | 23.9 |
| 21.5 | -0.28 | -0.27 | -0.28 | -0.03 | 0.95 | 0.96 | 0.93 | 0.01 | 0.596 | 0.795 | 173.20 | 25.0 |
| 22.0 | -0.16 | -0.20 | -0.18 | 0.00 | 0.76 | 0.75 | 0.73 | -0.01 | 0.543 | 0.689 | 153.71 | 24.0 |
| 22.5 | 0.02 | -0.04 | -0.07 | 0.00 | 0.70 | 0.66 | 0.62 | 0.01 | 0.562 | 0.587 | 133.92 | 19.4 |
| 23.0 | 0.07 | 0.05 | 0.07 | 0.00 | 0.65 | 0.63 | 0.63 | -0.01 | 0.594 | 0.536 | 125.05 | 16.0 |
| 23.5 | 0.17 | 0.11 | 0.13 | 0.00 | 0.63 | 0.59 | 0.59 | 0.03 | 0.615 | 0.492 | 117.19 | 13.8 |
| 24.0 | 0.18 | 0.17 | 0.17 | 0.00 | 0.68 | 0.64 | 0.64 | 0.00 | 0.652 | 0.500 | 121.59 | 12.5 |
| 24.5 | 0.13 | 0.15 | 0.16 | -0.04 | 0.70 | 0.70 | 0.71 | -0.02 | 0.658 | 0.532 | 132.11 | 13.2 |
| 25.0 | 0.07 | 0.06 | 0.14 | 0.02 | 0.76 | 0.75 | 0.71 | 0.02 | 0.647 | 0.573 | 145.14 | 14.9 |

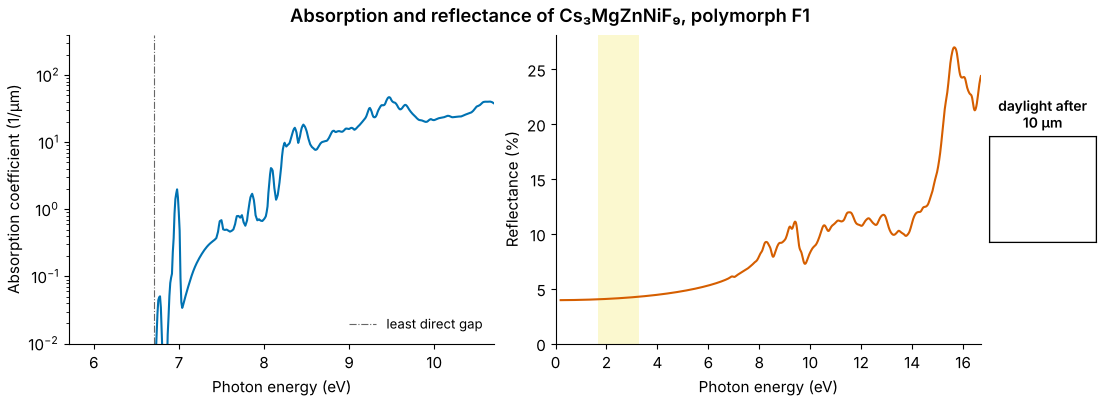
Ordering F1-8 (C2/m). The absorption coefficient of the mean permittivity (left), and the reflectance face on as a mean over polarisations, smoothed by 0.05 eV (middle), moved up by 1.13 eV to HSE06's gap. Yellow marks the visible range. The square is the colour of daylight after 10 µm of the crystal, with no loss to reflection.

Daylight that has passed 10 µm of the crystal has the CIELAB coordinates L* 100, a* 0, b* 0, which is colourless. With no shift it has L* 100, a* 0, b* 0, which is colourless. Daylight and the eye are the CIE's standards, D65 and the observer of 1931.

These are the most prominent peaks of the mean ε₂ between bands below 17 eV, after smoothing by 0.1 eV. The shares are those of the transitions within 0.25 eV of each, by the shells on which they start and end.

| Energy (eV) | ε₂ | Largest shares |
| --- | --- | --- |
| 8.42 | 0.54 | F p → Ni d 45%, F p → Zn s 13% and F p → F p 8% |
| 9.46 | 1.40 | F p → Ni d 31%, F p → Zn s 18% and F p → F p 12% |
| 12.90 | 2.13 | F p → Cs d 42% and F p → F p 9% |
| 15.54 | 5.11 | Cs p → Cs d 35% and F p → Cs d 18% |

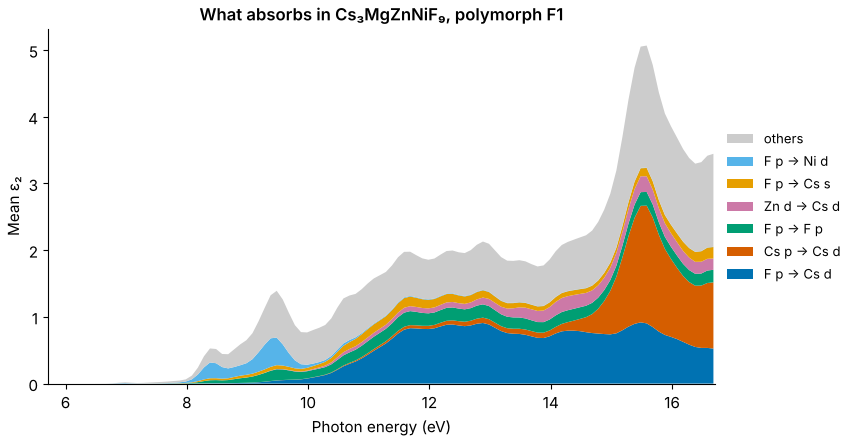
Ordering F1-8 (C2/m). The mean ε₂, moved up by 1.13 eV to HSE06's gap, smoothed by 0.1 eV and split by the shells on which its transitions start and end. The shares are those at the coarser mesh's points, by the states' weights in the atoms' spheres.

#### Energy loss and films

A fast electron loses energy in proportion to −Im(1/ε), which peaks at a plasmon, where ε₁ passes through zero. A peak at which ε₁ stays far from zero comes from transitions between bands, and the main plasmon can lie above the range shown. Local fields, which are left out, move such peaks, and transitions above 30 eV count here only by their static part. The curve is highest near the end of its range, and isn't reliable there, since local fields can damp such a rise strongly and the calculated bands are running out.

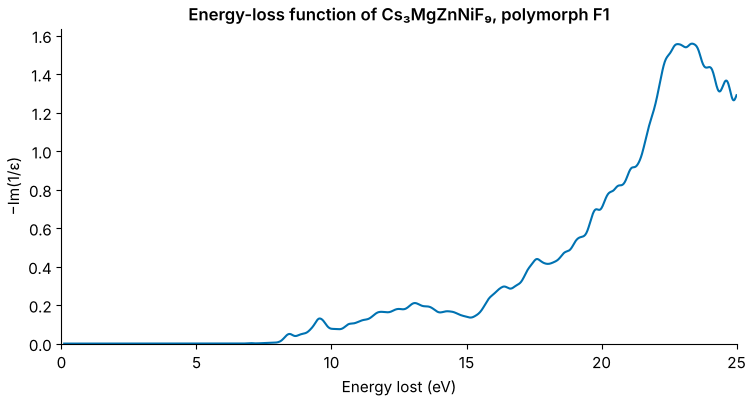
Ordering F1-8 (C2/m). The loss function of the mean permittivity, as fast electrons would see it at small angles, moved up by 1.13 eV to HSE06's gap, smoothed by 0.1 eV.

| Peak (eV) | −Im(1/ε) | ε₁ there | ε₂ there |
| --- | --- | --- | --- |
| 23.36 | 1.56 | 0.12 | 0.61 |

A free-standing film of thickness d passes the share |(1 − r²) e^(iδ) / (1 − r² e^(2iδ))|² of the light, with r = (√ε − 1)/(√ε + 1) and δ = 2π √ε d/λ. The table gives it in %, for the mean permittivity.

| Wavelength (nm) | 50 nm | 200 nm | 1000 nm |
| --- | --- | --- | --- |
| 193 | 94.4 | 83.1 | 90.8 |
| 248 | 84.9 | 82.6 | 83.5 |
| 355 | 84.8 | 89.8 | 85.2 |
| 405 | 86.4 | 84.4 | 84.4 |
| 486 | 89.0 | 92.0 | 93.3 |
| 589 | 91.6 | 99.9 | 97.8 |
| 656 | 92.9 | 98.8 | 85.9 |
| 1064 | 96.9 | 85.7 | 95.2 |
| 1550 | 98.5 | 86.9 | 99.2 |
| 2500 | 99.4 | 92.6 | 94.5 |

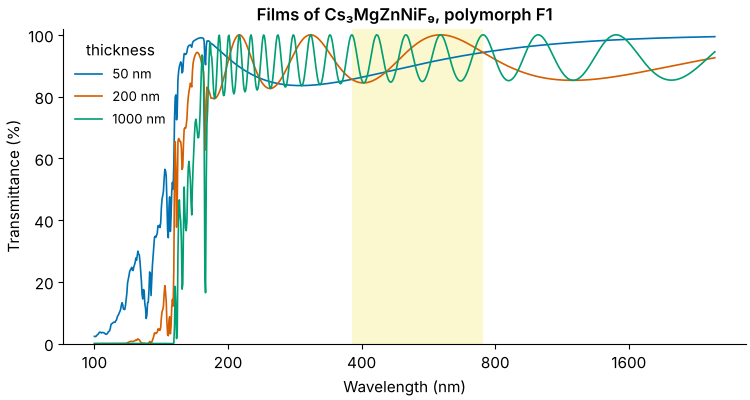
Ordering F1-8 (C2/m). The transmittance of free-standing films of fine grains, with their interference fringes, moved up by 1.13 eV to HSE06's gap. Yellow marks the visible range.

#### Refractive index

Under the gap the principal indices are the roots of the tensor's eigenvalues, and the birefringence is the greatest less the least. The lattice's part, which lowers the index in the infrared, is left out.

| Wavelength (nm) | Least | Middle | Greatest | Mean | Birefringence |
| --- | --- | --- | --- | --- | --- |
| 193 | 1.613 | 1.617 | 1.629 | 1.619 | 0.016 |
| 248 | 1.556 | 1.558 | 1.566 | 1.560 | 0.010 |
| 355 | 1.521 | 1.523 | 1.529 | 1.525 | 0.008 |
| 405 | 1.515 | 1.516 | 1.522 | 1.518 | 0.008 |
| 486 | 1.508 | 1.510 | 1.515 | 1.511 | 0.007 |
| 589 | 1.503 | 1.505 | 1.511 | 1.506 | 0.007 |
| 656 | 1.502 | 1.503 | 1.509 | 1.504 | 0.007 |
| 1064 | 1.497 | 1.498 | 1.504 | 1.499 | 0.007 |
| 1550 | 1.495 | 1.497 | 1.502 | 1.498 | 0.007 |
| 2500 | 1.494 | 1.496 | 1.501 | 1.497 | 0.007 |
| 5000 | 1.494 | 1.495 | 1.501 | 1.497 | 0.007 |

The Abbe number is (n₅₈₉ − 1)/(n₄₈₆ − n₆₅₆) = 0.5063/0.00665 = 76. Infrared phonons and excitons, which are missing, would both lower it.

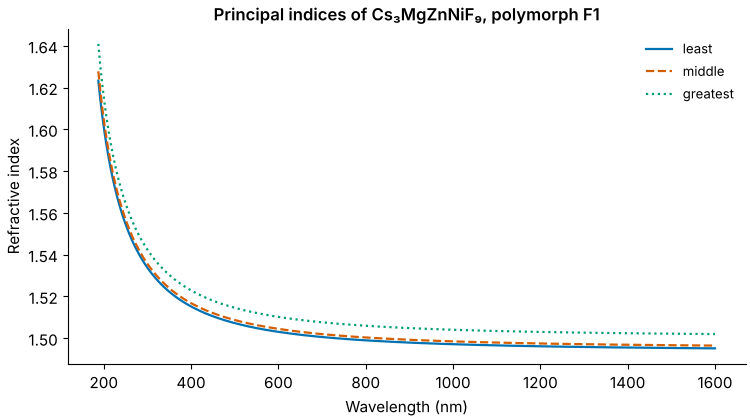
Ordering F1-8 (C2/m). The three principal refractive indices where the crystal doesn't absorb by direct transitions, moved up by 1.13 eV to HSE06's gap. The lattice's part is left out.

Up to 5.03 eV the mean permittivity fits Sellmeier's form n² = 1.3679 + 0.8719 λ²/(λ² − 0.01116), with λ in µm, and misses by 5.1e-05 as a root mean square. From it come the group index, n − λ dn/dλ, and the dispersion of the group velocity, λ³/(2πc²) d²n/dλ². The lattice's part, which turns the dispersion negative in the infrared, is left out.

| Wavelength (nm) | Index | Group index | Dispersion (fs²/mm) |
| --- | --- | --- | --- |
| 248 | 1.560 | 1.711 | 252 |
| 355 | 1.525 | 1.586 | 128 |
| 405 | 1.518 | 1.563 | 105 |
| 486 | 1.511 | 1.541 | 82 |
| 589 | 1.506 | 1.526 | 65 |
| 656 | 1.504 | 1.520 | 57 |
| 1064 | 1.499 | 1.505 | 33 |
| 1550 | 1.498 | 1.501 | 23 |
| 2500 | 1.497 | 1.498 | 14 |

#### Error bars

Each value was found again from the coarser mesh's spectrum, and with the gap raised by its own error bar. Its error bar is the root of the sum of the two changes' squares. That covers the sampling of the Brillouin zone alone. The last column has each value with r²SCAN+rVV10+U's own gap, and so shows how much it hangs on the functional. Neither covers excitons, local fields or the lattice's motion.

|  | Finer mesh | Coarser mesh | Gap raised by its error bar | ± | With no shift |
| --- | --- | --- | --- | --- | --- |
| Mean electronic permittivity after the shift | 2.240 | 2.240 | 2.240 | 0.001 | 2.346 |
| Least principal permittivity | 2.232 | 2.234 | 2.232 | 0.002 | 2.336 |
| Greatest principal permittivity | 2.252 | 2.252 | 2.252 | 0.000 | 2.360 |
| Mean index at 589 nm | 1.5063 | 1.5065 | 1.5062 | 0.0003 | 1.5443 |
| Birefringence at 589 nm without local fields | 0.0072 | 0.0065 | 0.0072 | 0.0007 | 0.0082 |
| Abbe number | 76.1 | 76.1 | 76.2 | 0.0 | 61.7 |
| Energy at which absorption first reaches 1 per µm (eV) | 6.951 | 6.950 | 6.952 | 0.001 | 5.824 |
| Absorption 0.5 eV above the least direct gap (1/µm) | 0.16 | 0.11 | 0.16 | 0.05 | 0.13 |
| Absorption 1 eV above the least direct gap (1/µm) | 0.78 | 0.91 | 0.78 | 0.13 | 0.59 |
| Reflectance at 589 nm (%) | 4.08 | 4.08 | 4.08 | 0.00 | 4.58 |

The error bar of HSE06's gaps is the 0.0011 eV between its two meshes, and covers the mesh alone.

### Ordering S5 (P21/m)

#### Set-up

The cell has 30 atoms, and these vectors in Å, which fix the axes x, y and z and all fractional coordinates: a₁ = (0.0000, -6.1069, 0.0000); a₂ = (-8.1774, 0.0000, -0.0061); a₃ = (3.6241, 0.0000, -9.5399). The ground state is that of r²SCAN+rVV10 in VASP, at 600 eV on a 4×3×3 mesh, with 244 valence electrons. A Hubbard U − J of 2.6 eV on the d shell of Ni is added, as calculated in VASP for this composition, chosen within the range tried to match HSE06's moment, and the structure is kept as it was relaxed, without a U and with the relaxation's own spins. The spins are parallel, as in the relaxation, which need not be the lowest order.

```
       N       E                     dE             d eps       ncg     rms          rms(c)
DAV:   1     0.457869625901E+04    0.45787E+04   -0.11804E+05 15285   0.282E+03
DAV:   2     0.792300585383E+03   -0.37864E+04   -0.35368E+04 16755   0.102E+03
DAV:   3    -0.311647230619E+03   -0.11039E+04   -0.10635E+04 19455   0.502E+02
DAV:   4    -0.433141916116E+03   -0.12149E+03   -0.11875E+03 19395   0.205E+02
DAV:   5    -0.440590033181E+03   -0.74481E+01   -0.71661E+01 18870   0.452E+01
DAV:   6    -0.441270248429E+03   -0.68022E+00   -0.66313E+00 17370   0.118E+01    0.473E+01
DAV:   7    -0.349316797185E+03    0.91953E+02   -0.18074E+02 18195   0.155E+02    0.218E+01
DAV:   8    -0.347480363437E+03    0.18364E+01   -0.13897E+01 19230   0.722E+01    0.136E+01
DAV:   9    -0.346126873281E+03    0.13535E+01   -0.10090E+01 17325   0.829E+01    0.688E+00
DAV:  10    -0.346780941461E+03   -0.65407E+00   -0.53686E+00 19785   0.239E+01    0.471E+00
DAV:  11    -0.346785933287E+03   -0.49918E-02   -0.95234E-01 18660   0.167E+01    0.217E+00
DAV:  12    -0.346827796730E+03   -0.41863E-01   -0.15660E-01 18855   0.994E+00    0.821E-01
DAV:  13    -0.346828201403E+03   -0.40467E-03   -0.47009E-02 18825   0.542E+00    0.639E-01
DAV:  14    -0.346829211292E+03   -0.10099E-02   -0.16954E-02 18135   0.299E+00    0.333E-01
DAV:  15    -0.346829555486E+03   -0.34419E-03   -0.55575E-03 18480   0.630E-01    0.244E-01
DAV:  16    -0.346829292178E+03    0.26331E-03   -0.17316E-03 18885   0.575E-01    0.135E-01
DAV:  17    -0.346829154041E+03    0.13814E-03   -0.36834E-04 19260   0.593E-01    0.461E-02
DAV:  18    -0.346829151297E+03    0.27440E-05   -0.14699E-04 18465   0.219E-01    0.253E-02
DAV:  19    -0.346829135760E+03    0.15537E-04   -0.42363E-06  8970   0.103E-01    0.125E-02
DAV:  20    -0.346829148218E+03   -0.12458E-04   -0.13405E-05  9000   0.928E-02    0.670E-03
DAV:  21    -0.346829154344E+03   -0.61265E-05   -0.12079E-05  8085   0.471E-02
   1 F= -.34682915E+03 E0= -.34682915E+03  d E =-.389581E-40  mag=     4.0002
```

Its density was then held while many empty bands were found on other meshes. ε₂ is the sum of the squared dipoles of all the vertical transitions at each energy, integrated by tetrahedra, and ε₁ follows from it by the Kramers–Kronig relation. This treats electrons and holes as independent, so it has no excitons, no local fields and no transitions that need a phonon. These are the optical run's main settings.

```
ENCUT = 600
NBANDS = 268
ISMEAR = -5
SIGMA = 0.03
ISPIN = 2
LDAU = True
LDAUL = -1 -1 2 -1 -1
LDAUU = 0.0 0.0 2.6 0.0 0.0
METAGGA = R2SCAN
LUSE_VDW = True
BPARAM = 11.95
CPARAM = 0.0093
ICHARG = 11
LOPTICS = True
OMEGAMAX = 120
NEDOS = 12001
CSHIFT = 1e-06
```

#### Convergence

On the 3×3×2 mesh VASP's real part begins with the static tensor:

```
  frequency dependent      REAL DIELECTRIC FUNCTION (independent particle, no local field effects) density-density
     E(ev)        X           Y           Z          XY          YZ          ZX
    0.000000    2.368648    2.355792    2.359322    0.000000    0.000000   -0.010271
```

On the 4×4×3 mesh VASP's real part begins with the static tensor:

```
  frequency dependent      REAL DIELECTRIC FUNCTION (independent particle, no local field effects) density-density
     E(ev)        X           Y           Z          XY          YZ          ZX
    0.000000    2.353394    2.340368    2.343474    0.000000    0.000000   -0.009928
```

| Mesh | Distinct points | Bands | Complete to (eV) | Least direct gap (eV) | ε₁(0) along x | Along y | Along z | Mean |
| --- | --- | --- | --- | --- | --- | --- | --- | --- |
| 3×3×2 | 8 | 280 | 25.3 | 5.445 | 2.369 | 2.356 | 2.359 | 2.361 |
| 4×4×3 | 21 | 270 | 24 | 5.445 | 2.353 | 2.340 | 2.344 | 2.346 |

A run is complete up to its top band's lowest level, measured from the valence top. VASP rounds the number of bands up to suit its processors, so two meshes can have unlike numbers. The finer mesh is the one used from here on. As a check, the static limit was also summed directly from the dipoles at the mesh's points, as ε = 1 + (8π e²/V) Σ w r²/ΔE, where r² is the squared dipole as a mean over x, y and z, with e² = 14.400 eV Å, V = 476.54 Å³ and w each point's weight with its spins. That gives 2.346, against 2.346 from VASP. Up to 22 eV, where both runs are complete, this sum is 2.271 on the coarser mesh and 2.271 on the finer. The table shows how this sum and the oscillator strengths build up with the transitions' energy.

| Up to (eV) | ε₁(0) so far | Electrons' worth of strength |
| --- | --- | --- |
| 6 | 1.000 | 0.00 |
| 7 | 1.006 | 0.09 |
| 8 | 1.054 | 1.04 |
| 9 | 1.129 | 2.89 |
| 10 | 1.210 | 5.43 |
| 11 | 1.321 | 9.68 |
| 12 | 1.432 | 14.76 |
| 13 | 1.525 | 19.76 |
| 14 | 1.638 | 26.93 |
| 16 | 1.967 | 52.17 |
| 18 | 2.135 | 68.82 |
| 20 | 2.225 | 80.00 |
| 22 | 2.271 | 86.89 |
| 24 | 2.309 | 93.80 |
| 26 | 2.334 | 99.10 |
| 28 | 2.341 | 101.07 |
| 30 | 2.344 | 101.71 |
| all | 2.346 | 104.49 |

A complete set of bands would give about the cell's 244 electrons, so 140 are missing, all in transitions above 24 eV. One electron's strength at the energy ΔE adds (4π e² ħ²/mV)/ΔE² = 2.89 eV²/ΔE² to the static permittivity. So the permittivity here is too low, by at most 140 × 2.89/24² = 0.70, and by less as far as those transitions lie higher.

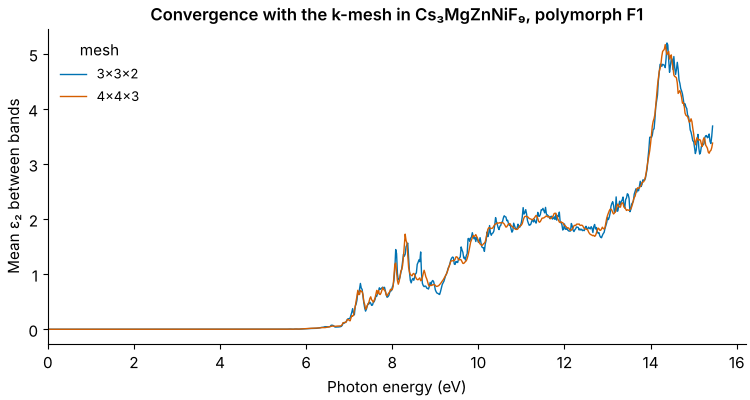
Ordering S5 (P21/m). The mean ε₂ of transitions between bands on each k-mesh, as calculated, with no shift and no further smoothing.

#### The gap

The band edges were sought on the finer mesh and in a further run at the held density, at Γ and at the points where the band edges lay without a U. These are VASP's levels in eV round the gap, where the edges and the least direct gap lie.

```
 spin component 2
 k-point    13 :       0.0000    0.2500    0.3333
  band No.  band energies     occupation
    119       0.7705      1.00000
    120       0.8045      1.00000
    121       6.3985      0.00000
    122       6.3991      0.00000
 spin component 1
 k-point     1 :       0.0000    0.0000    0.0000
  band No.  band energies     occupation
    123       0.5261      1.00000
    124       0.5463      1.00000
    125       6.2204      0.00000
    126       8.2577      0.00000
 spin component 2
 k-point     1 :       0.0000    0.0000    0.0000
  band No.  band energies     occupation
    119       0.7585      1.00000
    120       0.8014      1.00000
    121       6.2468      0.00000
    122       6.3393      0.00000
```

So r²SCAN+rVV10+U has the valence top at (0, 0.25, 0.333), spin 2 and the conduction bottom at Γ, spin 1, and its gap is 6.2204 − 0.8045 = 5.416 eV. The least direct gap is 5.445 eV, at Γ, spin 2.

A semilocal functional tends to make gaps too narrow, so the levels were calculated again in the hybrid HSE06, with no U. A gap needs fewer k-points than a spectrum does. It was run at 500 eV on a 2×2×2 mesh, with the points where the band edges lay without a U added at no weight where the mesh lacks them. r²SCAN+U was run first with the same settings and no rVV10, to give the starting orbitals and a gap to compare with.

```
 spin component 1
 k-point     1 :       0.0000    0.0000    0.0000
  band No.  band energies     occupation
    123       0.5368      1.00000
    124       0.5558      1.00000
    125       6.2849      0.00000
    126       8.3051      0.00000
 k-point     2 :       0.5000    0.0000    0.0000
  band No.  band energies     occupation
    123       0.6263      1.00000
    124       0.6263      1.00000
    125       7.6493      0.00000
    126       7.6493      0.00000
 k-point     3 :       0.0000    0.5000    0.0000
  band No.  band energies     occupation
    123       0.6261      1.00000
    124       0.6284      1.00000
    125       6.7642      0.00000
    126       8.3115      0.00000
 k-point     4 :       0.5000    0.5000    0.0000
  band No.  band energies     occupation
    123       0.5573      1.00000
    124       0.5573      1.00000
    125       7.7814      0.00000
    126       7.7814      0.00000
 k-point     5 :       0.0000    0.0000    0.5000
  band No.  band energies     occupation
    123       0.5777      1.00000
    124       0.5803      1.00000
    125       6.5960      0.00000
    126       7.7606      0.00000
 k-point     6 :       0.5000    0.0000    0.5000
  band No.  band energies     occupation
    123       0.6283      1.00000
    124       0.6283      1.00000
    125       7.7098      0.00000
    126       7.7098      0.00000
 k-point     7 :       0.0000    0.5000    0.5000
  band No.  band energies     occupation
    123       0.6311      1.00000
    124       0.6354      1.00000
    125       6.8091      0.00000
    126       8.1244      0.00000
 k-point     8 :       0.5000    0.5000    0.5000
  band No.  band energies     occupation
    123       0.6074      1.00000
    124       0.6074      1.00000
    125       7.8116      0.00000
    126       7.8116      0.00000
 spin component 2
 k-point     1 :       0.0000    0.0000    0.0000
  band No.  band energies     occupation
    119       0.7623      1.00000
    120       0.8055      1.00000
    121       6.3111      0.00000
    122       6.3555      0.00000
 k-point     2 :       0.5000    0.0000    0.0000
  band No.  band energies     occupation
    119       0.7626      1.00000
    120       0.7626      1.00000
    121       6.4023      0.00000
    122       6.4023      0.00000
 k-point     3 :       0.0000    0.5000    0.0000
  band No.  band energies     occupation
    119       0.7782      1.00000
    120       0.7930      1.00000
    121       6.3921      0.00000
    122       6.3932      0.00000
 k-point     4 :       0.5000    0.5000    0.0000
  band No.  band energies     occupation
    119       0.7999      1.00000
    120       0.7999      1.00000
    121       6.3510      0.00000
    122       6.3510      0.00000
 k-point     5 :       0.0000    0.0000    0.5000
  band No.  band energies     occupation
    119       0.7750      1.00000
    120       0.7984      1.00000
    121       6.3867      0.00000
    122       6.3882      0.00000
 k-point     6 :       0.5000    0.0000    0.5000
  band No.  band energies     occupation
    119       0.7609      1.00000
    120       0.7609      1.00000
    121       6.4226      0.00000
    122       6.4226      0.00000
 k-point     7 :       0.0000    0.5000    0.5000
  band No.  band energies     occupation
    119       0.8031      1.00000
    120       0.8108      1.00000
    121       6.4272      0.00000
    122       6.4464      0.00000
 k-point     8 :       0.5000    0.5000    0.5000
  band No.  band energies     occupation
    119       0.7824      1.00000
    120       0.7824      1.00000
    121       6.3602      0.00000
    122       6.3602      0.00000
```

Its gap is 6.2849 − 0.8108 = 5.474 eV, and its least direct gap among these few points 5.506 eV. The hybrid then took these settings and cycles.

```
ENCUT = 500
NBANDS = 135
ISPIN = 2
GGA = PE
LHFCALC = True
HFSCREEN = 0.20787
PRECFOCK = Fast
```

```
       N       E                     dE             d eps       ncg     rms          rms(c)
DAV:   1    -0.178294911770E+03   -0.17829E+03   -0.25489E+00  7260   0.453E+01    0.234E+01
DAV:   2    -0.178356248212E+03   -0.61336E-01   -0.56873E-01  8475   0.736E+00    0.258E+01
DAV:   3    -0.178357432172E+03   -0.11840E-02   -0.28516E-02  8010   0.356E+00    0.205E+01
DAV:   4    -0.178357031888E+03    0.40028E-03   -0.30573E-03  5655   0.129E+00    0.164E+01
DAV:   5    -0.178356710750E+03    0.32114E-03   -0.72691E-04  3000   0.452E-01    0.125E+01
DAV:   6    -0.178356523951E+03    0.18680E-03   -0.60425E-04  3075   0.431E-01    0.947E+00
DAV:   7    -0.178356439575E+03    0.84377E-04   -0.63986E-04  2955   0.382E-01
   1 F= -.17835644E+03 E0= -.17835644E+03  d E =-.935404E-14  mag=     4.0000
```

These are its levels at every point that was run.

```
 spin component 1
 k-point     1 :       0.0000    0.0000    0.0000
  band No.  band energies     occupation
    123      -0.3791      1.00000
    124      -0.3605      1.00000
    125       6.6147      0.00000
    126       8.7376      0.00000
 k-point     2 :       0.5000    0.0000    0.0000
  band No.  band energies     occupation
    123      -0.2784      1.00000
    124      -0.2783      1.00000
    125       8.0752      0.00000
    126       8.0752      0.00000
 k-point     3 :       0.0000    0.5000    0.0000
  band No.  band energies     occupation
    123      -0.2858      1.00000
    124      -0.2838      1.00000
    125       7.1712      0.00000
    126       8.6172      0.00000
 k-point     4 :       0.5000    0.5000    0.0000
  band No.  band energies     occupation
    123      -0.3593      1.00000
    124      -0.3593      1.00000
    125       8.2353      0.00000
    126       8.2353      0.00000
 k-point     5 :       0.0000    0.0000    0.5000
  band No.  band energies     occupation
    123      -0.3322      1.00000
    124      -0.3303      1.00000
    125       6.9789      0.00000
    126       8.0431      0.00000
 k-point     6 :       0.5000    0.0000    0.5000
  band No.  band energies     occupation
    123      -0.2751      1.00000
    124      -0.2751      1.00000
    125       8.1565      0.00000
    126       8.1565      0.00000
 k-point     7 :       0.0000    0.5000    0.5000
  band No.  band energies     occupation
    123      -0.2772      1.00000
    124      -0.2734      1.00000
    125       7.2183      0.00000
    126       8.4788      0.00000
 k-point     8 :       0.5000    0.5000    0.5000
  band No.  band energies     occupation
    123      -0.3044      1.00000
    124      -0.3044      1.00000
    125       8.2710      0.00000
    126       8.2710      0.00000
 spin component 2
 k-point     1 :       0.0000    0.0000    0.0000
  band No.  band energies     occupation
    119      -0.0584      1.00000
    120      -0.0231      1.00000
    121       6.5947      0.00000
    122       6.6307      0.00000
 k-point     2 :       0.5000    0.0000    0.0000
  band No.  band energies     occupation
    119      -0.0583      1.00000
    120      -0.0583      1.00000
    121       6.6505      0.00000
    122       6.6506      0.00000
 k-point     3 :       0.0000    0.5000    0.0000
  band No.  band energies     occupation
    119      -0.0453      1.00000
    120      -0.0358      1.00000
    121       6.6390      0.00000
    122       6.6396      0.00000
 k-point     4 :       0.5000    0.5000    0.0000
  band No.  band energies     occupation
    119      -0.0261      1.00000
    120      -0.0261      1.00000
    121       6.5933      0.00000
    122       6.5933      0.00000
 k-point     5 :       0.0000    0.0000    0.5000
  band No.  band energies     occupation
    119      -0.0448      1.00000
    120      -0.0322      1.00000
    121       6.6381      0.00000
    122       6.6396      0.00000
 k-point     6 :       0.5000    0.0000    0.5000
  band No.  band energies     occupation
    119      -0.0580      1.00000
    120      -0.0579      1.00000
    121       6.6771      0.00000
    122       6.6771      0.00000
 k-point     7 :       0.0000    0.5000    0.5000
  band No.  band energies     occupation
    119      -0.0253      1.00000
    120      -0.0210      1.00000
    121       6.6785      0.00000
    122       6.7071      0.00000
 k-point     8 :       0.5000    0.5000    0.5000
  band No.  band energies     occupation
    119      -0.0403      1.00000
    120      -0.0403      1.00000
    121       6.6058      0.00000
    122       6.6058      0.00000
```

The valence top lies at (0, 0.5, 0.5) in spin 2 and the conduction bottom at (0.5, 0.5, 0) in spin 2, so the gap is 6.5933 − (-0.0210) = 6.614 eV. Among these points the least direct gap is 6.618 eV, at Γ. At the same settings the hybrid thus changes the gap by +1.140 eV. Those settings, with no rVV10, a lower cutoff and fewer points, take the gap from r²SCAN+rVV10+U's 5.416 to 5.474 eV, which no error bar here covers. Against the gap of the spectrum's own bands, HSE06's lies 6.6143 − 5.4159 = 1.1984 eV higher. Moving all their empty levels up by that puts their least direct gap at 5.445 + 1.198 = 6.64 eV.

These are the gaps within each spin, from the levels of those two runs.

| Spin | r²SCAN+U (eV) | HSE06 (eV) | Change |
| --- | --- | --- | --- |
| 1 | 5.649 | 6.888 | +1.239 |
| 2 | 5.500 | 6.614 | +1.114 |

For an error bar both were run again on a 2×2×1 mesh. First r²SCAN+U, then HSE06:

```
 spin component 2
 k-point     1 :       0.0000    0.0000    0.0000
  band No.  band energies     occupation
    119       0.7539      1.00000
    120       0.7973      1.00000
    121       6.3119      0.00000
    122       6.3505      0.00000
 spin component 1
 k-point     1 :       0.0000    0.0000    0.0000
  band No.  band energies     occupation
    123       0.5342      1.00000
    124       0.5500      1.00000
    125       6.2856      0.00000
    126       8.3054      0.00000
```

```
 spin component 2
 k-point     1 :       0.0000    0.0000    0.0000
  band No.  band energies     occupation
    119      -0.0670      1.00000
    120      -0.0318      1.00000
    121       6.5918      0.00000
    122       6.6220      0.00000
 spin component 2
 k-point     4 :       0.5000    0.5000    0.0000
  band No.  band energies     occupation
    119      -0.0346      1.00000
    120      -0.0346      1.00000
    121       6.5861      0.00000
    122       6.5861      0.00000
```

Here the gaps are 6.2856 − 0.7973 = 5.488 eV and 6.5861 − (-0.0318) = 6.618 eV, so the hybrid's change is +1.130 eV. HSE06's gaps on the two meshes differ by |6.6143 − 6.6179| = 0.0036 eV.

Spin–orbit coupling was left out, since without a U no p, d or f shell of arsenic or a heavier element makes up 5% of either band edge.

#### Which transitions are allowed

A transition's oscillator strength along an axis is f = ΔE |r|² / (ħ²/2m), with r the dipole between its two states, read from VASP's file WAVEDER. It is added up over degenerate levels, for one spin. ħ²/2m is 3.810 eV Å². Here and below, physical constants are CODATA's. V1 is the highest filled band and C1 the lowest empty one. Here a transition counts as allowed if f reaches 0.05 along some axis, as forbidden if it stays under 0.001, and as weak in between. These are the lowest at the points of the further run, among those from at most the 11 highest filled bands to at most the 7 lowest empty ones, with r²SCAN+rVV10+U's own energies.

At Γ:

| ΔE (eV) | Spin | From | To | r² along x, y, z (Å²) | f along x | f along y | f along z | Kind |
| --- | --- | --- | --- | --- | --- | --- | --- | --- |
| 5.445 | 2 | V1 (Ni d 78% and F p 20%) | C1 (Zn s 46%, Cs s 20% and F s 16%) | 0.0000, 0.0042, 0.0000 | 0.0000 | 0.0060 | 0.0000 | weak |
| 5.489 | 2 | V2+3 (Ni d 80% and F p 18%) | C1 (Zn s 46%, Cs s 20% and F s 16%) | 0.0000, 0.0000, 0.0000 | 0.0000 | 0.0000 | 0.0000 | forbidden |
| 5.503 | 2 | V4 (Ni d 83% and F p 16%) | C1 (Zn s 46%, Cs s 20% and F s 16%) | 0.0026, 0.0000, 0.0013 | 0.0038 | 0.0000 | 0.0019 | weak |
| 5.538 | 2 | V1 (Ni d 78% and F p 20%) | C2 (Ni d 90%) | 0.0000, 0.0000, 0.0000 | 0.0000 | 0.0000 | 0.0000 | forbidden |
| 5.570 | 2 | V1 (Ni d 78% and F p 20%) | C3+4 (Ni d 89%) | 0.0000, 0.0000, 0.0000 | 0.0000 | 0.0001 | 0.0001 | forbidden |
| 5.582 | 2 | V2+3 (Ni d 80% and F p 18%) | C2 (Ni d 90%) | 0.0000, 0.0000, 0.0000 | 0.0000 | 0.0000 | 0.0000 | forbidden |
| 5.584 | 2 | V1 (Ni d 78% and F p 20%) | C5 (Ni d 89%) | 0.0000, 0.0000, 0.0000 | 0.0000 | 0.0000 | 0.0000 | forbidden |
| 5.596 | 2 | V4 (Ni d 83% and F p 16%) | C2 (Ni d 90%) | 0.0000, 0.0000, 0.0000 | 0.0000 | 0.0000 | 0.0000 | forbidden |
| 5.613 | 2 | V2+3 (Ni d 80% and F p 18%) | C3+4 (Ni d 89%) | 0.0000, 0.0000, 0.0000 | 0.0000 | 0.0000 | 0.0000 | forbidden |
| 5.624 | 2 | V5 (Ni d 86% and F p 13%) | C1 (Zn s 46%, Cs s 20% and F s 16%) | 0.0036, 0.0000, 0.0020 | 0.0054 | 0.0000 | 0.0030 | weak |
| 5.628 | 2 | V2+3 (Ni d 80% and F p 18%) | C5 (Ni d 89%) | 0.0000, 0.0000, 0.0000 | 0.0000 | 0.0000 | 0.0000 | forbidden |
| 5.628 | 2 | V4 (Ni d 83% and F p 16%) | C3+4 (Ni d 89%) | 0.0000, 0.0000, 0.0000 | 0.0000 | 0.0000 | 0.0000 | forbidden |

At (-0.5, 0.5, 0):

| ΔE (eV) | Spin | From | To | r² along x, y, z (Å²) | f along x | f along y | f along z | Kind |
| --- | --- | --- | --- | --- | --- | --- | --- | --- |
| 5.542 | 2 | V1+2 (Ni d 79% and F p 19%) | C1+2 (Ni d 90%) | 0.0000, 0.0000, 0.0000 | 0.0000 | 0.0001 | 0.0000 | forbidden |
| 5.590 | 2 | V1+2 (Ni d 79% and F p 19%) | C3+4 (Ni d 89%) | 0.0000, 0.0000, 0.0000 | 0.0000 | 0.0000 | 0.0000 | forbidden |
| 5.600 | 2 | V3+4 (Ni d 84% and F p 15%) | C1+2 (Ni d 90%) | 0.0000, 0.0000, 0.0000 | 0.0000 | 0.0000 | 0.0000 | forbidden |
| 5.648 | 2 | V3+4 (Ni d 84% and F p 15%) | C3+4 (Ni d 89%) | 0.0000, 0.0000, 0.0000 | 0.0000 | 0.0000 | 0.0000 | forbidden |
| 5.714 | 2 | V5+6 (Ni d 86% and F p 13%) | C1+2 (Ni d 90%) | 0.0000, 0.0001, 0.0000 | 0.0000 | 0.0001 | 0.0000 | forbidden |
| 5.763 | 2 | V5+6 (Ni d 86% and F p 13%) | C3+4 (Ni d 89%) | 0.0000, 0.0000, 0.0000 | 0.0000 | 0.0000 | 0.0000 | forbidden |
| 6.476 | 2 | V7+8 (F p 57% and Zn d 38%) | C1+2 (Ni d 90%) | 0.0001, 0.0041, 0.0005 | 0.0001 | 0.0070 | 0.0009 | weak |
| 6.525 | 2 | V7+8 (F p 57% and Zn d 38%) | C3+4 (Ni d 89%) | 0.0001, 0.0002, 0.0005 | 0.0001 | 0.0003 | 0.0008 | forbidden |
| 6.829 | 2 | V9+10 (F p 72% and Zn d 20%) | C1+2 (Ni d 90%) | 0.0016, 0.0015, 0.0077 | 0.0029 | 0.0028 | 0.0137 | weak |
| 6.878 | 2 | V9+10 (F p 72% and Zn d 20%) | C3+4 (Ni d 89%) | 0.0133, 0.0111, 0.0126 | 0.0239 | 0.0199 | 0.0227 | weak |
| 6.966 | 2 | V1+2 (Ni d 79% and F p 19%) | C5+6 (Zn s 46% and F p 26%) | 0.0001, 0.0028, 0.0058 | 0.0002 | 0.0052 | 0.0106 | weak |
| 7.024 | 2 | V3+4 (Ni d 84% and F p 15%) | C5+6 (Zn s 46% and F p 26%) | 0.0125, 0.0000, 0.0041 | 0.0231 | 0.0000 | 0.0075 | weak |

The lowest transition, at Γ, goes from Ni d 78% and F p 20% to Zn s 46%, Cs s 20% and F s 16%. It is weak, with f = 0.006 along y. The lowest allowed one at the points listed lies 2.192 eV higher, at (-0.5, 0.5, 0).

#### The spectrum

These are rows of VASP's imaginary part, every 0.1 eV and then every 0.5, on the 4×4×3 mesh, from just under the gap, before any shift.

```
  frequency dependent IMAGINARY DIELECTRIC FUNCTION (independent particle, no local field effects) density-density
     E(ev)      X         Y         Z        XY        YZ        ZX
    5.200000    0.000000    0.000000    0.000000    0.000000    0.000000    0.000000
    5.300000    0.000000    0.000000    0.000000    0.000000    0.000000    0.000000
    5.400000    0.000000    0.000000    0.000000    0.000000    0.000000    0.000000
    5.500000    0.000002    0.000408    0.000011    0.000000    0.000000   -0.000003
    5.600000    0.002553    0.002273    0.001927    0.000000    0.000000   -0.001408
    5.700000    0.001425    0.001441    0.000985    0.000000    0.000000   -0.001033
    5.800000    0.002808    0.005914    0.003544    0.000000    0.000000   -0.001140
    5.900000    0.007383    0.007173    0.004655    0.000000    0.000000   -0.003635
    6.000000    0.015796    0.010427    0.009138    0.000000    0.000000   -0.007355
    6.100000    0.024525    0.012690    0.012864    0.000000    0.000000   -0.010814
    6.200000    0.026875    0.015275    0.013624    0.000000    0.000000   -0.011534
    6.300000    0.023454    0.031903    0.011894    0.000000    0.000000   -0.010184
    6.400000    0.019722    0.050060    0.020999    0.000000    0.000000   -0.008605
    6.500000    0.019020    0.079389    0.016952    0.000000    0.000000   -0.009531
    6.600000    0.028589    0.114006    0.026538    0.000000    0.000000   -0.009745
    6.700000    0.032167    0.110170    0.026304    0.000000    0.000000   -0.017806
    6.800000    0.046501    0.099504    0.036261    0.000000    0.000000   -0.025401
    6.900000    0.115629    0.136286    0.130438    0.000000    0.000000   -0.066714
    7.000000    0.196204    0.185034    0.099913    0.000000    0.000000   -0.013119
    7.100000    0.260562    0.230579    0.286285    0.000000    0.000000   -0.144228
    7.200000    1.155134    0.444001    0.676983    0.000000    0.000000   -0.336556
    7.300000    0.791046    0.638714    0.648532    0.000000    0.000000   -0.129895
    7.400000    0.339901    0.394994    0.436813    0.000000    0.000000   -0.035873
    7.500000    0.653733    0.595810    0.543122    0.000000    0.000000   -0.110847
    7.600000    0.574384    0.563407    0.562351    0.000000    0.000000   -0.054427
    7.700000    0.607508    0.666940    0.618334    0.000000    0.000000   -0.031653
    7.800000    0.684368    0.605194    0.844597    0.000000    0.000000   -0.090708
    7.900000    0.609395    0.590179    0.712648    0.000000    0.000000   -0.014183
    8.000000    0.618269    0.723879    0.795308    0.000000    0.000000   -0.011380
    8.100000    0.881097    1.121765    1.110968    0.000000    0.000000    0.118273
    8.200000    1.107096    0.958849    1.215984    0.000000    0.000000   -0.196739
    8.300000    2.687276    1.217763    1.609199    0.000000    0.000000   -0.642084
    8.400000    1.255888    0.841827    1.005774    0.000000    0.000000   -0.231859
    8.500000    1.044047    0.960618    1.037252    0.000000    0.000000   -0.245944
    8.600000    0.644542    1.089743    0.951216    0.000000    0.000000   -0.077337
    8.700000    0.647571    1.364862    0.816876    0.000000    0.000000    0.016965
    8.800000    0.830741    1.236169    0.687100    0.000000    0.000000    0.079438
    8.900000    0.933492    0.739409    0.712772    0.000000    0.000000    0.090324
    9.000000    0.944914    0.657129    0.773700    0.000000    0.000000    0.042686
    9.100000    1.010320    0.656207    0.774792    0.000000    0.000000    0.050491
    9.200000    1.104304    0.832515    0.833963    0.000000    0.000000    0.139495
    9.300000    1.143507    1.122208    1.032977    0.000000    0.000000    0.179236
    9.400000    1.127111    1.232749    1.368211    0.000000    0.000000    0.245042
    9.500000    1.085041    1.270215    1.579594    0.000000    0.000000    0.258735
    9.600000    1.139606    1.241110    1.404279    0.000000    0.000000    0.177827
    9.700000    1.137243    1.247169    1.296457    0.000000    0.000000    0.161930
    9.800000    1.446011    1.510916    1.538233    0.000000    0.000000    0.204801
    9.900000    1.542563    1.726743    1.763977    0.000000    0.000000    0.165091
   10.000000    1.485572    1.725577    1.591259    0.000000    0.000000    0.079520
   10.100000    1.388438    1.671851    1.535948    0.000000    0.000000    0.088021
   10.200000    1.661851    1.676277    1.848321    0.000000    0.000000   -0.027963
   10.300000    1.853568    1.748561    1.889386    0.000000    0.000000   -0.040620
   10.400000    1.944824    1.856907    1.934626    0.000000    0.000000    0.018695
   10.500000    1.992280    1.856619    1.978230    0.000000    0.000000    0.072578
   10.600000    1.970591    1.897180    1.877405    0.000000    0.000000    0.040083
   10.700000    1.997933    1.865868    1.847255    0.000000    0.000000   -0.114023
   10.800000    1.887572    1.830995    1.852441    0.000000    0.000000   -0.036796
   10.900000    1.779906    1.840301    1.818457    0.000000    0.000000    0.020626
   11.000000    1.943013    1.904570    1.832461    0.000000    0.000000   -0.035614
   11.100000    2.188698    1.987523    1.968520    0.000000    0.000000   -0.046959
   11.200000    2.090108    2.003827    1.922665    0.000000    0.000000    0.073885
   11.300000    2.019188    2.048625    1.982552    0.000000    0.000000    0.096868
   11.400000    1.968547    1.970692    1.931634    0.000000    0.000000   -0.043930
   11.500000    2.009936    2.039909    2.000934    0.000000    0.000000   -0.033934
   11.600000    2.054961    1.983134    2.099347    0.000000    0.000000   -0.037476
   11.700000    2.039335    1.937360    2.087092    0.000000    0.000000   -0.061373
   11.800000    2.000008    2.197482    2.127059    0.000000    0.000000    0.063395
   11.900000    1.934413    1.981886    1.889956    0.000000    0.000000   -0.056934
   12.000000    1.850117    1.895863    1.909492    0.000000    0.000000   -0.012990
   12.100000    1.847106    1.847324    1.814377    0.000000    0.000000   -0.056352
   12.200000    1.852559    1.797559    1.852525    0.000000    0.000000   -0.039709
   12.300000    1.912902    1.862910    1.954167    0.000000    0.000000   -0.008348
   12.400000    1.899407    1.894529    1.895992    0.000000    0.000000    0.038536
   12.500000    1.846464    1.829543    1.792746    0.000000    0.000000   -0.008665
   12.600000    1.762568    1.712713    1.693359    0.000000    0.000000   -0.013880
   12.700000    1.595857    1.736601    1.718750    0.000000    0.000000    0.013673
   12.800000    1.804653    1.872864    1.804284    0.000000    0.000000    0.032410
   12.900000    1.729109    1.973549    1.761740    0.000000    0.000000    0.008630
   13.000000    1.916702    2.239230    2.056707    0.000000    0.000000    0.020648
   13.100000    1.981496    2.360856    2.171692    0.000000    0.000000    0.031186
   13.200000    2.070575    2.249867    2.233053    0.000000    0.000000    0.115710
   13.300000    2.085938    2.342635    2.191335    0.000000    0.000000    0.128433
   13.400000    2.079526    2.331630    2.196181    0.000000    0.000000    0.040889
   13.500000    2.139235    2.205416    2.115851    0.000000    0.000000   -0.001570
   13.600000    2.469162    2.304994    2.266545    0.000000    0.000000   -0.019493
   13.700000    2.731362    2.444160    2.542918    0.000000    0.000000   -0.125132
   13.800000    2.842879    2.548201    2.591895    0.000000    0.000000   -0.209906
   13.900000    3.307826    2.603238    2.656203    0.000000    0.000000   -0.111596
   14.000000    3.708630    3.142415    3.254830    0.000000    0.000000   -0.267766
   14.100000    3.950910    3.851835    3.866280    0.000000    0.000000   -0.250112
   14.200000    4.485025    4.878284    4.703525    0.000000    0.000000    0.177474
   14.300000    5.266430    4.824098    5.149508    0.000000    0.000000   -0.087526
   14.400000    5.293455    4.675681    5.055492    0.000000    0.000000   -0.363275
   14.500000    5.110412    4.534125    4.844937    0.000000    0.000000    0.157634
   14.600000    4.535130    4.661967    4.508850    0.000000    0.000000   -0.074014
   14.700000    4.169012    4.474748    4.189040    0.000000    0.000000    0.035186
   14.800000    3.644426    3.874378    4.239805    0.000000    0.000000    0.248770
   14.900000    3.326674    4.009984    3.903155    0.000000    0.000000    0.238993
   15.000000    3.280033    3.753254    3.637637    0.000000    0.000000    0.333383
   15.100000    3.271823    3.494206    3.559394    0.000000    0.000000    0.213523
   15.200000    3.189680    3.418425    3.314092    0.000000    0.000000    0.228292
   15.300000    3.361203    3.354865    3.240805    0.000000    0.000000    0.114111
   15.400000    3.357494    3.303131    3.068421    0.000000    0.000000   -0.089630
   15.500000    3.403916    3.380591    3.732820    0.000000    0.000000   -0.032719
   16.000000    2.890897    2.932887    2.732940    0.000000    0.000000   -0.117469
   16.500000    2.384739    2.067439    2.132766    0.000000    0.000000   -0.173529
   17.000000    2.425874    2.321902    2.465070    0.000000    0.000000   -0.097180
   17.500000    2.045877    2.211963    2.057740    0.000000    0.000000    0.134053
   18.000000    1.659187    1.809224    1.769638    0.000000    0.000000    0.005623
   18.500000    1.468147    1.449453    1.371577    0.000000    0.000000   -0.040913
   19.000000    1.198054    1.347713    1.320868    0.000000    0.000000    0.025352
   19.500000    1.166392    1.197056    1.208072    0.000000    0.000000    0.049590
   20.000000    1.048568    1.011162    1.035312    0.000000    0.000000   -0.017723
   20.500000    0.854610    0.836548    0.859939    0.000000    0.000000   -0.009217
   21.000000    0.639792    0.620825    0.647210    0.000000    0.000000    0.013088
   21.500000    0.687192    0.672794    0.655219    0.000000    0.000000   -0.061460
   22.000000    0.602022    0.624746    0.614781    0.000000    0.000000    0.001534
   22.500000    0.660157    0.535613    0.620645    0.000000    0.000000   -0.051304
   23.000000    0.716376    0.649400    0.704604    0.000000    0.000000   -0.020004
   23.500000    0.693097    0.724444    0.714355    0.000000    0.000000    0.008390
```

Every transition under 30 eV was moved up by the 1.198 eV that brings the gap to HSE06's, with its dipole kept, and ε₁ was found again. That takes the mean static permittivity from 2.35 to 2.23, with principal values from 2.23 to 2.25.

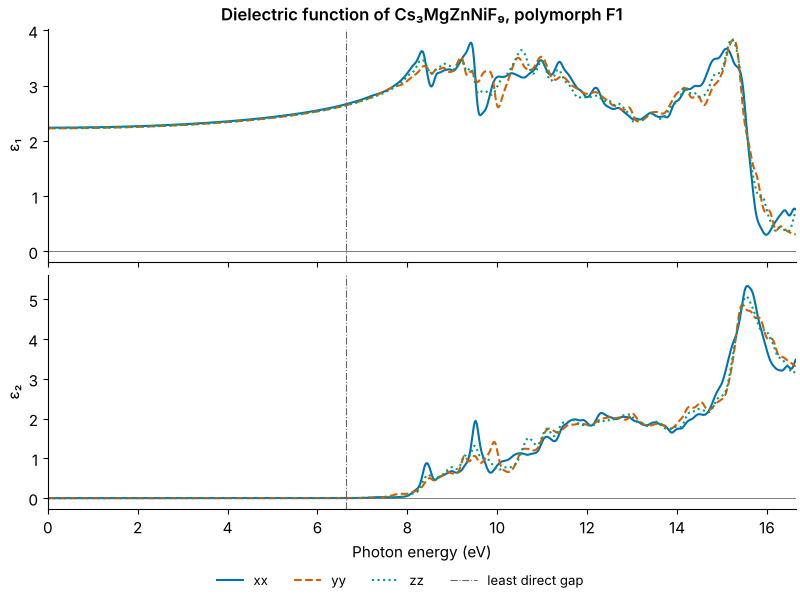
Ordering S5 (P21/m). The real (top) and imaginary (bottom) diagonal parts of the dielectric tensor from independent transitions in r²SCAN+rVV10+U, moved up by 1.20 eV to HSE06's gap, smoothed by 0.05 eV.

The table gives the tensor that results, in the axes above, each value as a mean over 0.02 eV. The complex index is n + ik = √ε, the absorption coefficient is α = 4πk/λ, and the reflectance face on is |(√ε − 1)/(√ε + 1)|². In the table n, k and α are those of the mean of the tensor's diagonal, and R is the mean over its three principal polarisations.

| Energy (eV) | ε₁ xx | ε₁ yy | ε₁ zz | ε₁ xz | ε₂ xx | ε₂ yy | ε₂ zz | ε₂ xz | n | k | α (1/µm) | R (%) |
| --- | --- | --- | --- | --- | --- | --- | --- | --- | --- | --- | --- | --- |
| 0.0 | 2.24 | 2.23 | 2.23 | -0.01 | 0.00 | 0.00 | 0.00 | 0.00 | 1.495 | 0.000 | 0.00 | 3.9 |
| 0.5 | 2.24 | 2.23 | 2.23 | -0.01 | 0.00 | 0.00 | 0.00 | 0.00 | 1.495 | 0.000 | 0.00 | 3.9 |
| 1.0 | 2.25 | 2.24 | 2.24 | -0.01 | 0.00 | 0.00 | 0.00 | 0.00 | 1.497 | 0.000 | 0.00 | 4.0 |
| 1.5 | 2.26 | 2.24 | 2.25 | -0.01 | 0.00 | 0.00 | 0.00 | 0.00 | 1.499 | 0.000 | 0.00 | 4.0 |
| 2.0 | 2.27 | 2.25 | 2.26 | -0.01 | 0.00 | 0.00 | 0.00 | 0.00 | 1.503 | 0.000 | 0.00 | 4.0 |
| 2.5 | 2.28 | 2.27 | 2.27 | -0.01 | 0.00 | 0.00 | 0.00 | 0.00 | 1.508 | 0.000 | 0.00 | 4.1 |
| 3.0 | 2.30 | 2.29 | 2.29 | -0.01 | 0.00 | 0.00 | 0.00 | 0.00 | 1.515 | 0.000 | 0.00 | 4.2 |
| 3.5 | 2.33 | 2.31 | 2.32 | -0.01 | 0.00 | 0.00 | 0.00 | 0.00 | 1.523 | 0.000 | 0.00 | 4.3 |
| 4.0 | 2.36 | 2.34 | 2.34 | -0.01 | 0.00 | 0.00 | 0.00 | 0.00 | 1.532 | 0.000 | 0.00 | 4.4 |
| 4.5 | 2.39 | 2.38 | 2.38 | -0.01 | 0.00 | 0.00 | 0.00 | 0.00 | 1.543 | 0.000 | 0.00 | 4.6 |
| 5.0 | 2.43 | 2.42 | 2.42 | -0.01 | 0.00 | 0.00 | 0.00 | 0.00 | 1.557 | 0.000 | 0.00 | 4.7 |
| 5.5 | 2.49 | 2.47 | 2.47 | -0.02 | 0.00 | 0.00 | 0.00 | 0.00 | 1.574 | 0.000 | 0.00 | 5.0 |
| 5.7 | 2.51 | 2.49 | 2.50 | -0.02 | 0.00 | 0.00 | 0.00 | 0.00 | 1.582 | 0.000 | 0.00 | 5.1 |
| 5.8 | 2.52 | 2.51 | 2.51 | -0.02 | 0.00 | 0.00 | 0.00 | 0.00 | 1.586 | 0.000 | 0.00 | 5.1 |
| 5.9 | 2.54 | 2.52 | 2.52 | -0.02 | 0.00 | 0.00 | 0.00 | 0.00 | 1.590 | 0.000 | 0.00 | 5.2 |
| 6.0 | 2.55 | 2.53 | 2.54 | -0.02 | 0.00 | 0.00 | 0.00 | 0.00 | 1.594 | 0.000 | 0.00 | 5.2 |
| 6.1 | 2.57 | 2.55 | 2.55 | -0.02 | 0.00 | 0.00 | 0.00 | 0.00 | 1.599 | 0.000 | 0.00 | 5.3 |
| 6.2 | 2.58 | 2.57 | 2.57 | -0.02 | 0.00 | 0.00 | 0.00 | 0.00 | 1.604 | 0.000 | 0.00 | 5.4 |
| 6.3 | 2.60 | 2.58 | 2.58 | -0.02 | 0.00 | 0.00 | 0.00 | 0.00 | 1.609 | 0.000 | 0.00 | 5.4 |
| 6.4 | 2.62 | 2.60 | 2.60 | -0.02 | 0.00 | 0.00 | 0.00 | 0.00 | 1.614 | 0.000 | 0.00 | 5.5 |
| 6.5 | 2.64 | 2.62 | 2.62 | -0.02 | 0.00 | 0.00 | 0.00 | 0.00 | 1.620 | 0.000 | 0.00 | 5.6 |
| 6.6 | 2.66 | 2.64 | 2.64 | -0.02 | 0.00 | 0.00 | 0.00 | 0.00 | 1.626 | 0.000 | 0.00 | 5.7 |
| 6.7 | 2.68 | 2.66 | 2.66 | -0.03 | 0.00 | 0.00 | 0.00 | 0.00 | 1.633 | 0.000 | 0.00 | 5.8 |
| 6.8 | 2.70 | 2.68 | 2.68 | -0.03 | 0.00 | 0.00 | 0.00 | 0.00 | 1.640 | 0.001 | 0.05 | 5.9 |
| 6.9 | 2.73 | 2.71 | 2.70 | -0.03 | 0.00 | 0.00 | 0.00 | 0.00 | 1.647 | 0.000 | 0.03 | 6.0 |
| 7.0 | 2.75 | 2.73 | 2.73 | -0.03 | 0.00 | 0.01 | 0.00 | 0.00 | 1.654 | 0.001 | 0.08 | 6.1 |
| 7.1 | 2.79 | 2.76 | 2.76 | -0.04 | 0.01 | 0.01 | 0.00 | 0.00 | 1.663 | 0.002 | 0.14 | 6.2 |
| 7.2 | 2.81 | 2.79 | 2.78 | -0.04 | 0.02 | 0.01 | 0.01 | -0.01 | 1.672 | 0.004 | 0.26 | 6.3 |
| 7.3 | 2.84 | 2.82 | 2.81 | -0.04 | 0.02 | 0.01 | 0.01 | -0.01 | 1.681 | 0.005 | 0.37 | 6.4 |
| 7.4 | 2.87 | 2.86 | 2.84 | -0.04 | 0.03 | 0.02 | 0.01 | -0.01 | 1.690 | 0.006 | 0.41 | 6.6 |
| 7.5 | 2.90 | 2.91 | 2.88 | -0.04 | 0.02 | 0.03 | 0.01 | -0.01 | 1.702 | 0.007 | 0.51 | 6.7 |
| 7.6 | 2.94 | 2.94 | 2.91 | -0.04 | 0.02 | 0.05 | 0.02 | -0.01 | 1.712 | 0.009 | 0.68 | 6.9 |
| 7.7 | 3.00 | 2.99 | 2.96 | -0.05 | 0.02 | 0.08 | 0.02 | -0.01 | 1.727 | 0.011 | 0.88 | 7.1 |
| 7.8 | 3.05 | 3.00 | 3.01 | -0.05 | 0.03 | 0.12 | 0.03 | -0.01 | 1.739 | 0.016 | 1.29 | 7.3 |
| 7.9 | 3.13 | 3.03 | 3.08 | -0.07 | 0.03 | 0.11 | 0.03 | -0.02 | 1.754 | 0.016 | 1.28 | 7.5 |
| 8.0 | 3.22 | 3.08 | 3.17 | -0.07 | 0.05 | 0.10 | 0.04 | -0.03 | 1.778 | 0.017 | 1.40 | 7.8 |
| 8.1 | 3.34 | 3.15 | 3.22 | -0.07 | 0.11 | 0.13 | 0.12 | -0.06 | 1.799 | 0.035 | 2.84 | 8.2 |
| 8.2 | 3.37 | 3.21 | 3.33 | -0.11 | 0.19 | 0.19 | 0.10 | -0.01 | 1.818 | 0.044 | 3.66 | 8.5 |
| 8.3 | 3.63 | 3.31 | 3.52 | -0.20 | 0.28 | 0.21 | 0.29 | -0.13 | 1.868 | 0.070 | 5.90 | 9.2 |
| 8.4 | 3.44 | 3.35 | 3.39 | -0.04 | 1.06 | 0.43 | 0.62 | -0.31 | 1.852 | 0.189 | 16.13 | 9.4 |
| 8.5 | 3.00 | 3.24 | 3.15 | 0.14 | 0.78 | 0.62 | 0.65 | -0.14 | 1.779 | 0.192 | 16.54 | 8.3 |
| 8.6 | 3.14 | 3.29 | 3.29 | 0.06 | 0.34 | 0.40 | 0.44 | -0.03 | 1.804 | 0.109 | 9.47 | 8.4 |
| 8.7 | 3.20 | 3.28 | 3.32 | 0.04 | 0.63 | 0.58 | 0.54 | -0.11 | 1.814 | 0.161 | 14.22 | 8.7 |
| 8.8 | 3.31 | 3.39 | 3.46 | 0.05 | 0.58 | 0.57 | 0.57 | -0.05 | 1.846 | 0.155 | 13.87 | 9.1 |
| 8.9 | 3.28 | 3.21 | 3.33 | 0.00 | 0.61 | 0.67 | 0.64 | -0.04 | 1.817 | 0.175 | 15.79 | 8.8 |
| 9.0 | 3.22 | 3.24 | 3.31 | 0.05 | 0.70 | 0.61 | 0.85 | -0.09 | 1.815 | 0.199 | 18.11 | 8.9 |
| 9.1 | 3.35 | 3.40 | 3.34 | 0.06 | 0.61 | 0.59 | 0.72 | -0.02 | 1.843 | 0.173 | 15.99 | 9.1 |
| 9.2 | 3.43 | 3.60 | 3.51 | 0.06 | 0.62 | 0.74 | 0.81 | -0.01 | 1.884 | 0.192 | 17.91 | 9.8 |
| 9.3 | 3.50 | 2.97 | 3.06 | -0.16 | 0.87 | 1.10 | 1.10 | 0.11 | 1.805 | 0.284 | 26.73 | 9.2 |
| 9.4 | 3.79 | 3.35 | 3.33 | -0.21 | 1.08 | 0.94 | 1.16 | -0.19 | 1.889 | 0.280 | 26.71 | 10.3 |
| 9.5 | 3.49 | 3.14 | 3.03 | -0.05 | 2.47 | 1.17 | 1.52 | -0.57 | 1.853 | 0.464 | 44.64 | 11.4 |
| 9.6 | 2.36 | 3.05 | 2.87 | 0.22 | 1.26 | 0.84 | 1.01 | -0.24 | 1.688 | 0.307 | 29.87 | 8.0 |
| 9.7 | 2.50 | 3.27 | 2.94 | 0.30 | 1.04 | 0.96 | 1.04 | -0.25 | 1.729 | 0.293 | 28.78 | 8.3 |
| 9.8 | 2.69 | 3.28 | 2.92 | 0.34 | 0.65 | 1.10 | 0.96 | -0.08 | 1.740 | 0.259 | 25.70 | 8.1 |
| 9.9 | 3.06 | 3.31 | 2.83 | 0.30 | 0.65 | 1.38 | 0.81 | 0.02 | 1.772 | 0.268 | 26.87 | 8.6 |
| 10.0 | 3.18 | 2.46 | 3.00 | 0.24 | 0.83 | 1.22 | 0.69 | 0.08 | 1.718 | 0.266 | 26.93 | 8.0 |
| 10.1 | 3.15 | 2.81 | 3.14 | 0.18 | 0.93 | 0.75 | 0.71 | 0.09 | 1.756 | 0.227 | 23.23 | 8.1 |
| 10.2 | 3.16 | 3.00 | 3.16 | 0.13 | 0.95 | 0.66 | 0.77 | 0.04 | 1.776 | 0.223 | 23.09 | 8.4 |
| 10.3 | 3.24 | 3.24 | 3.31 | 0.21 | 1.01 | 0.66 | 0.77 | 0.05 | 1.821 | 0.223 | 23.33 | 9.0 |
| 10.4 | 3.21 | 3.48 | 3.46 | 0.21 | 1.10 | 0.84 | 0.84 | 0.14 | 1.855 | 0.249 | 26.29 | 9.7 |
| 10.5 | 3.16 | 3.54 | 3.66 | 0.18 | 1.14 | 1.13 | 1.04 | 0.18 | 1.881 | 0.293 | 31.18 | 10.3 |
| 10.6 | 3.12 | 3.30 | 3.61 | 0.11 | 1.12 | 1.23 | 1.37 | 0.25 | 1.859 | 0.334 | 35.91 | 10.2 |
| 10.7 | 3.21 | 3.26 | 3.34 | 0.00 | 1.09 | 1.27 | 1.58 | 0.26 | 1.843 | 0.357 | 38.67 | 10.3 |
| 10.8 | 3.24 | 3.29 | 3.18 | -0.04 | 1.14 | 1.23 | 1.40 | 0.18 | 1.832 | 0.343 | 37.54 | 10.0 |
| 10.9 | 3.39 | 3.47 | 3.31 | -0.02 | 1.14 | 1.25 | 1.30 | 0.16 | 1.871 | 0.329 | 36.35 | 10.4 |
| 11.0 | 3.51 | 3.56 | 3.52 | -0.03 | 1.45 | 1.52 | 1.54 | 0.21 | 1.919 | 0.392 | 43.68 | 11.5 |
| 11.1 | 3.26 | 3.37 | 3.23 | -0.14 | 1.55 | 1.73 | 1.77 | 0.17 | 1.868 | 0.451 | 50.76 | 11.4 |
| 11.2 | 3.17 | 3.15 | 3.01 | -0.14 | 1.48 | 1.73 | 1.59 | 0.08 | 1.817 | 0.440 | 50.00 | 10.6 |
| 11.3 | 3.32 | 3.08 | 3.27 | -0.17 | 1.39 | 1.67 | 1.54 | 0.09 | 1.844 | 0.416 | 47.66 | 10.8 |
| 11.4 | 3.53 | 3.20 | 3.30 | -0.16 | 1.68 | 1.68 | 1.85 | -0.03 | 1.886 | 0.461 | 53.28 | 11.7 |
| 11.5 | 3.25 | 3.16 | 3.05 | -0.01 | 1.85 | 1.76 | 1.89 | -0.04 | 1.844 | 0.497 | 57.87 | 11.5 |
| 11.6 | 3.20 | 3.04 | 3.02 | -0.02 | 1.95 | 1.86 | 1.94 | 0.02 | 1.833 | 0.522 | 61.35 | 11.6 |
| 11.7 | 3.06 | 2.98 | 2.88 | -0.05 | 1.98 | 1.85 | 1.97 | 0.07 | 1.805 | 0.536 | 63.59 | 11.5 |
| 11.8 | 2.90 | 2.94 | 2.74 | -0.18 | 1.96 | 1.89 | 1.87 | 0.03 | 1.775 | 0.538 | 64.34 | 11.2 |
| 11.9 | 2.91 | 2.90 | 2.81 | -0.08 | 2.00 | 1.87 | 1.85 | -0.12 | 1.778 | 0.536 | 64.66 | 11.1 |
| 12.0 | 2.77 | 2.85 | 2.77 | 0.03 | 1.89 | 1.83 | 1.85 | -0.03 | 1.754 | 0.529 | 64.35 | 10.8 |
| 12.1 | 2.88 | 2.87 | 2.82 | 0.00 | 1.78 | 1.84 | 1.82 | 0.02 | 1.766 | 0.514 | 62.99 | 10.7 |
| 12.2 | 2.99 | 2.89 | 2.82 | -0.07 | 1.95 | 1.91 | 1.84 | -0.03 | 1.784 | 0.531 | 65.69 | 11.2 |
| 12.3 | 2.81 | 2.82 | 2.76 | 0.02 | 2.19 | 1.99 | 1.97 | -0.05 | 1.770 | 0.579 | 72.19 | 11.6 |
| 12.4 | 2.65 | 2.76 | 2.70 | 0.01 | 2.09 | 2.01 | 1.92 | 0.07 | 1.742 | 0.576 | 72.34 | 11.2 |
| 12.5 | 2.60 | 2.72 | 2.78 | -0.07 | 2.02 | 2.05 | 1.99 | 0.10 | 1.743 | 0.580 | 73.46 | 11.3 |
| 12.6 | 2.54 | 2.61 | 2.61 | -0.09 | 1.97 | 1.98 | 1.93 | -0.04 | 1.708 | 0.573 | 73.20 | 10.8 |
| 12.7 | 2.60 | 2.61 | 2.69 | -0.04 | 2.01 | 2.04 | 2.01 | -0.03 | 1.724 | 0.585 | 75.36 | 11.2 |
| 12.8 | 2.53 | 2.55 | 2.60 | -0.07 | 2.05 | 1.98 | 2.10 | -0.04 | 1.708 | 0.599 | 77.67 | 11.2 |
| 12.9 | 2.49 | 2.62 | 2.54 | 0.07 | 2.04 | 1.94 | 2.09 | -0.05 | 1.703 | 0.594 | 77.71 | 11.1 |
| 13.0 | 2.36 | 2.53 | 2.34 | -0.04 | 2.00 | 2.19 | 2.12 | 0.06 | 1.675 | 0.628 | 82.72 | 11.3 |
| 13.1 | 2.45 | 2.33 | 2.39 | -0.06 | 1.94 | 1.99 | 1.90 | -0.06 | 1.654 | 0.587 | 77.87 | 10.4 |
| 13.2 | 2.37 | 2.36 | 2.40 | -0.02 | 1.85 | 1.90 | 1.91 | -0.01 | 1.644 | 0.574 | 76.78 | 10.2 |
| 13.3 | 2.43 | 2.41 | 2.40 | -0.02 | 1.85 | 1.84 | 1.81 | -0.06 | 1.650 | 0.556 | 74.89 | 10.0 |
| 13.4 | 2.55 | 2.50 | 2.55 | 0.02 | 1.86 | 1.81 | 1.86 | -0.04 | 1.682 | 0.548 | 74.39 | 10.2 |
| 13.5 | 2.46 | 2.53 | 2.48 | 0.05 | 1.91 | 1.86 | 1.95 | -0.01 | 1.677 | 0.569 | 77.90 | 10.5 |
| 13.6 | 2.42 | 2.54 | 2.40 | 0.01 | 1.89 | 1.89 | 1.89 | 0.03 | 1.666 | 0.568 | 78.25 | 10.3 |
| 13.7 | 2.48 | 2.48 | 2.43 | -0.02 | 1.85 | 1.83 | 1.79 | -0.01 | 1.662 | 0.548 | 76.09 | 10.0 |
| 13.8 | 2.38 | 2.59 | 2.56 | 0.02 | 1.75 | 1.71 | 1.70 | -0.01 | 1.667 | 0.517 | 72.26 | 9.7 |
| 13.9 | 2.62 | 2.72 | 2.66 | 0.03 | 1.60 | 1.74 | 1.72 | 0.01 | 1.706 | 0.495 | 69.72 | 9.8 |
| 14.0 | 2.71 | 2.87 | 2.63 | -0.01 | 1.80 | 1.87 | 1.80 | 0.04 | 1.735 | 0.526 | 74.59 | 10.5 |
| 14.1 | 2.79 | 2.89 | 2.83 | -0.02 | 1.74 | 1.98 | 1.77 | 0.01 | 1.762 | 0.519 | 74.17 | 10.8 |
| 14.2 | 2.95 | 2.97 | 3.03 | -0.01 | 1.91 | 2.24 | 2.06 | 0.02 | 1.819 | 0.569 | 81.95 | 12.0 |
| 14.3 | 2.92 | 2.73 | 2.80 | 0.01 | 1.98 | 2.34 | 2.16 | 0.03 | 1.784 | 0.605 | 87.69 | 12.1 |
| 14.4 | 3.04 | 2.84 | 2.95 | 0.03 | 2.07 | 2.26 | 2.23 | 0.12 | 1.817 | 0.602 | 87.81 | 12.4 |
| 14.5 | 3.00 | 2.86 | 2.79 | -0.07 | 2.10 | 2.37 | 2.20 | 0.13 | 1.806 | 0.616 | 90.47 | 12.5 |
| 14.6 | 3.08 | 2.57 | 2.82 | -0.15 | 2.08 | 2.34 | 2.20 | 0.04 | 1.790 | 0.616 | 91.22 | 12.4 |
| 14.7 | 3.30 | 2.78 | 2.91 | -0.11 | 2.15 | 2.21 | 2.12 | 0.00 | 1.830 | 0.590 | 87.95 | 12.4 |
| 14.8 | 3.49 | 3.01 | 3.19 | -0.18 | 2.46 | 2.30 | 2.28 | -0.02 | 1.900 | 0.618 | 92.69 | 13.6 |
| 14.9 | 3.46 | 3.03 | 3.22 | -0.17 | 2.73 | 2.44 | 2.54 | -0.13 | 1.919 | 0.669 | 101.06 | 14.4 |
| 15.0 | 3.58 | 3.21 | 3.25 | -0.04 | 2.86 | 2.56 | 2.58 | -0.20 | 1.953 | 0.682 | 103.72 | 14.9 |
| 15.1 | 3.72 | 3.58 | 3.59 | -0.07 | 3.31 | 2.61 | 2.66 | -0.11 | 2.031 | 0.705 | 107.89 | 16.1 |
| 15.2 | 3.61 | 3.81 | 3.94 | 0.01 | 3.73 | 3.16 | 3.28 | -0.27 | 2.105 | 0.804 | 123.89 | 18.2 |
| 15.3 | 3.34 | 3.88 | 3.75 | 0.27 | 3.96 | 3.89 | 3.90 | -0.24 | 2.123 | 0.922 | 143.01 | 20.0 |
| 15.4 | 3.28 | 3.25 | 3.29 | 0.22 | 4.49 | 4.88 | 4.69 | 0.18 | 2.120 | 1.105 | 172.54 | 22.6 |
| 15.5 | 2.82 | 2.21 | 2.65 | -0.23 | 5.28 | 4.81 | 5.11 | -0.09 | 2.029 | 1.248 | 196.08 | 24.4 |
| 15.6 | 1.81 | 2.03 | 1.77 | 0.18 | 5.30 | 4.71 | 5.05 | -0.34 | 1.901 | 1.320 | 208.75 | 25.1 |
| 15.7 | 0.97 | 1.40 | 1.30 | 0.21 | 5.14 | 4.54 | 4.84 | 0.16 | 1.763 | 1.373 | 218.53 | 25.9 |
| 15.8 | 0.49 | 1.34 | 0.96 | 0.08 | 4.53 | 4.66 | 4.49 | -0.09 | 1.671 | 1.364 | 218.50 | 25.8 |
| 15.9 | 0.32 | 0.76 | 1.10 | 0.32 | 4.17 | 4.47 | 4.19 | 0.04 | 1.590 | 1.344 | 216.59 | 25.5 |
| 16.0 | 0.24 | 0.72 | 0.69 | 0.24 | 3.64 | 3.89 | 4.23 | 0.25 | 1.502 | 1.306 | 211.76 | 24.7 |
| 16.1 | 0.40 | 0.71 | 0.55 | 0.13 | 3.34 | 4.03 | 3.91 | 0.24 | 1.476 | 1.274 | 207.91 | 23.9 |
| 16.2 | 0.51 | 0.25 | 0.27 | -0.09 | 3.27 | 3.73 | 3.62 | 0.33 | 1.397 | 1.268 | 208.24 | 23.9 |
| 16.3 | 0.61 | 0.50 | 0.47 | -0.16 | 3.25 | 3.51 | 3.55 | 0.20 | 1.414 | 1.215 | 200.71 | 22.5 |
| 16.4 | 0.87 | 0.41 | 0.42 | -0.15 | 3.22 | 3.44 | 3.33 | 0.21 | 1.404 | 1.185 | 197.05 | 21.9 |
| 16.5 | 0.56 | 0.38 | 0.32 | -0.29 | 3.34 | 3.37 | 3.24 | 0.12 | 1.371 | 1.209 | 202.15 | 22.6 |
| 16.6 | 0.90 | 0.25 | 0.62 | -0.28 | 3.37 | 3.31 | 3.08 | -0.10 | 1.396 | 1.165 | 195.95 | 21.5 |
| 17.0 | 0.11 | 0.04 | -0.18 | -0.18 | 3.06 | 2.84 | 3.07 | -0.11 | 1.220 | 1.224 | 210.98 | 24.2 |
| 17.5 | -0.14 | -0.30 | -0.19 | -0.04 | 2.45 | 2.29 | 2.42 | -0.15 | 1.046 | 1.141 | 202.46 | 23.8 |
| 18.0 | -0.10 | 0.07 | -0.11 | 0.08 | 2.53 | 2.43 | 2.24 | -0.15 | 1.085 | 1.106 | 201.74 | 22.1 |
| 18.5 | -0.33 | -0.14 | -0.24 | 0.20 | 2.07 | 2.37 | 2.31 | 0.12 | 1.007 | 1.117 | 209.50 | 23.9 |
| 19.0 | -0.40 | -0.43 | -0.41 | -0.06 | 1.75 | 1.87 | 1.98 | 0.18 | 0.866 | 1.078 | 207.65 | 25.4 |
| 19.5 | -0.41 | -0.60 | -0.49 | -0.07 | 1.73 | 1.61 | 1.62 | -0.12 | 0.783 | 1.055 | 208.55 | 27.2 |
| 20.0 | -0.36 | -0.32 | -0.28 | 0.07 | 1.35 | 1.31 | 1.33 | -0.03 | 0.723 | 0.920 | 186.42 | 24.2 |
| 20.5 | -0.23 | -0.29 | -0.29 | 0.01 | 1.31 | 1.35 | 1.26 | 0.05 | 0.730 | 0.895 | 185.97 | 23.1 |
| 21.0 | -0.27 | -0.37 | -0.38 | -0.05 | 1.03 | 1.06 | 1.09 | 0.00 | 0.623 | 0.853 | 181.49 | 25.9 |
| 21.5 | -0.23 | -0.26 | -0.22 | -0.01 | 0.90 | 0.93 | 0.88 | -0.03 | 0.589 | 0.767 | 167.14 | 24.3 |
| 22.0 | -0.21 | -0.24 | -0.21 | 0.00 | 0.72 | 0.74 | 0.79 | 0.03 | 0.530 | 0.708 | 157.82 | 25.4 |
| 22.5 | 0.01 | 0.02 | 0.02 | -0.04 | 0.67 | 0.63 | 0.65 | 0.00 | 0.579 | 0.564 | 128.54 | 17.6 |
| 23.0 | 0.08 | 0.07 | 0.05 | -0.01 | 0.72 | 0.58 | 0.63 | -0.02 | 0.597 | 0.538 | 125.38 | 16.0 |
| 23.5 | 0.15 | 0.07 | 0.13 | -0.03 | 0.70 | 0.59 | 0.62 | -0.02 | 0.618 | 0.515 | 122.70 | 14.4 |
| 24.0 | 0.24 | 0.18 | 0.24 | 0.01 | 0.70 | 0.70 | 0.68 | 0.02 | 0.688 | 0.504 | 122.69 | 11.4 |
| 24.5 | 0.12 | 0.22 | 0.18 | 0.00 | 0.70 | 0.72 | 0.68 | 0.00 | 0.668 | 0.525 | 130.41 | 12.7 |
| 25.0 | 0.10 | 0.13 | 0.06 | 0.01 | 0.84 | 0.70 | 0.73 | -0.05 | 0.657 | 0.578 | 146.39 | 14.7 |

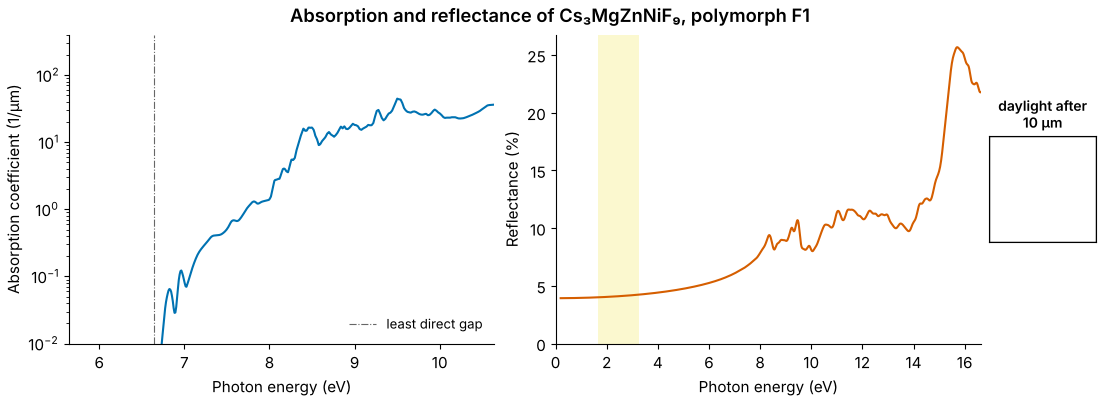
Ordering S5 (P21/m). The absorption coefficient of the mean permittivity (left), and the reflectance face on as a mean over polarisations, smoothed by 0.05 eV (middle), moved up by 1.20 eV to HSE06's gap. Yellow marks the visible range. The square is the colour of daylight after 10 µm of the crystal, with no loss to reflection.

Daylight that has passed 10 µm of the crystal has the CIELAB coordinates L* 100, a* 0, b* 0, which is colourless. With no shift it has L* 100, a* 0, b* 0, which is colourless. Daylight and the eye are the CIE's standards, D65 and the observer of 1931.

These are the most prominent peaks of the mean ε₂ between bands below 17 eV, after smoothing by 0.1 eV. The shares are those of the transitions within 0.25 eV of each, by the shells on which they start and end.

| Energy (eV) | ε₂ | Largest shares |
| --- | --- | --- |
| 9.50 | 1.25 | F p → Ni d 33%, F p → Zn s 17% and F p → F p 11% |
| 15.56 | 4.94 | Cs p → Cs d 36% and F p → Cs d 18% |

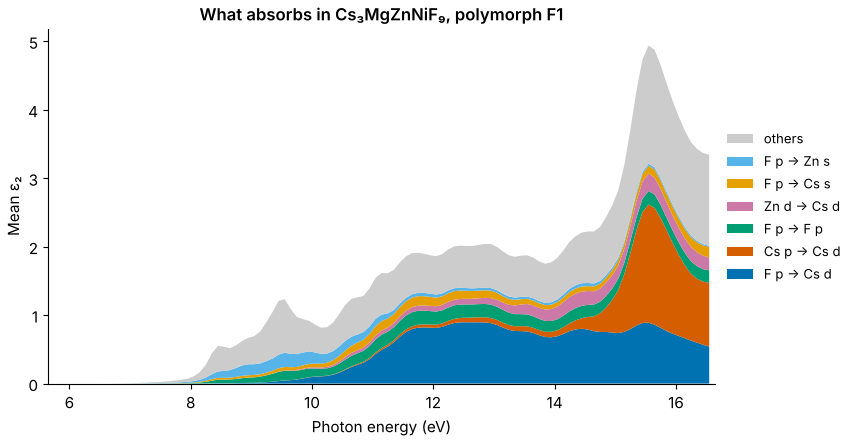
Ordering S5 (P21/m). The mean ε₂, moved up by 1.20 eV to HSE06's gap, smoothed by 0.1 eV and split by the shells on which its transitions start and end. The shares are those at the coarser mesh's points, by the states' weights in the atoms' spheres.

#### Energy loss and films

A fast electron loses energy in proportion to −Im(1/ε), which peaks at a plasmon, where ε₁ passes through zero. A peak at which ε₁ stays far from zero comes from transitions between bands, and the main plasmon can lie above the range shown. Local fields, which are left out, move such peaks, and transitions above 30 eV count here only by their static part.

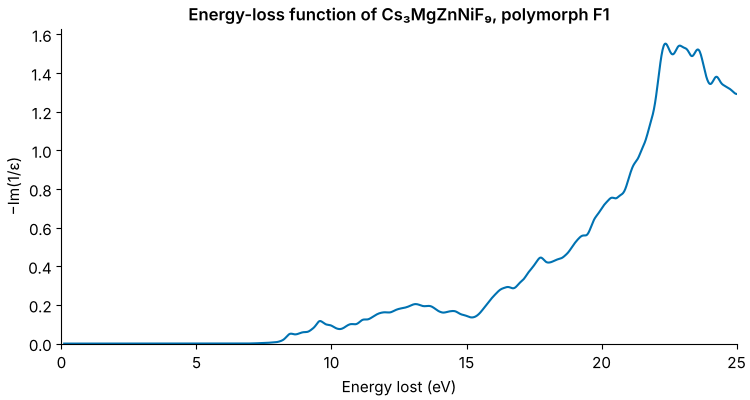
Ordering S5 (P21/m). The loss function of the mean permittivity, as fast electrons would see it at small angles, moved up by 1.20 eV to HSE06's gap, smoothed by 0.1 eV.

| Peak (eV) | −Im(1/ε) | ε₁ there | ε₂ there |
| --- | --- | --- | --- |
| 22.36 | 1.55 | -0.04 | 0.63 |

A free-standing film of thickness d passes the share |(1 − r²) e^(iδ) / (1 − r² e^(2iδ))|² of the light, with r = (√ε − 1)/(√ε + 1) and δ = 2π √ε d/λ. The table gives it in %, for the mean permittivity.

| Wavelength (nm) | 50 nm | 200 nm | 1000 nm |
| --- | --- | --- | --- |
| 193 | 94.4 | 83.6 | 88.5 |
| 248 | 84.9 | 82.7 | 83.2 |
| 355 | 84.9 | 89.8 | 85.0 |
| 405 | 86.5 | 84.5 | 84.6 |
| 486 | 89.1 | 92.2 | 93.7 |
| 589 | 91.7 | 99.9 | 98.1 |
| 656 | 92.9 | 98.8 | 85.9 |
| 1064 | 96.9 | 85.8 | 95.1 |
| 1550 | 98.5 | 86.9 | 99.2 |
| 2500 | 99.4 | 92.6 | 94.6 |

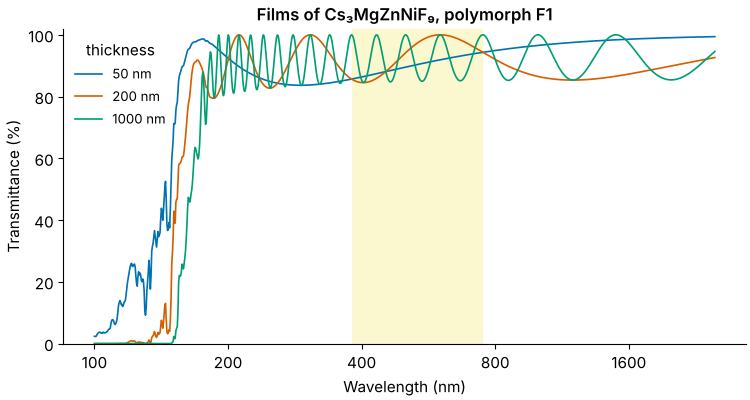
Ordering S5 (P21/m). The transmittance of free-standing films of fine grains, with their interference fringes, moved up by 1.20 eV to HSE06's gap. Yellow marks the visible range.

#### Refractive index

Under the gap the principal indices are the roots of the tensor's eigenvalues, and the birefringence is the greatest less the least. The lattice's part, which lowers the index in the infrared, is left out.

| Wavelength (nm) | Least | Middle | Greatest | Mean | Birefringence |
| --- | --- | --- | --- | --- | --- |
| 193 | 1.610 | 1.614 | 1.624 | 1.616 | 0.014 |
| 248 | 1.554 | 1.555 | 1.563 | 1.557 | 0.009 |
| 355 | 1.519 | 1.521 | 1.527 | 1.522 | 0.008 |
| 405 | 1.513 | 1.514 | 1.520 | 1.516 | 0.007 |
| 486 | 1.506 | 1.507 | 1.513 | 1.509 | 0.007 |
| 589 | 1.502 | 1.503 | 1.508 | 1.504 | 0.007 |
| 656 | 1.500 | 1.501 | 1.506 | 1.502 | 0.007 |
| 1064 | 1.495 | 1.496 | 1.502 | 1.497 | 0.007 |
| 1550 | 1.494 | 1.494 | 1.500 | 1.496 | 0.006 |
| 2500 | 1.493 | 1.494 | 1.499 | 1.495 | 0.006 |
| 5000 | 1.492 | 1.493 | 1.499 | 1.495 | 0.006 |

The Abbe number is (n₅₈₉ − 1)/(n₄₈₆ − n₆₅₆) = 0.5042/0.00658 = 77. Infrared phonons and excitons, which are missing, would both lower it.

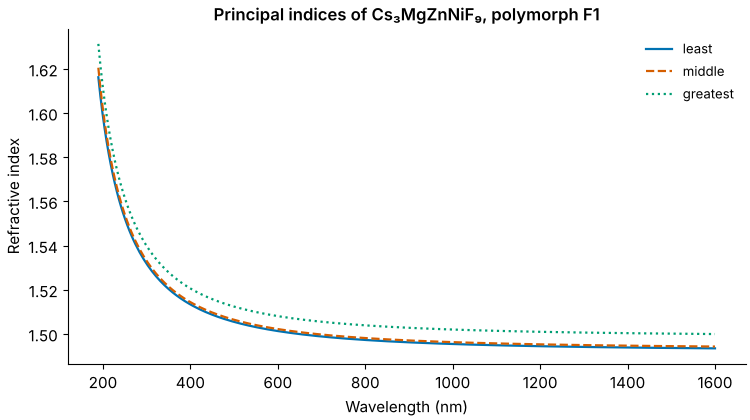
Ordering S5 (P21/m). The three principal refractive indices where the crystal doesn't absorb by direct transitions, moved up by 1.20 eV to HSE06's gap. The lattice's part is left out.

Up to 4.98 eV the mean permittivity fits Sellmeier's form n² = 1.3654 + 0.8686 λ²/(λ² − 0.01108), with λ in µm, and misses by 4.6e-05 as a root mean square. From it come the group index, n − λ dn/dλ, and the dispersion of the group velocity, λ³/(2πc²) d²n/dλ². The lattice's part, which turns the dispersion negative in the infrared, is left out.

| Wavelength (nm) | Index | Group index | Dispersion (fs²/mm) |
| --- | --- | --- | --- |
| 355 | 1.522 | 1.583 | 127 |
| 405 | 1.516 | 1.560 | 104 |
| 486 | 1.509 | 1.539 | 81 |
| 589 | 1.504 | 1.524 | 64 |
| 656 | 1.502 | 1.518 | 56 |
| 1064 | 1.498 | 1.503 | 33 |
| 1550 | 1.496 | 1.499 | 22 |
| 2500 | 1.495 | 1.496 | 14 |

#### Error bars

Each value was found again from the coarser mesh's spectrum, and with the gap raised by its own error bar. Its error bar is the root of the sum of the two changes' squares. That covers the sampling of the Brillouin zone alone. The last column has each value with r²SCAN+rVV10+U's own gap, and so shows how much it hangs on the functional. Neither covers excitons, local fields or the lattice's motion.

|  | Finer mesh | Coarser mesh | Gap raised by its error bar | ± | With no shift |
| --- | --- | --- | --- | --- | --- |
| Mean electronic permittivity after the shift | 2.234 | 2.238 | 2.234 | 0.004 | 2.346 |
| Least principal permittivity | 2.227 | 2.231 | 2.226 | 0.004 | 2.337 |
| Greatest principal permittivity | 2.246 | 2.251 | 2.246 | 0.005 | 2.360 |
| Mean index at 589 nm | 1.5042 | 1.5057 | 1.5041 | 0.0015 | 1.5444 |
| Birefringence at 589 nm without local fields | 0.0068 | 0.0070 | 0.0068 | 0.0002 | 0.0078 |
| Abbe number | 76.6 | 76.6 | 76.7 | 0.0 | 61.3 |
| Energy at which absorption first reaches 1 per µm (eV) | 7.728 | 7.628 | 7.731 | 0.100 | 6.580 |
| Absorption 0.5 eV above the least direct gap (1/µm) | 0.20 | 0.13 | 0.20 | 0.06 | 0.16 |
| Absorption 1 eV above the least direct gap (1/µm) | 0.70 | 1.06 | 0.70 | 0.36 | 0.58 |
| Reflectance at 589 nm (%) | 4.05 | 4.07 | 4.05 | 0.02 | 4.58 |

The error bar of HSE06's gaps is the 0.0036 eV between its two meshes, and covers the mesh alone.

### Ordering F1-200 (P1)

#### Set-up

The cell has 60 atoms, and these vectors in Å, which fix the axes x, y and z and all fractional coordinates: a₁ = (8.1729, -0.0006, 0.0026); a₂ = (2.2773, 10.3194, 0.0003); a₃ = (3.6212, 1.0044, 11.2754). The ground state is that of r²SCAN+rVV10 in VASP, at 600 eV on a 3×3×2 mesh, with 488 valence electrons. A Hubbard U − J of 2.6 eV on the d shell of Ni is added, as calculated in VASP for this composition, chosen within the range tried to match HSE06's moment, and the structure is kept as it was relaxed, without a U and with the relaxation's own spins. The spins are parallel, as in the relaxation, which need not be the lowest order.

```
       N       E                     dE             d eps       ncg     rms          rms(c)
DAV:   1     0.117035563294E+05    0.11704E+05   -0.20124E+05 18435   0.296E+03
DAV:   2     0.348509773322E+04   -0.82185E+04   -0.74767E+04 20160   0.114E+03
DAV:   3     0.904843229838E+02   -0.33946E+04   -0.31873E+04 24615   0.710E+02
DAV:   4    -0.773220897766E+03   -0.86371E+03   -0.83308E+03 25200   0.373E+02
DAV:   5    -0.869213888668E+03   -0.95993E+02   -0.93050E+02 24990   0.146E+02
DAV:   6    -0.880975422365E+03   -0.11762E+02   -0.11238E+02 25200   0.695E+01    0.672E+01
DAV:   7    -0.705505368310E+03    0.17547E+03   -0.35622E+02 23565   0.166E+02    0.591E+01
DAV:   8    -0.695728363057E+03    0.97770E+01   -0.57472E+01 24360   0.146E+02    0.439E+01
DAV:   9    -0.691254970505E+03    0.44734E+01   -0.14608E+01 23850   0.931E+01    0.194E+01
DAV:  10    -0.692088982483E+03   -0.83401E+00   -0.81860E+00 24435   0.539E+01    0.134E+01
DAV:  11    -0.692425362804E+03   -0.33638E+00   -0.71004E+00 22575   0.537E+01    0.799E+00
DAV:  12    -0.693412318002E+03   -0.98696E+00   -0.64485E+00 25200   0.215E+01    0.493E+00
DAV:  13    -0.693446098675E+03   -0.33781E-01   -0.13302E+00 24675   0.144E+01    0.295E+00
DAV:  14    -0.693554936112E+03   -0.10884E+00   -0.23845E-01 23355   0.138E+01    0.116E+00
DAV:  15    -0.693565931637E+03   -0.10996E-01   -0.10703E-01 24975   0.599E+00    0.829E-01
DAV:  16    -0.693565744490E+03    0.18715E-03   -0.23063E-02 23640   0.240E+00    0.507E-01
DAV:  17    -0.693567251411E+03   -0.15069E-02   -0.97940E-03 24435   0.212E+00    0.291E-01
DAV:  18    -0.693567169690E+03    0.81721E-04   -0.24620E-03 24255   0.637E-01    0.126E-01
DAV:  19    -0.693566985142E+03    0.18455E-03   -0.77421E-04 22650   0.427E-01    0.741E-02
DAV:  20    -0.693566811759E+03    0.17338E-03   -0.12944E-04 14880   0.364E-01    0.321E-02
DAV:  21    -0.693566811802E+03   -0.43372E-07   -0.23781E-04 20535   0.185E-01    0.207E-02
DAV:  22    -0.693566809960E+03    0.18425E-05   -0.15693E-05 11070   0.806E-02
   1 F= -.69356681E+03 E0= -.69356681E+03  d E =-.156690E-12  mag=     8.0002
```

Its density was then held while many empty bands were found on other meshes. ε₂ is the sum of the squared dipoles of all the vertical transitions at each energy, broadened by Gaussians of 0.1 eV, since tetrahedra need too much memory in so large a cell. This treats electrons and holes as independent, so it has no excitons, no local fields and no transitions that need a phonon. These are the optical run's main settings.

```
ENCUT = 600
NBANDS = 515
ISMEAR = 0
SIGMA = 0.1
ISPIN = 2
LDAU = True
LDAUL = -1 -1 2 -1 -1
LDAUU = 0.0 0.0 2.6 0.0 0.0
METAGGA = R2SCAN
LUSE_VDW = True
BPARAM = 11.95
CPARAM = 0.0093
ICHARG = 11
LOPTICS = True
OMEGAMAX = 120
NEDOS = 12001
CSHIFT = 1e-06
```

#### Convergence

On the 1×1×1 mesh VASP's real part begins with the static tensor:

```
  frequency dependent      REAL DIELECTRIC FUNCTION (independent particle, no local field effects) density-density
     E(ev)        X           Y           Z
    0.000000    2.385665    2.354149    2.361981
```

On the 2×2×2 mesh VASP's real part begins with the static tensor:

```
  frequency dependent      REAL DIELECTRIC FUNCTION (independent particle, no local field effects) density-density
     E(ev)        X           Y           Z
    0.000000    2.358069    2.339617    2.343923
```

| Mesh | Distinct points | Bands | Complete to (eV) | Least direct gap (eV) | ε₁(0) along x | Along y | Along z | Mean |
| --- | --- | --- | --- | --- | --- | --- | --- | --- |
| 1×1×1 | 1 | 540 | 24.47 | 5.203 | 2.386 | 2.354 | 2.362 | 2.367 |
| 2×2×2 | 8 | 540 | 24.29 | 5.168 | 2.358 | 2.340 | 2.344 | 2.347 |

A run is complete up to its top band's lowest level, measured from the valence top. VASP rounds the number of bands up to suit its processors, so two meshes can have unlike numbers. The finer mesh is the one used from here on. As a check, the static limit was also summed directly from the dipoles at the mesh's points, as ε = 1 + (8π e²/V) Σ w r²/ΔE, where r² is the squared dipole as a mean over x, y and z, with e² = 14.400 eV Å, V = 950.89 Å³ and w each point's weight with its spins. That gives 2.347, against 2.347 from VASP. Up to 22 eV, where both runs are complete, this sum is 2.290 on the coarser mesh and 2.271 on the finer. The table shows how this sum and the oscillator strengths build up with the transitions' energy.

| Up to (eV) | ε₁(0) so far | Electrons' worth of strength |
| --- | --- | --- |
| 6 | 1.000 | 0.01 |
| 7 | 1.005 | 0.16 |
| 8 | 1.046 | 1.73 |
| 9 | 1.122 | 5.48 |
| 10 | 1.207 | 10.83 |
| 11 | 1.318 | 19.31 |
| 12 | 1.430 | 29.51 |
| 13 | 1.525 | 39.71 |
| 14 | 1.637 | 53.88 |
| 16 | 1.967 | 104.43 |
| 18 | 2.135 | 137.76 |
| 20 | 2.225 | 160.02 |
| 22 | 2.271 | 173.87 |
| 24 | 2.309 | 187.58 |
| 26 | 2.334 | 198.36 |
| 28 | 2.342 | 202.30 |
| 30 | 2.345 | 203.65 |
| all | 2.347 | 209.23 |

A complete set of bands would give about the cell's 488 electrons, so 279 are missing, all in transitions above 24.29 eV. One electron's strength at the energy ΔE adds (4π e² ħ²/mV)/ΔE² = 1.45 eV²/ΔE² to the static permittivity. So the permittivity here is too low, by at most 279 × 1.45/24.29² = 0.69, and by less as far as those transitions lie higher.

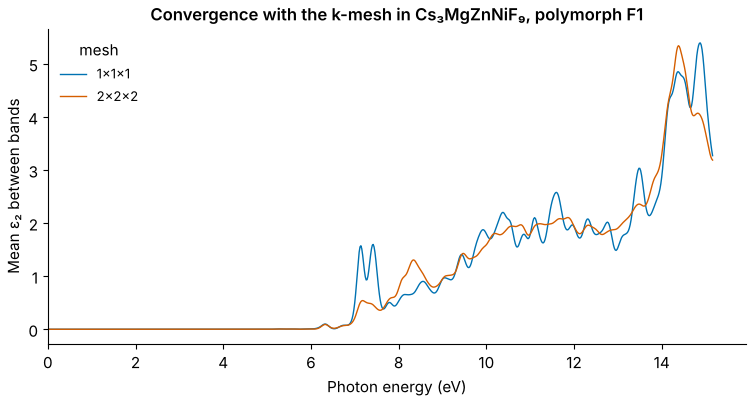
Ordering F1-200 (P1). The mean ε₂ of transitions between bands on each k-mesh, as calculated, with no shift and no further smoothing.

#### The gap

The band edges were sought on the finer mesh and in a further run at the held density, at Γ and at the points where the band edges lay without a U. These are VASP's levels in eV round the gap, where the edges and the least direct gap lie.

```
 spin component 2
 k-point     1 :       0.5000    0.0000    0.0000
  band No.  band energies     occupation
    239       0.7947      1.00000
    240       0.8090      1.00000
    241       5.9769      0.00000
    242       6.0352      0.00000
```

So r²SCAN+rVV10+U has the valence top at (0.5, 0, 0), spin 2 and the conduction bottom at (0.5, 0, 0), spin 2, and its gap is 5.9769 − 0.8090 = 5.168 eV. The least direct gap is 5.168 eV, at (0.5, 0, 0), spin 2.

A semilocal functional tends to make gaps too narrow, so the levels were calculated again in the hybrid HSE06, with no U. A gap needs fewer k-points than a spectrum does. It was run at 500 eV on a 2×2×1 mesh, with the points where the band edges lay without a U added at no weight where the mesh lacks them. r²SCAN+U was run first with the same settings and no rVV10, to give the starting orbitals and a gap to compare with.

```
 spin component 1
 k-point     1 :       0.0000    0.0000    0.0000
  band No.  band energies     occupation
    247       0.6372      1.00000
    248       0.6398      1.00000
    249       6.4878      0.00000
    250       7.5862      0.00000
 k-point     2 :       0.5000    0.0000    0.0000
  band No.  band energies     occupation
    247       0.6312      1.00000
    248       0.6353      1.00000
    249       7.2736      0.00000
    250       7.4290      0.00000
 k-point     3 :       0.0000    0.5000    0.0000
  band No.  band energies     occupation
    247       0.6379      1.00000
    248       0.6447      1.00000
    249       6.8596      0.00000
    250       7.2764      0.00000
 k-point     4 :       0.5000    0.5000    0.0000
  band No.  band energies     occupation
    247       0.6300      1.00000
    248       0.6354      1.00000
    249       7.4286      0.00000
    250       7.4780      0.00000
 k-point     5 :       0.0000    0.3333    0.0000
  band No.  band energies     occupation
    247       0.6369      1.00000
    248       0.6424      1.00000
    249       6.7256      0.00000
    250       7.4057      0.00000
 k-point     6 :       0.3333    0.0000    0.0000
  band No.  band energies     occupation
    247       0.6293      1.00000
    248       0.6392      1.00000
    249       6.9556      0.00000
    250       7.5739      0.00000
 spin component 2
 k-point     1 :       0.0000    0.0000    0.0000
  band No.  band energies     occupation
    239       0.7841      1.00000
    240       0.7894      1.00000
    241       6.0007      0.00000
    242       6.0331      0.00000
 k-point     2 :       0.5000    0.0000    0.0000
  band No.  band energies     occupation
    239       0.7948      1.00000
    240       0.8098      1.00000
    241       5.9867      0.00000
    242       6.0432      0.00000
 k-point     3 :       0.0000    0.5000    0.0000
  band No.  band energies     occupation
    239       0.7805      1.00000
    240       0.8015      1.00000
    241       6.0008      0.00000
    242       6.0325      0.00000
 k-point     4 :       0.5000    0.5000    0.0000
  band No.  band energies     occupation
    239       0.7935      1.00000
    240       0.8080      1.00000
    241       5.9884      0.00000
    242       6.0397      0.00000
 k-point     5 :       0.0000    0.3333    0.0000
  band No.  band energies     occupation
    239       0.7802      1.00000
    240       0.7994      1.00000
    241       6.0007      0.00000
    242       6.0328      0.00000
 k-point     6 :       0.3333    0.0000    0.0000
  band No.  band energies     occupation
    239       0.7910      1.00000
    240       0.8051      1.00000
    241       5.9897      0.00000
    242       6.0417      0.00000
```

Its gap is 5.9867 − 0.8098 = 5.177 eV, and its least direct gap among these few points 5.177 eV. The hybrid then took these settings and cycles.

```
ENCUT = 500
NBANDS = 260
ISPIN = 2
GGA = PE
LHFCALC = True
HFSCREEN = 0.20787
PRECFOCK = Fast
```

```
       N       E                     dE             d eps       ncg     rms          rms(c)
DAV:   1    -0.356425079394E+03   -0.35643E+03   -0.50396E+00 11180   0.488E+01    0.297E+01
DAV:   2    -0.356562480033E+03   -0.13740E+00   -0.12895E+00 12360   0.793E+00    0.369E+01
DAV:   3    -0.356567869944E+03   -0.53899E-02   -0.81588E-02 11120   0.398E+00    0.291E+01
DAV:   4    -0.356567242020E+03    0.62792E-03   -0.71163E-03  6560   0.153E+00    0.238E+01
DAV:   5    -0.356566545765E+03    0.69625E-03   -0.21993E-03  4180   0.569E-01    0.180E+01
DAV:   6    -0.356566165252E+03    0.38051E-03   -0.18032E-03  4060   0.593E-01    0.136E+01
DAV:   7    -0.356565998259E+03    0.16699E-03   -0.15966E-03  4000   0.499E-01
   1 F= -.35656600E+03 E0= -.35656600E+03  d E =-.113939E-34  mag=     8.0000
```

These are its levels at every point that was run.

```
 spin component 1
 k-point     1 :       0.0000    0.0000    0.0000
  band No.  band energies     occupation
    247      -0.2778      1.00000
    248      -0.2673      1.00000
    249       6.7912      0.00000
    250       8.0301      0.00000
 k-point     2 :       0.5000    0.0000    0.0000
  band No.  band energies     occupation
    247      -0.2825      1.00000
    248      -0.2787      1.00000
    249       7.6553      0.00000
    250       7.8302      0.00000
 k-point     3 :       0.0000    0.5000    0.0000
  band No.  band energies     occupation
    247      -0.2754      1.00000
    248      -0.2637      1.00000
    249       7.2169      0.00000
    250       7.6233      0.00000
 k-point     4 :       0.5000    0.5000    0.0000
  band No.  band energies     occupation
    247      -0.2858      1.00000
    248      -0.2794      1.00000
    249       7.8489      0.00000
    250       7.8849      0.00000
 k-point     5 :       0.0000    0.3333    0.0000
  band No.  band energies     occupation
    247      -0.2753      1.00000
    248      -0.2663      1.00000
    249       7.0557      0.00000
    250       7.7938      0.00000
 k-point     6 :       0.3333    0.0000    0.0000
  band No.  band energies     occupation
    247      -0.2831      1.00000
    248      -0.2732      1.00000
    249       7.2967      0.00000
    250       8.0076      0.00000
 spin component 2
 k-point     1 :       0.0000    0.0000    0.0000
  band No.  band energies     occupation
    239      -0.0347      1.00000
    240      -0.0310      1.00000
    241       6.2255      0.00000
    242       6.2508      0.00000
 k-point     2 :       0.5000    0.0000    0.0000
  band No.  band energies     occupation
    239      -0.0258      1.00000
    240      -0.0144      1.00000
    241       6.2111      0.00000
    242       6.2589      0.00000
 k-point     3 :       0.0000    0.5000    0.0000
  band No.  band energies     occupation
    239      -0.0386      1.00000
    240      -0.0204      1.00000
    241       6.2255      0.00000
    242       6.2492      0.00000
 k-point     4 :       0.5000    0.5000    0.0000
  band No.  band energies     occupation
    239      -0.0264      1.00000
    240      -0.0149      1.00000
    241       6.2127      0.00000
    242       6.2549      0.00000
 k-point     5 :       0.0000    0.3333    0.0000
  band No.  band energies     occupation
    239      -0.0393      1.00000
    240      -0.0224      1.00000
    241       6.2255      0.00000
    242       6.2497      0.00000
 k-point     6 :       0.3333    0.0000    0.0000
  band No.  band energies     occupation
    239      -0.0299      1.00000
    240      -0.0186      1.00000
    241       6.2143      0.00000
    242       6.2577      0.00000
```

The valence top lies at (0.5, 0, 0) in spin 2 and the conduction bottom at (0.5, 0, 0) in spin 2, so the gap is 6.2111 − (-0.0144) = 6.226 eV. Among these points the least direct gap is 6.226 eV, at (0.5, 0, 0). At the same settings the hybrid thus changes the gap by +1.049 eV. Those settings, with no rVV10, a lower cutoff and fewer points, take the gap from r²SCAN+rVV10+U's 5.168 to 5.177 eV, which no error bar here covers. Against the gap of the spectrum's own bands, HSE06's lies 6.2255 − 5.1679 = 1.0576 eV higher. Moving all their empty levels up by that puts their least direct gap at 5.168 + 1.058 = 6.23 eV.

These are the gaps within each spin, from the levels of those two runs.

| Spin | r²SCAN+U (eV) | HSE06 (eV) | Change |
| --- | --- | --- | --- |
| 1 | 5.843 | 7.055 | +1.212 |
| 2 | 5.177 | 6.226 | +1.049 |

For an error bar both were run again on a 1×1×1 mesh. First r²SCAN+U, then HSE06:

```
 spin component 2
 k-point     3 :       0.3333    0.0000    0.0000
  band No.  band energies     occupation
    239       0.7906      1.00000
    240       0.8046      1.00000
    241       5.9894      0.00000
    242       6.0416      0.00000
```

```
 spin component 2
 k-point     3 :       0.3333    0.0000    0.0000
  band No.  band energies     occupation
    239      -0.0237      1.00000
    240      -0.0129      1.00000
    241       6.2117      0.00000
    242       6.2567      0.00000
```

Here the gaps are 5.9894 − 0.8046 = 5.185 eV and 6.2117 − (-0.0129) = 6.225 eV, so the hybrid's change is +1.040 eV. HSE06's gaps on the two meshes differ by |6.2255 − 6.2246| = 0.0009 eV.

Spin–orbit coupling was left out, since without a U no p, d or f shell of arsenic or a heavier element makes up 5% of either band edge.

#### Which transitions are allowed

A transition's oscillator strength along an axis is f = ΔE |r|² / (ħ²/2m), with r the dipole between its two states, read from VASP's file WAVEDER. It is added up over degenerate levels, for one spin. ħ²/2m is 3.810 eV Å². Here and below, physical constants are CODATA's. V1 is the highest filled band and C1 the lowest empty one. Here a transition counts as allowed if f reaches 0.05 along some axis, as forbidden if it stays under 0.001, and as weak in between. These are the lowest at the points of the further run, among those from at most the 11 highest filled bands to at most the 7 lowest empty ones, with r²SCAN+rVV10+U's own energies.

At (0.5, 0, 0):

| ΔE (eV) | Spin | From | To | r² along x, y, z (Å²) | f along x | f along y | f along z | Kind |
| --- | --- | --- | --- | --- | --- | --- | --- | --- |
| 5.168 | 2 | V1 (Ni d 79% and F p 19%) | C1 (Ni d 87%) | 0.0001, 0.0001, 0.0000 | 0.0001 | 0.0002 | 0.0000 | forbidden |
| 5.182 | 2 | V2 (Ni d 81% and F p 18%) | C1 (Ni d 87%) | 0.0000, 0.0001, 0.0007 | 0.0000 | 0.0001 | 0.0010 | weak |
| 5.186 | 2 | V3 (Ni d 81% and F p 18%) | C1 (Ni d 87%) | 0.0000, 0.0002, 0.0012 | 0.0000 | 0.0002 | 0.0016 | weak |
| 5.201 | 2 | V4 (Ni d 82% and F p 17%) | C1 (Ni d 87%) | 0.0000, 0.0000, 0.0001 | 0.0000 | 0.0000 | 0.0001 | forbidden |
| 5.208 | 2 | V5 (Ni d 83% and F p 17%) | C1 (Ni d 87%) | 0.0000, 0.0000, 0.0000 | 0.0000 | 0.0000 | 0.0000 | forbidden |
| 5.219 | 2 | V6 (Ni d 84% and F p 15%) | C1 (Ni d 87%) | 0.0000, 0.0000, 0.0003 | 0.0000 | 0.0000 | 0.0004 | forbidden |
| 5.226 | 2 | V1 (Ni d 79% and F p 19%) | C2 (Ni d 89%) | 0.0000, 0.0000, 0.0001 | 0.0000 | 0.0001 | 0.0001 | forbidden |
| 5.240 | 2 | V2 (Ni d 81% and F p 18%) | C2 (Ni d 89%) | 0.0000, 0.0000, 0.0002 | 0.0000 | 0.0000 | 0.0002 | forbidden |
| 5.244 | 2 | V3 (Ni d 81% and F p 18%) | C2 (Ni d 89%) | 0.0001, 0.0001, 0.0002 | 0.0001 | 0.0001 | 0.0003 | forbidden |
| 5.259 | 2 | V4 (Ni d 82% and F p 17%) | C2 (Ni d 89%) | 0.0000, 0.0000, 0.0000 | 0.0000 | 0.0001 | 0.0000 | forbidden |
| 5.267 | 2 | V5 (Ni d 83% and F p 17%) | C2 (Ni d 89%) | 0.0000, 0.0000, 0.0000 | 0.0000 | 0.0001 | 0.0000 | forbidden |
| 5.277 | 2 | V6 (Ni d 84% and F p 15%) | C2 (Ni d 89%) | 0.0000, 0.0001, 0.0000 | 0.0000 | 0.0002 | 0.0000 | forbidden |

At (0, 0.333, 0):

| ΔE (eV) | Spin | From | To | r² along x, y, z (Å²) | f along x | f along y | f along z | Kind |
| --- | --- | --- | --- | --- | --- | --- | --- | --- |
| 5.193 | 2 | V1 (Ni d 81% and F p 18%) | C1 (Ni d 88%) | 0.0001, 0.0000, 0.0004 | 0.0002 | 0.0001 | 0.0006 | forbidden |
| 5.212 | 2 | V2 (Ni d 82% and F p 17%) | C1 (Ni d 88%) | 0.0000, 0.0000, 0.0000 | 0.0000 | 0.0000 | 0.0000 | forbidden |
| 5.216 | 2 | V3 (Ni d 82% and F p 16%) | C1 (Ni d 88%) | 0.0004, 0.0001, 0.0008 | 0.0005 | 0.0001 | 0.0011 | weak |
| 5.218 | 2 | V4 (Ni d 82% and F p 16%) | C1 (Ni d 88%) | 0.0002, 0.0000, 0.0003 | 0.0002 | 0.0000 | 0.0003 | forbidden |
| 5.225 | 2 | V1 (Ni d 81% and F p 18%) | C2 (Ni d 88%) | 0.0000, 0.0000, 0.0004 | 0.0001 | 0.0001 | 0.0005 | forbidden |
| 5.229 | 2 | V5 (Ni d 83% and F p 16%) | C1 (Ni d 88%) | 0.0001, 0.0000, 0.0001 | 0.0001 | 0.0000 | 0.0001 | forbidden |
| 5.239 | 2 | V6 (Ni d 84% and F p 15%) | C1 (Ni d 88%) | 0.0000, 0.0000, 0.0000 | 0.0000 | 0.0000 | 0.0000 | forbidden |
| 5.244 | 2 | V2 (Ni d 82% and F p 17%) | C2 (Ni d 88%) | 0.0000, 0.0000, 0.0001 | 0.0000 | 0.0000 | 0.0001 | forbidden |
| 5.248 | 2 | V3 (Ni d 82% and F p 16%) | C2 (Ni d 88%) | 0.0000, 0.0001, 0.0003 | 0.0000 | 0.0001 | 0.0004 | forbidden |
| 5.250 | 2 | V4 (Ni d 82% and F p 16%) | C2 (Ni d 88%) | 0.0000, 0.0001, 0.0001 | 0.0000 | 0.0001 | 0.0002 | forbidden |
| 5.261 | 2 | V5 (Ni d 83% and F p 16%) | C2 (Ni d 88%) | 0.0001, 0.0003, 0.0000 | 0.0001 | 0.0003 | 0.0000 | forbidden |
| 5.271 | 2 | V6 (Ni d 84% and F p 15%) | C2 (Ni d 88%) | 0.0000, 0.0001, 0.0000 | 0.0000 | 0.0001 | 0.0000 | forbidden |

At (0.333, 0, 0):

| ΔE (eV) | Spin | From | To | r² along x, y, z (Å²) | f along x | f along y | f along z | Kind |
| --- | --- | --- | --- | --- | --- | --- | --- | --- |
| 5.176 | 2 | V1 (Ni d 79% and F p 19%) | C1 (Ni d 87%) | 0.0000, 0.0001, 0.0000 | 0.0001 | 0.0002 | 0.0001 | forbidden |
| 5.190 | 2 | V2 (Ni d 81% and F p 18%) | C1 (Ni d 87%) | 0.0001, 0.0001, 0.0009 | 0.0001 | 0.0001 | 0.0012 | weak |
| 5.192 | 2 | V3 (Ni d 81% and F p 17%) | C1 (Ni d 87%) | 0.0000, 0.0001, 0.0009 | 0.0001 | 0.0001 | 0.0012 | weak |
| 5.204 | 2 | V4 (Ni d 82% and F p 17%) | C1 (Ni d 87%) | 0.0000, 0.0000, 0.0001 | 0.0000 | 0.0000 | 0.0001 | forbidden |
| 5.216 | 2 | V5 (Ni d 83% and F p 16%) | C1 (Ni d 87%) | 0.0000, 0.0000, 0.0000 | 0.0000 | 0.0000 | 0.0000 | forbidden |
| 5.221 | 2 | V6 (Ni d 84% and F p 15%) | C1 (Ni d 87%) | 0.0000, 0.0000, 0.0002 | 0.0000 | 0.0000 | 0.0003 | forbidden |
| 5.230 | 2 | V1 (Ni d 79% and F p 19%) | C2 (Ni d 89%) | 0.0000, 0.0000, 0.0001 | 0.0000 | 0.0001 | 0.0001 | forbidden |
| 5.243 | 2 | V2 (Ni d 81% and F p 18%) | C2 (Ni d 89%) | 0.0000, 0.0001, 0.0002 | 0.0000 | 0.0001 | 0.0003 | forbidden |
| 5.245 | 2 | V3 (Ni d 81% and F p 17%) | C2 (Ni d 89%) | 0.0001, 0.0000, 0.0002 | 0.0001 | 0.0001 | 0.0003 | forbidden |
| 5.258 | 2 | V4 (Ni d 82% and F p 17%) | C2 (Ni d 89%) | 0.0000, 0.0000, 0.0000 | 0.0001 | 0.0000 | 0.0001 | forbidden |
| 5.269 | 2 | V5 (Ni d 83% and F p 16%) | C2 (Ni d 89%) | 0.0000, 0.0000, 0.0000 | 0.0000 | 0.0000 | 0.0000 | forbidden |
| 5.274 | 2 | V6 (Ni d 84% and F p 15%) | C2 (Ni d 89%) | 0.0000, 0.0002, 0.0000 | 0.0000 | 0.0003 | 0.0000 | forbidden |

At Γ:

| ΔE (eV) | Spin | From | To | r² along x, y, z (Å²) | f along x | f along y | f along z | Kind |
| --- | --- | --- | --- | --- | --- | --- | --- | --- |
| 5.203 | 2 | V1 (Ni d 81% and F p 17%) | C1 (Ni d 88%) | 0.0003, 0.0002, 0.0008 | 0.0004 | 0.0003 | 0.0011 | weak |
| 5.208 | 2 | V2 (Ni d 82% and F p 17%) | C1 (Ni d 88%) | 0.0001, 0.0000, 0.0003 | 0.0002 | 0.0000 | 0.0004 | forbidden |
| 5.215 | 2 | V3 (Ni d 81% and F p 17%) | C1 (Ni d 88%) | 0.0002, 0.0000, 0.0002 | 0.0003 | 0.0000 | 0.0002 | forbidden |
| 5.218 | 2 | V4 (Ni d 83% and F p 16%) | C1 (Ni d 88%) | 0.0001, 0.0000, 0.0002 | 0.0002 | 0.0000 | 0.0003 | forbidden |
| 5.228 | 2 | V5 (Ni d 83% and F p 16%) | C1 (Ni d 88%) | 0.0000, 0.0000, 0.0000 | 0.0000 | 0.0000 | 0.0000 | forbidden |
| 5.235 | 2 | V1 (Ni d 81% and F p 17%) | C2 (Ni d 87%) | 0.0001, 0.0001, 0.0005 | 0.0001 | 0.0001 | 0.0007 | forbidden |
| 5.239 | 2 | V6 (Ni d 84% and F p 15%) | C1 (Ni d 88%) | 0.0000, 0.0000, 0.0000 | 0.0000 | 0.0000 | 0.0000 | forbidden |
| 5.240 | 2 | V2 (Ni d 82% and F p 17%) | C2 (Ni d 87%) | 0.0000, 0.0000, 0.0001 | 0.0000 | 0.0000 | 0.0001 | forbidden |
| 5.247 | 2 | V3 (Ni d 81% and F p 17%) | C2 (Ni d 87%) | 0.0000, 0.0001, 0.0001 | 0.0000 | 0.0001 | 0.0001 | forbidden |
| 5.250 | 2 | V4 (Ni d 83% and F p 16%) | C2 (Ni d 87%) | 0.0000, 0.0001, 0.0002 | 0.0000 | 0.0001 | 0.0003 | forbidden |
| 5.260 | 2 | V5 (Ni d 83% and F p 16%) | C2 (Ni d 87%) | 0.0002, 0.0005, 0.0000 | 0.0003 | 0.0007 | 0.0001 | forbidden |
| 5.271 | 2 | V6 (Ni d 84% and F p 15%) | C2 (Ni d 87%) | 0.0001, 0.0000, 0.0000 | 0.0001 | 0.0000 | 0.0000 | forbidden |

The lowest transition, at (0.5, 0, 0), goes from Ni d 79% and F p 19% to Ni d 87%. It is forbidden. None of the transitions listed is allowed.

#### The spectrum

These are rows of VASP's imaginary part, every 0.1 eV and then every 0.5, on the 2×2×2 mesh, from just under the gap, before any shift.

```
  frequency dependent IMAGINARY DIELECTRIC FUNCTION (independent particle, no local field effects) density-density
     E(ev)      X         Y         Z
    4.900000    0.000000    0.000000    0.000001
    5.000000    0.000021    0.000019    0.000104
    5.100000    0.000490    0.000438    0.002010
    5.200000    0.002341    0.002178    0.006573
    5.300000    0.004721    0.003169    0.006283
    5.400000    0.005499    0.002566    0.004265
    5.500000    0.005506    0.002092    0.005328
    5.600000    0.004016    0.004397    0.006597
    5.700000    0.001293    0.002622    0.002065
    5.800000    0.001113    0.001600    0.001725
    5.900000    0.003575    0.004497    0.004383
    6.000000    0.004346    0.004341    0.004641
    6.100000    0.006784    0.002046    0.006974
    6.200000    0.046304    0.011037    0.035722
    6.300000    0.113922    0.028250    0.116896
    6.400000    0.078432    0.024437    0.087433
    6.500000    0.025484    0.011590    0.022768
    6.600000    0.037135    0.020659    0.029376
    6.700000    0.069206    0.046109    0.068435
    6.800000    0.085589    0.048683    0.081735
    6.900000    0.140693    0.051457    0.100208
    7.000000    0.262944    0.159695    0.224042
    7.100000    0.476698    0.434677    0.464704
    7.200000    0.636805    0.460303    0.499108
    7.300000    0.681423    0.372875    0.419542
    7.400000    0.671621    0.351759    0.395720
    7.500000    0.460135    0.323121    0.388287
    7.600000    0.336417    0.388200    0.360676
    7.700000    0.466930    0.515969    0.393505
    7.800000    0.701077    0.505136    0.520862
    7.900000    0.760411    0.482840    0.581827
    8.000000    0.876966    0.702465    0.734692
    8.100000    0.950357    1.015532    0.942098
    8.200000    1.075293    1.062439    1.097465
    8.300000    1.485601    1.090492    1.240475
    8.400000    1.471517    1.046683    1.251685
    8.500000    1.152721    1.078749    1.136136
    8.600000    0.944626    0.981164    1.004401
    8.700000    0.879542    0.858491    0.801430
    8.800000    0.814633    0.864512    0.705374
    8.900000    0.848105    0.902466    0.759375
    9.000000    0.966482    0.993211    0.878155
    9.100000    1.048106    1.005384    0.977124
    9.200000    1.039301    0.968355    1.047129
    9.300000    1.027643    1.077475    1.163629
    9.400000    1.158381    1.392153    1.465283
    9.500000    1.255322    1.548857    1.450276
    9.600000    1.155814    1.523381    1.310118
    9.700000    1.177431    1.511084    1.352861
    9.800000    1.243947    1.515617    1.449998
    9.900000    1.286106    1.677851    1.571974
   10.000000    1.350324    1.732542    1.679382
   10.100000    1.566947    1.822700    1.804708
   10.200000    1.753186    1.790938    1.864627
   10.300000    1.838801    1.681700    1.815771
   10.400000    1.921024    1.690035    1.857764
   10.500000    2.049141    1.809085    1.883798
   10.600000    2.050133    1.896143    1.886620
   10.700000    1.986719    1.956282    1.881424
   10.800000    1.992770    2.019062    1.884782
   10.900000    1.870690    1.857862    1.774552
   11.000000    1.855502    1.766197    1.753346
   11.100000    1.981549    1.924392    1.923244
   11.200000    2.029939    1.994126    1.945568
   11.300000    2.011753    1.994837    1.921601
   11.400000    1.990538    1.925546    2.001197
   11.500000    2.039987    1.914739    2.028435
   11.600000    2.135020    2.016663    2.017161
   11.700000    2.237087    1.983616    2.022336
   11.800000    2.149855    1.989080    2.127603
   11.900000    2.025022    2.073379    2.167006
   12.000000    1.866198    1.983891    1.963121
   12.100000    1.770684    1.837257    1.821718
   12.200000    1.780745    1.911265    1.849657
   12.300000    1.850774    2.048393    1.961302
   12.400000    1.893099    2.006669    1.898571
   12.500000    1.885774    1.893932    1.864528
   12.600000    1.825141    1.750480    1.819684
   12.700000    1.843650    1.782257    1.792402
   12.800000    1.860185    1.859536    1.846967
   12.900000    1.852273    1.889282    1.880571
   13.000000    1.846293    1.913490    1.958277
   13.100000    1.873871    2.038734    2.071903
   13.200000    1.922758    2.161089    2.143489
   13.300000    1.986684    2.317160    2.212707
   13.400000    2.113318    2.449437    2.352269
   13.500000    2.331060    2.418655    2.316606
   13.600000    2.383388    2.310301    2.264865
   13.700000    2.572256    2.382253    2.451380
   13.800000    3.053580    2.568853    2.694307
   13.900000    3.275647    2.675959    2.865668
   14.000000    3.553386    3.030409    3.261470
   14.100000    4.291268    3.776259    3.866628
   14.200000    4.556925    4.501826    4.387136
   14.300000    5.048317    5.131657    4.846733
   14.400000    5.270183    5.460281    5.280216
   14.500000    4.950361    4.970662    5.111002
   14.600000    4.574289    4.258788    4.615526
   14.700000    4.123077    3.855778    4.145049
   14.800000    3.742407    4.285245    4.161732
   14.900000    3.592474    4.330151    4.080633
   15.000000    3.351030    3.868976    3.878762
   15.100000    3.074823    3.339212    3.505837
   15.500000    3.482095    3.343976    3.274995
   16.000000    2.809227    3.036917    2.743176
   16.500000    2.493333    2.187727    2.267428
   17.000000    2.358323    2.317785    2.347133
   17.500000    1.895787    2.291530    2.183307
   18.000000    1.676771    1.768772    1.780936
   18.500000    1.616859    1.456184    1.409989
   19.000000    1.178913    1.321708    1.295900
   19.500000    1.194123    1.234016    1.253101
   20.000000    0.989437    0.941402    0.982698
   20.500000    0.863915    0.843102    0.840915
   21.000000    0.659361    0.697728    0.695171
   21.500000    0.651922    0.643442    0.671514
   22.000000    0.656132    0.622520    0.634704
   22.500000    0.636285    0.632882    0.603625
   23.000000    0.712649    0.687180    0.668345
   23.500000    0.710304    0.661550    0.671178
```

Every transition under 30 eV was moved up by the 1.058 eV that brings the gap to HSE06's, with its dipole kept, and ε₁ was found again. That takes the mean static permittivity from 2.35 to 2.25, with principal values from 2.24 to 2.26.

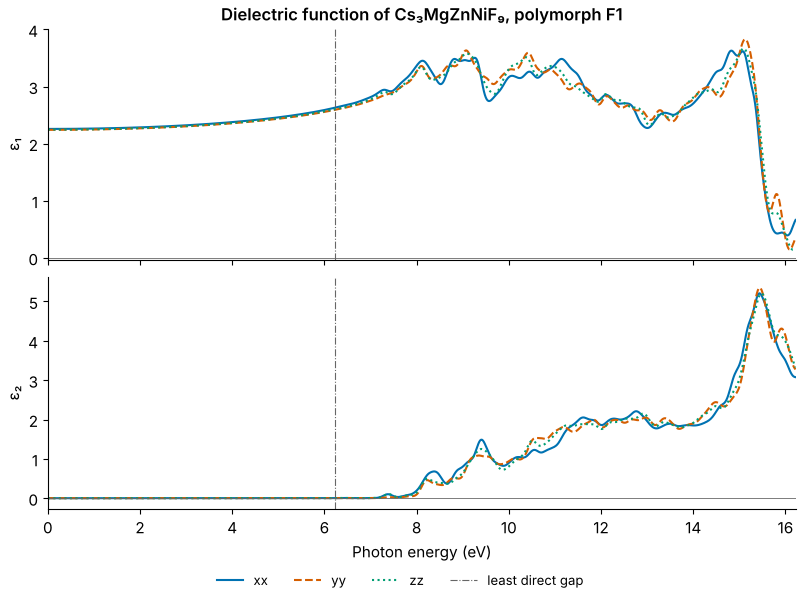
Ordering F1-200 (P1). The real (top) and imaginary (bottom) diagonal parts of the dielectric tensor from independent transitions in r²SCAN+rVV10+U, moved up by 1.06 eV to HSE06's gap, smoothed by 0.05 eV.

The table gives the tensor that results, in the axes above, each value as a mean over 0.02 eV. The complex index is n + ik = √ε, the absorption coefficient is α = 4πk/λ, and the reflectance face on is |(√ε − 1)/(√ε + 1)|². In the table n, k and α are those of the mean of the tensor's diagonal, and R is the mean over its three principal polarisations.

| Energy (eV) | ε₁ xx | ε₁ yy | ε₁ zz | ε₁ xy | ε₁ xz | ε₁ yz | ε₂ xx | ε₂ yy | ε₂ zz | ε₂ xy | ε₂ xz | ε₂ yz | n | k | α (1/µm) | R (%) |
| --- | --- | --- | --- | --- | --- | --- | --- | --- | --- | --- | --- | --- | --- | --- | --- | --- |
| 0.0 | 2.26 | 2.24 | 2.24 | 0.00 | 0.01 | 0.00 | 0.00 | 0.00 | 0.00 | 0.00 | 0.00 | 0.00 | 1.499 | 0.000 | 0.00 | 4.0 |
| 0.5 | 2.26 | 2.24 | 2.25 | 0.00 | 0.01 | 0.00 | 0.00 | 0.00 | 0.00 | 0.00 | 0.00 | 0.00 | 1.500 | 0.000 | 0.00 | 4.0 |
| 1.0 | 2.26 | 2.25 | 2.25 | 0.00 | 0.01 | 0.00 | 0.00 | 0.00 | 0.00 | 0.00 | 0.00 | 0.00 | 1.501 | 0.000 | 0.00 | 4.0 |
| 1.5 | 2.27 | 2.26 | 2.26 | 0.00 | 0.01 | 0.00 | 0.00 | 0.00 | 0.00 | 0.00 | 0.00 | 0.00 | 1.504 | 0.000 | 0.00 | 4.1 |
| 2.0 | 2.28 | 2.27 | 2.27 | 0.00 | 0.01 | 0.00 | 0.00 | 0.00 | 0.00 | 0.00 | 0.00 | 0.00 | 1.508 | 0.000 | 0.00 | 4.1 |
| 2.5 | 2.30 | 2.28 | 2.29 | 0.00 | 0.01 | 0.00 | 0.00 | 0.00 | 0.00 | 0.00 | 0.00 | 0.00 | 1.513 | 0.000 | 0.00 | 4.2 |
| 3.0 | 2.32 | 2.30 | 2.31 | 0.00 | 0.01 | 0.00 | 0.00 | 0.00 | 0.00 | 0.00 | 0.00 | 0.00 | 1.520 | 0.000 | 0.00 | 4.3 |
| 3.5 | 2.35 | 2.33 | 2.33 | 0.00 | 0.01 | 0.00 | 0.00 | 0.00 | 0.00 | 0.00 | 0.00 | 0.00 | 1.528 | 0.000 | 0.00 | 4.4 |
| 4.0 | 2.38 | 2.36 | 2.36 | 0.00 | 0.01 | 0.00 | 0.00 | 0.00 | 0.00 | 0.00 | 0.00 | 0.00 | 1.538 | 0.000 | 0.00 | 4.5 |
| 4.5 | 2.41 | 2.39 | 2.40 | 0.00 | 0.01 | 0.00 | 0.00 | 0.00 | 0.00 | 0.00 | 0.00 | 0.00 | 1.550 | 0.000 | 0.00 | 4.6 |
| 5.0 | 2.46 | 2.44 | 2.44 | 0.00 | 0.01 | 0.00 | 0.00 | 0.00 | 0.00 | 0.00 | 0.00 | 0.00 | 1.564 | 0.000 | 0.00 | 4.8 |
| 5.3 | 2.49 | 2.47 | 2.47 | 0.00 | 0.01 | 0.00 | 0.00 | 0.00 | 0.00 | 0.00 | 0.00 | 0.00 | 1.574 | 0.000 | 0.00 | 5.0 |
| 5.4 | 2.50 | 2.48 | 2.48 | 0.00 | 0.01 | 0.00 | 0.00 | 0.00 | 0.00 | 0.00 | 0.00 | 0.00 | 1.578 | 0.000 | 0.00 | 5.0 |
| 5.5 | 2.52 | 2.49 | 2.50 | 0.00 | 0.01 | 0.00 | 0.00 | 0.00 | 0.00 | 0.00 | 0.00 | 0.00 | 1.581 | 0.000 | 0.00 | 5.1 |
| 5.6 | 2.53 | 2.50 | 2.51 | 0.00 | 0.01 | 0.00 | 0.00 | 0.00 | 0.00 | 0.00 | 0.00 | 0.00 | 1.585 | 0.000 | 0.00 | 5.1 |
| 5.7 | 2.54 | 2.51 | 2.52 | 0.00 | 0.01 | 0.00 | 0.00 | 0.00 | 0.00 | 0.00 | 0.00 | 0.00 | 1.589 | 0.000 | 0.00 | 5.2 |
| 5.8 | 2.56 | 2.53 | 2.54 | 0.00 | 0.01 | 0.00 | 0.00 | 0.00 | 0.00 | 0.00 | 0.00 | 0.00 | 1.594 | 0.000 | 0.00 | 5.2 |
| 5.9 | 2.57 | 2.54 | 2.55 | 0.00 | 0.01 | 0.00 | 0.00 | 0.00 | 0.00 | 0.00 | 0.00 | 0.00 | 1.598 | 0.000 | 0.00 | 5.3 |
| 6.0 | 2.59 | 2.56 | 2.57 | 0.00 | 0.01 | 0.00 | 0.00 | 0.00 | 0.00 | 0.00 | 0.00 | 0.00 | 1.603 | 0.000 | 0.00 | 5.4 |
| 6.1 | 2.61 | 2.57 | 2.58 | 0.00 | 0.01 | 0.00 | 0.00 | 0.00 | 0.00 | 0.00 | 0.00 | 0.00 | 1.608 | 0.000 | 0.00 | 5.4 |
| 6.2 | 2.62 | 2.59 | 2.60 | 0.00 | 0.01 | 0.00 | 0.00 | 0.00 | 0.00 | 0.00 | 0.00 | 0.00 | 1.614 | 0.000 | 0.00 | 5.5 |
| 6.3 | 2.64 | 2.60 | 2.62 | 0.00 | 0.01 | 0.00 | 0.00 | 0.00 | 0.01 | 0.00 | 0.00 | 0.00 | 1.619 | 0.001 | 0.09 | 5.6 |
| 6.4 | 2.66 | 2.62 | 2.63 | 0.00 | 0.01 | 0.00 | 0.01 | 0.00 | 0.01 | 0.00 | 0.00 | 0.00 | 1.624 | 0.001 | 0.09 | 5.7 |
| 6.5 | 2.68 | 2.64 | 2.65 | 0.00 | 0.01 | 0.00 | 0.01 | 0.00 | 0.00 | 0.00 | 0.00 | 0.00 | 1.630 | 0.001 | 0.08 | 5.7 |
| 6.6 | 2.70 | 2.66 | 2.67 | 0.00 | 0.01 | 0.00 | 0.01 | 0.00 | 0.01 | 0.00 | 0.00 | 0.00 | 1.636 | 0.002 | 0.10 | 5.8 |
| 6.7 | 2.72 | 2.68 | 2.69 | 0.00 | 0.01 | 0.00 | 0.00 | 0.00 | 0.00 | 0.00 | 0.00 | 0.00 | 1.642 | 0.001 | 0.08 | 5.9 |
| 6.8 | 2.75 | 2.70 | 2.72 | 0.00 | 0.01 | 0.00 | 0.00 | 0.00 | 0.00 | 0.00 | 0.00 | 0.00 | 1.650 | 0.000 | 0.03 | 6.0 |
| 6.9 | 2.78 | 2.73 | 2.75 | 0.00 | 0.01 | 0.00 | 0.00 | 0.00 | 0.00 | 0.00 | 0.00 | 0.00 | 1.659 | 0.001 | 0.05 | 6.1 |
| 7.0 | 2.81 | 2.75 | 2.78 | 0.00 | 0.01 | 0.00 | 0.00 | 0.01 | 0.01 | 0.00 | 0.00 | 0.00 | 1.667 | 0.001 | 0.10 | 6.3 |
| 7.1 | 2.85 | 2.78 | 2.81 | 0.00 | 0.01 | 0.00 | 0.00 | 0.00 | 0.00 | 0.00 | 0.00 | 0.00 | 1.678 | 0.001 | 0.08 | 6.4 |
| 7.2 | 2.91 | 2.81 | 2.87 | 0.01 | 0.02 | 0.01 | 0.02 | 0.00 | 0.01 | 0.00 | 0.00 | 0.00 | 1.692 | 0.003 | 0.24 | 6.6 |
| 7.3 | 2.95 | 2.85 | 2.92 | 0.01 | 0.01 | 0.01 | 0.08 | 0.02 | 0.07 | 0.03 | 0.00 | 0.01 | 1.705 | 0.016 | 1.22 | 6.8 |
| 7.4 | 2.91 | 2.87 | 2.87 | -0.02 | 0.02 | -0.01 | 0.11 | 0.03 | 0.12 | 0.03 | -0.02 | 0.02 | 1.699 | 0.026 | 1.96 | 6.7 |
| 7.5 | 2.92 | 2.90 | 2.86 | -0.03 | 0.03 | -0.01 | 0.05 | 0.02 | 0.05 | 0.01 | 0.00 | 0.00 | 1.702 | 0.011 | 0.87 | 6.7 |
| 7.6 | 3.01 | 2.96 | 2.95 | -0.02 | 0.03 | -0.01 | 0.02 | 0.01 | 0.02 | 0.00 | 0.00 | 0.00 | 1.724 | 0.005 | 0.42 | 7.1 |
| 7.7 | 3.09 | 3.02 | 3.03 | -0.02 | 0.03 | -0.01 | 0.05 | 0.03 | 0.05 | 0.01 | 0.00 | 0.00 | 1.745 | 0.012 | 0.96 | 7.4 |
| 7.8 | 3.16 | 3.06 | 3.08 | -0.02 | 0.04 | -0.01 | 0.08 | 0.05 | 0.08 | 0.00 | 0.00 | 0.00 | 1.760 | 0.019 | 1.53 | 7.6 |
| 7.9 | 3.25 | 3.13 | 3.15 | -0.02 | 0.04 | -0.01 | 0.10 | 0.04 | 0.08 | 0.00 | 0.00 | 0.00 | 1.782 | 0.022 | 1.73 | 7.9 |
| 8.0 | 3.37 | 3.26 | 3.27 | -0.02 | 0.05 | -0.01 | 0.18 | 0.08 | 0.13 | 0.00 | 0.01 | 0.00 | 1.817 | 0.036 | 2.91 | 8.4 |
| 8.1 | 3.46 | 3.40 | 3.37 | -0.02 | 0.05 | 0.00 | 0.34 | 0.27 | 0.32 | 0.00 | 0.01 | 0.00 | 1.849 | 0.084 | 6.89 | 9.0 |
| 8.2 | 3.43 | 3.26 | 3.24 | -0.04 | 0.09 | -0.01 | 0.56 | 0.49 | 0.52 | 0.00 | 0.02 | 0.02 | 1.825 | 0.143 | 11.91 | 8.8 |
| 8.3 | 3.29 | 3.12 | 3.11 | -0.04 | 0.10 | -0.03 | 0.66 | 0.42 | 0.46 | -0.03 | 0.10 | 0.01 | 1.787 | 0.144 | 12.13 | 8.2 |
| 8.4 | 3.17 | 3.15 | 3.12 | -0.04 | 0.02 | -0.03 | 0.69 | 0.36 | 0.41 | -0.05 | 0.17 | -0.01 | 1.779 | 0.137 | 11.67 | 8.1 |
| 8.5 | 3.02 | 3.19 | 3.16 | 0.02 | -0.11 | 0.00 | 0.59 | 0.34 | 0.39 | -0.06 | 0.12 | -0.02 | 1.771 | 0.124 | 10.72 | 8.0 |
| 8.6 | 3.09 | 3.29 | 3.20 | 0.04 | -0.09 | -0.01 | 0.38 | 0.33 | 0.39 | -0.01 | 0.00 | 0.00 | 1.790 | 0.102 | 8.91 | 8.1 |
| 8.7 | 3.35 | 3.39 | 3.29 | 0.02 | -0.03 | -0.01 | 0.36 | 0.45 | 0.35 | 0.02 | -0.02 | -0.02 | 1.832 | 0.106 | 9.33 | 8.8 |
| 8.8 | 3.51 | 3.35 | 3.42 | -0.01 | -0.01 | 0.01 | 0.58 | 0.53 | 0.45 | 0.03 | -0.02 | -0.01 | 1.856 | 0.140 | 12.47 | 9.2 |
| 8.9 | 3.44 | 3.38 | 3.45 | -0.04 | 0.01 | -0.01 | 0.75 | 0.49 | 0.55 | -0.01 | -0.04 | 0.01 | 1.857 | 0.160 | 14.45 | 9.3 |
| 9.0 | 3.46 | 3.57 | 3.54 | 0.00 | 0.04 | -0.03 | 0.78 | 0.53 | 0.62 | -0.02 | -0.01 | -0.01 | 1.885 | 0.171 | 15.61 | 9.7 |
| 9.1 | 3.45 | 3.67 | 3.60 | -0.02 | 0.05 | 0.00 | 0.93 | 0.86 | 0.83 | 0.04 | -0.02 | -0.02 | 1.904 | 0.230 | 21.21 | 10.3 |
| 9.2 | 3.46 | 3.45 | 3.53 | -0.11 | 0.13 | -0.01 | 0.96 | 1.05 | 1.00 | 0.00 | 0.00 | 0.00 | 1.884 | 0.266 | 24.82 | 10.2 |
| 9.3 | 3.55 | 3.33 | 3.43 | -0.09 | 0.17 | -0.05 | 1.25 | 1.08 | 1.18 | -0.10 | 0.15 | -0.03 | 1.879 | 0.311 | 29.32 | 10.4 |
| 9.4 | 3.15 | 3.20 | 3.21 | 0.00 | 0.01 | 0.02 | 1.56 | 1.08 | 1.27 | -0.13 | 0.25 | -0.08 | 1.821 | 0.358 | 34.15 | 10.0 |
| 9.5 | 2.76 | 3.17 | 3.01 | 0.04 | -0.10 | 0.07 | 1.33 | 1.05 | 1.20 | -0.09 | 0.18 | 0.00 | 1.759 | 0.339 | 32.68 | 9.0 |
| 9.6 | 2.74 | 3.07 | 2.91 | 0.05 | -0.13 | 0.00 | 1.05 | 1.06 | 1.09 | -0.06 | 0.12 | 0.03 | 1.732 | 0.308 | 29.93 | 8.4 |
| 9.7 | 2.84 | 3.03 | 2.85 | 0.05 | -0.15 | -0.02 | 0.91 | 0.91 | 0.93 | -0.05 | 0.07 | -0.03 | 1.726 | 0.265 | 26.07 | 8.0 |
| 9.8 | 2.92 | 3.15 | 2.97 | 0.06 | -0.14 | 0.03 | 0.85 | 0.85 | 0.73 | -0.04 | 0.00 | -0.03 | 1.750 | 0.232 | 23.04 | 8.1 |
| 9.9 | 3.05 | 3.23 | 3.17 | 0.07 | -0.09 | 0.04 | 0.81 | 0.88 | 0.72 | -0.02 | -0.01 | 0.01 | 1.789 | 0.224 | 22.50 | 8.6 |
| 10.0 | 3.18 | 3.30 | 3.32 | 0.06 | -0.11 | 0.00 | 0.89 | 0.93 | 0.80 | 0.00 | 0.00 | 0.03 | 1.823 | 0.240 | 24.33 | 9.2 |
| 10.1 | 3.19 | 3.29 | 3.38 | 0.03 | -0.08 | -0.02 | 1.01 | 1.02 | 0.93 | 0.01 | -0.04 | 0.00 | 1.833 | 0.270 | 27.62 | 9.5 |
| 10.2 | 3.15 | 3.30 | 3.40 | 0.05 | -0.07 | 0.00 | 1.06 | 0.98 | 1.01 | -0.02 | -0.01 | -0.02 | 1.833 | 0.277 | 28.60 | 9.5 |
| 10.3 | 3.15 | 3.45 | 3.46 | 0.07 | -0.09 | 0.01 | 1.02 | 0.99 | 1.08 | 0.00 | -0.01 | -0.01 | 1.853 | 0.278 | 29.07 | 9.8 |
| 10.4 | 3.26 | 3.62 | 3.55 | 0.08 | -0.12 | 0.01 | 1.07 | 1.19 | 1.28 | 0.03 | -0.06 | -0.01 | 1.891 | 0.312 | 32.90 | 10.5 |
| 10.5 | 3.26 | 3.52 | 3.33 | 0.04 | -0.05 | 0.03 | 1.22 | 1.50 | 1.51 | 0.08 | -0.11 | 0.00 | 1.874 | 0.377 | 40.08 | 10.8 |
| 10.6 | 3.13 | 3.32 | 3.17 | -0.01 | -0.03 | 0.03 | 1.23 | 1.53 | 1.38 | 0.04 | -0.05 | 0.00 | 1.830 | 0.376 | 40.45 | 10.2 |
| 10.7 | 3.20 | 3.26 | 3.26 | 0.03 | -0.08 | 0.03 | 1.14 | 1.53 | 1.31 | 0.00 | -0.08 | 0.02 | 1.836 | 0.362 | 39.24 | 10.2 |
| 10.8 | 3.28 | 3.24 | 3.33 | 0.07 | -0.04 | 0.01 | 1.21 | 1.49 | 1.39 | 0.04 | -0.12 | 0.04 | 1.849 | 0.369 | 40.36 | 10.4 |
| 10.9 | 3.31 | 3.32 | 3.36 | 0.05 | -0.01 | 0.00 | 1.26 | 1.58 | 1.49 | 0.10 | -0.14 | 0.03 | 1.866 | 0.387 | 42.72 | 10.8 |
| 11.0 | 3.37 | 3.24 | 3.35 | -0.01 | 0.03 | -0.03 | 1.31 | 1.71 | 1.63 | 0.14 | -0.15 | 0.04 | 1.868 | 0.414 | 46.15 | 11.1 |
| 11.1 | 3.49 | 3.18 | 3.29 | -0.10 | 0.10 | -0.06 | 1.43 | 1.76 | 1.73 | 0.10 | -0.14 | -0.01 | 1.874 | 0.438 | 49.32 | 11.4 |
| 11.2 | 3.48 | 3.04 | 3.19 | -0.11 | 0.15 | -0.02 | 1.66 | 1.83 | 1.84 | 0.04 | -0.08 | -0.04 | 1.861 | 0.478 | 54.27 | 11.6 |
| 11.3 | 3.36 | 2.93 | 3.05 | -0.11 | 0.17 | 0.03 | 1.80 | 1.74 | 1.85 | -0.02 | -0.02 | -0.05 | 1.831 | 0.491 | 56.18 | 11.3 |
| 11.4 | 3.27 | 2.99 | 3.02 | -0.05 | 0.14 | 0.07 | 1.86 | 1.67 | 1.82 | -0.06 | 0.08 | 0.03 | 1.826 | 0.489 | 56.54 | 11.2 |
| 11.5 | 3.22 | 3.06 | 2.97 | -0.02 | 0.05 | 0.00 | 1.98 | 1.73 | 1.88 | -0.03 | 0.09 | 0.08 | 1.828 | 0.509 | 59.32 | 11.4 |
| 11.6 | 3.04 | 3.03 | 2.90 | -0.02 | 0.01 | -0.07 | 2.07 | 1.86 | 1.88 | -0.05 | 0.06 | 0.05 | 1.811 | 0.535 | 62.87 | 11.5 |
| 11.7 | 2.89 | 2.96 | 2.85 | 0.03 | 0.01 | -0.07 | 2.02 | 1.91 | 1.89 | -0.02 | 0.02 | -0.02 | 1.788 | 0.542 | 64.27 | 11.3 |
| 11.8 | 2.85 | 2.89 | 2.80 | -0.02 | 0.04 | -0.03 | 1.99 | 2.00 | 1.88 | 0.03 | 0.04 | -0.04 | 1.775 | 0.551 | 65.89 | 11.3 |
| 11.9 | 2.74 | 2.69 | 2.72 | -0.05 | -0.01 | 0.00 | 1.95 | 1.98 | 1.85 | -0.01 | 0.06 | -0.06 | 1.740 | 0.555 | 66.91 | 10.9 |
| 12.0 | 2.78 | 2.69 | 2.77 | -0.02 | -0.03 | 0.06 | 1.84 | 1.78 | 1.73 | -0.04 | 0.02 | -0.04 | 1.735 | 0.513 | 62.42 | 10.4 |
| 12.1 | 2.87 | 2.85 | 2.90 | 0.01 | 0.00 | 0.04 | 1.91 | 1.83 | 1.83 | -0.02 | -0.02 | 0.02 | 1.774 | 0.523 | 64.19 | 11.0 |
| 12.2 | 2.82 | 2.80 | 2.81 | -0.01 | 0.04 | 0.02 | 2.01 | 1.96 | 1.94 | -0.01 | 0.00 | 0.02 | 1.767 | 0.558 | 69.02 | 11.3 |
| 12.3 | 2.73 | 2.71 | 2.76 | 0.00 | 0.02 | 0.01 | 2.03 | 2.00 | 1.93 | -0.02 | 0.02 | 0.03 | 1.748 | 0.569 | 70.87 | 11.2 |
| 12.4 | 2.69 | 2.63 | 2.77 | 0.00 | 0.03 | 0.00 | 1.99 | 1.97 | 1.95 | 0.00 | 0.02 | 0.04 | 1.737 | 0.567 | 71.31 | 11.1 |
| 12.5 | 2.71 | 2.63 | 2.71 | -0.05 | 0.04 | -0.03 | 2.01 | 1.90 | 2.03 | -0.02 | 0.03 | 0.04 | 1.735 | 0.571 | 72.36 | 11.1 |
| 12.6 | 2.70 | 2.69 | 2.65 | -0.02 | 0.04 | -0.07 | 2.07 | 1.96 | 2.01 | -0.07 | 0.09 | 0.01 | 1.737 | 0.580 | 74.03 | 11.2 |
| 12.7 | 2.65 | 2.60 | 2.63 | 0.02 | -0.04 | -0.06 | 2.19 | 2.01 | 2.02 | -0.08 | 0.11 | -0.04 | 1.728 | 0.601 | 77.36 | 11.4 |
| 12.8 | 2.44 | 2.58 | 2.64 | 0.07 | -0.10 | -0.01 | 2.22 | 1.97 | 2.05 | -0.06 | 0.05 | -0.07 | 1.709 | 0.608 | 78.86 | 11.3 |
| 12.9 | 2.31 | 2.59 | 2.54 | 0.09 | -0.07 | 0.03 | 2.10 | 2.03 | 2.18 | -0.01 | -0.03 | -0.05 | 1.694 | 0.621 | 81.15 | 11.4 |
| 13.0 | 2.26 | 2.46 | 2.32 | 0.07 | -0.01 | 0.04 | 1.96 | 2.07 | 2.09 | 0.04 | -0.02 | -0.01 | 1.651 | 0.617 | 81.33 | 10.9 |
| 13.1 | 2.31 | 2.39 | 2.32 | 0.03 | -0.03 | 0.01 | 1.81 | 1.91 | 1.89 | 0.03 | 0.01 | 0.00 | 1.634 | 0.572 | 75.97 | 10.0 |
| 13.2 | 2.44 | 2.54 | 2.46 | 0.05 | -0.05 | 0.02 | 1.76 | 1.83 | 1.81 | 0.03 | -0.01 | -0.01 | 1.665 | 0.541 | 72.39 | 9.9 |
| 13.3 | 2.53 | 2.61 | 2.55 | 0.03 | -0.04 | 0.04 | 1.81 | 1.98 | 1.91 | 0.08 | -0.04 | 0.01 | 1.696 | 0.560 | 75.50 | 10.5 |
| 13.4 | 2.54 | 2.47 | 2.46 | -0.03 | -0.01 | 0.01 | 1.87 | 2.05 | 1.95 | 0.06 | -0.05 | 0.06 | 1.683 | 0.582 | 79.06 | 10.7 |
| 13.5 | 2.52 | 2.39 | 2.46 | -0.04 | 0.02 | -0.04 | 1.90 | 1.97 | 1.87 | 0.04 | -0.04 | 0.01 | 1.669 | 0.574 | 78.48 | 10.4 |
| 13.6 | 2.49 | 2.39 | 2.49 | -0.05 | 0.04 | -0.01 | 1.86 | 1.83 | 1.85 | 0.02 | -0.02 | -0.03 | 1.663 | 0.555 | 76.50 | 10.1 |
| 13.7 | 2.57 | 2.55 | 2.55 | -0.05 | 0.02 | 0.02 | 1.82 | 1.74 | 1.79 | -0.01 | 0.03 | -0.02 | 1.684 | 0.530 | 73.58 | 10.0 |
| 13.8 | 2.62 | 2.68 | 2.66 | -0.01 | -0.04 | 0.02 | 1.86 | 1.82 | 1.81 | -0.03 | 0.02 | 0.00 | 1.714 | 0.533 | 74.58 | 10.4 |
| 13.9 | 2.64 | 2.72 | 2.73 | 0.02 | -0.04 | 0.03 | 1.86 | 1.88 | 1.86 | 0.01 | -0.03 | 0.00 | 1.729 | 0.540 | 76.12 | 10.6 |
| 14.0 | 2.70 | 2.77 | 2.81 | -0.01 | -0.01 | 0.02 | 1.85 | 1.89 | 1.90 | 0.04 | -0.04 | 0.03 | 1.746 | 0.538 | 76.40 | 10.8 |
| 14.1 | 2.79 | 2.90 | 2.88 | -0.05 | 0.00 | -0.01 | 1.85 | 1.96 | 2.01 | 0.02 | -0.04 | 0.03 | 1.776 | 0.546 | 78.07 | 11.3 |
| 14.2 | 2.89 | 2.96 | 2.89 | -0.03 | 0.02 | -0.01 | 1.89 | 2.09 | 2.11 | -0.03 | -0.04 | 0.02 | 1.798 | 0.565 | 81.26 | 11.7 |
| 14.3 | 3.00 | 3.00 | 2.92 | 0.01 | 0.00 | -0.01 | 1.95 | 2.22 | 2.16 | -0.01 | -0.02 | 0.02 | 1.818 | 0.580 | 84.08 | 12.2 |
| 14.4 | 3.14 | 2.97 | 2.97 | 0.00 | -0.03 | -0.02 | 2.03 | 2.39 | 2.27 | 0.02 | -0.08 | 0.01 | 1.842 | 0.606 | 88.40 | 12.8 |
| 14.5 | 3.27 | 2.84 | 2.89 | -0.03 | 0.09 | -0.02 | 2.21 | 2.46 | 2.37 | 0.02 | -0.13 | -0.01 | 1.846 | 0.635 | 93.39 | 13.2 |
| 14.6 | 3.27 | 2.80 | 2.93 | -0.03 | 0.12 | 0.03 | 2.38 | 2.36 | 2.27 | 0.03 | -0.04 | -0.01 | 1.844 | 0.634 | 93.79 | 13.1 |
| 14.7 | 3.42 | 2.99 | 3.17 | -0.10 | 0.14 | -0.01 | 2.42 | 2.31 | 2.32 | 0.03 | -0.07 | 0.06 | 1.891 | 0.621 | 92.59 | 13.5 |
| 14.8 | 3.67 | 3.19 | 3.32 | -0.11 | 0.26 | -0.09 | 2.76 | 2.46 | 2.56 | -0.07 | 0.04 | 0.02 | 1.957 | 0.662 | 99.36 | 14.8 |
| 14.9 | 3.57 | 3.30 | 3.39 | -0.02 | 0.16 | -0.05 | 3.19 | 2.61 | 2.77 | -0.10 | 0.22 | -0.07 | 1.984 | 0.720 | 108.75 | 15.7 |
| 15.0 | 3.53 | 3.57 | 3.57 | -0.01 | 0.05 | 0.03 | 3.34 | 2.78 | 3.00 | -0.06 | 0.17 | -0.06 | 2.029 | 0.749 | 113.83 | 16.6 |
| 15.1 | 3.69 | 3.87 | 3.71 | 0.00 | 0.08 | 0.05 | 3.85 | 3.33 | 3.51 | -0.11 | 0.25 | 0.01 | 2.113 | 0.843 | 129.03 | 18.7 |
| 15.2 | 3.24 | 3.76 | 3.52 | 0.09 | -0.16 | 0.01 | 4.48 | 4.11 | 4.13 | -0.04 | 0.32 | 0.04 | 2.123 | 0.999 | 153.89 | 21.1 |
| 15.3 | 2.92 | 3.34 | 3.15 | -0.05 | -0.25 | -0.06 | 4.68 | 4.74 | 4.53 | 0.03 | 0.10 | 0.05 | 2.092 | 1.111 | 172.30 | 22.5 |
| 15.4 | 2.33 | 2.60 | 2.70 | -0.05 | -0.17 | -0.11 | 5.28 | 5.38 | 5.09 | -0.20 | 0.04 | -0.06 | 2.047 | 1.283 | 200.21 | 25.1 |
| 15.5 | 1.42 | 1.47 | 1.79 | 0.18 | -0.22 | 0.00 | 5.11 | 5.29 | 5.25 | -0.16 | 0.08 | -0.12 | 1.871 | 1.393 | 218.91 | 26.5 |
| 15.6 | 0.90 | 0.84 | 1.06 | 0.22 | -0.29 | 0.07 | 4.83 | 4.71 | 4.95 | -0.04 | -0.08 | -0.07 | 1.710 | 1.411 | 223.09 | 26.8 |
| 15.7 | 0.53 | 0.80 | 0.73 | 0.25 | -0.20 | 0.08 | 4.37 | 3.97 | 4.38 | 0.07 | -0.15 | -0.02 | 1.578 | 1.344 | 213.80 | 25.4 |
| 15.8 | 0.41 | 1.22 | 0.82 | 0.20 | -0.26 | 0.06 | 3.95 | 4.01 | 4.12 | 0.25 | -0.24 | 0.05 | 1.569 | 1.282 | 205.37 | 24.1 |
| 15.9 | 0.46 | 0.87 | 0.66 | -0.06 | -0.04 | -0.03 | 3.66 | 4.38 | 4.15 | 0.30 | -0.48 | 0.04 | 1.546 | 1.314 | 211.83 | 24.6 |
| 16.0 | 0.40 | 0.30 | 0.41 | -0.15 | 0.25 | -0.02 | 3.53 | 4.18 | 3.99 | 0.09 | -0.33 | -0.03 | 1.464 | 1.332 | 216.01 | 25.3 |
| 16.1 | 0.40 | 0.08 | 0.17 | -0.05 | 0.28 | 0.05 | 3.21 | 3.62 | 3.76 | 0.06 | -0.17 | -0.02 | 1.369 | 1.288 | 210.23 | 24.7 |
| 16.2 | 0.66 | 0.34 | 0.14 | -0.09 | 0.31 | -0.01 | 3.06 | 3.25 | 3.31 | 0.08 | -0.04 | 0.04 | 1.344 | 1.193 | 195.84 | 22.4 |
| 16.5 | 0.83 | 0.35 | 0.38 | -0.21 | 0.13 | 0.07 | 3.35 | 3.25 | 3.20 | -0.01 | 0.13 | 0.03 | 1.384 | 1.180 | 197.38 | 21.9 |
| 17.0 | -0.55 | -0.11 | -0.35 | 0.03 | 0.02 | -0.07 | 3.14 | 3.14 | 2.97 | 0.01 | 0.09 | 0.09 | 1.176 | 1.312 | 225.98 | 27.1 |
| 17.5 | 0.12 | -0.06 | -0.04 | -0.02 | 0.00 | -0.05 | 2.37 | 2.17 | 2.23 | -0.04 | 0.05 | -0.08 | 1.063 | 1.060 | 188.07 | 21.0 |
| 18.0 | -0.15 | 0.06 | -0.02 | 0.05 | -0.16 | 0.01 | 2.29 | 2.25 | 2.37 | -0.03 | 0.08 | -0.04 | 1.065 | 1.081 | 197.21 | 21.6 |
| 18.5 | -0.50 | -0.25 | -0.29 | 0.01 | -0.09 | 0.09 | 1.96 | 2.22 | 2.17 | 0.07 | -0.08 | -0.01 | 0.947 | 1.117 | 209.39 | 25.0 |
| 19.0 | -0.36 | -0.41 | -0.51 | 0.02 | 0.02 | 0.00 | 1.74 | 1.87 | 1.87 | -0.02 | -0.07 | 0.05 | 0.851 | 1.073 | 206.57 | 25.6 |
| 19.5 | -0.49 | -0.40 | -0.41 | 0.03 | 0.01 | 0.03 | 1.70 | 1.48 | 1.42 | -0.08 | 0.09 | 0.00 | 0.762 | 1.007 | 199.10 | 26.1 |
| 20.0 | -0.39 | -0.32 | -0.28 | -0.01 | -0.06 | -0.01 | 1.19 | 1.33 | 1.31 | 0.03 | -0.05 | 0.01 | 0.704 | 0.908 | 184.08 | 24.6 |
| 20.5 | -0.24 | -0.24 | -0.25 | -0.04 | 0.03 | -0.02 | 1.22 | 1.24 | 1.27 | 0.02 | -0.08 | 0.00 | 0.714 | 0.869 | 180.56 | 22.6 |
| 21.0 | -0.31 | -0.37 | -0.36 | -0.02 | 0.01 | -0.01 | 1.04 | 0.98 | 1.02 | -0.01 | 0.01 | -0.01 | 0.600 | 0.841 | 178.97 | 26.6 |
| 21.5 | -0.21 | -0.23 | -0.18 | 0.01 | 0.02 | 0.00 | 0.87 | 0.86 | 0.82 | -0.02 | 0.03 | 0.00 | 0.578 | 0.735 | 160.14 | 23.7 |
| 22.0 | -0.16 | -0.20 | -0.20 | -0.02 | 0.02 | 0.00 | 0.68 | 0.73 | 0.74 | 0.01 | -0.01 | 0.01 | 0.525 | 0.681 | 151.91 | 24.7 |
| 22.5 | 0.00 | -0.01 | 0.01 | 0.02 | -0.01 | 0.01 | 0.66 | 0.65 | 0.67 | 0.00 | 0.01 | -0.01 | 0.575 | 0.573 | 130.66 | 18.1 |
| 23.0 | 0.12 | 0.09 | 0.08 | 0.00 | 0.00 | 0.00 | 0.65 | 0.62 | 0.64 | -0.01 | 0.00 | 0.01 | 0.609 | 0.524 | 122.13 | 14.9 |
| 23.5 | 0.11 | 0.17 | 0.15 | 0.02 | -0.02 | 0.01 | 0.65 | 0.62 | 0.61 | -0.02 | 0.02 | -0.02 | 0.627 | 0.500 | 119.07 | 13.4 |
| 24.0 | 0.21 | 0.21 | 0.18 | 0.01 | 0.01 | -0.02 | 0.70 | 0.67 | 0.68 | 0.00 | -0.01 | 0.00 | 0.673 | 0.506 | 123.01 | 11.9 |
| 24.5 | 0.13 | 0.15 | 0.17 | -0.02 | 0.01 | 0.00 | 0.73 | 0.67 | 0.67 | -0.03 | 0.02 | 0.01 | 0.654 | 0.526 | 130.60 | 13.2 |
| 25.0 | 0.10 | 0.10 | 0.08 | 0.01 | -0.01 | 0.01 | 0.73 | 0.75 | 0.74 | 0.01 | -0.01 | -0.01 | 0.648 | 0.571 | 144.81 | 14.8 |

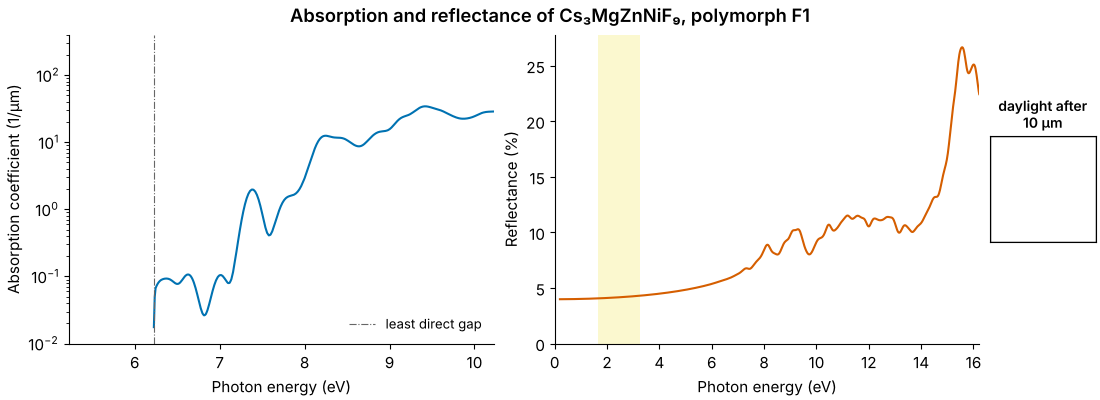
Ordering F1-200 (P1). The absorption coefficient of the mean permittivity (left), and the reflectance face on as a mean over polarisations, smoothed by 0.05 eV (middle), moved up by 1.06 eV to HSE06's gap. Yellow marks the visible range. The square is the colour of daylight after 10 µm of the crystal, with no loss to reflection.

Daylight that has passed 10 µm of the crystal has the CIELAB coordinates L* 100, a* 0, b* 0, which is colourless. With no shift it has L* 100, a* 0, b* 0, which is colourless. Daylight and the eye are the CIE's standards, D65 and the observer of 1931.

These are the most prominent peaks of the mean ε₂ between bands below 16 eV, after smoothing by 0.1 eV. The shares are those of the transitions within 0.25 eV of each, by the shells on which they start and end.

| Energy (eV) | ε₂ | Largest shares |
| --- | --- | --- |
| 9.42 | 1.21 | F p → Ni d 37%, F p → Zn s 15% and F p → F p 12% |
| 15.46 | 5.07 | Cs p → Cs d 35% and F p → Cs d 18% |

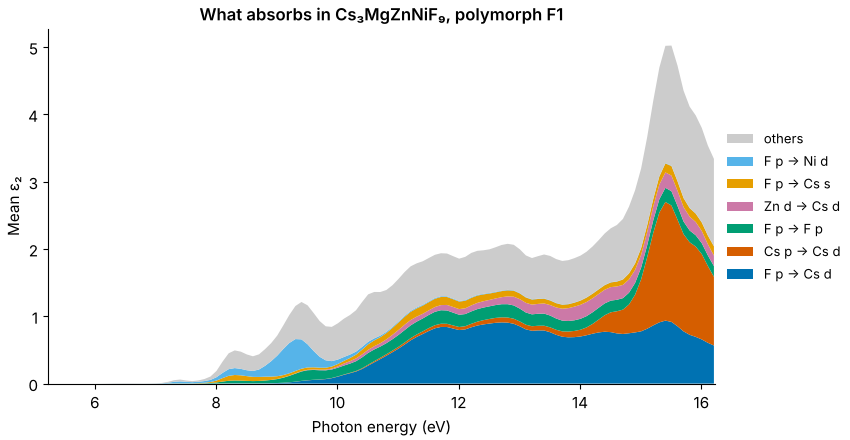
Ordering F1-200 (P1). The mean ε₂, moved up by 1.06 eV to HSE06's gap, smoothed by 0.1 eV and split by the shells on which its transitions start and end. The shares are those at the coarser mesh's points, by the states' weights in the atoms' spheres.

#### Energy loss and films

A fast electron loses energy in proportion to −Im(1/ε), which peaks at a plasmon, where ε₁ passes through zero. A peak at which ε₁ stays far from zero comes from transitions between bands, and the main plasmon can lie above the range shown. Local fields, which are left out, move such peaks, and transitions above 30 eV count here only by their static part.

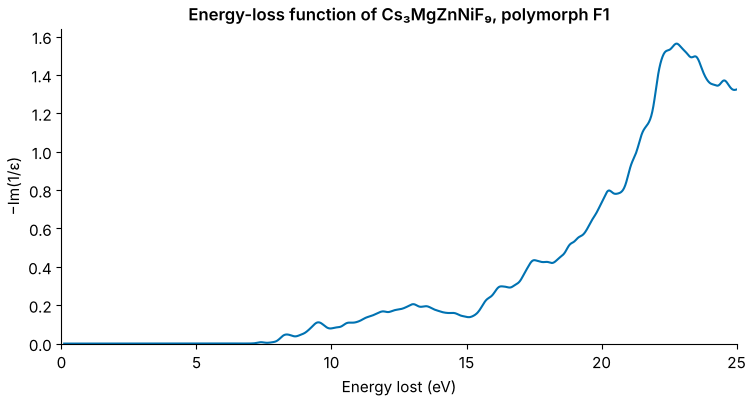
Ordering F1-200 (P1). The loss function of the mean permittivity, as fast electrons would see it at small angles, moved up by 1.06 eV to HSE06's gap, smoothed by 0.1 eV.

| Peak (eV) | −Im(1/ε) | ε₁ there | ε₂ there |
| --- | --- | --- | --- |
| 22.78 | 1.56 | 0.05 | 0.63 |

A free-standing film of thickness d passes the share |(1 − r²) e^(iδ) / (1 − r² e^(2iδ))|² of the light, with r = (√ε − 1)/(√ε + 1) and δ = 2π √ε d/λ. The table gives it in %, for the mean permittivity.

| Wavelength (nm) | 50 nm | 200 nm | 1000 nm |
| --- | --- | --- | --- |
| 193 | 94.1 | 81.0 | 86.1 |
| 248 | 84.8 | 82.5 | 84.2 |
| 355 | 84.6 | 89.9 | 85.5 |
| 405 | 86.3 | 84.3 | 84.3 |
| 486 | 88.9 | 91.9 | 92.6 |
| 589 | 91.5 | 99.9 | 97.5 |
| 656 | 92.8 | 98.9 | 86.0 |
| 1064 | 96.9 | 85.6 | 95.4 |
| 1550 | 98.5 | 86.7 | 99.3 |
| 2500 | 99.4 | 92.5 | 94.4 |

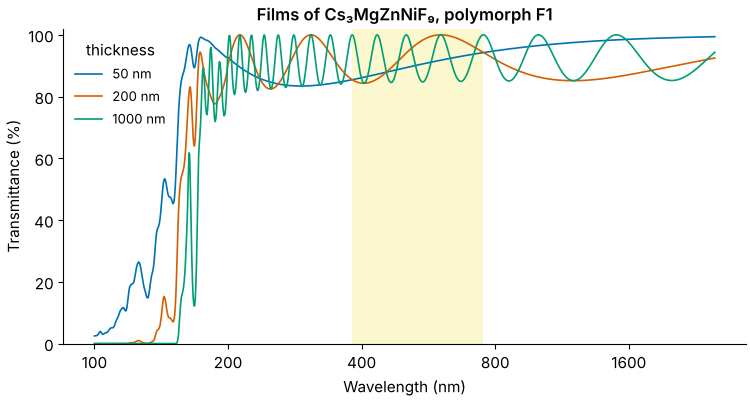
Ordering F1-200 (P1). The transmittance of free-standing films of fine grains, with their interference fringes, moved up by 1.06 eV to HSE06's gap. Yellow marks the visible range.

#### Refractive index

Under the gap the principal indices are the roots of the tensor's eigenvalues, and the birefringence is the greatest less the least. The lattice's part, which lowers the index in the infrared, is left out.

| Wavelength (nm) | Least | Middle | Greatest | Mean | Birefringence |
| --- | --- | --- | --- | --- | --- |
| 248 | 1.560 | 1.562 | 1.570 | 1.564 | 0.009 |
| 355 | 1.525 | 1.526 | 1.533 | 1.528 | 0.008 |
| 405 | 1.518 | 1.519 | 1.525 | 1.521 | 0.007 |
| 486 | 1.511 | 1.512 | 1.518 | 1.514 | 0.007 |
| 589 | 1.507 | 1.507 | 1.513 | 1.509 | 0.007 |
| 656 | 1.505 | 1.505 | 1.511 | 1.507 | 0.007 |
| 1064 | 1.500 | 1.500 | 1.506 | 1.502 | 0.007 |
| 1550 | 1.498 | 1.499 | 1.505 | 1.501 | 0.007 |
| 2500 | 1.497 | 1.498 | 1.504 | 1.500 | 0.007 |
| 5000 | 1.497 | 1.497 | 1.503 | 1.499 | 0.006 |

The Abbe number is (n₅₈₉ − 1)/(n₄₈₆ − n₆₅₆) = 0.5090/0.00678 = 75. Infrared phonons and excitons, which are missing, would both lower it.

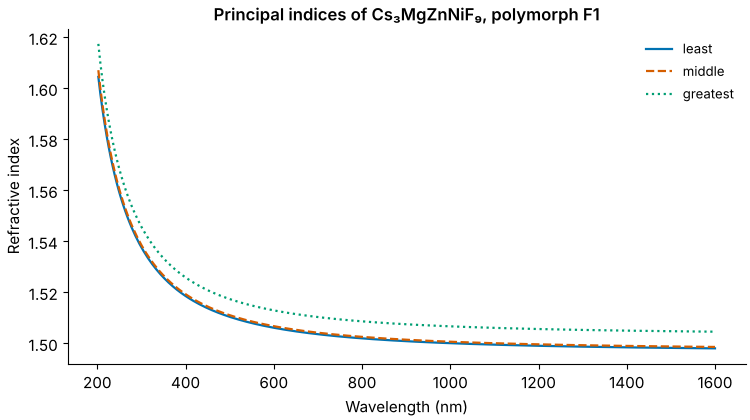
Ordering F1-200 (P1). The three principal refractive indices where the crystal doesn't absorb by direct transitions, moved up by 1.06 eV to HSE06's gap. The lattice's part is left out.

Up to 4.67 eV the mean permittivity fits Sellmeier's form n² = 1.3669 + 0.8806 λ²/(λ² − 0.01129), with λ in µm, and misses by 3.3e-05 as a root mean square. From it come the group index, n − λ dn/dλ, and the dispersion of the group velocity, λ³/(2πc²) d²n/dλ². The lattice's part, which turns the dispersion negative in the infrared, is left out.

| Wavelength (nm) | Index | Group index | Dispersion (fs²/mm) |
| --- | --- | --- | --- |
| 355 | 1.528 | 1.590 | 131 |
| 405 | 1.521 | 1.567 | 108 |
| 486 | 1.514 | 1.544 | 84 |
| 589 | 1.509 | 1.529 | 66 |
| 656 | 1.507 | 1.523 | 58 |
| 1064 | 1.502 | 1.508 | 34 |
| 1550 | 1.501 | 1.503 | 23 |
| 2500 | 1.500 | 1.501 | 14 |

#### Error bars

Each value was found again from the coarser mesh's spectrum, and with the gap raised by its own error bar. Its error bar is the root of the sum of the two changes' squares. That covers the sampling of the Brillouin zone alone. The last column has each value with r²SCAN+rVV10+U's own gap, and so shows how much it hangs on the functional. Neither covers excitons, local fields or the lattice's motion.

|  | Finer mesh | Coarser mesh | Gap raised by its error bar | ± | With no shift |
| --- | --- | --- | --- | --- | --- |
| Mean electronic permittivity after the shift | 2.247 | 2.263 | 2.247 | 0.016 | 2.347 |
| Least principal permittivity | 2.240 | 2.251 | 2.240 | 0.010 | 2.339 |
| Greatest principal permittivity | 2.260 | 2.281 | 2.260 | 0.021 | 2.361 |
| Mean index at 589 nm | 1.5090 | 1.5148 | 1.5090 | 0.0057 | 1.5448 |
| Birefringence at 589 nm without local fields | 0.0068 | 0.0104 | 0.0068 | 0.0036 | 0.0077 |
| Abbe number | 75.1 | 72.7 | 75.1 | 2.4 | 61.6 |
| Energy at which absorption first reaches 1 per µm (eV) | 7.284 | 7.269 | 7.285 | 0.015 | 6.240 |
| Absorption 0.5 eV above the least direct gap (1/µm) | 0.06 | 0.06 | 0.06 | 0.00 | 0.05 |
| Absorption 1 eV above the least direct gap (1/µm) | 0.40 | 0.61 | 0.40 | 0.21 | 0.34 |
| Reflectance at 589 nm (%) | 4.12 | 4.19 | 4.12 | 0.07 | 4.58 |

The error bar of HSE06's gaps is the 0.0009 eV between its two meshes, and covers the mesh alone.

### Means over the orderings

The weights are scaled to add to one: 0.698, 0.177 and 0.125. The spread is the weighted standard deviation, and the error bar is the weighted mean of the orderings' own.

|  | F1-8 (C2/m) | S5 (P21/m) | F1-200 (P1) | Weighted mean | Spread |
| --- | --- | --- | --- | --- | --- |
| Gap in r²SCAN+rVV10+U (eV) | 5.54 | 5.42 | 5.17 | 5.47 | 0.12 |
| Least direct gap in r²SCAN+rVV10+U (eV) | 5.58 | 5.45 | 5.17 | 5.50 | 0.14 |
| Gap in HSE06 (eV) | 6.67 | 6.61 | 6.23 | 6.61 ± 0.01 | 0.15 |
| Least direct gap after the shift (eV) | 6.71 | 6.64 | 6.23 | 6.64 ± 0.01 | 0.16 |
| Mean electronic permittivity after the shift | 2.24 | 2.23 | 2.25 | 2.24 ± 0.01 | 0.00 |
| Most that the missing bands could add to it, by the sum rule | 0.69 | 0.70 | 0.69 | 0.69 | 0.00 |
| Least principal permittivity | 2.23 | 2.23 | 2.24 | 2.23 ± 0.01 | 0.00 |
| Greatest principal permittivity | 2.25 | 2.25 | 2.26 | 2.25 ± 0.01 | 0.00 |
| Mean permittivity with no shift | 2.35 | 2.35 | 2.35 | 2.35 | 0.00 |
| Mean index at 589 nm | 1.506 | 1.504 | 1.509 | 1.506 ± 0.001 | 0.001 |
| Birefringence at 589 nm without local fields | 0.007 | 0.007 | 0.007 | 0.007 ± 0.001 | 0.000 |
| Abbe number | 76 | 77 | 75 | 76 ± 1 | 0 |
| Energy at which absorption first reaches 1 per µm (eV) | 6.95 | 7.73 | 7.28 | 7.13 ± 0.02 | 0.30 |
| Absorption 0.5 eV above the least direct gap (1/µm) | 0.2 | 0.2 | 0.1 | 0.2 ± 0.1 | 0.0 |
| Absorption 1 eV above the least direct gap (1/µm) | 0.8 | 0.7 | 0.4 | 0.7 ± 0.2 | 0.1 |
| Reflectance at 589 nm (%) | 4.1 | 4.1 | 4.1 | 4.1 ± 0.1 | 0.0 |

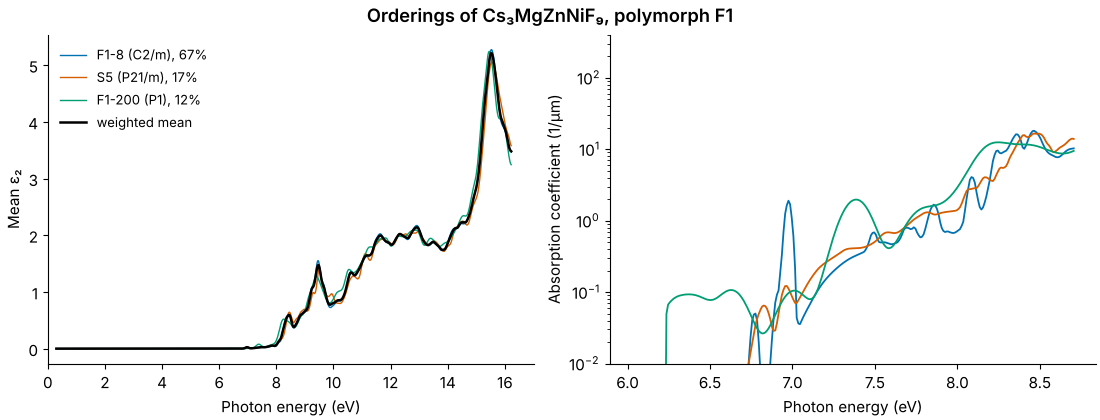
The mean ε₂ of each ordering, with the weight that it stands for at 300 K, and their weighted mean, smoothed by 0.05 eV (left), and each one's absorption near its edge (right). Any shift is each ordering's own.

### Limits

HSE06's own direct gap in ordering F1-8 (C2/m) is as low as 6.67 eV at its few points, so the single shift's 6.71 eV is too high.

The shift rests on HSE06. Another hybrid can give another gap, which the error bars don't cover.

Local fields differ between the axes, so they can change the birefringence by far more than its error bar here. A self-consistent response to a field includes them, and this spectrum doesn't.

Gaussians at a few k-points give the absorption just above the edge as separate bumps, and what they spill under the least direct gap is cut from ε₂ but kept in ε₁. So the onset and any thin film's efficiency are rough.

Transitions within an open shell (d–d or f–f), which are weak but can set a crystal's colour, aren't described by independent electrons. Nor are the multiplets and the pull of a hole left in such a shell, so an edge that starts on one is rough.

```

mean index at 589 nm: 1.548, not 1.506 (3% more)
local fields are still left out, and the other values, tables and pictures keep the first bands
wall time: 1275 s on 16 CPU cores (Intel(R) Xeon(R) Processor @ 2.80GHz)
```

Further known sources of error: the limited number of empty bands.

## The gap against temperature of Cs3MgZnNiF9 in polymorph F1

Structure: F1-8 (C2/m), 30 atoms, which stands for 67% of the polymorph's weight at 300 K; these results are for that ordering alone
Spins: collinear, with opposed sublattices (Ni↑, Ni↓), held fully ordered at every temperature; U − J: Ni 2.6 eV, from the calculation of the Hubbard U

Atoms move even at 0 K, and that moves the band edges. The shift is found here by freezing the motion. In a supercell every phonon is given its root mean square amplitude at a temperature, with a random sign, and DFT gives the levels of that one arrangement. Each pattern of signs is calculated forward and reversed, which cancels every term that is odd in the displacements, and several patterns show how much is left of the cross terms between modes. The same signs serve at every temperature. Freezing the atoms is sound between levels that lie far more than a phonon's energy apart, and is rough for closer ones.

The levels are from VASP with r²SCAN+rVV10+U at a cutoff of 500 eV. The density is summed at the one wave vector (¼, ¼, ¼) of the supercell, which can split degenerate levels a little, and the wave vectors of the band edges are added with no weight. The weighted point alone sets the Fermi level, so the occupations that VASP prints at the others mean nothing, and the edges are found by counting bands. Only differences from the same supercell at rest are used. A single edge's shift is measured from the cell's mean electrostatic potential, and only the gap's is free of that reference.

### The magnetic state

The crystal's own cell was first run in r²SCAN+rVV10+U with its moment free, at 600 eV and on a 4×3×3 mesh. VASP's last line, and its levels at the edges, were:

```
   1 F= -.34683497E+03 E0= -.34683497E+03  d E =-.167001E-12  mag=     0.0000
 spin component 1
 k-point     4 :       0.0000    0.3333    0.0000
  band No.  band energies     occupation
    121       0.7730      1.00000
    122       0.7943      1.00000
    123       6.4041      0.00000
    124       6.4264      0.00000
 spin component 1
 k-point     1 :       0.0000    0.0000    0.0000
  band No.  band energies     occupation
    121       0.7611      1.00000
    122       0.7672      1.00000
    123       6.3422      0.00000
    124       6.4068      0.00000
```

The moments within the atoms' spheres, in μB, are +1.75 on Ni and −1.75 on Ni, and the gap is 5.548 eV. Every supercell is held at this cell's net moment, 0 μB for each cell in it, and takes these edges' wave vectors. The supercells' energies can't be compared with this one, as their cutoff and wave vectors differ.

### The supercells and their phonons

A displaced supercell samples only the phonons whose waves fit it, so it should be wide in every direction. Among the multiples of the cell of its size, the roundest was taken, and a smaller one to show how much the size matters.

| Supercell | Atoms | Rows, in the cell's vectors | Lengths (Å) | Volume (Å³) |
| --- | --- | --- | --- | --- |
| Main | 90 | 0 −1 −1; 2 1 0; 1 −1 0 | 11.89, 11.89, 11.89 | 1428 |
| Small | 30 | 1 0 0; 1 1 0; 0 0 1 | 6.10, 8.18, 10.57 | 476 |

The phonons come from PET-MAD, a potential learned from r²SCAN, which is the one meant here unless another is named, by displacements of 0.02 Å at DFT's lattice. Its atoms were first relaxed, and moved by at most 0.320 Å. The modes are then laid on DFT's own positions. All of that took 90 s of wall time on 16 virtual x86-64 CPUs (Intel(R) Xeon(R) Processor @ 2.80GHz), loading included. The main supercell has 267 modes besides the translations, all real. Their frequencies in THz are:

```
1.55 1.56 1.56 1.59 1.59 1.64 1.72 1.72 1.75 1.75 1.79 1.79 1.82 1.82 1.83 1.83
1.86 1.86 1.90 1.95 1.95 1.98 1.98 2.01 2.02 2.02 2.03 2.15 2.16 2.16 2.22 2.24
2.24 2.25 2.33 2.33 2.33 2.37 2.41 2.41 2.42 2.42 2.44 2.44 2.49 2.58 2.61 2.65
2.65 2.66 2.83 2.83 2.85 2.85 2.98 3.05 3.06 3.06 3.08 3.08 3.17 3.17 3.22 3.22
3.25 3.26 3.36 3.37 3.42 3.42 3.53 3.53 3.60 3.60 3.61 3.66 3.68 3.68 3.81 3.88
3.88 3.90 3.96 3.96 4.07 4.07 4.19 4.28 4.28 4.32 4.34 4.44 4.44 4.46 4.46 4.56
4.59 4.63 4.74 4.74 4.79 4.79 4.84 4.84 4.92 4.92 4.97 5.00 5.12 5.12 5.25 5.25
5.39 5.39 5.51 5.51 5.54 5.54 5.67 5.75 5.75 5.77 5.79 5.82 5.98 5.98 6.02 6.02
6.07 6.19 6.19 6.25 6.29 6.29 6.29 6.32 6.46 6.46 6.46 6.58 6.58 6.76 6.80 6.80
6.95 7.00 7.00 7.01 7.02 7.02 7.09 7.11 7.11 7.24 7.24 7.33 7.37 7.37 7.42 7.52
7.60 7.61 7.61 7.62 7.65 7.65 7.70 7.71 7.71 7.76 7.77 7.77 7.92 7.92 8.03 8.03
8.06 8.16 8.16 8.34 8.34 8.34 8.48 8.54 8.54 8.56 8.61 8.68 8.68 8.82 8.91 8.91
8.99 9.04 9.08 9.08 9.17 9.18 9.18 9.29 9.61 9.61 9.66 9.66 9.79 9.79 9.81 9.87
9.96 9.96 10.12 10.15 10.15 10.33 10.52 10.52 10.88 10.88 10.92 10.93 11.00 11.00 11.16 11.16
11.21 11.48 11.48 11.51 11.71 11.78 11.78 11.79 12.01 12.01 12.16 12.16 12.52 12.84 12.89 12.89
13.04 13.04 13.22 13.22 13.26 13.58 14.43 14.59 14.59 14.63 14.69 14.69 14.85 15.04 15.04 15.68
15.70 15.70 16.04 16.07 16.07 16.14 16.14 16.33 16.34 16.34 16.37
```

A mode of angular frequency ω has the mean square amplitude σ² = (ħ/2ω) coth(ħω/2kT), in coordinates weighted by the square root of the mass. Summed over the modes, that gives each element's root mean square displacement along one axis, in pm:

| T (K) | F | Mg | Ni | Zn | Cs |
| --- | --- | --- | --- | --- | --- |
| 0 | 6.4 | 5.0 | 4.2 | 4.1 | 4.1 |
| 75 | 6.9 | 5.3 | 4.9 | 4.7 | 5.4 |
| 150 | 8.1 | 6.0 | 6.1 | 5.8 | 7.2 |
| 300 | 10.6 | 7.7 | 8.3 | 7.8 | 10.1 |
| 600 | 14.6 | 10.5 | 11.6 | 11.0 | 14.2 |

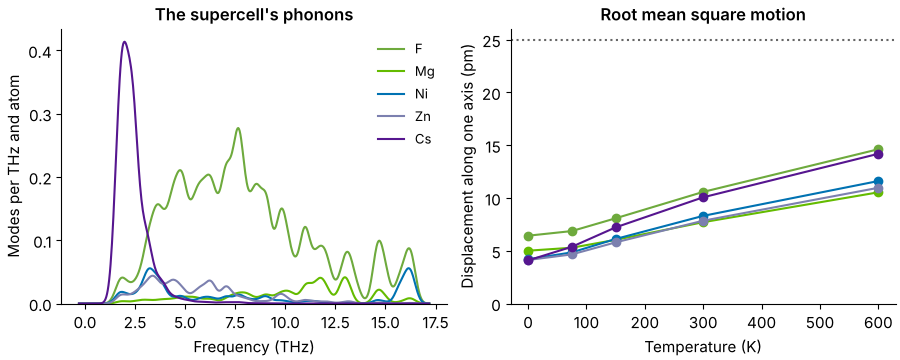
The phonons from which the supercell of 90 atoms is displaced, divided among the elements by their shares of each mode's kinetic energy (left), and each element's harmonic motion (right). Temperatures at which any element passes the dotted line aren't used.

Harmonic motion is taken as a guide only up to 25 pm, and the supercells are displaced as at 0, 300 and 600 K.

### The main supercell, of 90 atoms

At rest its 732 electrons fill 366 and 366 bands in the two spins. VASP's settings, its cycles and its levels round the gap were:

```
ENCUT = 500
EDIFF = 2.7e-05
NBANDS = 447
ISMEAR = 0
SIGMA = 0.02
ISPIN = 2
NUPDOWN = 0
LDAU = True
LDAUL = -1 -1 2 -1 -1
LDAUU = 0.0 0.0 2.6 0.0 0.0
METAGGA = R2SCAN
LUSE_VDW = True
BPARAM = 11.95
CPARAM = 0.0093
ISYM = -1
```

```
       N       E                     dE             d eps       ncg     rms          rms(c)
DAV:   1     0.175515438911E+05    0.17552E+05   -0.26746E+05  6915   0.250E+03
DAV:   2     0.561306276450E+04   -0.11938E+05   -0.11000E+05  7800   0.978E+02
DAV:   3     0.539693583597E+03   -0.50734E+04   -0.48050E+04 10260   0.639E+02
DAV:   4    -0.946771543180E+03   -0.14865E+04   -0.14030E+04 10800   0.419E+02
DAV:   5    -0.124207073276E+04   -0.29530E+03   -0.28667E+03 10755   0.227E+02
DAV:   6    -0.130177252283E+04   -0.59702E+02   -0.58443E+02 10725   0.128E+02    0.632E+01
DAV:   7    -0.104986584271E+04    0.25191E+03   -0.34175E+02 10305   0.150E+02    0.323E+01
DAV:   8    -0.104179819773E+04    0.80676E+01   -0.73414E+01 10800   0.536E+01    0.209E+01
DAV:   9    -0.103732999074E+04    0.44682E+01   -0.56897E+01 10770   0.457E+01    0.127E+01
DAV:  10    -0.103956111740E+04   -0.22311E+01   -0.18640E+01 10800   0.335E+01    0.595E+00
DAV:  11    -0.104022831308E+04   -0.66720E+00   -0.50874E+00 10710   0.171E+01    0.276E+00
DAV:  12    -0.104054917572E+04   -0.32086E+00   -0.18406E+00 10770   0.992E+00    0.187E+00
DAV:  13    -0.104056609290E+04   -0.16917E-01   -0.36632E-01 10785   0.407E+00    0.181E+00
DAV:  14    -0.104054069991E+04    0.25393E-01   -0.21324E-01 10500   0.380E+00    0.103E+00
DAV:  15    -0.104054338153E+04   -0.26816E-02   -0.81593E-02 10560   0.262E+00    0.686E-01
DAV:  16    -0.104054749747E+04   -0.41159E-02   -0.18476E-02 10725   0.636E-01    0.543E-01
DAV:  17    -0.104054339566E+04    0.41018E-02   -0.17588E-02  9690   0.161E+00    0.164E-01
DAV:  18    -0.104054343788E+04   -0.42220E-04   -0.56462E-03 10695   0.300E-01    0.766E-02
DAV:  19    -0.104054339995E+04    0.37928E-04   -0.55126E-04  8160   0.315E-01    0.507E-02
DAV:  20    -0.104054333956E+04    0.60393E-04   -0.11212E-04  5775   0.159E-01    0.262E-02
DAV:  21    -0.104054328769E+04    0.51875E-04   -0.66026E-05  4815   0.107E-01    0.132E-02
DAV:  22    -0.104054327964E+04    0.80479E-05   -0.79281E-05  4755   0.727E-02
   1 F= -.10405433E+04 E0= -.10405433E+04  d E =-.219255E-40  mag=     0.0000
```

```
 spin component 1
 k-point     2 :      -0.3333    0.3333   -0.3333
  band No.  band energies     occupation
    361       0.7540      1.00000
    362       0.7543      1.00000
    363       0.7721      1.00000
    364       0.7745      1.00000
    365       0.7763      1.00000
    366       0.7931      1.00000
    367       6.4072      0.00000
    368       6.4087      0.00000
    369       6.4089      0.00000
    370       6.4211      0.00000
    371       6.4219      0.00000
    372       6.4317      0.00000
 spin component 1
 k-point     3 :       0.0000    0.0000    0.0000
  band No.  band energies     occupation
    361       0.7600      1.00000
    362       0.7658      1.00000
    363       0.7682      1.00000
    364       0.7684      1.00000
    365       0.7750      1.00000
    366       0.7751      1.00000
    367       6.3421      0.00000
    368       6.4117      0.00000
    369       6.4119      0.00000
    370       6.4120      0.00000
    371       6.4172      0.00000
    372       6.4174      0.00000
```
The first 15 valence levels, from the gap outwards: 0.7931 0.7763 0.7745 0.7721 0.7543 0.7540 0.6317 0.6298 0.6295 0.5927 0.5883 0.5881 0.5602 0.5589 0.5568
The first 7 conduction levels, from the gap outwards: 6.3421 6.4117 6.4119 6.4120 6.4172 6.4174 6.4260

In the supercell's zone the valence edge lies at (−0.333, 0.333, −0.333) in spin 1 (the other spin's is within 10 meV), and the conduction edge at Γ in spin 1 (the other spin's is within 10 meV). The gap at rest is 6.3421 − 0.7931 = 5.5490 eV, the energy is −1040.5433 eV, and the root mean square force 0.010 eV/Å.

Vibrations mix levels that are closer than a phonon's energy, which here reaches 68 meV. So each edge is followed as the mean of a group of levels, cut off at the widest spacing that starts within 68 meV of the edge and ends beyond 35 meV. That is the mean of 6 levels within 0.039 eV for the valence edge, at 0.7707 eV, and one level for the conduction edge, at 6.3421 eV. Their separation at rest is 5.5714 eV, and its change is taken as the gap's shift.

#### Main supercell at 0 K

Pattern 1, forward: 25 cycles, energy −1038.5636 eV, root mean square force 0.404 eV/Å.

```
 spin component 1
 k-point     2 :      -0.3333    0.3333   -0.3333
  band No.  band energies     occupation
    361       0.6137      1.00000
    362       0.6795      1.00000
    363       0.7156      1.00000
    364       0.8476      1.00000
    365       0.9340      1.00000
    366       1.1960      1.00000
    367       5.8274      0.00000
    368       6.0245      0.00000
    369       6.0766      0.00000
    370       6.0920      0.00000
    371       6.2064      0.00000
    372       6.3719      0.00000
 spin component 1
 k-point     3 :       0.0000    0.0000    0.0000
  band No.  band energies     occupation
    361       0.6075      1.00000
    362       0.6761      1.00000
    363       0.7152      1.00000
    364       0.8468      1.00000
    365       0.9322      1.00000
    366       1.1951      1.00000
    367       5.8268      0.00000
    368       6.0251      0.00000
    369       6.0739      0.00000
    370       6.0907      0.00000
    371       6.2053      0.00000
    372       6.2740      0.00000
```
The first 15 valence levels, from the gap outwards: 1.1960 0.9340 0.8476 0.7156 0.6795 0.6137 0.5935 0.5629 0.5043 0.4547 0.4423 0.4269 0.4149 0.3801 0.3641
The first 7 conduction levels, from the gap outwards: 5.8268 6.0251 6.0739 6.0907 6.2053 6.2740 6.3765

Pattern 1, reversed: 22 cycles, energy −1038.6378 eV, root mean square force 0.373 eV/Å.

```
 spin component 1
 k-point     2 :      -0.3333    0.3333   -0.3333
  band No.  band energies     occupation
    361       0.9454      1.00000
    362       0.9570      1.00000
    363       0.9999      1.00000
    364       1.0753      1.00000
    365       1.0932      1.00000
    366       1.1693      1.00000
    367       6.4272      0.00000
    368       6.5458      0.00000
    369       6.6710      0.00000
    370       6.6758      0.00000
    371       6.7079      0.00000
    372       6.7204      0.00000
 spin component 1
 k-point     3 :       0.0000    0.0000    0.0000
  band No.  band energies     occupation
    361       0.9476      1.00000
    362       0.9524      1.00000
    363       0.9980      1.00000
    364       1.0751      1.00000
    365       1.0919      1.00000
    366       1.1670      1.00000
    367       6.2741      0.00000
    368       6.4304      0.00000
    369       6.5456      0.00000
    370       6.6763      0.00000
    371       6.7036      0.00000
    372       6.7166      0.00000
```
The first 15 valence levels, from the gap outwards: 1.1693 1.0932 1.0753 0.9999 0.9570 0.9454 0.9220 0.9101 0.8140 0.7995 0.7909 0.5111 0.3724 0.3319 0.3062
The first 7 conduction levels, from the gap outwards: 6.2741 6.4304 6.5456 6.6763 6.7036 6.7166 6.8565

Pattern 2, forward: 22 cycles, energy −1038.5496 eV, root mean square force 0.391 eV/Å.

```
 spin component 1
 k-point     2 :      -0.3333    0.3333   -0.3333
  band No.  band energies     occupation
    361       0.8564      1.00000
    362       0.8906      1.00000
    363       1.0714      1.00000
    364       1.0842      1.00000
    365       1.2137      1.00000
    366       1.2426      1.00000
    367       5.9824      0.00000
    368       6.0805      0.00000
    369       6.5157      0.00000
    370       6.5554      0.00000
    371       6.6972      0.00000
    372       6.9466      0.00000
 spin component 1
 k-point     3 :       0.0000    0.0000    0.0000
  band No.  band energies     occupation
    361       0.8554      1.00000
    362       0.8886      1.00000
    363       1.0703      1.00000
    364       1.0836      1.00000
    365       1.2123      1.00000
    366       1.2418      1.00000
    367       5.9815      0.00000
    368       6.0796      0.00000
    369       6.2848      0.00000
    370       6.5151      0.00000
    371       6.5555      0.00000
    372       6.9448      0.00000
```
The first 15 valence levels, from the gap outwards: 1.2426 1.2137 1.0842 1.0714 0.8906 0.8564 0.8490 0.7684 0.7197 0.5927 0.4900 0.4791 0.4603 0.4537 0.3755
The first 7 conduction levels, from the gap outwards: 5.9815 6.0796 6.2848 6.5151 6.5555 6.9448 6.9641

Pattern 2, reversed: 24 cycles, energy −1038.5041 eV, root mean square force 0.395 eV/Å.

```
 spin component 1
 k-point     2 :      -0.3333    0.3333   -0.3333
  band No.  band energies     occupation
    361       0.6773      1.00000
    362       0.6877      1.00000
    363       0.8036      1.00000
    364       0.8976      1.00000
    365       1.0380      1.00000
    366       1.0585      1.00000
    367       5.8652      0.00000
    368       5.8770      0.00000
    369       6.2398      0.00000
    370       6.2804      0.00000
    371       6.6548      0.00000
    372       6.6623      0.00000
 spin component 1
 k-point     3 :       0.0000    0.0000    0.0000
  band No.  band energies     occupation
    361       0.6762      1.00000
    362       0.6863      1.00000
    363       0.8022      1.00000
    364       0.8972      1.00000
    365       1.0361      1.00000
    366       1.0572      1.00000
    367       5.8650      0.00000
    368       5.8767      0.00000
    369       6.2397      0.00000
    370       6.2560      0.00000
    371       6.2796      0.00000
    372       6.6550      0.00000
```
The first 15 valence levels, from the gap outwards: 1.0585 1.0380 0.8976 0.8036 0.6877 0.6773 0.6309 0.5405 0.5255 0.3704 0.3614 0.3513 0.2312 0.2217 0.2088
The first 7 conduction levels, from the gap outwards: 5.8650 5.8767 6.2397 6.2560 6.2796 6.6550 6.7569

Pattern 3, forward: 21 cycles, energy −1038.4309 eV, root mean square force 0.408 eV/Å.

```
 spin component 1
 k-point     2 :      -0.3333    0.3333   -0.3333
  band No.  band energies     occupation
    361       0.9051      1.00000
    362       0.9248      1.00000
    363       1.0257      1.00000
    364       1.0692      1.00000
    365       1.0884      1.00000
    366       1.1293      1.00000
    367       6.2311      0.00000
    368       6.4597      0.00000
    369       6.6363      0.00000
    370       6.6857      0.00000
    371       6.7799      0.00000
    372       6.8239      0.00000
 spin component 1
 k-point     3 :       0.0000    0.0000    0.0000
  band No.  band energies     occupation
    361       0.9037      1.00000
    362       0.9247      1.00000
    363       1.0257      1.00000
    364       1.0702      1.00000
    365       1.0839      1.00000
    366       1.1279      1.00000
    367       6.2286      0.00000
    368       6.3327      0.00000
    369       6.4648      0.00000
    370       6.6356      0.00000
    371       6.6863      0.00000
    372       6.8224      0.00000
```
The first 15 valence levels, from the gap outwards: 1.1293 1.0884 1.0692 1.0257 0.9248 0.9051 0.8189 0.7815 0.7385 0.6925 0.6856 0.5638 0.5385 0.2006 0.1536
The first 7 conduction levels, from the gap outwards: 6.2286 6.3327 6.4648 6.6356 6.6863 6.8224 6.8641

Pattern 3, reversed: 21 cycles, energy −1038.5956 eV, root mean square force 0.360 eV/Å.

```
 spin component 1
 k-point     2 :      -0.3333    0.3333   -0.3333
  band No.  band energies     occupation
    361       0.6083      1.00000
    362       0.6355      1.00000
    363       0.7653      1.00000
    364       0.8284      1.00000
    365       1.1099      1.00000
    366       1.2355      1.00000
    367       5.8711      0.00000
    368       5.9780      0.00000
    369       6.0573      0.00000
    370       6.0861      0.00000
    371       6.2271      0.00000
    372       6.5203      0.00000
 spin component 1
 k-point     3 :       0.0000    0.0000    0.0000
  band No.  band energies     occupation
    361       0.6052      1.00000
    362       0.6349      1.00000
    363       0.7628      1.00000
    364       0.8265      1.00000
    365       1.1089      1.00000
    366       1.2342      1.00000
    367       5.8710      0.00000
    368       5.9778      0.00000
    369       6.0563      0.00000
    370       6.0845      0.00000
    371       6.2198      0.00000
    372       6.2909      0.00000
```
The first 15 valence levels, from the gap outwards: 1.2355 1.1099 0.8284 0.7653 0.6355 0.6083 0.5529 0.5322 0.5282 0.4730 0.4663 0.4541 0.4202 0.4026 0.3725
The first 7 conduction levels, from the gap outwards: 5.8710 5.9778 6.0563 6.0845 6.2198 6.2909 6.5201

| Pattern | Separation, forward (eV) | Reversed (eV) | Their mean (eV) | Less that at rest (meV) | Valence edge's shift (meV) | Conduction edge's shift (meV) |
| --- | --- | --- | --- | --- | --- | --- |
| 1 | 4.9957 | 5.2341 | 5.1149 | −456.5 | +164.8 | −291.7 |
| 2 | 4.9217 | 5.0046 | 4.9631 | −608.3 | +189.4 | −418.9 |
| 3 | 5.2049 | 5.0072 | 5.1060 | −465.4 | +173.1 | −292.3 |

The mean shift of the gap is −510.0 meV, with a standard error of 49.2 meV over the 3 patterns.

#### Main supercell at 300 K

Pattern 1, forward: 22 cycles, energy −1036.0580 eV, root mean square force 0.588 eV/Å.

```
 spin component 1
 k-point     2 :      -0.3333    0.3333   -0.3333
  band No.  band energies     occupation
    361       0.6731      1.00000
    362       0.7301      1.00000
    363       0.8244      1.00000
    364       0.8321      1.00000
    365       1.1400      1.00000
    366       1.5663      1.00000
    367       5.5208      0.00000
    368       5.7893      0.00000
    369       5.8159      0.00000
    370       5.9542      0.00000
    371       6.1574      0.00000
    372       6.2319      0.00000
 spin component 1
 k-point     3 :       0.0000    0.0000    0.0000
  band No.  band energies     occupation
    361       0.6725      1.00000
    362       0.7245      1.00000
    363       0.8233      1.00000
    364       0.8302      1.00000
    365       1.1387      1.00000
    366       1.5658      1.00000
    367       5.5204      0.00000
    368       5.7901      0.00000
    369       5.8130      0.00000
    370       5.9523      0.00000
    371       6.1567      0.00000
    372       6.1990      0.00000
```
The first 15 valence levels, from the gap outwards: 1.5663 1.1400 0.8321 0.8244 0.7301 0.6731 0.5869 0.5652 0.5548 0.5154 0.4766 0.3814 0.3686 0.2749 0.2609
The first 7 conduction levels, from the gap outwards: 5.5204 5.7901 5.8130 5.9523 6.1567 6.1990 6.2618

Pattern 1, reversed: 23 cycles, energy −1036.3464 eV, root mean square force 0.480 eV/Å.

```
 spin component 1
 k-point     2 :      -0.3333    0.3333   -0.3333
  band No.  band energies     occupation
    361       1.0261      1.00000
    362       1.0429      1.00000
    363       1.1242      1.00000
    364       1.1557      1.00000
    365       1.1883      1.00000
    366       1.3054      1.00000
    367       6.4599      0.00000
    368       6.4719      0.00000
    369       6.5656      0.00000
    370       6.6371      0.00000
    371       6.7813      0.00000
    372       6.8398      0.00000
 spin component 1
 k-point     3 :       0.0000    0.0000    0.0000
  band No.  band energies     occupation
    361       1.0277      1.00000
    362       1.0390      1.00000
    363       1.1242      1.00000
    364       1.1558      1.00000
    365       1.1872      1.00000
    366       1.3036      1.00000
    367       6.1794      0.00000
    368       6.4594      0.00000
    369       6.4795      0.00000
    370       6.6391      0.00000
    371       6.7845      0.00000
    372       6.8599      0.00000
```
The first 15 valence levels, from the gap outwards: 1.3054 1.1883 1.1557 1.1242 1.0429 1.0261 0.9376 0.9100 0.8671 0.7817 0.7480 0.5670 0.3998 0.3469 0.3217
The first 7 conduction levels, from the gap outwards: 6.1794 6.4594 6.4795 6.6391 6.7845 6.8599 6.9332

Pattern 2, forward: 22 cycles, energy −1036.1138 eV, root mean square force 0.536 eV/Å.

```
 spin component 1
 k-point     2 :      -0.3333    0.3333   -0.3333
  band No.  band energies     occupation
    361       0.8889      1.00000
    362       0.9914      1.00000
    363       1.1955      1.00000
    364       1.2064      1.00000
    365       1.3265      1.00000
    366       1.3943      1.00000
    367       5.6205      0.00000
    368       5.8176      0.00000
    369       6.4644      0.00000
    370       6.5143      0.00000
    371       6.6234      0.00000
    372       6.9144      0.00000
 spin component 1
 k-point     3 :       0.0000    0.0000    0.0000
  band No.  band energies     occupation
    361       0.8894      1.00000
    362       0.9897      1.00000
    363       1.1947      1.00000
    364       1.2058      1.00000
    365       1.3256      1.00000
    366       1.3936      1.00000
    367       5.6194      0.00000
    368       5.8161      0.00000
    369       6.2306      0.00000
    370       6.4643      0.00000
    371       6.5149      0.00000
    372       7.0410      0.00000
```
The first 15 valence levels, from the gap outwards: 1.3943 1.3265 1.2064 1.1955 0.9914 0.8889 0.8204 0.8114 0.6861 0.6689 0.5825 0.4492 0.3653 0.3318 0.3058
The first 7 conduction levels, from the gap outwards: 5.6194 5.8161 6.2306 6.4643 6.5149 7.0410 7.0632

Pattern 2, reversed: 25 cycles, energy −1035.8873 eV, root mean square force 0.571 eV/Å.

```
 spin component 1
 k-point     2 :      -0.3333    0.3333   -0.3333
  band No.  band energies     occupation
    361       0.7127      1.00000
    362       0.7204      1.00000
    363       0.8972      1.00000
    364       1.0921      1.00000
    365       1.2329      1.00000
    366       1.2740      1.00000
    367       5.6892      0.00000
    368       5.7544      0.00000
    369       6.2443      0.00000
    370       6.3098      0.00000
    371       6.5578      0.00000
    372       6.8027      0.00000
 spin component 1
 k-point     3 :       0.0000    0.0000    0.0000
  band No.  band energies     occupation
    361       0.7115      1.00000
    362       0.7194      1.00000
    363       0.8962      1.00000
    364       1.0919      1.00000
    365       1.2317      1.00000
    366       1.2729      1.00000
    367       5.6891      0.00000
    368       5.7537      0.00000
    369       6.1792      0.00000
    370       6.2446      0.00000
    371       6.3088      0.00000
    372       6.8025      0.00000
```
The first 15 valence levels, from the gap outwards: 1.2740 1.2329 1.0921 0.8972 0.7204 0.7127 0.6949 0.5787 0.3789 0.3327 0.2918 0.2584 0.2243 0.1416 0.1054
The first 7 conduction levels, from the gap outwards: 5.6891 5.7537 6.1792 6.2446 6.3088 6.8025 6.9507

Pattern 3, forward: 23 cycles, energy −1035.7954 eV, root mean square force 0.555 eV/Å.

```
 spin component 1
 k-point     2 :      -0.3333    0.3333   -0.3333
  band No.  band energies     occupation
    361       0.8897      1.00000
    362       0.9798      1.00000
    363       1.0829      1.00000
    364       1.1084      1.00000
    365       1.1472      1.00000
    366       1.1781      1.00000
    367       6.0782      0.00000
    368       6.3784      0.00000
    369       6.5232      0.00000
    370       6.7323      0.00000
    371       6.7536      0.00000
    372       6.8568      0.00000
 spin component 1
 k-point     3 :       0.0000    0.0000    0.0000
  band No.  band energies     occupation
    361       0.8884      1.00000
    362       0.9796      1.00000
    363       1.0841      1.00000
    364       1.1062      1.00000
    365       1.1455      1.00000
    366       1.1764      1.00000
    367       6.0762      0.00000
    368       6.2967      0.00000
    369       6.3896      0.00000
    370       6.5223      0.00000
    371       6.7384      0.00000
    372       6.8602      0.00000
```
The first 15 valence levels, from the gap outwards: 1.1781 1.1472 1.1084 1.0829 0.9798 0.8897 0.8593 0.8274 0.7653 0.6365 0.6184 0.5476 0.4684 0.2767 0.2044
The first 7 conduction levels, from the gap outwards: 6.0762 6.2967 6.3896 6.5223 6.7384 6.8602 6.9196

Pattern 3, reversed: 24 cycles, energy −1036.2191 eV, root mean square force 0.483 eV/Å.

```
 spin component 1
 k-point     2 :      -0.3333    0.3333   -0.3333
  band No.  band energies     occupation
    361       0.6890      1.00000
    362       0.7103      1.00000
    363       0.7593      1.00000
    364       0.8359      1.00000
    365       1.2564      1.00000
    366       1.4349      1.00000
    367       5.7008      0.00000
    368       5.8141      0.00000
    369       5.9321      0.00000
    370       5.9481      0.00000
    371       6.0623      0.00000
    372       6.5303      0.00000
 spin component 1
 k-point     3 :       0.0000    0.0000    0.0000
  band No.  band energies     occupation
    361       0.6861      1.00000
    362       0.7097      1.00000
    363       0.7550      1.00000
    364       0.8344      1.00000
    365       1.2556      1.00000
    366       1.4334      1.00000
    367       5.7009      0.00000
    368       5.8143      0.00000
    369       5.9307      0.00000
    370       5.9455      0.00000
    371       6.0559      0.00000
    372       6.2337      0.00000
```
The first 15 valence levels, from the gap outwards: 1.4349 1.2564 0.8359 0.7593 0.7103 0.6890 0.5917 0.5640 0.5431 0.4521 0.4135 0.3977 0.3488 0.3301 0.2275
The first 7 conduction levels, from the gap outwards: 5.7009 5.8143 5.9307 5.9455 6.0559 6.2337 6.5308

| Pattern | Separation, forward (eV) | Reversed (eV) | Their mean (eV) | Less that at rest (meV) | Valence edge's shift (meV) | Conduction edge's shift (meV) |
| --- | --- | --- | --- | --- | --- | --- |
| 1 | 4.5594 | 5.0390 | 4.7992 | −772.2 | +280.0 | −492.2 |
| 2 | 4.4522 | 4.7009 | 4.5766 | −994.8 | +307.0 | −687.9 |
| 3 | 5.0118 | 4.7533 | 4.8826 | −688.8 | +235.3 | −453.5 |

The mean shift of the gap is −818.6 meV, with a standard error of 91.3 meV over the 3 patterns.

#### Main supercell at 600 K

Pattern 1, forward: 21 cycles, energy −1031.9132 eV, root mean square force 0.900 eV/Å.

```
 spin component 1
 k-point     2 :      -0.3333    0.3333   -0.3333
  band No.  band energies     occupation
    361       0.8223      1.00000
    362       0.8920      1.00000
    363       1.0563      1.00000
    364       1.1912      1.00000
    365       1.3550      1.00000
    366       1.9674      1.00000
    367       5.1450      0.00000
    368       5.5080      0.00000
    369       5.5440      0.00000
    370       5.7622      0.00000
    371       6.0453      0.00000
    372       6.1077      0.00000
 spin component 1
 k-point     3 :       0.0000    0.0000    0.0000
  band No.  band energies     occupation
    361       0.8208      1.00000
    362       0.8908      1.00000
    363       1.0544      1.00000
    364       1.1905      1.00000
    365       1.3542      1.00000
    366       1.9672      1.00000
    367       5.1447      0.00000
    368       5.5086      0.00000
    369       5.5413      0.00000
    370       5.7597      0.00000
    371       6.0447      0.00000
    372       6.0764      0.00000
```
The first 15 valence levels, from the gap outwards: 1.9674 1.3550 1.1912 1.0563 0.8920 0.8223 0.6986 0.5093 0.4843 0.4454 0.3994 0.3858 0.3229 0.2796 0.2493
The first 7 conduction levels, from the gap outwards: 5.1447 5.5086 5.5413 5.7597 6.0447 6.0764 6.1595

Pattern 1, reversed: 23 cycles, energy −1032.6151 eV, root mean square force 0.670 eV/Å.

```
 spin component 1
 k-point     2 :      -0.3333    0.3333   -0.3333
  band No.  band energies     occupation
    361       1.0993      1.00000
    362       1.1591      1.00000
    363       1.2771      1.00000
    364       1.2850      1.00000
    365       1.2993      1.00000
    366       1.4601      1.00000
    367       6.3833      0.00000
    368       6.3898      0.00000
    369       6.4805      0.00000
    370       6.6019      0.00000
    371       6.6710      0.00000
    372       6.8383      0.00000
 spin component 1
 k-point     3 :       0.0000    0.0000    0.0000
  band No.  band energies     occupation
    361       1.0994      1.00000
    362       1.1574      1.00000
    363       1.2774      1.00000
    364       1.2846      1.00000
    365       1.2989      1.00000
    366       1.4587      1.00000
    367       6.0521      0.00000
    368       6.3834      0.00000
    369       6.4779      0.00000
    370       6.6106      0.00000
    371       6.7997      0.00000
    372       6.8464      0.00000
```
The first 15 valence levels, from the gap outwards: 1.4601 1.2993 1.2850 1.2771 1.1591 1.0993 0.9911 0.9507 0.8428 0.8160 0.7209 0.6036 0.5186 0.4244 0.3108
The first 7 conduction levels, from the gap outwards: 6.0521 6.3834 6.4779 6.6106 6.7997 6.8464 6.9787

Pattern 2, forward: 23 cycles, energy −1032.1671 eV, root mean square force 0.770 eV/Å.

```
 spin component 1
 k-point     2 :      -0.3333    0.3333   -0.3333
  band No.  band energies     occupation
    361       0.9214      1.00000
    362       1.1269      1.00000
    363       1.3539      1.00000
    364       1.3840      1.00000
    365       1.5197      1.00000
    366       1.6184      1.00000
    367       5.2809      0.00000
    368       5.5536      0.00000
    369       6.4411      0.00000
    370       6.4640      0.00000
    371       6.5108      0.00000
    372       6.7756      0.00000
 spin component 1
 k-point     3 :       0.0000    0.0000    0.0000
  band No.  band energies     occupation
    361       0.9214      1.00000
    362       1.1260      1.00000
    363       1.3534      1.00000
    364       1.3835      1.00000
    365       1.5191      1.00000
    366       1.6178      1.00000
    367       5.2797      0.00000
    368       5.5518      0.00000
    369       6.1219      0.00000
    370       6.4446      0.00000
    371       6.5094      0.00000
    372       6.8956      0.00000
```
The first 15 valence levels, from the gap outwards: 1.6184 1.5197 1.3840 1.3539 1.1269 0.9214 0.8220 0.8042 0.7437 0.6960 0.6858 0.5771 0.4355 0.4251 0.4155
The first 7 conduction levels, from the gap outwards: 5.2797 5.5518 6.1219 6.4446 6.5094 6.8956 7.2044

Pattern 2, reversed: 27 cycles, energy −1031.5666 eV, root mean square force 0.844 eV/Å.

```
 spin component 1
 k-point     2 :      -0.3333    0.3333   -0.3333
  band No.  band energies     occupation
    361       0.7132      1.00000
    362       0.7260      1.00000
    363       0.9955      1.00000
    364       1.2443      1.00000
    365       1.4070      1.00000
    366       1.4529      1.00000
    367       5.4551      0.00000
    368       5.5473      0.00000
    369       6.1795      0.00000
    370       6.2765      0.00000
    371       6.3995      0.00000
    372       6.7473      0.00000
 spin component 1
 k-point     3 :       0.0000    0.0000    0.0000
  band No.  band energies     occupation
    361       0.7102      1.00000
    362       0.7269      1.00000
    363       0.9950      1.00000
    364       1.2442      1.00000
    365       1.4064      1.00000
    366       1.4520      1.00000
    367       5.4550      0.00000
    368       5.5466      0.00000
    369       6.0626      0.00000
    370       6.1801      0.00000
    371       6.2756      0.00000
    372       6.8340      0.00000
```
The first 15 valence levels, from the gap outwards: 1.4529 1.4070 1.2443 0.9955 0.7260 0.7132 0.7041 0.5736 0.4598 0.3005 0.2609 0.2152 0.1741 0.1496 0.1317
The first 7 conduction levels, from the gap outwards: 5.4550 5.5466 6.0626 6.1801 6.2756 6.8340 6.8897

Pattern 3, forward: 23 cycles, energy −1031.4620 eV, root mean square force 0.789 eV/Å.

```
 spin component 1
 k-point     2 :      -0.3333    0.3333   -0.3333
  band No.  band energies     occupation
    361       0.9174      1.00000
    362       1.0586      1.00000
    363       1.1586      1.00000
    364       1.2119      1.00000
    365       1.2253      1.00000
    366       1.2990      1.00000
    367       5.8831      0.00000
    368       6.2443      0.00000
    369       6.4226      0.00000
    370       6.6854      0.00000
    371       6.7905      0.00000
    372       6.8769      0.00000
 spin component 1
 k-point     3 :       0.0000    0.0000    0.0000
  band No.  band energies     occupation
    361       0.9103      1.00000
    362       1.0583      1.00000
    363       1.1584      1.00000
    364       1.2132      1.00000
    365       1.2217      1.00000
    366       1.2978      1.00000
    367       5.8813      0.00000
    368       6.2146      0.00000
    369       6.2767      0.00000
    370       6.4236      0.00000
    371       6.7923      0.00000
    372       6.8892      0.00000
```
The first 15 valence levels, from the gap outwards: 1.2990 1.2253 1.2119 1.1586 1.0586 0.9174 0.8920 0.8823 0.7399 0.6126 0.5481 0.5225 0.4125 0.3470 0.2686
The first 7 conduction levels, from the gap outwards: 5.8813 6.2146 6.2767 6.4236 6.7923 6.8892 7.0355

Pattern 3, reversed: 29 cycles, energy −1032.5035 eV, root mean square force 0.662 eV/Å.

```
 spin component 1
 k-point     2 :      -0.3333    0.3333   -0.3333
  band No.  band energies     occupation
    361       0.7703      1.00000
    362       0.8366      1.00000
    363       0.9203      1.00000
    364       0.9603      1.00000
    365       1.4405      1.00000
    366       1.7258      1.00000
    367       5.4314      0.00000
    368       5.6028      0.00000
    369       5.7004      0.00000
    370       5.7693      0.00000
    371       5.8619      0.00000
    372       6.5175      0.00000
 spin component 1
 k-point     3 :       0.0000    0.0000    0.0000
  band No.  band energies     occupation
    361       0.7697      1.00000
    362       0.8355      1.00000
    363       0.9191      1.00000
    364       0.9583      1.00000
    365       1.4399      1.00000
    366       1.7242      1.00000
    367       5.4315      0.00000
    368       5.6032      0.00000
    369       5.6978      0.00000
    370       5.7668      0.00000
    371       5.8560      0.00000
    372       6.1548      0.00000
```
The first 15 valence levels, from the gap outwards: 1.7258 1.4405 0.9603 0.9203 0.8366 0.7703 0.7249 0.5435 0.4971 0.3582 0.3304 0.2801 0.2260 0.1996 0.1188
The first 7 conduction levels, from the gap outwards: 5.4315 5.6032 5.6978 5.7668 5.8560 6.1548 6.5201

| Pattern | Separation, forward (eV) | Reversed (eV) | Their mean (eV) | Less that at rest (meV) | Valence edge's shift (meV) | Conduction edge's shift (meV) |
| --- | --- | --- | --- | --- | --- | --- |
| 1 | 3.9307 | 4.7888 | 4.3597 | −1211.7 | +468.0 | −743.7 |
| 2 | 3.9590 | 4.3652 | 4.1621 | −1409.3 | +434.6 | −974.8 |
| 3 | 4.7362 | 4.3225 | 4.5294 | −1042.0 | +356.3 | −685.7 |

The mean shift of the gap is −1221.0 meV, with a standard error of 106.1 meV over the 3 patterns.

### The small supercell, of 30 atoms

At rest its 244 electrons fill 122 and 122 bands in the two spins. VASP's settings, its cycles and its levels round the gap were:

```
ENCUT = 500
EDIFF = 9e-06
NBANDS = 149
ISMEAR = 0
SIGMA = 0.02
ISPIN = 2
NUPDOWN = 0
LDAU = True
LDAUL = -1 -1 2 -1 -1
LDAUU = 0.0 0.0 2.6 0.0 0.0
METAGGA = R2SCAN
LUSE_VDW = True
BPARAM = 11.95
CPARAM = 0.0093
ISYM = -1
```

```
       N       E                     dE             d eps       ncg     rms          rms(c)
DAV:   1     0.523796087872E+04    0.52380E+04   -0.96283E+04  2608   0.245E+03
DAV:   2     0.122431819325E+04   -0.40136E+04   -0.37463E+04  3072   0.948E+02
DAV:   3    -0.161757708763E+03   -0.13861E+04   -0.13190E+04  3576   0.596E+02
DAV:   4    -0.417506423313E+03   -0.25575E+03   -0.24958E+03  3648   0.269E+02
DAV:   5    -0.438521968542E+03   -0.21016E+02   -0.20562E+02  3584   0.829E+01
DAV:   6    -0.440682612605E+03   -0.21606E+01   -0.20940E+01  3640   0.285E+01    0.470E+01
DAV:   7    -0.349588426872E+03    0.91094E+02   -0.16198E+02  3504   0.156E+02    0.203E+01
DAV:   8    -0.347380354070E+03    0.22081E+01   -0.15195E+01  3576   0.705E+01    0.127E+01
DAV:   9    -0.345950254221E+03    0.14301E+01   -0.12055E+01  3360   0.763E+01    0.678E+00
DAV:  10    -0.346707414357E+03   -0.75716E+00   -0.62455E+00  3648   0.194E+01    0.455E+00
DAV:  11    -0.346771469571E+03   -0.64055E-01   -0.11145E+00  3584   0.150E+01    0.192E+00
DAV:  12    -0.346828585873E+03   -0.57116E-01   -0.12558E-01  3360   0.125E+01    0.879E-01
DAV:  13    -0.346834109350E+03   -0.55235E-02   -0.66076E-02  3464   0.490E+00    0.684E-01
DAV:  14    -0.346835590562E+03   -0.14812E-02   -0.23232E-02  3512   0.330E+00    0.401E-01
DAV:  15    -0.346836219723E+03   -0.62916E-03   -0.70302E-03  3568   0.716E-01    0.289E-01
DAV:  16    -0.346836047840E+03    0.17188E-03   -0.17741E-03  3576   0.102E+00    0.149E-01
DAV:  17    -0.346836083553E+03   -0.35713E-04   -0.71382E-04  3368   0.565E-01    0.510E-02
DAV:  18    -0.346836055160E+03    0.28393E-04   -0.19827E-04  3456   0.256E-01    0.364E-02
DAV:  19    -0.346836017427E+03    0.37733E-04   -0.26890E-05  1560   0.116E-01    0.138E-02
DAV:  20    -0.346836036475E+03   -0.19048E-04   -0.39836E-05  2048   0.856E-02    0.121E-02
DAV:  21    -0.346836049993E+03   -0.13518E-04   -0.12981E-05  1528   0.597E-02    0.812E-03
DAV:  22    -0.346836060415E+03   -0.10422E-04   -0.17861E-05  1448   0.655E-02    0.703E-03
DAV:  23    -0.346836061242E+03   -0.82715E-06   -0.16334E-05  1400   0.617E-02
   1 F= -.34683606E+03 E0= -.34683606E+03  d E =-.172081E-77  mag=    -0.0000
```

```
 spin component 2
 k-point     2 :       0.0000    0.3333    0.0000
  band No.  band energies     occupation
    117       0.0709      1.00000
    118       0.5563      1.00000
    119       0.5909      1.00000
    120       0.6298      1.00000
    121       0.7685      1.00000
    122       0.7902      1.00000
    123       6.4044      0.00000
    124       6.4287      0.00000
    125       6.7851      0.00000
    126       7.9796      0.00000
    127       8.6036      0.00000
    128       8.8606      0.00000
 spin component 1
 k-point     3 :       0.0000    0.0000    0.0000
  band No.  band energies     occupation
    117       0.0240      1.00000
    118       0.5743      1.00000
    119       0.5806      1.00000
    120       0.6110      1.00000
    121       0.7561      1.00000
    122       0.7626      1.00000
    123       6.3413      0.00000
    124       6.4068      0.00000
    125       6.4227      0.00000
    126       7.9900      0.00000
    127       8.5209      0.00000
    128       8.8517      0.00000
```

In the supercell's zone the valence edge lies at (0, 0.333, 0) in spin 2 (the other spin's is within 10 meV), and the conduction edge at Γ in spin 1 (the other spin's is within 10 meV). The gap at rest is 6.3413 − 0.7902 = 5.5511 eV, the energy is −346.8361 eV, and the root mean square force 0.011 eV/Å.

Vibrations mix levels that are closer than a phonon's energy, which here reaches 68 meV. So each edge is followed as the mean of a group of levels, cut off at the widest spacing that starts within 68 meV of the edge and ends beyond 35 meV. That is the mean of 2 levels within 0.022 eV for the valence edge, at 0.7793 eV, and one level for the conduction edge, at 6.3413 eV. Their separation at rest is 5.5620 eV, and its change is taken as the gap's shift.

#### Small supercell at 300 K

Pattern 1, forward: 19 cycles, energy −345.3225 eV, root mean square force 0.586 eV/Å.

```
 spin component 2
 k-point     2 :       0.0000    0.3333    0.0000
  band No.  band energies     occupation
    117       0.0268      1.00000
    118       0.2755      1.00000
    119       0.3366      1.00000
    120       0.5099      1.00000
    121       0.6546      1.00000
    122       0.6913      1.00000
    123       6.2161      0.00000
    124       6.2207      0.00000
    125       6.8776      0.00000
    126       7.9941      0.00000
    127       8.4817      0.00000
    128       8.7731      0.00000
 spin component 1
 k-point     3 :       0.0000    0.0000    0.0000
  band No.  band energies     occupation
    117       0.0191      1.00000
    118       0.3175      1.00000
    119       0.4439      1.00000
    120       0.4776      1.00000
    121       0.4977      1.00000
    122       0.5147      1.00000
    123       5.9576      0.00000
    124       6.0871      0.00000
    125       6.4005      0.00000
    126       8.0305      0.00000
    127       8.4916      0.00000
    128       8.8362      0.00000
```

Pattern 1, reversed: 21 cycles, energy −345.3482 eV, root mean square force 0.608 eV/Å.

```
 spin component 2
 k-point     2 :       0.0000    0.3333    0.0000
  band No.  band energies     occupation
    117       0.1998      1.00000
    118       0.6238      1.00000
    119       0.6593      1.00000
    120       0.7487      1.00000
    121       0.7717      1.00000
    122       0.8381      1.00000
    123       6.3385      0.00000
    124       6.3930      0.00000
    125       6.5151      0.00000
    126       7.6986      0.00000
    127       8.4690      0.00000
    128       8.8014      0.00000
 spin component 1
 k-point     3 :       0.0000    0.0000    0.0000
  band No.  band energies     occupation
    117       0.0201      1.00000
    118       0.5220      1.00000
    119       0.6169      1.00000
    120       0.7942      1.00000
    121       0.9191      1.00000
    122       0.9596      1.00000
    123       6.1207      0.00000
    124       6.5085      0.00000
    125       6.6367      0.00000
    126       7.6716      0.00000
    127       8.4151      0.00000
    128       8.7909      0.00000
```

Pattern 2, forward: 20 cycles, energy −345.4061 eV, root mean square force 0.499 eV/Å.

```
 spin component 2
 k-point     2 :       0.0000    0.3333    0.0000
  band No.  band energies     occupation
    117       0.3779      1.00000
    118       0.4423      1.00000
    119       0.5293      1.00000
    120       0.5504      1.00000
    121       0.8541      1.00000
    122       1.1300      1.00000
    123       6.0233      0.00000
    124       6.0893      0.00000
    125       6.6372      0.00000
    126       7.7138      0.00000
    127       8.5235      0.00000
    128       8.7221      0.00000
 spin component 1
 k-point     3 :       0.0000    0.0000    0.0000
  band No.  band energies     occupation
    117      -0.0805      1.00000
    118       0.3184      1.00000
    119       0.3513      1.00000
    120       0.9695      1.00000
    121       1.0989      1.00000
    122       1.2165      1.00000
    123       6.2165      0.00000
    124       6.7023      0.00000
    125       6.9497      0.00000
    126       7.7279      0.00000
    127       8.3868      0.00000
    128       8.7354      0.00000
```

Pattern 2, reversed: 25 cycles, energy −345.3821 eV, root mean square force 0.449 eV/Å.

```
 spin component 2
 k-point     2 :       0.0000    0.3333    0.0000
  band No.  band energies     occupation
    117      -0.0207      1.00000
    118       0.1263      1.00000
    119       0.4107      1.00000
    120       0.7263      1.00000
    121       0.8782      1.00000
    122       0.9055      1.00000
    123       6.3767      0.00000
    124       6.5543      0.00000
    125       6.6173      0.00000
    126       7.7042      0.00000
    127       8.3724      0.00000
    128       8.6802      0.00000
 spin component 1
 k-point     3 :       0.0000    0.0000    0.0000
  band No.  band energies     occupation
    117       0.1441      1.00000
    118       0.2619      1.00000
    119       0.4119      1.00000
    120       0.4892      1.00000
    121       0.5673      1.00000
    122       0.7672      1.00000
    123       5.8101      0.00000
    124       6.0170      0.00000
    125       6.1745      0.00000
    126       7.7427      0.00000
    127       8.3411      0.00000
    128       8.7748      0.00000
```

| Pattern | Separation, forward (eV) | Reversed (eV) | Their mean (eV) | Less that at rest (meV) | Valence edge's shift (meV) | Conduction edge's shift (meV) |
| --- | --- | --- | --- | --- | --- | --- |
| 1 | 5.2847 | 5.3158 | 5.3002 | −261.7 | −40.4 | −302.2 |
| 2 | 5.2245 | 4.9183 | 5.0714 | −490.6 | +162.6 | −328.0 |

The mean shift of the gap is −376.2 meV, with a standard error of 114.4 meV over the 2 patterns.

### Wider groups of levels

Displacements also make the edge's levels repel those a little further out. That narrows the gap in the real crystal too, but a supercell holds only a few of those levels, and one that happens to lie close can push far too hard. In a flat band the outermost level is also just that of the site which the displacements favour most. The mean of a wider group, cut off at the widest spacing between 0.15 and 0.35 eV from the edge, has none of these effects among its own levels, real or not, though it keeps those with deeper ones, and may take in other bands that move differently. Its difference from the edge's own shift is counted as an error. In the main supercell the wide groups have 15 and 7 of the valence and conduction levels, whose means lie 5.7415 eV apart at rest. In the small supercell the wide groups have 5 and 3 of the valence and conduction levels, whose means lie 5.7231 eV apart at rest.

| Supercell | T (K) | Pattern | Separation, forward (eV) | Reversed (eV) | Their mean less that at rest (meV) |
| --- | --- | --- | --- | --- | --- |
| Main | 0 | 1 | 5.5159 | 5.8006 | −83.2 |
| Main | 0 | 2 | 5.7052 | 5.7019 | −37.9 |
| Main | 0 | 3 | 5.8220 | 5.5201 | −70.4 |
| Main | 300 | 1 | 5.3061 | 5.7711 | −202.8 |
| Main | 300 | 2 | 5.5912 | 5.6798 | −106.0 |
| Main | 300 | 3 | 5.7706 | 5.3933 | −159.5 |
| Main | 600 | 1 | 5.0106 | 5.6754 | −398.4 |
| Main | 600 | 2 | 5.3848 | 5.5438 | −277.2 |
| Main | 600 | 3 | 5.6955 | 5.1993 | −294.1 |
| Small | 300 | 1 | 5.6548 | 5.6936 | −48.9 |
| Small | 300 | 2 | 5.9216 | 5.3911 | −66.8 |

### The amplitudes against DFT's forces

The displaced supercells also test the amplitudes. DFT's forces F do the work W = −F·u against the displacements u, which for harmonic motion is twice the energy E above rest. So 2E − W/2 is the quadratic part of DFT's energy, which should equal the potential's harmonic energy, and W/2 − E is the quartic part.

| T (K) | Pattern | Potential's harmonic energy (eV) | E, mean of the pair (eV) | W, mean of the pair (eV) | Quadratic part (eV) | Quartic part (eV) |
| --- | --- | --- | --- | --- | --- | --- |
| 0 | 1 | 1.898 | 1.943 | 3.930 | 1.920 | 0.023 |
| 0 | 2 | 1.898 | 2.016 | 4.084 | 1.991 | 0.026 |
| 0 | 3 | 1.898 | 2.030 | 4.084 | 2.018 | 0.012 |
| 300 | 1 | 3.895 | 4.341 | 8.937 | 4.214 | 0.128 |
| 300 | 2 | 3.895 | 4.543 | 9.365 | 4.403 | 0.140 |
| 300 | 3 | 3.895 | 4.536 | 9.230 | 4.457 | 0.079 |
| 600 | 1 | 7.133 | 8.279 | 17.514 | 7.801 | 0.478 |
| 600 | 2 | 7.133 | 8.676 | 18.395 | 8.155 | 0.521 |
| 600 | 3 | 7.133 | 8.561 | 17.733 | 8.255 | 0.306 |

The mean work over twice the potential's mean harmonic energy is r = 1.062 at 0 K, r = 1.178 at 300 K and r = 1.253 at 600 K. A ratio above 1, from either part, means that DFT's own amplitudes would be smaller. Their squares, and with them the shift, go as 1/√r at 0 K and nearer to 1/r when warm.

### Polar waves longer than the supercell

A periodic supercell holds no wave longer than itself, and so misses the long-range field of those longitudinal optical phonons, which binds a free electron and a free hole. That part is added by Fröhlich's model, to lowest order, over a sphere of wave vectors with the volume of the supercell's zone. Its radius is q = (6π²/1428)^(1/3) = 0.3461 Å⁻¹. A phonon of energy ħω and strength s moves an edge of mass m into the gap by s (e²k/π) [(n + 1) arctan(q/k) + (n/2) ln|(q − k)/(q + k)|], where k = √(2mω/ħ), n is its Bose occupation and e² = 14.400 eV Å. The second term, for absorption, works against the first, so this part need not grow on warming. Its singularity at q = k is rounded off over a tenth of k.

The phonons and strengths are the poles of the inverse of the direction-averaged permittivity, from this structure's Born charges, modes at Γ and electronic permittivity, ε∞ = 2.329. Those three are taken from the calculation of the permittivity and Born charges, by perturbation theory and finite displacements. The strengths add up to 0.2651, which is 1/ε∞ less the inverse of the static permittivity. The bands' curvatures are second differences of VASP's r²SCAN levels in the relaxed structure, at each edge and 0.05 Å⁻¹ to either side of it:

| Inverse mass (1/mₑ) | Along x | Along y | Along z |
| --- | --- | --- | --- |
| Holes | 0.063 | 0.031 | 0.042 |
| Electrons | 0.273 | 0.094 | 0.147 |

The masses are the inverses of these, and are capped at 50 electron masses. An inverse mass under 0.1 means that the level moves by under 1 meV over that step, or the wrong way, so it shows little more than that the band is flat there. The formula is averaged over 400 directions d, along each of which the inverse mass is the sum of d²/m over x, y and z. Those masses are from a run without a U that started from parallel spins, and the permittivity has its own calculation's spin order and U, so they need not be of the supercell's electronic state.

| Phonon (meV) | Strength s | Hole at 0 K (meV) | Electron at 0 K (meV) | Hole at 300 K (meV) | Electron at 300 K (meV) | Hole at 600 K (meV) | Electron at 600 K (meV) |
| --- | --- | --- | --- | --- | --- | --- | --- |
| 8.63 | 0.0017 | 1.8 | 1.2 | 2.7 | 3.3 | 3.8 | 5.7 |
| 8.98 | 0.0001 | 0.1 | 0.1 | 0.2 | 0.2 | 0.2 | 0.4 |
| 9.07 | 0.0002 | 0.2 | 0.1 | 0.3 | 0.4 | 0.4 | 0.7 |
| 11.60 | 0.0084 | 9.3 | 6.3 | 7.9 | 13.3 | 6.2 | 22.1 |
| 12.16 | 0.0003 | 0.4 | 0.2 | 0.3 | 0.5 | 0.2 | 0.8 |
| 14.37 | 0.0007 | 0.9 | 0.6 | 0.4 | 1.1 | −0.2 | 1.7 |
| 14.56 | 0.0004 | 0.5 | 0.3 | 0.2 | 0.6 | −0.1 | 0.9 |
| 15.53 | 0.0258 | 30.4 | 21.3 | 12.3 | 35.5 | −12.1 | 54.8 |
| 18.50 | 0.0080 | 9.8 | 7.0 | 3.3 | 10.3 | −6.0 | 14.9 |
| 20.04 | 0.0024 | 3.0 | 2.1 | 1.1 | 3.0 | −1.7 | 4.2 |
| 20.39 | 0.0008 | 1.0 | 0.7 | 0.4 | 1.0 | −0.5 | 1.4 |
| 22.10 | 0.0012 | 1.5 | 1.1 | 0.6 | 1.4 | −0.6 | 1.9 |
| 22.71 | 0.0004 | 0.5 | 0.4 | 0.2 | 0.5 | −0.2 | 0.6 |
| 25.32 | 0.0002 | 0.3 | 0.2 | 0.1 | 0.2 | 0.0 | 0.3 |
| 25.89 | 0.0037 | 4.8 | 3.6 | 2.8 | 4.2 | −0.5 | 5.3 |
| 27.07 | 0.0021 | 2.8 | 2.1 | 1.7 | 2.4 | 0.0 | 2.9 |
| 27.50 | 0.0001 | 0.1 | 0.1 | 0.1 | 0.1 | 0.0 | 0.1 |
| 28.16 | 0.0123 | 16.2 | 12.2 | 10.8 | 13.8 | 1.5 | 16.6 |
| 30.57 | 0.0007 | 1.0 | 0.7 | 0.7 | 0.8 | 0.3 | 0.9 |
| 30.91 | 0.0011 | 1.5 | 1.1 | 1.1 | 1.2 | 0.4 | 1.4 |
| 31.75 | 0.0005 | 0.6 | 0.5 | 0.5 | 0.5 | 0.2 | 0.6 |
| 32.56 | 0.0090 | 12.1 | 9.3 | 9.5 | 9.8 | 4.6 | 10.9 |
| 34.18 | 0.0040 | 5.4 | 4.1 | 4.4 | 4.3 | 2.4 | 4.6 |
| 34.48 | 0.0029 | 3.9 | 3.0 | 3.2 | 3.2 | 1.8 | 3.4 |
| 36.50 | 0.0037 | 5.0 | 3.9 | 4.3 | 4.0 | 2.7 | 4.1 |
| 37.31 | 0.0027 | 3.7 | 2.9 | 3.2 | 2.9 | 2.1 | 3.0 |
| 38.67 | 0.0061 | 8.3 | 6.6 | 7.3 | 6.5 | 5.1 | 6.5 |
| 42.18 | 0.0066 | 9.2 | 7.3 | 8.3 | 7.1 | 6.4 | 6.6 |
| 42.57 | 0.0001 | 0.2 | 0.1 | 0.2 | 0.1 | 0.1 | 0.1 |
| 42.92 | 0.0101 | 14.0 | 11.1 | 12.8 | 10.8 | 10.0 | 10.0 |
| 46.63 | 0.0002 | 0.3 | 0.2 | 0.2 | 0.2 | 0.2 | 0.2 |
| 47.05 | 0.0002 | 0.3 | 0.2 | 0.3 | 0.2 | 0.2 | 0.2 |
| 48.55 | 0.0004 | 0.5 | 0.4 | 0.5 | 0.4 | 0.4 | 0.4 |
| 49.51 | 0.0027 | 3.8 | 3.0 | 3.6 | 2.9 | 3.0 | 2.5 |
| 52.96 | 0.0058 | 8.2 | 6.7 | 7.9 | 6.4 | 6.9 | 5.3 |
| 54.35 | 0.0025 | 3.5 | 2.9 | 3.4 | 2.7 | 3.0 | 2.3 |
| 55.43 | 0.0046 | 6.6 | 5.4 | 6.3 | 5.1 | 5.7 | 4.2 |
| 58.35 | 0.0753 | 107.8 | 89.1 | 104.6 | 84.0 | 94.9 | 68.5 |
| 60.38 | 0.0571 | 82.0 | 68.0 | 79.8 | 64.2 | 73.1 | 52.2 |
| Sum | 0.2651 | 361.1 | 286.3 | 307.6 | 309.2 | 214.0 | 323.2 |

Both edges move into the gap, so its shift is minus their sum. A band isn't parabolic over the whole sphere, so the sum is repeated with every mass halved and doubled, and the larger change is its error bar.

| T (K) | Shift of the gap (meV) | With the masses halved | Doubled | Error bar |
| --- | --- | --- | --- | --- |
| 0 | −647.4 | −563.3 | −715.7 | 84.2 |
| 300 | −616.8 | −597.2 | −638.4 | 21.7 |
| 600 | −537.1 | −619.8 | −492.7 | 82.6 |

Fröhlich's coupling constant, the sum of s e²k/2ħω averaged over directions, is 24.27 for holes and 12.68 for electrons with these masses. Thermally averaged masses and one effective phonon would give other constants.

### Thermal expansion

The supercells keep the static lattice. In the calculation of compression and biaxial strain, VASP's relaxations under pressure changed this polymorph's gap by dE/d ln V = −4.19 eV. The calculation of thermal expansion and heat capacity works to first order in the phonons' Grüneisen tensors, in the structure search's learned potential, which isn't PET-MAD. It gave the volume's expansion coefficient, in 10⁻⁶/K, as 40.7 at 100 K, 56.5 at 200 K, 62.2 at 300 K, 64.7 at 400 K and 66.6 at 600 K. That is joined by straight lines from zero at 0 K and integrated. This leaves out the expansion by zero-point motion, and takes the cell to swell in the shape in which it shrinks under pressure.

| T (K) | ΔV/V | Shift of the gap (meV) |
| --- | --- | --- |
| 300 | 0.01283 | −4.19 eV × 0.01283 = −53.8 |
| 600 | 0.03231 | −4.19 eV × 0.03231 = −135.4 |

### Error bars and the sum

The sampling error is the standard error over the patterns. The error from the choice of levels is the difference from the wide groups' mean shifts, of −63.8 meV at 0 K, −156.1 meV at 300 K and −323.2 meV at 600 K. The error from the size is the difference between the two supercells' wide groups at 300 K, |−156.1 − (−57.8)| = 98.3 meV, or that difference's standard error of 29.4 meV if it is more. It includes the smaller supercell's sampling noise and its coarser sum over the electrons' wave vectors, and tests no direction in which the two are equally long. At another temperature it is multiplied by the ratio of the wide groups' shifts, capped at 2. The error from the amplitudes is the shift times |1/√r − 1| at 0 K, and times |1/r − 1| above.

| T (K) | Sampling (meV) | Choice of levels (meV) | Supercell's size, by the wider groups (meV) | Amplitudes (meV) | In quadrature (meV) | DFT's restoring work over the harmonic one |
| --- | --- | --- | --- | --- | --- | --- |
| 0 | 49.2 | 446.2 | 40.2 | 15.2 | 451.0 | 1.06 |
| 300 | 91.3 | 662.5 | 98.3 | 123.7 | 687.2 | 1.18 |
| 600 | 106.1 | 897.8 | 196.5 | 246.8 | 957.5 | 1.25 |

The parts add up as follows, and their bars in quadrature.

| T (K) | In the supercell (meV) | By longer polar waves (meV) | By expansion (meV) | In all (meV) |
| --- | --- | --- | --- | --- |
| 0 | −510 ± 451 | −647 ± 84 | 0 | −1157 ± 459 |
| 300 | −819 ± 687 | −617 ± 22 | −54 | −1490 ± 688 |
| 600 | −1221 ± 957 | −537 ± 83 | −135 | −1893 ± 961 |

Between 300 and 600 K the slope is (−1893 − (−1490))/300 = −1.343 meV/K. The patterns' own slopes in the supercell are −1.465, −1.382 and −1.177 meV/K, with a standard error of 0.085. The errors from the levels, the size and the amplitudes change between those temperatures by 0.784, 0.328 and 0.410 meV/K, and all four in quadrature give ±0.947 meV/K.

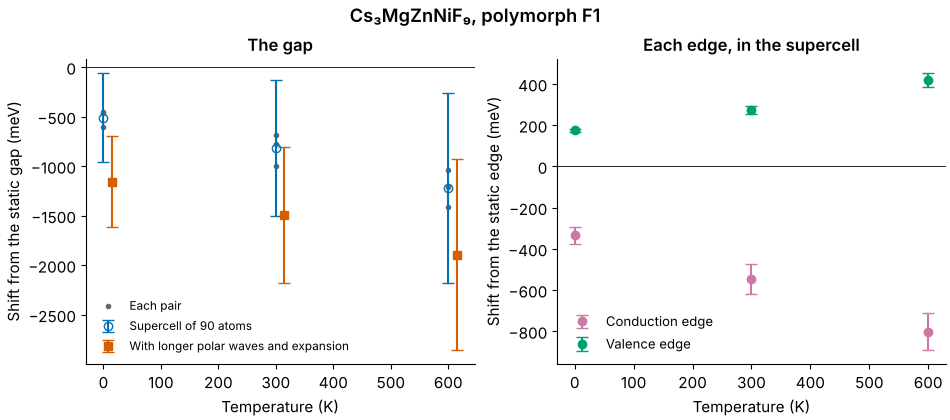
The gap's shift from its value with the atoms at rest, with its error bars (left), and each edge's shift in the main supercell, with its standard error (right). Points of one temperature are set a little apart.

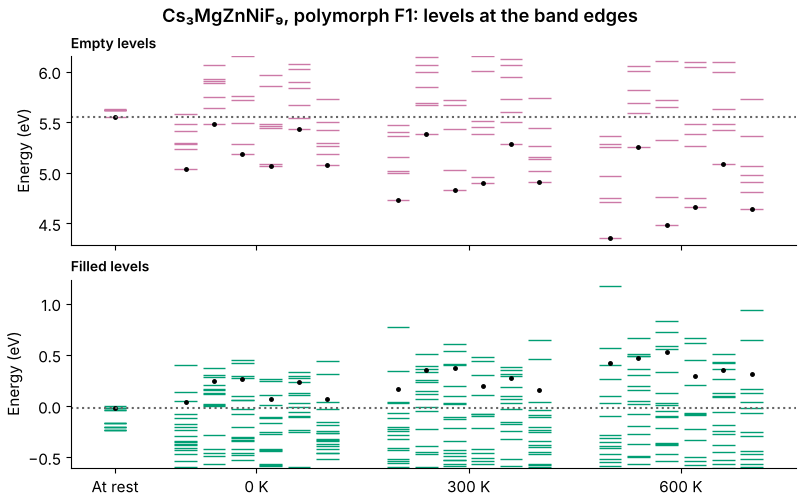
The levels at each band edge's wave vector in the main supercell, at rest and in each displaced arrangement that is used, measured from the highest filled level at rest. Black dots are the means that stand for the edges, and the dotted lines are those at rest.

### Limits

No bar covers the functional's error in the coupling, or the error of the expansion's part. Self-trapping, spin disorder and spin–orbit coupling are left out. Each edge is followed at one wave vector and in one spin, and another may pass it.

The conduction edge lies among many close levels, so its outermost ones pick out whichever sites the displacements favour. Reversal doesn't cancel that, and it grows with the supercell. Its wider group moves by −39, −103 and −211 meV, which that edge's standard errors don't cover, and the error from the choice of levels is one-sided, towards a smaller shift.

The phonons are those of the potential's own structure, whose atoms lie up to 0.32 Å from DFT's.

At 600 K DFT's restoring work is over 1.25 times the harmonic one. The amplitudes' error is then one-sided, towards a smaller shift.

Fröhlich's coupling constant is 24.3 for holes and 12.7 for electrons, from the masses at the very edges and summed over all polar phonons (thermally averaged masses and one effective phonon, as used for mobility, give other values). The longer polar waves are taken only to lowest order, which no bar covers.

The longer polar waves' part is for a free electron and a free hole, and would be smaller for a bound pair. Its bar is from halving and doubling the masses. They come from a run without a U that started from parallel spins, so this state's own may lie outside that range.

The expansion by zero-point motion is left out.

### Wall time and hardware

Phonons by finite displacements in PET-MAD, supercells of 90 and 30 atoms: 90 s of wall time on 16 virtual x86-64 CPUs (Intel(R) Xeon(R) Processor @ 2.80GHz), loading included
VASP, r²SCAN+rVV10+U with spin, self-consistent supercell of 90 atoms: a median of 31 min of wall time each (24 to 48 over 19 runs, to the nearest minute), on 60 virtual x86-64 CPUs of shared hosts
VASP, r²SCAN+rVV10+U with spin, self-consistent supercell of 30 atoms: a median of 5 min of wall time each (4 to 7 over 5 runs, to the nearest minute), on 16 virtual x86-64 CPUs of shared hosts
VASP, r²SCAN+rVV10+U with spin, the cell of 30 atoms on a 4×3×3 mesh: 8 min of wall time on 60 virtual x86-64 CPUs

## Molecular dynamics of Cs3MgZnNiF9, polymorph F1

Classical molecular dynamics in a learned interatomic potential, by velocity Verlet with stochastic rescaling of the velocities and of the cell, which sample the constant-temperature, constant-pressure ensemble. It asks whether the structure survives heat, where it melts, and how its atoms move. The nuclei are classical, which overstates the heat capacity and the expansion of light or stiffly bound atoms near room temperature, and understates their motion. The potential has no explicit electrons or spins. The runs last tens of picoseconds in small boxes, so surviving them shows that nothing happens quickly, and says nothing of slow decomposition.

Polymorph F1 has several orderings. Only F1-8 was run, and it stands for orderings that have 67% of the weight at 300 K. No run is long enough for the orderings to come to equilibrium, so each keeps the one that it began with unless atoms are seen to move.

### The box

Relaxed again in the learned potential, the cell has 30 atoms, with a = 6.104, b = 8.184 and c = 10.570 Å, α = 102.4°, β = 90.0° and γ = 111.9°. Its volume is 15.884 Å³ per atom, 0.1% more than in r²SCAN+rVV10. This is the smallest cell with its shortest edges, and all directions below refer to it.

| Atom | Element | x | y | z |
| --- | --- | --- | --- | --- |
| 1 | F | 0.7536 | 0.9997 | 0.2523 |
| 2 | F | 0.5000 | 0.0000 | 0.0000 |
| 3 | F | 0.2461 | 0.9997 | 0.2523 |
| 4 | F | 0.0524 | 0.6808 | 0.3515 |
| 5 | F | 0.3380 | 0.6760 | 0.6356 |
| 6 | F | 0.6284 | 0.6808 | 0.3515 |
| 7 | F | 0.4474 | 0.3236 | 0.1497 |
| 8 | F | 0.6620 | 0.3240 | 0.3644 |
| 9 | F | 0.3716 | 0.3192 | 0.6485 |
| 10 | F | 0.2464 | 0.0003 | 0.7477 |
| 11 | F | 0.0000 | 0.0000 | 0.5000 |
| 12 | F | 0.7539 | 0.0003 | 0.7477 |
| 13 | F | 0.5526 | 0.6764 | 0.8503 |
| 14 | F | 0.9476 | 0.3192 | 0.6485 |
| 15 | F | 0.8407 | 0.6814 | 0.1397 |
| 16 | F | 0.1238 | 0.6764 | 0.8503 |
| 17 | F | 0.1593 | 0.3186 | 0.8603 |
| 18 | F | 0.8762 | 0.3236 | 0.1497 |
| 19 | Mg | 0.9330 | 0.8660 | 0.3130 |
| 20 | Mg | 0.0670 | 0.1340 | 0.6870 |
| 21 | Ni | 0.2495 | 0.4991 | 0.7495 |
| 22 | Ni | 0.7505 | 0.5009 | 0.2505 |
| 23 | Zn | 0.5658 | 0.1316 | 0.1907 |
| 24 | Zn | 0.4342 | 0.8684 | 0.8093 |
| 25 | Cs | 0.5000 | 0.0000 | 0.5000 |
| 26 | Cs | 0.6817 | 0.3634 | 0.8945 |
| 27 | Cs | 0.3183 | 0.6366 | 0.1055 |
| 28 | Cs | 0.1829 | 0.3657 | 0.3936 |
| 29 | Cs | 0.8171 | 0.6343 | 0.6064 |
| 30 | Cs | 0.0000 | 0.0000 | 0.0000 |

It was repeated 3×2×2 times, which gives 360 atoms and a box 14.8 Å wide at its narrowest. The time step was 2 fs, set by the lightest atom.

### Heating until it flows

Three independent runs began at 100 K and were heated at 20 K/ps at zero pressure, with the cell free to change size and shape. The first run's table has every element. Each row is a mean over 2 ps. An element's order is the projection of its 20 strongest Bragg amplitudes on those of the crystal at rest, Re Σ F(hkl) F₀(hkl)* / Σ |F₀(hkl)|². Vibration lowers it gently, and melting takes it to 0. Its move is the mean squared shift, in Å², of its atoms' mean positions since two rows before. The order counts as lost from where its mean over the atoms stays under 0.25, which sliding layers or turning groups can bring about too. The box flows from where every element's move stays over 1.5 Å².

| T (K) | Enthalpy (meV/atom) | V (Å³/atom) | F order | Mg order | Ni order | Zn order | Cs order | Mean order | F move | Mg move | Ni move | Zn move | Cs move |
| --- | --- | --- | --- | --- | --- | --- | --- | --- | --- | --- | --- | --- | --- |
| 120 | 0.0 | 15.980 | 0.98 | 1.00 | 1.00 | 1.00 | 0.99 | 0.98 | 0.00 | 0.00 | 0.00 | 0.00 | 0.00 |
| 160 | 10.5 | 16.082 | 0.97 | 0.99 | 1.00 | 0.99 | 0.98 | 0.98 | 0.00 | 0.00 | 0.00 | 0.00 | 0.00 |
| 200 | 18.8 | 16.083 | 0.96 | 0.99 | 0.99 | 0.99 | 0.98 | 0.97 | 0.00 | 0.00 | 0.00 | 0.00 | 0.00 |
| 240 | 30.9 | 16.133 | 0.95 | 0.99 | 0.99 | 0.99 | 0.97 | 0.96 | 0.00 | 0.00 | 0.00 | 0.00 | 0.00 |
| 280 | 43.1 | 16.174 | 0.94 | 0.99 | 0.99 | 0.99 | 0.96 | 0.96 | 0.00 | 0.00 | 0.00 | 0.00 | 0.00 |
| 320 | 54.9 | 16.212 | 0.93 | 0.99 | 0.99 | 0.99 | 0.96 | 0.95 | 0.00 | 0.00 | 0.00 | 0.00 | 0.00 |
| 360 | 60.9 | 16.264 | 0.92 | 0.99 | 0.99 | 0.99 | 0.96 | 0.94 | 0.00 | 0.00 | 0.00 | 0.00 | 0.00 |
| 400 | 70.4 | 16.235 | 0.91 | 0.98 | 0.99 | 0.98 | 0.95 | 0.93 | 0.00 | 0.00 | 0.00 | 0.00 | 0.00 |
| 440 | 85.9 | 16.388 | 0.90 | 0.98 | 0.98 | 0.98 | 0.95 | 0.93 | 0.00 | 0.00 | 0.00 | 0.00 | 0.00 |
| 480 | 94.3 | 16.474 | 0.90 | 0.98 | 0.98 | 0.98 | 0.94 | 0.92 | 0.00 | 0.00 | 0.00 | 0.00 | 0.00 |
| 520 | 107.7 | 16.482 | 0.88 | 0.98 | 0.98 | 0.98 | 0.94 | 0.91 | 0.00 | 0.00 | 0.00 | 0.00 | 0.00 |
| 560 | 119.2 | 16.554 | 0.87 | 0.98 | 0.98 | 0.98 | 0.94 | 0.91 | 0.00 | 0.00 | 0.00 | 0.00 | 0.00 |
| 600 | 131.8 | 16.577 | 0.86 | 0.97 | 0.98 | 0.97 | 0.92 | 0.90 | 0.00 | 0.00 | 0.00 | 0.00 | 0.00 |
| 640 | 136.2 | 16.651 | 0.85 | 0.97 | 0.97 | 0.97 | 0.92 | 0.89 | 0.00 | 0.00 | 0.00 | 0.00 | 0.00 |
| 680 | 144.4 | 16.732 | 0.85 | 0.97 | 0.97 | 0.97 | 0.91 | 0.88 | 0.00 | 0.00 | 0.00 | 0.00 | 0.00 |
| 720 | 163.9 | 16.874 | 0.83 | 0.96 | 0.97 | 0.96 | 0.90 | 0.87 | 0.00 | 0.00 | 0.00 | 0.00 | 0.00 |
| 760 | 168.2 | 16.746 | 0.82 | 0.96 | 0.97 | 0.97 | 0.91 | 0.87 | 0.00 | 0.00 | 0.00 | 0.00 | 0.00 |
| 800 | 183.7 | 16.898 | 0.81 | 0.96 | 0.97 | 0.97 | 0.90 | 0.86 | 0.00 | 0.00 | 0.00 | 0.00 | 0.00 |
| 840 | 194.1 | 16.988 | 0.80 | 0.96 | 0.97 | 0.96 | 0.90 | 0.85 | 0.00 | 0.00 | 0.00 | 0.00 | 0.00 |
| 880 | 214.9 | 17.015 | 0.79 | 0.96 | 0.96 | 0.95 | 0.88 | 0.84 | 0.00 | 0.00 | 0.00 | 0.00 | 0.00 |
| 920 | 216.2 | 17.244 | 0.77 | 0.95 | 0.96 | 0.95 | 0.87 | 0.83 | 0.00 | 0.00 | 0.00 | 0.00 | 0.00 |
| 960 | 227.1 | 17.147 | 0.76 | 0.95 | 0.96 | 0.94 | 0.86 | 0.82 | 0.00 | 0.00 | 0.00 | 0.00 | 0.00 |
| 1000 | 240.5 | 17.364 | 0.74 | 0.94 | 0.95 | 0.95 | 0.86 | 0.81 | 0.00 | 0.00 | 0.00 | 0.00 | 0.00 |
| 1040 | 249.3 | 17.452 | 0.73 | 0.94 | 0.95 | 0.94 | 0.85 | 0.80 | 0.01 | 0.00 | 0.00 | 0.00 | 0.01 |
| 1080 | 269.3 | 17.479 | 0.72 | 0.93 | 0.95 | 0.94 | 0.84 | 0.79 | 0.01 | 0.01 | 0.00 | 0.01 | 0.01 |
| 1120 | 280.4 | 17.460 | 0.72 | 0.94 | 0.95 | 0.93 | 0.85 | 0.79 | 0.01 | 0.00 | 0.01 | 0.01 | 0.01 |
| 1160 | 287.0 | 17.556 | 0.71 | 0.93 | 0.95 | 0.93 | 0.84 | 0.78 | 0.01 | 0.01 | 0.00 | 0.01 | 0.01 |
| 1200 | 313.8 | 17.779 | 0.67 | 0.92 | 0.94 | 0.92 | 0.82 | 0.75 | 0.01 | 0.01 | 0.01 | 0.01 | 0.01 |
| 1240 | 321.9 | 17.879 | 0.64 | 0.91 | 0.94 | 0.90 | 0.80 | 0.73 | 0.01 | 0.01 | 0.01 | 0.02 | 0.01 |
| 1280 | 326.3 | 17.906 | 0.66 | 0.91 | 0.94 | 0.92 | 0.80 | 0.74 | 0.01 | 0.01 | 0.01 | 0.01 | 0.01 |
| 1320 | 344.7 | 17.945 | 0.65 | 0.92 | 0.93 | 0.90 | 0.79 | 0.73 | 0.01 | 0.01 | 0.01 | 0.02 | 0.01 |
| 1360 | 353.0 | 18.086 | 0.62 | 0.91 | 0.94 | 0.90 | 0.79 | 0.71 | 0.01 | 0.01 | 0.01 | 0.01 | 0.01 |
| 1400 | 373.9 | 18.492 | 0.56 | 0.88 | 0.92 | 0.85 | 0.77 | 0.67 | 0.03 | 0.02 | 0.01 | 0.03 | 0.02 |
| 1440 | 390.7 | 18.739 | 0.53 | 0.85 | 0.91 | 0.85 | 0.73 | 0.64 | 0.17 | 0.04 | 0.02 | 0.04 | 0.03 |
| 1480 | 406.7 | 18.646 | 0.55 | 0.89 | 0.92 | 0.87 | 0.75 | 0.66 | 0.25 | 0.02 | 0.01 | 0.04 | 0.02 |
| 1520 | 423.0 | 19.202 | 0.50 | 0.84 | 0.90 | 0.83 | 0.72 | 0.61 | 0.13 | 0.06 | 0.03 | 0.12 | 0.06 |
| 1560 | 474.9 | 20.364 | 0.35 | 0.76 | 0.87 | 0.74 | 0.61 | 0.49 | 0.25 | 0.14 | 0.04 | 0.16 | 0.08 |
| 1600 | 521.0 | 21.907 | 0.15 | 0.53 | 0.67 | 0.50 | 0.37 | 0.28 | 2.72 | 1.39 | 0.84 | 1.26 | 0.82 |
| 1640 | 562.9 | 23.563 | 0.03 | 0.28 | 0.46 | 0.34 | 0.17 | 0.13 | 7.62 | 3.51 | 1.99 | 2.97 | 3.73 |
| 1680 | 576.7 | 24.345 | 0.00 | 0.08 | 0.13 | 0.12 | 0.03 | 0.03 | 12.63 | 7.20 | 4.49 | 10.32 | 9.06 |
| 1720 | 619.0 | 25.664 | 0.00 | 0.02 | 0.01 | 0.07 | 0.02 | 0.01 | 17.57 | 13.27 | 8.26 | 15.19 | 15.36 |
| 1760 | 634.3 | 25.564 | -0.01 | 0.04 | 0.05 | 0.02 | 0.01 | 0.00 | 18.47 | 12.37 | 9.64 | 12.03 | 14.15 |
| 1800 | 647.9 | 26.516 | 0.00 | 0.02 | 0.04 | 0.02 | 0.01 | 0.01 | 18.13 | 10.45 | 12.41 | 11.73 | 16.09 |
| 1840 | 679.9 | 27.651 | 0.00 | -0.02 | -0.01 | 0.01 | 0.00 | 0.00 | 25.13 | 13.35 | 16.05 | 17.32 | 23.02 |

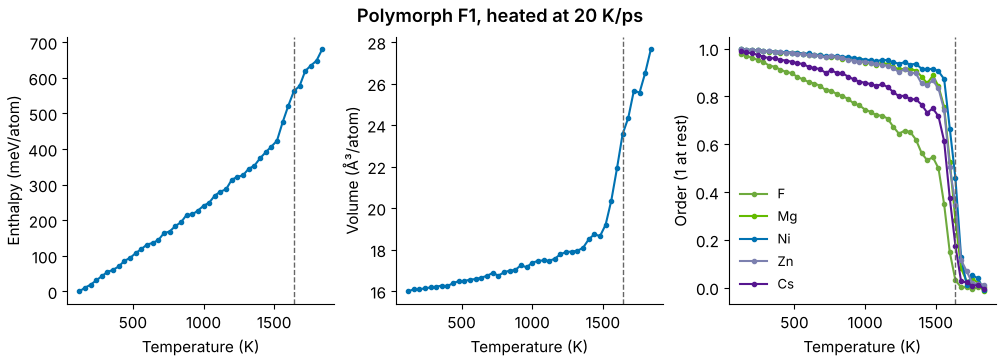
The enthalpy (from the first point), volume and each element's order as polymorph F1 is heated at 20 K/ps in the learned potential. The dashed line, at 1640 K, is where the order's mean over the atoms falls under 0.25 for good.

Heated at 20 K/ps, the crystal lost its order at about 1640 K and flowed from there. A perfect crystal with no surface superheats at this rate, so it would melt below where it flowed.

Another run, with the order's mean over the atoms, and the least move among the elements:

| T (K) | Enthalpy (meV/atom) | V (Å³/atom) | Mean order | Move |
| --- | --- | --- | --- | --- |
| 120 | 0.0 | 15.996 | 0.98 | 0.00 |
| 160 | 10.1 | 16.020 | 0.98 | 0.00 |
| 200 | 21.0 | 16.069 | 0.97 | 0.00 |
| 240 | 29.5 | 16.165 | 0.96 | 0.00 |
| 280 | 41.6 | 16.147 | 0.96 | 0.00 |
| 320 | 51.2 | 16.229 | 0.95 | 0.00 |
| 360 | 64.5 | 16.255 | 0.94 | 0.00 |
| 400 | 71.1 | 16.376 | 0.94 | 0.00 |
| 440 | 86.1 | 16.372 | 0.92 | 0.00 |
| 480 | 97.1 | 16.439 | 0.92 | 0.00 |
| 520 | 104.6 | 16.502 | 0.91 | 0.00 |
| 560 | 113.3 | 16.487 | 0.91 | 0.00 |
| 600 | 127.8 | 16.602 | 0.90 | 0.00 |
| 640 | 140.1 | 16.685 | 0.89 | 0.00 |
| 680 | 148.5 | 16.686 | 0.89 | 0.00 |
| 720 | 167.1 | 16.826 | 0.87 | 0.00 |
| 760 | 173.3 | 16.819 | 0.87 | 0.00 |
| 800 | 189.0 | 16.972 | 0.86 | 0.00 |
| 840 | 196.9 | 16.933 | 0.85 | 0.00 |
| 880 | 204.4 | 17.069 | 0.85 | 0.00 |
| 920 | 218.0 | 17.173 | 0.83 | 0.00 |
| 960 | 230.2 | 17.171 | 0.83 | 0.00 |
| 1000 | 246.6 | 17.278 | 0.81 | 0.00 |
| 1040 | 257.3 | 17.412 | 0.80 | 0.00 |
| 1080 | 270.8 | 17.619 | 0.79 | 0.00 |
| 1120 | 273.7 | 17.450 | 0.79 | 0.00 |
| 1160 | 295.4 | 17.749 | 0.77 | 0.01 |
| 1200 | 296.5 | 17.601 | 0.77 | 0.00 |
| 1240 | 323.6 | 18.233 | 0.71 | 0.01 |
| 1280 | 348.5 | 18.456 | 0.67 | 0.01 |
| 1320 | 359.5 | 18.652 | 0.68 | 0.01 |
| 1360 | 363.4 | 18.577 | 0.67 | 0.02 |
| 1400 | 387.6 | 18.902 | 0.64 | 0.02 |
| 1440 | 389.6 | 18.640 | 0.67 | 0.02 |
| 1480 | 398.9 | 18.730 | 0.65 | 0.03 |
| 1520 | 447.3 | 19.264 | 0.59 | 0.02 |
| 1560 | 459.7 | 19.961 | 0.51 | 0.06 |
| 1600 | 496.3 | 20.954 | 0.39 | 0.17 |
| 1640 | 553.5 | 22.899 | 0.16 | 1.25 |
| 1680 | 601.7 | 24.402 | 0.04 | 5.31 |
| 1720 | 614.1 | 25.731 | 0.02 | 11.55 |
| 1760 | 622.8 | 26.762 | 0.00 | 10.51 |
| 1800 | 643.0 | 27.862 | -0.01 | 13.73 |
| 1840 | 664.2 | 28.476 | 0.01 | 11.87 |

Another run, with the order's mean over the atoms, and the least move among the elements:

| T (K) | Enthalpy (meV/atom) | V (Å³/atom) | Mean order | Move |
| --- | --- | --- | --- | --- |
| 120 | 0.0 | 16.025 | 0.98 | 0.00 |
| 160 | 10.7 | 16.035 | 0.97 | 0.00 |
| 200 | 20.6 | 16.094 | 0.97 | 0.00 |
| 240 | 31.6 | 16.154 | 0.96 | 0.00 |
| 280 | 41.3 | 16.234 | 0.96 | 0.00 |
| 320 | 53.3 | 16.221 | 0.95 | 0.00 |
| 360 | 63.7 | 16.331 | 0.94 | 0.00 |
| 400 | 75.3 | 16.342 | 0.93 | 0.00 |
| 440 | 84.0 | 16.411 | 0.93 | 0.00 |
| 480 | 94.4 | 16.442 | 0.93 | 0.00 |
| 520 | 105.9 | 16.525 | 0.92 | 0.00 |
| 560 | 117.3 | 16.560 | 0.91 | 0.00 |
| 600 | 130.4 | 16.633 | 0.90 | 0.00 |
| 640 | 138.1 | 16.723 | 0.89 | 0.00 |
| 680 | 148.8 | 16.797 | 0.88 | 0.00 |
| 720 | 164.0 | 16.707 | 0.87 | 0.00 |
| 760 | 180.7 | 16.813 | 0.86 | 0.00 |
| 800 | 188.3 | 16.871 | 0.86 | 0.00 |
| 840 | 199.8 | 17.098 | 0.85 | 0.00 |
| 880 | 210.3 | 17.070 | 0.84 | 0.00 |
| 920 | 218.3 | 17.206 | 0.84 | 0.00 |
| 960 | 239.6 | 17.333 | 0.82 | 0.00 |
| 1000 | 247.7 | 17.375 | 0.81 | 0.00 |
| 1040 | 267.9 | 17.556 | 0.78 | 0.00 |
| 1080 | 281.6 | 17.891 | 0.76 | 0.01 |
| 1120 | 284.9 | 17.626 | 0.77 | 0.01 |
| 1160 | 296.8 | 17.626 | 0.77 | 0.01 |
| 1200 | 303.7 | 17.757 | 0.76 | 0.01 |
| 1240 | 317.6 | 17.993 | 0.74 | 0.01 |
| 1280 | 334.2 | 17.923 | 0.74 | 0.01 |
| 1320 | 350.3 | 18.308 | 0.71 | 0.01 |
| 1360 | 354.3 | 18.174 | 0.71 | 0.01 |
| 1400 | 356.7 | 18.151 | 0.71 | 0.01 |
| 1440 | 381.6 | 18.503 | 0.67 | 0.01 |
| 1480 | 413.3 | 18.857 | 0.64 | 0.01 |
| 1520 | 431.5 | 18.952 | 0.63 | 0.02 |
| 1560 | 461.6 | 19.476 | 0.57 | 0.02 |
| 1600 | 480.8 | 20.271 | 0.46 | 0.09 |
| 1640 | 511.3 | 21.215 | 0.34 | 0.25 |
| 1680 | 567.2 | 23.484 | 0.13 | 2.45 |
| 1720 | 613.8 | 24.933 | 0.02 | 6.31 |
| 1760 | 620.7 | 25.486 | 0.00 | 7.28 |
| 1800 | 648.9 | 26.921 | 0.00 | 9.53 |
| 1840 | 671.7 | 28.297 | 0.00 | 11.82 |
| 1880 | 675.9 | 28.799 | 0.00 | 12.05 |

Read in the same way, the runs give:

| Run | Order lost (K) | Flows (K) |
| --- | --- | --- |
| 1 | 1640 | 1640 |
| 2 | 1640 | 1680 |
| 3 | 1680 | 1680 |

Over 3 independent heating runs the order was lost at 1653 ± 20 K. That error is the runs' scatter, and leaves out the potential's own. It is the standard error of the mean, or half the step between rows if that is larger.

### The crystal beside its own melt

A second copy of the box was melted, and cooled to 1160 K. That melt and the crystal were each followed there for 8 ps at zero pressure. The enthalpy is from the crystal at rest. Errors are from five blocks, and are doubled, since blocks so short are correlated.

|  | Enthalpy (meV/atom) | V (Å³/atom) |
| --- | --- | --- |
| Crystal | 331.9 ± 8.8 | 17.733 ± 0.111 |
| Melt | 474.4 ± 7.0 | 24.093 ± 0.223 |

So the heat of melting at that temperature is 474.4 − 331.9 = 143 ± 11 meV per atom, and the volume changes by 24.093/17.733 − 1 = 36%. A melt that is thick at that temperature may not have had time to settle, which those errors leave out.

A surface takes away the barrier to melting, so such a melt was stacked on a slab of the crystal 42.6 Å thick, cut across the c axis where that leaves the least dipole. That gave 1080 atoms, 73.3 Å long, with two interfaces of 297 Å². Copies settled for 4 ps at each temperature and then ran for 40 ps at zero pressure. Melting takes up heat and freezing gives it out, so the enthalpy shows which side grows. The table has it in meV per atom, from the mean of each run's first three values.

| Time (ps) | 940 K | 1060 K | 1180 K | 1290 K | 1410 K | 1530 K |
| --- | --- | --- | --- | --- | --- | --- |
| 1 | -0.5 | -0.2 | 2.0 | -7.7 | -3.6 | -18.0 |
| 3 | -1.9 | 1.6 | -2.2 | 3.6 | -1.0 | 8.0 |
| 5 | 2.3 | -1.4 | 0.1 | 4.2 | 4.7 | 10.0 |
| 7 | -2.7 | -0.9 | 3.7 | 1.5 | -1.5 | 26.8 |
| 9 | -7.2 | 2.1 | 9.6 | 1.8 | 1.7 | 36.2 |
| 11 | -5.7 | -3.6 | 4.0 | 5.2 | 10.7 | 47.4 |
| 13 | 1.0 | 0.1 | 5.7 | 13.8 | 30.4 | 55.5 |
| 15 | -6.0 | 4.7 | 12.4 | 10.6 | 34.2 | 52.3 |
| 17 | -3.0 | -1.6 | 6.4 | 11.1 | 38.4 | 54.5 |
| 19 | -4.4 | 2.6 | 8.8 | 17.9 | 36.9 | 60.6 |
| 21 | -8.0 | -0.2 | 10.6 | 18.0 | 44.3 | 55.1 |
| 23 | -7.3 | 1.6 | 11.6 | 18.6 | 54.7 | 53.4 |
| 25 | -6.1 | 5.8 | 13.6 | 7.9 | 60.7 | 50.9 |
| 27 | -2.0 | 5.1 | 20.2 | 17.0 | 65.9 | 61.1 |
| 29 | -13.8 | 1.6 | 20.2 | 21.4 | 72.8 | 55.4 |
| 31 | -12.1 | 4.2 | 16.5 | 15.8 | 68.2 | 56.0 |
| 33 | -13.6 | 2.1 | 11.9 | 22.2 | 62.0 | 63.4 |
| 35 | -8.0 | -0.6 | 13.4 | 24.8 | 69.4 | 49.2 |
| 37 | -5.6 | 5.4 | 9.1 | 25.2 | 74.7 | 54.6 |
| 39 | -6.1 | -3.2 | 9.9 | 33.0 | 72.9 | 56.8 |

The mean of the last three values, over the heat of melting of 143 meV per atom, is the run's rise, which is about the share of the box that melted between those times. It misses what melted sooner, so it can be small in a hot run whose slab has gone. Its error is from the scatter between successive values, taken 1.6 times since they are correlated. The table also gives the share of each element's atoms in the slab that ended within 1.5 Å of where they began, and the share of the melt's atoms within 0.7 Å of the crystal's lattice, carried on beyond its faces, at the start and at the end. A run melts if its rise is over 6% and over twice its error. If instead no element kept 30% of its places, its slab counts as gone, by melting while it settled, provided that a colder run melted. Otherwise it has only left its places, as sliding would do too. It grows if half the melt ends on the lattice, or if the enthalpy fell by 6% and the share on the lattice rose by 10 points, since a cold melt also gives out heat by relaxing.

| T (K) | Rise (%) | F kept (%) | Mg kept (%) | Ni kept (%) | Zn kept (%) | Cs kept (%) | Melt on the lattice (%) | Verdict |
| --- | --- | --- | --- | --- | --- | --- | --- | --- |
| 940 | -5 ± 3 | 97 | 100 | 96 | 96 | 99 | 6 to 10 | steady |
| 1060 | 0 ± 3 | 96 | 98 | 98 | 100 | 99 | 7 to 6 | steady |
| 1180 | 8 ± 3 | 80 | 83 | 85 | 90 | 90 | 5 to 3 | melts |
| 1290 | 19 ± 3 | 59 | 65 | 65 | 60 | 64 | 4 to 3 | melts |
| 1410 | 51 ± 4 | 0 | 4 | 0 | 0 | 1 | 4 to 4 | melts |
| 1530 | 38 ± 6 | 0 | 0 | 0 | 0 | 0 | 4 to 2 | melts |

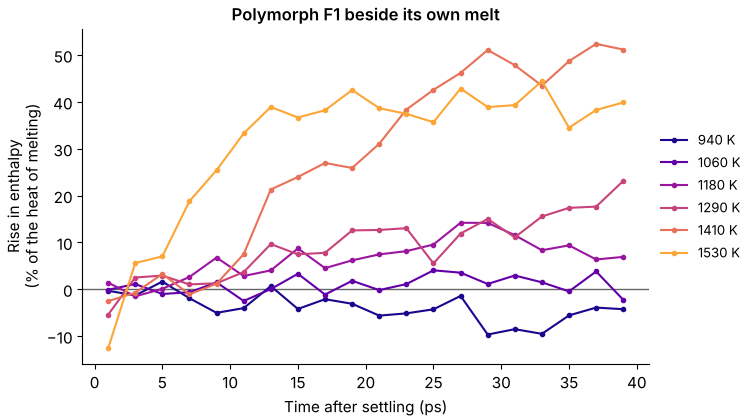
The enthalpy of a box of polymorph F1 and its melt against time, at 6 temperatures, from each run's start and as a share of the heat of melting. A rising line is melting, and a falling one is growth or a relaxing melt. A level line is a slab that neither melts nor grows, or one that has already gone.

Beside its own melt it melted from 1180 K, and at 1060 K did not clearly melt in 40 ps. It was never seen to grow, so the melting point may be well below 1180 K, and below runs in which the slab stood. A complex crystal grows far more slowly than it melts, and a slab this thin can melt a little below the bulk. This is melting to a liquid of the same composition, and a real sample may first split into other compounds, which takes longer than any of these runs.

### Runs at fixed temperatures

Independent runs began from the crystal at rest. Each settled for 10 ps and was measured for 20 ps at zero pressure, and then ran for 20 ps in its mean cell with a weak thermostat, so that the vibrations are undisturbed. The temperatures were chosen from the runs above. The enthalpy is measured from the crystal at rest, and errors are from five blocks.

| T set (K) | T found (K) | Enthalpy (meV/atom) | V (Å³/atom) | a (Å) | b (Å) | c (Å) | α (°) | β (°) | γ (°) |
| --- | --- | --- | --- | --- | --- | --- | --- | --- | --- |
| 300 | 299 | 78.5 ± 0.7 | 16.217 ± 0.015 | 6.148 ± 0.008 | 8.240 ± 0.010 | 10.652 ± 0.014 | 102.51 ± 0.12 | 89.88 ± 0.15 | 112.02 ± 0.12 |
| 500 | 497 | 131.9 ± 1.0 | 16.490 ± 0.013 | 6.190 ± 0.006 | 8.272 ± 0.003 | 10.706 ± 0.014 | 102.32 ± 0.13 | 89.94 ± 0.15 | 111.99 ± 0.07 |
| 700 | 705 | 189.7 ± 2.4 | 16.789 ± 0.023 | 6.228 ± 0.014 | 8.322 ± 0.003 | 10.774 ± 0.011 | 102.80 ± 0.11 | 90.06 ± 0.15 | 111.74 ± 0.10 |
| 875 | 880 | 241.1 ± 3.3 | 17.141 ± 0.051 | 6.284 ± 0.015 | 8.359 ± 0.011 | 10.858 ± 0.009 | 102.43 ± 0.15 | 90.09 ± 0.13 | 112.00 ± 0.22 |
| 1075 | 1061 | 295.0 ± 1.3 | 17.458 ± 0.024 | 6.315 ± 0.014 | 8.383 ± 0.008 | 10.943 ± 0.024 | 101.96 ± 0.19 | 90.20 ± 0.11 | 111.88 ± 0.12 |

A run that is still changing shows a drift. These are successive tenths of each measured stretch, as the enthalpy in meV per atom and V in Å³ per atom.

| Tenth | 300 K | 500 K | 700 K | 875 K | 1075 K |
| --- | --- | --- | --- | --- | --- |
| 1 | 78.9, 16.197 | 129.0, 16.485 | 201.6, 16.891 | 239.5, 17.090 | 287.2, 17.311 |
| 2 | 81.9, 16.298 | 130.0, 16.519 | 195.5, 16.844 | 235.5, 17.214 | 299.2, 17.631 |
| 3 | 79.2, 16.236 | 133.0, 16.551 | 188.1, 16.823 | 236.7, 17.087 | 298.5, 17.505 |
| 4 | 76.0, 16.184 | 135.8, 16.505 | 189.1, 16.760 | 235.3, 17.097 | 288.3, 17.423 |
| 5 | 76.9, 16.270 | 138.7, 16.451 | 183.7, 16.756 | 239.9, 17.079 | 293.5, 17.397 |
| 6 | 79.6, 16.242 | 129.1, 16.511 | 186.9, 16.696 | 235.3, 16.977 | 298.2, 17.402 |
| 7 | 79.7, 16.168 | 131.5, 16.440 | 185.2, 16.759 | 247.6, 17.391 | 291.6, 17.257 |
| 8 | 79.8, 16.223 | 128.5, 16.456 | 186.7, 16.776 | 260.7, 17.266 | 294.1, 17.577 |
| 9 | 75.9, 16.199 | 131.8, 16.458 | 192.2, 16.829 | 241.2, 17.097 | 292.4, 17.523 |
| 10 | 76.9, 16.151 | 131.6, 16.519 | 188.1, 16.753 | 239.7, 17.113 | 307.0, 17.555 |

Straight lines were put through the runs at 300, 500, 700, 875 and 1075 K. They take the two coldest runs, and further ones for as long as the framework stands, no element diffuses and the relaxed frame stays within 3 meV per atom of the coldest's (below). A line's slope is Σ (T − T̄) y / Σ (T − T̄)², where T is the temperature found and Σ (T − T̄)² = 364083 K². With y = ln V, the volume's expansion is 35.485/364083 = 97 ± 4 × 10⁻⁶/K. The same for a, b and c gives 36 ± 3, 24 ± 2 and 36 ± 3 × 10⁻⁶/K. With y the enthalpy in meV, the heat capacity is 103472/364083 = 0.2842 meV/K per atom, or 3.30 ± 0.04 k. The errors are from the blocks' errors, or from the points' scatter about the line where that is larger. These are means over that range with classical nuclei, and a classical harmonic crystal has exactly 3 k.

### Whether it survives

The last frame of each run was relaxed at 0 K, cell and all. A crystal that only vibrated returns to its starting energy, one that gathered defects ends above it, and an end below it is a lower structure or distortion that this box can hold. The framework counts as standing if the order's mean over the atoms is over 0.2 and some element's is over 0.3.

| T (K) | F order | Mg order | Ni order | Zn order | Cs order | Mean order | Relaxed energy (meV/atom) | Relaxed V (Å³/atom) | Atoms off their sites |
| --- | --- | --- | --- | --- | --- | --- | --- | --- | --- |
| 300 | 0.94 | 0.99 | 0.99 | 0.99 | 0.97 | 0.95 | 0.0 | 15.882 | 0 |
| 500 | 0.88 | 0.98 | 0.98 | 0.98 | 0.94 | 0.92 | 0.0 | 15.884 | 0 |
| 700 | 0.83 | 0.97 | 0.97 | 0.97 | 0.91 | 0.88 | 0.0 | 15.880 | 0 |
| 875 | 0.79 | 0.96 | 0.96 | 0.95 | 0.88 | 0.84 | 0.0 | 15.880 | 0 |
| 1075 | 0.73 | 0.94 | 0.95 | 0.93 | 0.84 | 0.80 | 0.0 | 15.882 | 0 |

The framework stood for 50 ps at 300, 500, 700, 875 and 1075 K. Relaxed at 0 K, the last frame from 300, 500, 700, 875 and 1075 K returned to the starting structure. No element's own diffusion was resolved while the framework stood.

### Thermal motion

The atoms' paths were followed over the last 40 ps of each run.

The mean squared displacement of F, in Å²:

| Time (ps) | 300 K | 500 K | 700 K | 875 K | 1075 K |
| --- | --- | --- | --- | --- | --- |
| 0.05 | 0.056 | 0.095 | 0.136 | 0.172 | 0.210 |
| 0.10 | 0.077 | 0.135 | 0.200 | 0.262 | 0.336 |
| 0.15 | 0.073 | 0.129 | 0.196 | 0.267 | 0.352 |
| 0.25 | 0.066 | 0.114 | 0.179 | 0.251 | 0.336 |
| 0.45 | 0.071 | 0.122 | 0.194 | 0.275 | 0.371 |
| 0.75 | 0.065 | 0.113 | 0.177 | 0.241 | 0.328 |
| 1.35 | 0.068 | 0.120 | 0.178 | 0.247 | 0.327 |
| 2.30 | 0.064 | 0.108 | 0.170 | 0.244 | 0.324 |
| 4.00 | 0.062 | 0.109 | 0.174 | 0.253 | 0.341 |
| 6.00 | 0.064 | 0.113 | 0.178 | 0.250 | 0.324 |
| 8.00 | 0.061 | 0.111 | 0.176 | 0.248 | 0.320 |
| 10.00 | 0.064 | 0.114 | 0.172 | 0.243 | 0.332 |
| 12.00 | 0.063 | 0.112 | 0.173 | 0.251 | 0.326 |
| 14.00 | 0.064 | 0.115 | 0.173 | 0.242 | 0.343 |
| 16.00 | 0.062 | 0.110 | 0.173 | 0.247 | 0.321 |

The mean squared displacement of Mg, in Å²:

| Time (ps) | 300 K | 500 K | 700 K | 875 K | 1075 K |
| --- | --- | --- | --- | --- | --- |
| 0.05 | 0.033 | 0.057 | 0.083 | 0.107 | 0.133 |
| 0.10 | 0.035 | 0.063 | 0.099 | 0.135 | 0.180 |
| 0.15 | 0.043 | 0.077 | 0.117 | 0.161 | 0.218 |
| 0.25 | 0.043 | 0.076 | 0.122 | 0.175 | 0.241 |
| 0.45 | 0.042 | 0.073 | 0.120 | 0.175 | 0.248 |
| 0.75 | 0.036 | 0.065 | 0.108 | 0.152 | 0.217 |
| 1.35 | 0.040 | 0.071 | 0.112 | 0.163 | 0.221 |
| 2.30 | 0.038 | 0.065 | 0.105 | 0.155 | 0.218 |
| 4.00 | 0.035 | 0.064 | 0.110 | 0.168 | 0.223 |
| 6.00 | 0.041 | 0.070 | 0.112 | 0.156 | 0.210 |
| 8.00 | 0.037 | 0.064 | 0.109 | 0.166 | 0.206 |
| 10.00 | 0.038 | 0.073 | 0.106 | 0.153 | 0.223 |
| 12.00 | 0.038 | 0.065 | 0.112 | 0.155 | 0.220 |
| 14.00 | 0.040 | 0.074 | 0.110 | 0.157 | 0.213 |
| 16.00 | 0.040 | 0.075 | 0.105 | 0.157 | 0.209 |

The mean squared displacement of Ni, in Å²:

| Time (ps) | 300 K | 500 K | 700 K | 875 K | 1075 K |
| --- | --- | --- | --- | --- | --- |
| 0.05 | 0.020 | 0.034 | 0.048 | 0.060 | 0.076 |
| 0.10 | 0.041 | 0.072 | 0.102 | 0.130 | 0.167 |
| 0.15 | 0.055 | 0.098 | 0.142 | 0.183 | 0.237 |
| 0.25 | 0.049 | 0.085 | 0.138 | 0.193 | 0.256 |
| 0.45 | 0.055 | 0.094 | 0.144 | 0.202 | 0.268 |
| 0.75 | 0.046 | 0.082 | 0.121 | 0.157 | 0.216 |
| 1.35 | 0.045 | 0.081 | 0.119 | 0.164 | 0.216 |
| 2.30 | 0.040 | 0.073 | 0.114 | 0.161 | 0.212 |
| 4.00 | 0.041 | 0.070 | 0.117 | 0.171 | 0.239 |
| 6.00 | 0.042 | 0.072 | 0.122 | 0.165 | 0.212 |
| 8.00 | 0.041 | 0.074 | 0.117 | 0.163 | 0.210 |
| 10.00 | 0.042 | 0.074 | 0.116 | 0.160 | 0.224 |
| 12.00 | 0.039 | 0.076 | 0.116 | 0.166 | 0.211 |
| 14.00 | 0.043 | 0.078 | 0.112 | 0.166 | 0.235 |
| 16.00 | 0.041 | 0.080 | 0.116 | 0.167 | 0.214 |

The mean squared displacement of Zn, in Å²:

| Time (ps) | 300 K | 500 K | 700 K | 875 K | 1075 K |
| --- | --- | --- | --- | --- | --- |
| 0.05 | 0.022 | 0.036 | 0.052 | 0.065 | 0.079 |
| 0.10 | 0.046 | 0.079 | 0.119 | 0.155 | 0.194 |
| 0.15 | 0.051 | 0.091 | 0.143 | 0.198 | 0.261 |
| 0.25 | 0.046 | 0.083 | 0.135 | 0.206 | 0.290 |
| 0.45 | 0.048 | 0.083 | 0.138 | 0.209 | 0.301 |
| 0.75 | 0.042 | 0.073 | 0.119 | 0.169 | 0.239 |
| 1.35 | 0.044 | 0.078 | 0.122 | 0.182 | 0.255 |
| 2.30 | 0.040 | 0.069 | 0.114 | 0.178 | 0.250 |
| 4.00 | 0.038 | 0.067 | 0.119 | 0.188 | 0.265 |
| 6.00 | 0.043 | 0.074 | 0.122 | 0.184 | 0.246 |
| 8.00 | 0.040 | 0.070 | 0.121 | 0.185 | 0.241 |
| 10.00 | 0.042 | 0.075 | 0.115 | 0.182 | 0.270 |
| 12.00 | 0.040 | 0.072 | 0.126 | 0.188 | 0.262 |
| 14.00 | 0.044 | 0.074 | 0.119 | 0.181 | 0.264 |
| 16.00 | 0.041 | 0.071 | 0.111 | 0.188 | 0.242 |

The mean squared displacement of Cs, in Å²:

| Time (ps) | 300 K | 500 K | 700 K | 875 K | 1075 K |
| --- | --- | --- | --- | --- | --- |
| 0.05 | 0.013 | 0.022 | 0.032 | 0.040 | 0.049 |
| 0.10 | 0.046 | 0.076 | 0.112 | 0.141 | 0.171 |
| 0.15 | 0.083 | 0.138 | 0.206 | 0.263 | 0.320 |
| 0.25 | 0.121 | 0.202 | 0.314 | 0.419 | 0.523 |
| 0.45 | 0.056 | 0.098 | 0.179 | 0.275 | 0.380 |
| 0.75 | 0.077 | 0.130 | 0.198 | 0.262 | 0.334 |
| 1.35 | 0.073 | 0.120 | 0.181 | 0.260 | 0.334 |
| 2.30 | 0.074 | 0.113 | 0.178 | 0.246 | 0.324 |
| 4.00 | 0.068 | 0.110 | 0.190 | 0.283 | 0.362 |
| 6.00 | 0.069 | 0.119 | 0.200 | 0.263 | 0.346 |
| 8.00 | 0.072 | 0.117 | 0.187 | 0.264 | 0.330 |
| 10.00 | 0.074 | 0.123 | 0.197 | 0.273 | 0.336 |
| 12.00 | 0.066 | 0.118 | 0.188 | 0.254 | 0.343 |
| 14.00 | 0.072 | 0.118 | 0.200 | 0.265 | 0.338 |
| 16.00 | 0.068 | 0.118 | 0.191 | 0.264 | 0.344 |

U is the variance of an atom's position along one direction, for the atoms that kept to one site, with their mean position over each picosecond within 1 Å of it, and B = 8π²U is the thermal factor that diffraction would measure. Their errors are from the scatter among copies of one site, and from how far the run was off its temperature, and are doubled, since the copies don't move independently. The counts and the furthest move compare an atom's mean position in the last picosecond with that in the first, so they leave out vibration and fast turning. D is a sixth of the slope of the mean squared displacement, between a tenth and four tenths of the run. It is resolved if it's over three times its error, from resampling the atoms, and ten atoms went beyond 2 Å, or if it's over twice its error and five went beyond 6 Å. The element then diffuses if two went beyond 6 Å, and otherwise D is an upper limit. Short of that, it changes place if any atom went beyond 2 Å, and strays if over a quarter of its atoms didn't keep to one site. Otherwise it vibrates, off its site if half its atoms ended over 0.5 Å from any.

| T (K) | Element | Atoms | Kept one site | Median from a site (Å) | U (Å²) | B (Å²) | Over 2 Å | Over 6 Å | Furthest (Å) | D (cm²/s) | Verdict |
| --- | --- | --- | --- | --- | --- | --- | --- | --- | --- | --- | --- |
| 300 | F | 216 | 216 | 0.02 | 0.0108 ± 0.0001 | 0.85 ± 0.01 | 0 | 0 | 0.1 | not resolved | vibrates |
| 300 | Mg | 24 | 24 | 0.02 | 0.0064 ± 0.0001 | 0.51 ± 0.01 | 0 | 0 | 0.0 | not resolved | vibrates |
| 300 | Ni | 24 | 24 | 0.02 | 0.0071 ± 0.0002 | 0.56 ± 0.01 | 0 | 0 | 0.0 | not resolved | vibrates |
| 300 | Zn | 24 | 24 | 0.02 | 0.0068 ± 0.0001 | 0.54 ± 0.01 | 0 | 0 | 0.1 | not resolved | vibrates |
| 300 | Cs | 72 | 72 | 0.03 | 0.0118 ± 0.0003 | 0.93 ± 0.03 | 0 | 0 | 0.1 | not resolved | vibrates |
| 500 | F | 216 | 216 | 0.03 | 0.0189 ± 0.0003 | 1.49 ± 0.02 | 0 | 0 | 0.1 | not resolved | vibrates |
| 500 | Mg | 24 | 24 | 0.03 | 0.0113 ± 0.0002 | 0.90 ± 0.02 | 0 | 0 | 0.1 | not resolved | vibrates |
| 500 | Ni | 24 | 24 | 0.03 | 0.0123 ± 0.0003 | 0.97 ± 0.03 | 0 | 0 | 0.1 | not resolved | vibrates |
| 500 | Zn | 24 | 24 | 0.02 | 0.0122 ± 0.0003 | 0.96 ± 0.03 | 0 | 0 | 0.1 | not resolved | vibrates |
| 500 | Cs | 72 | 72 | 0.04 | 0.0200 ± 0.0005 | 1.58 ± 0.04 | 0 | 0 | 0.1 | not resolved | vibrates |
| 700 | F | 216 | 216 | 0.04 | 0.0292 ± 0.0004 | 2.31 ± 0.03 | 0 | 0 | 0.2 | not resolved | vibrates |
| 700 | Mg | 24 | 24 | 0.03 | 0.0182 ± 0.0004 | 1.44 ± 0.03 | 0 | 0 | 0.1 | not resolved | vibrates |
| 700 | Ni | 24 | 24 | 0.03 | 0.0192 ± 0.0005 | 1.52 ± 0.04 | 0 | 0 | 0.1 | not resolved | vibrates |
| 700 | Zn | 24 | 24 | 0.04 | 0.0198 ± 0.0005 | 1.56 ± 0.04 | 0 | 0 | 0.1 | not resolved | vibrates |
| 700 | Cs | 72 | 72 | 0.05 | 0.0319 ± 0.0008 | 2.52 ± 0.07 | 0 | 0 | 0.2 | not resolved | vibrates |
| 875 | F | 216 | 216 | 0.05 | 0.0406 ± 0.0005 | 3.21 ± 0.04 | 0 | 0 | 0.2 | not resolved | vibrates |
| 875 | Mg | 24 | 24 | 0.05 | 0.0261 ± 0.0005 | 2.06 ± 0.04 | 0 | 0 | 0.1 | not resolved | vibrates |
| 875 | Ni | 24 | 24 | 0.05 | 0.0266 ± 0.0007 | 2.10 ± 0.05 | 0 | 0 | 0.1 | not resolved | vibrates |
| 875 | Zn | 24 | 24 | 0.05 | 0.0296 ± 0.0008 | 2.34 ± 0.06 | 0 | 0 | 0.2 | not resolved | vibrates |
| 875 | Cs | 72 | 72 | 0.06 | 0.0442 ± 0.0011 | 3.49 ± 0.09 | 0 | 0 | 0.2 | not resolved | vibrates |
| 1075 | F | 216 | 216 | 0.08 | 0.0546 ± 0.0014 | 4.31 ± 0.11 | 0 | 0 | 0.2 | not resolved | vibrates |
| 1075 | Mg | 24 | 24 | 0.06 | 0.0367 ± 0.0011 | 2.90 ± 0.09 | 0 | 0 | 0.1 | not resolved | vibrates |
| 1075 | Ni | 24 | 24 | 0.07 | 0.0358 ± 0.0011 | 2.83 ± 0.09 | 0 | 0 | 0.1 | not resolved | vibrates |
| 1075 | Zn | 24 | 24 | 0.07 | 0.0422 ± 0.0015 | 3.34 ± 0.12 | 0 | 0 | 0.2 | not resolved | vibrates |
| 1075 | Cs | 72 | 72 | 0.08 | 0.0572 ± 0.0018 | 4.52 ± 0.15 | 0 | 0 | 0.3 | not resolved | vibrates |

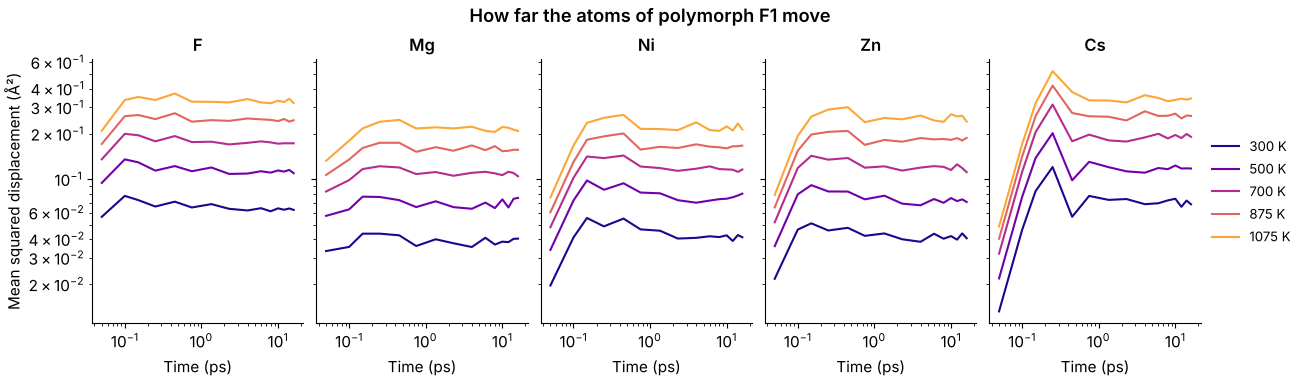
Each element's mean squared displacement against time in polymorph F1, with no defects put in. A level line is bounded motion, such as vibration or a group's turning, and one that keeps rising is hopping, diffusion or the sliding of layers or chains.

### Radial distributions

g(r) is the density of one element's atoms at a distance r from another's, over their mean density. It was gathered in the mean cell in steps of 0.05 Å, and is printed in steps of 0.1 Å from the first that isn't empty.

At 300 K:

| r (Å) | F–F | F–Mg | F–Ni | F–Zn | F–Cs | Mg–Mg | Mg–Ni | Mg–Zn | Mg–Cs | Ni–Ni | Ni–Zn | Ni–Cs | Zn–Zn | Zn–Cs | Cs–Cs |
| --- | --- | --- | --- | --- | --- | --- | --- | --- | --- | --- | --- | --- | --- | --- | --- |
| 1.75 | 0 | 0.01 | 0 | 0 | 0 | 0 | 0 | 0 | 0 | 0 | 0 | 0 | 0 | 0 | 0 |
| 1.85 | 0 | 1.33 | 1.14 | 0.31 | 0 | 0 | 0 | 0 | 0 | 0 | 0 | 0 | 0 | 0 | 0 |
| 1.95 | 0 | 11.28 | 13.99 | 7.08 | 0 | 0 | 0 | 0 | 0 | 0 | 0 | 0 | 0 | 0 | 0 |
| 2.05 | 0 | 13.59 | 14.06 | 13.61 | 0 | 0 | 0 | 0 | 0 | 0 | 0 | 0 | 0 | 0 | 0 |
| 2.15 | 0 | 4.46 | 2.56 | 7.39 | 0 | 0 | 0 | 0 | 0 | 0 | 0 | 0 | 0 | 0 | 0 |
| 2.25 | 0 | 0.68 | 0.22 | 1.55 | 0 | 0 | 0 | 0 | 0 | 0 | 0 | 0 | 0 | 0 | 0 |
| 2.35 | 0.02 | 0.06 | 0 | 0.27 | 0 | 0 | 0 | 0 | 0 | 0 | 0 | 0 | 0 | 0 | 0 |
| 2.45 | 0.37 | 0.01 | 0 | 0.05 | 0 | 0 | 0 | 0 | 0 | 0 | 0 | 0 | 0 | 0 | 0 |
| 2.55 | 1.57 | 0 | 0 | 0 | 0 | 0 | 0.56 | 0 | 0 | 0 | 0.39 | 0 | 0 | 0 | 0 |
| 2.65 | 1.83 | 0 | 0 | 0 | 0.01 | 0 | 9.56 | 0 | 0 | 0 | 5.54 | 0 | 0 | 0 | 0 |
| 2.75 | 1.63 | 0 | 0 | 0 | 0.19 | 0 | 13.76 | 0 | 0 | 0 | 14.64 | 0 | 0 | 0 | 0 |
| 2.85 | 2.61 | 0 | 0 | 0 | 1.31 | 0 | 2.27 | 0 | 0 | 0 | 4.85 | 0 | 0 | 0 | 0 |
| 2.95 | 3.45 | 0 | 0 | 0 | 4.21 | 0 | 0.04 | 0 | 0 | 0 | 0.21 | 0 | 0 | 0 | 0 |
| 3.05 | 3.13 | 0 | 0 | 0 | 6.80 | 0 | 0 | 0 | 0 | 0 | 0.02 | 0 | 0 | 0 | 0 |
| 3.15 | 1.76 | 0 | 0 | 0 | 6.56 | 0 | 0 | 0 | 0 | 0 | 0 | 0 | 0 | 0 | 0 |
| 3.25 | 0.68 | 0 | 0 | 0 | 4.31 | 0 | 0 | 0 | 0 | 0 | 0 | 0.01 | 0 | 0 | 0 |
| 3.35 | 0.38 | 0 | 0 | 0 | 2.03 | 0 | 0 | 0 | 0.04 | 0 | 0 | 0.11 | 0 | 0.10 | 0 |
| 3.45 | 0.57 | 0 | 0 | 0 | 0.76 | 0 | 0 | 0 | 0.68 | 0 | 0 | 1.25 | 0 | 1.02 | 0 |
| 3.55 | 0.68 | 0 | 0 | 0 | 0.23 | 0 | 0 | 0 | 3.17 | 0 | 0 | 5.01 | 0 | 3.61 | 0 |
| 3.65 | 0.47 | 0 | 0 | 0 | 0.05 | 0 | 0 | 0 | 6.45 | 0 | 0 | 9.45 | 0 | 6.53 | 0.02 |
| 3.75 | 0.21 | 0 | 0.01 | 0 | 0.01 | 0.02 | 0 | 0.03 | 6.57 | 0 | 0 | 8.26 | 0 | 6.33 | 0.11 |
| 3.85 | 0.22 | 0 | 0.11 | 0 | 0 | 0.71 | 0 | 0.89 | 5.66 | 0 | 0 | 3.46 | 0.13 | 5.16 | 0.60 |
| 3.95 | 0.76 | 0 | 0.77 | 0 | 0 | 3.71 | 0 | 5.31 | 4.74 | 0 | 0 | 0.79 | 1.85 | 4.61 | 1.62 |
| 4.05 | 1.03 | 0.04 | 2.40 | 0.02 | 0 | 4.84 | 0 | 10.11 | 2.83 | 0 | 0 | 0.11 | 4.41 | 2.87 | 2.28 |
| 4.15 | 0.78 | 0.44 | 2.76 | 0.21 | 0 | 2.10 | 0 | 5.86 | 0.97 | 0 | 0 | 0.02 | 3.90 | 0.97 | 2.33 |
| 4.25 | 0.68 | 1.28 | 1.32 | 0.96 | 0 | 0.49 | 0 | 1.19 | 0.20 | 0 | 0 | 0 | 1.04 | 0.23 | 2.22 |
| 4.35 | 0.79 | 1.62 | 0.22 | 1.79 | 0 | 0 | 0 | 0.12 | 0.02 | 0 | 0 | 0 | 0.24 | 0.02 | 3.01 |
| 4.45 | 0.81 | 1.72 | 0.02 | 2.20 | 0 | 0.02 | 0 | 0.01 | 0 | 0 | 0 | 0 | 0 | 0 | 3.63 |
| 4.55 | 0.71 | 2.32 | 0 | 2.52 | 0 | 0 | 0 | 0 | 0 | 0 | 0 | 0 | 0 | 0 | 3.55 |
| 4.65 | 0.56 | 2.59 | 0.02 | 2.46 | 0.02 | 0 | 0 | 0 | 0 | 0 | 0 | 0.01 | 0 | 0 | 2.49 |
| 4.75 | 0.40 | 2.39 | 0.16 | 2.23 | 0.14 | 0 | 0 | 0 | 0.02 | 0 | 0 | 0.04 | 0 | 0.02 | 1.49 |
| 4.85 | 0.35 | 1.98 | 0.72 | 1.93 | 0.64 | 0 | 0 | 0 | 0.20 | 0 | 0 | 0.50 | 0 | 0.13 | 0.72 |
| 4.95 | 0.52 | 1.72 | 1.93 | 1.61 | 1.73 | 0 | 0 | 0 | 0.85 | 0 | 0 | 1.87 | 0 | 0.60 | 0.35 |
| 5.05 | 0.96 | 1.65 | 2.92 | 1.74 | 2.58 | 0 | 0 | 0 | 1.85 | 0 | 0 | 3.54 | 0 | 1.64 | 0.11 |
| 5.15 | 1.41 | 1.44 | 2.56 | 1.40 | 2.57 | 0 | 0 | 0 | 2.31 | 0 | 0 | 4.12 | 0 | 2.23 | 0.03 |
| 5.25 | 1.78 | 0.78 | 1.28 | 0.80 | 2.20 | 0 | 0 | 0.19 | 1.41 | 0 | 0 | 2.93 | 0 | 1.63 | 0.01 |
| 5.35 | 1.84 | 0.23 | 0.35 | 0.25 | 2.16 | 0 | 0 | 1.09 | 0.53 | 0 | 0 | 1.27 | 0 | 0.76 | 0 |
| 5.45 | 1.72 | 0.03 | 0.06 | 0.05 | 2.08 | 0 | 0 | 3.24 | 0.16 | 0 | 0 | 0.34 | 0 | 0.23 | 0 |
| 5.55 | 1.48 | 0 | 0.04 | 0.01 | 1.81 | 0 | 0.03 | 1.70 | 0.02 | 0 | 0.07 | 0.06 | 0 | 0.03 | 0 |
| 5.65 | 1.28 | 0 | 0.15 | 0 | 1.50 | 0 | 0.43 | 0.25 | 0 | 0.02 | 0.54 | 0 | 0.01 | 0 | 0 |
| 5.75 | 1.25 | 0.01 | 0.59 | 0.01 | 1.15 | 0.01 | 2.42 | 0.06 | 0 | 0.02 | 3.04 | 0 | 0.03 | 0 | 0.06 |
| 5.85 | 1.18 | 0.09 | 1.27 | 0.10 | 0.90 | 0.14 | 5.71 | 0.39 | 0 | 0.69 | 6.02 | 0 | 0.15 | 0 | 0.28 |
| 5.95 | 1.11 | 0.35 | 1.89 | 0.39 | 0.67 | 0.91 | 5.71 | 1.98 | 0 | 2.83 | 5.06 | 0 | 0.86 | 0 | 1.10 |

At 500 K:

| r (Å) | F–F | F–Mg | F–Ni | F–Zn | F–Cs | Mg–Mg | Mg–Ni | Mg–Zn | Mg–Cs | Ni–Ni | Ni–Zn | Ni–Cs | Zn–Zn | Zn–Cs | Cs–Cs |
| --- | --- | --- | --- | --- | --- | --- | --- | --- | --- | --- | --- | --- | --- | --- | --- |
| 1.75 | 0 | 0.08 | 0.04 | 0.01 | 0 | 0 | 0 | 0 | 0 | 0 | 0 | 0 | 0 | 0 | 0 |
| 1.85 | 0 | 2.30 | 2.35 | 1.13 | 0 | 0 | 0 | 0 | 0 | 0 | 0 | 0 | 0 | 0 | 0 |
| 1.95 | 0 | 10.41 | 12.86 | 7.45 | 0 | 0 | 0 | 0 | 0 | 0 | 0 | 0 | 0 | 0 | 0 |
| 2.05 | 0 | 11.22 | 12.24 | 11.14 | 0 | 0 | 0 | 0 | 0 | 0 | 0 | 0 | 0 | 0 | 0 |
| 2.15 | 0 | 5.48 | 4.05 | 6.90 | 0 | 0 | 0 | 0 | 0 | 0 | 0 | 0 | 0 | 0 | 0 |
| 2.25 | 0 | 1.55 | 0.66 | 2.79 | 0 | 0 | 0 | 0 | 0 | 0 | 0 | 0 | 0 | 0 | 0 |
| 2.35 | 0.07 | 0.43 | 0.10 | 0.76 | 0 | 0 | 0 | 0 | 0 | 0 | 0 | 0 | 0 | 0 | 0 |
| 2.45 | 0.53 | 0.11 | 0.01 | 0.25 | 0 | 0 | 0.08 | 0 | 0 | 0 | 0 | 0 | 0 | 0 | 0 |
| 2.55 | 1.39 | 0.02 | 0 | 0.06 | 0 | 0 | 1.34 | 0 | 0 | 0 | 0.75 | 0 | 0 | 0 | 0 |
| 2.65 | 1.76 | 0.01 | 0 | 0.02 | 0.09 | 0 | 7.70 | 0 | 0 | 0 | 5.70 | 0 | 0 | 0 | 0 |
| 2.75 | 1.85 | 0 | 0 | 0 | 0.66 | 0 | 11.93 | 0 | 0 | 0 | 11.16 | 0 | 0 | 0 | 0 |
| 2.85 | 2.50 | 0 | 0 | 0 | 1.89 | 0 | 4.78 | 0 | 0 | 0 | 6.70 | 0 | 0 | 0 | 0 |
| 2.95 | 3.02 | 0 | 0 | 0 | 3.93 | 0 | 0.51 | 0 | 0 | 0 | 1.40 | 0 | 0 | 0 | 0 |
| 3.05 | 2.81 | 0 | 0 | 0 | 5.39 | 0 | 0.02 | 0 | 0 | 0 | 0.07 | 0 | 0 | 0 | 0 |
| 3.15 | 1.94 | 0 | 0 | 0 | 5.48 | 0 | 0 | 0 | 0 | 0 | 0.02 | 0 | 0 | 0 | 0 |
| 3.25 | 1.04 | 0 | 0 | 0 | 4.19 | 0 | 0 | 0 | 0.01 | 0 | 0 | 0.04 | 0 | 0.06 | 0 |
| 3.35 | 0.60 | 0 | 0 | 0 | 2.65 | 0 | 0 | 0 | 0.22 | 0 | 0 | 0.39 | 0 | 0.32 | 0 |
| 3.45 | 0.52 | 0 | 0 | 0 | 1.43 | 0 | 0 | 0 | 0.98 | 0 | 0 | 1.87 | 0 | 1.21 | 0 |
| 3.55 | 0.53 | 0 | 0 | 0 | 0.59 | 0 | 0 | 0 | 3.14 | 0 | 0 | 4.90 | 0 | 3.23 | 0.01 |
| 3.65 | 0.47 | 0 | 0 | 0 | 0.21 | 0.02 | 0 | 0.01 | 5.13 | 0 | 0 | 7.40 | 0 | 5.28 | 0.05 |
| 3.75 | 0.35 | 0 | 0.02 | 0 | 0.08 | 0.18 | 0 | 0.14 | 6.30 | 0 | 0 | 6.62 | 0 | 5.99 | 0.28 |
| 3.85 | 0.40 | 0 | 0.20 | 0 | 0.02 | 1.15 | 0 | 1.41 | 5.50 | 0 | 0 | 4.60 | 0.35 | 5.50 | 0.79 |
| 3.95 | 0.72 | 0.02 | 0.87 | 0.01 | 0.01 | 3.02 | 0 | 5.09 | 4.51 | 0 | 0 | 2.03 | 2.03 | 4.43 | 1.40 |
| 4.05 | 0.92 | 0.13 | 1.90 | 0.09 | 0 | 3.80 | 0 | 7.34 | 3.19 | 0 | 0 | 0.62 | 3.34 | 3.06 | 1.86 |
| 4.15 | 0.80 | 0.51 | 2.31 | 0.31 | 0 | 2.35 | 0 | 5.76 | 1.62 | 0 | 0 | 0.15 | 3.36 | 1.61 | 2.22 |
| 4.25 | 0.71 | 1.08 | 1.55 | 0.94 | 0 | 0.93 | 0 | 2.81 | 0.67 | 0 | 0 | 0.03 | 1.79 | 0.69 | 2.51 |
| 4.35 | 0.72 | 1.52 | 0.66 | 1.61 | 0 | 0.38 | 0 | 0.89 | 0.17 | 0 | 0 | 0 | 0.57 | 0.18 | 2.87 |
| 4.45 | 0.73 | 1.81 | 0.13 | 2.01 | 0 | 0.12 | 0 | 0.17 | 0.04 | 0 | 0 | 0.01 | 0.17 | 0.04 | 3.21 |
| 4.55 | 0.67 | 2.08 | 0.03 | 2.26 | 0.01 | 0.03 | 0 | 0.02 | 0.01 | 0 | 0 | 0.01 | 0.03 | 0.01 | 3.10 |
| 4.65 | 0.60 | 2.34 | 0.06 | 2.29 | 0.08 | 0 | 0 | 0 | 0.01 | 0 | 0 | 0.02 | 0 | 0 | 2.62 |
| 4.75 | 0.48 | 2.29 | 0.28 | 2.22 | 0.28 | 0 | 0 | 0 | 0.07 | 0 | 0 | 0.21 | 0.01 | 0.06 | 1.76 |
| 4.85 | 0.49 | 2.07 | 0.81 | 1.99 | 0.78 | 0 | 0 | 0 | 0.35 | 0 | 0 | 0.76 | 0 | 0.26 | 1.08 |
| 4.95 | 0.64 | 1.78 | 1.51 | 1.76 | 1.45 | 0 | 0 | 0 | 0.81 | 0 | 0 | 1.73 | 0 | 0.70 | 0.55 |
| 5.05 | 0.91 | 1.58 | 2.20 | 1.62 | 2.11 | 0 | 0 | 0 | 1.45 | 0 | 0 | 2.83 | 0 | 1.32 | 0.28 |
| 5.15 | 1.25 | 1.40 | 2.22 | 1.41 | 2.33 | 0 | 0 | 0.02 | 1.80 | 0 | 0 | 3.29 | 0 | 1.70 | 0.11 |
| 5.25 | 1.54 | 0.94 | 1.60 | 0.97 | 2.28 | 0 | 0 | 0.21 | 1.48 | 0 | 0 | 2.81 | 0 | 1.58 | 0.05 |
| 5.35 | 1.64 | 0.54 | 0.89 | 0.53 | 2.16 | 0 | 0 | 1.24 | 0.88 | 0 | 0 | 1.81 | 0 | 0.99 | 0.01 |
| 5.45 | 1.65 | 0.20 | 0.36 | 0.21 | 2.03 | 0 | 0.02 | 2.07 | 0.34 | 0 | 0.03 | 0.83 | 0 | 0.50 | 0 |
| 5.55 | 1.54 | 0.05 | 0.16 | 0.05 | 1.84 | 0 | 0.11 | 1.91 | 0.15 | 0.01 | 0.17 | 0.32 | 0 | 0.16 | 0 |
| 5.65 | 1.41 | 0.01 | 0.24 | 0.02 | 1.61 | 0 | 0.71 | 0.89 | 0.04 | 0.02 | 0.84 | 0.12 | 0.01 | 0.04 | 0.03 |
| 5.75 | 1.34 | 0.03 | 0.61 | 0.03 | 1.28 | 0.05 | 2.05 | 0.30 | 0.01 | 0.24 | 2.52 | 0.03 | 0.04 | 0 | 0.12 |
| 5.85 | 1.28 | 0.13 | 1.06 | 0.13 | 1.00 | 0.22 | 4.37 | 0.60 | 0 | 1.07 | 4.39 | 0 | 0.23 | 0 | 0.43 |
| 5.95 | 1.19 | 0.32 | 1.46 | 0.37 | 0.72 | 0.79 | 4.95 | 1.81 | 0 | 2.26 | 4.57 | 0.01 | 0.74 | 0 | 1.02 |

At 700 K:

| r (Å) | F–F | F–Mg | F–Ni | F–Zn | F–Cs | Mg–Mg | Mg–Ni | Mg–Zn | Mg–Cs | Ni–Ni | Ni–Zn | Ni–Cs | Zn–Zn | Zn–Cs | Cs–Cs |
| --- | --- | --- | --- | --- | --- | --- | --- | --- | --- | --- | --- | --- | --- | --- | --- |
| 1.75 | 0 | 0.21 | 0.17 | 0.16 | 0 | 0 | 0 | 0 | 0 | 0 | 0 | 0 | 0 | 0 | 0 |
| 1.85 | 0 | 3.36 | 3.47 | 1.95 | 0 | 0 | 0 | 0 | 0 | 0 | 0 | 0 | 0 | 0 | 0 |
| 1.95 | 0 | 9.52 | 11.72 | 7.64 | 0 | 0 | 0 | 0 | 0 | 0 | 0 | 0 | 0 | 0 | 0 |
| 2.05 | 0 | 9.52 | 10.66 | 9.25 | 0 | 0 | 0 | 0 | 0 | 0 | 0 | 0 | 0 | 0 | 0 |
| 2.15 | 0 | 5.49 | 4.74 | 6.29 | 0 | 0 | 0 | 0 | 0 | 0 | 0 | 0 | 0 | 0 | 0 |
| 2.25 | 0.02 | 2.36 | 1.39 | 3.17 | 0 | 0 | 0 | 0 | 0 | 0 | 0 | 0 | 0 | 0 | 0 |
| 2.35 | 0.15 | 0.88 | 0.35 | 1.38 | 0 | 0 | 0 | 0 | 0 | 0 | 0 | 0 | 0 | 0 | 0 |
| 2.45 | 0.59 | 0.33 | 0.13 | 0.56 | 0 | 0 | 0.05 | 0 | 0 | 0 | 0.11 | 0 | 0 | 0 | 0 |
| 2.55 | 1.33 | 0.12 | 0.03 | 0.19 | 0.03 | 0 | 1.79 | 0 | 0 | 0 | 0.94 | 0 | 0 | 0 | 0 |
| 2.65 | 1.69 | 0.04 | 0 | 0.08 | 0.28 | 0 | 7.32 | 0 | 0 | 0 | 4.75 | 0 | 0 | 0 | 0 |
| 2.75 | 1.97 | 0.02 | 0 | 0.04 | 0.98 | 0 | 10.34 | 0 | 0 | 0 | 9.28 | 0 | 0 | 0 | 0 |
| 2.85 | 2.36 | 0 | 0 | 0.02 | 2.21 | 0 | 5.59 | 0 | 0 | 0 | 7.90 | 0 | 0 | 0 | 0 |
| 2.95 | 2.67 | 0 | 0 | 0.01 | 3.75 | 0 | 1.26 | 0 | 0 | 0 | 2.43 | 0 | 0 | 0 | 0 |
| 3.05 | 2.57 | 0 | 0 | 0 | 4.58 | 0 | 0.25 | 0 | 0 | 0 | 0.45 | 0 | 0 | 0.01 | 0 |
| 3.15 | 2.00 | 0 | 0 | 0 | 4.56 | 0 | 0.02 | 0 | 0.01 | 0 | 0.05 | 0.04 | 0 | 0.03 | 0 |
| 3.25 | 1.27 | 0 | 0 | 0 | 3.81 | 0 | 0 | 0 | 0.06 | 0 | 0 | 0.18 | 0 | 0.10 | 0 |
| 3.35 | 0.80 | 0 | 0 | 0 | 2.78 | 0 | 0 | 0 | 0.38 | 0 | 0 | 0.82 | 0 | 0.60 | 0.01 |
| 3.45 | 0.57 | 0 | 0 | 0 | 1.79 | 0 | 0 | 0 | 1.29 | 0 | 0 | 2.15 | 0 | 1.41 | 0.02 |
| 3.55 | 0.50 | 0 | 0 | 0 | 1.02 | 0 | 0 | 0 | 2.77 | 0 | 0 | 4.26 | 0 | 2.98 | 0.06 |
| 3.65 | 0.45 | 0 | 0.01 | 0 | 0.57 | 0 | 0 | 0.02 | 4.53 | 0 | 0 | 6.01 | 0 | 4.30 | 0.12 |
| 3.75 | 0.42 | 0 | 0.05 | 0 | 0.24 | 0.35 | 0 | 0.34 | 5.49 | 0 | 0 | 6.10 | 0.24 | 5.37 | 0.41 |
| 3.85 | 0.55 | 0.01 | 0.25 | 0 | 0.10 | 1.46 | 0 | 1.74 | 5.35 | 0 | 0 | 4.46 | 0.52 | 5.31 | 0.84 |
| 3.95 | 0.73 | 0.05 | 0.81 | 0.02 | 0.05 | 2.71 | 0 | 3.92 | 4.36 | 0 | 0 | 2.52 | 1.92 | 4.34 | 1.37 |
| 4.05 | 0.83 | 0.19 | 1.54 | 0.14 | 0.01 | 2.97 | 0 | 6.00 | 3.31 | 0 | 0 | 1.41 | 2.78 | 3.41 | 1.68 |
| 4.15 | 0.79 | 0.56 | 1.97 | 0.40 | 0.01 | 2.29 | 0 | 5.39 | 2.04 | 0 | 0 | 0.61 | 2.64 | 1.99 | 2.15 |
| 4.25 | 0.70 | 0.98 | 1.64 | 0.87 | 0 | 1.35 | 0 | 3.34 | 1.24 | 0 | 0 | 0.21 | 1.98 | 1.07 | 2.43 |
| 4.35 | 0.68 | 1.44 | 0.91 | 1.53 | 0 | 0.69 | 0 | 1.95 | 0.48 | 0 | 0 | 0.05 | 0.92 | 0.54 | 2.70 |
| 4.45 | 0.65 | 1.68 | 0.38 | 1.87 | 0.01 | 0.22 | 0 | 0.56 | 0.21 | 0 | 0 | 0.02 | 0.47 | 0.21 | 2.86 |
| 4.55 | 0.66 | 2.01 | 0.16 | 2.06 | 0.04 | 0.05 | 0 | 0.28 | 0.08 | 0 | 0 | 0.02 | 0.15 | 0.05 | 2.76 |
| 4.65 | 0.60 | 2.15 | 0.15 | 2.16 | 0.16 | 0.02 | 0 | 0.12 | 0.08 | 0 | 0 | 0.09 | 0.06 | 0.06 | 2.48 |
| 4.75 | 0.56 | 2.12 | 0.39 | 2.04 | 0.38 | 0 | 0 | 0.02 | 0.18 | 0 | 0 | 0.37 | 0.04 | 0.16 | 2.01 |
| 4.85 | 0.60 | 2.03 | 0.79 | 2.08 | 0.80 | 0 | 0 | 0 | 0.39 | 0 | 0 | 0.96 | 0.01 | 0.38 | 1.25 |
| 4.95 | 0.71 | 1.81 | 1.28 | 1.78 | 1.33 | 0 | 0 | 0.01 | 0.77 | 0 | 0 | 1.55 | 0 | 0.72 | 0.81 |
| 5.05 | 0.90 | 1.60 | 1.68 | 1.63 | 1.78 | 0 | 0 | 0.01 | 1.26 | 0 | 0 | 2.34 | 0 | 1.19 | 0.50 |
| 5.15 | 1.14 | 1.35 | 1.83 | 1.33 | 2.06 | 0 | 0 | 0.03 | 1.44 | 0 | 0 | 2.65 | 0 | 1.32 | 0.26 |
| 5.25 | 1.35 | 1.04 | 1.65 | 1.06 | 2.16 | 0 | 0 | 0.37 | 1.28 | 0 | 0 | 2.51 | 0 | 1.31 | 0.12 |
| 5.35 | 1.48 | 0.74 | 1.18 | 0.72 | 2.15 | 0 | 0.01 | 0.92 | 0.94 | 0 | 0.01 | 1.86 | 0 | 1.05 | 0.07 |
| 5.45 | 1.54 | 0.42 | 0.70 | 0.41 | 2.05 | 0 | 0.03 | 1.62 | 0.62 | 0 | 0.04 | 1.25 | 0.01 | 0.66 | 0.03 |
| 5.55 | 1.52 | 0.19 | 0.45 | 0.20 | 1.85 | 0.01 | 0.22 | 1.96 | 0.31 | 0.01 | 0.25 | 0.76 | 0 | 0.35 | 0.02 |
| 5.65 | 1.49 | 0.08 | 0.43 | 0.09 | 1.61 | 0.03 | 0.74 | 1.19 | 0.13 | 0.15 | 0.91 | 0.31 | 0.05 | 0.16 | 0.08 |
| 5.75 | 1.41 | 0.08 | 0.58 | 0.08 | 1.36 | 0.11 | 1.93 | 0.64 | 0.05 | 0.41 | 2.20 | 0.13 | 0.15 | 0.07 | 0.24 |
| 5.85 | 1.35 | 0.17 | 0.92 | 0.17 | 1.09 | 0.26 | 3.21 | 0.89 | 0.01 | 1.17 | 3.38 | 0.05 | 0.35 | 0.01 | 0.50 |
| 5.95 | 1.24 | 0.32 | 1.19 | 0.37 | 0.84 | 0.76 | 3.92 | 1.76 | 0 | 2.54 | 4.00 | 0.02 | 0.77 | 0.01 | 0.94 |

At 875 K:

| r (Å) | F–F | F–Mg | F–Ni | F–Zn | F–Cs | Mg–Mg | Mg–Ni | Mg–Zn | Mg–Cs | Ni–Ni | Ni–Zn | Ni–Cs | Zn–Zn | Zn–Cs | Cs–Cs |
| --- | --- | --- | --- | --- | --- | --- | --- | --- | --- | --- | --- | --- | --- | --- | --- |
| 1.65 | 0 | 0.02 | 0 | 0 | 0 | 0 | 0 | 0 | 0 | 0 | 0 | 0 | 0 | 0 | 0 |
| 1.75 | 0 | 0.53 | 0.34 | 0.24 | 0 | 0 | 0 | 0 | 0 | 0 | 0 | 0 | 0 | 0 | 0 |
| 1.85 | 0 | 4.08 | 4.10 | 2.82 | 0 | 0 | 0 | 0 | 0 | 0 | 0 | 0 | 0 | 0 | 0 |
| 1.95 | 0 | 8.74 | 10.66 | 7.31 | 0 | 0 | 0 | 0 | 0 | 0 | 0 | 0 | 0 | 0 | 0 |
| 2.05 | 0 | 8.28 | 10.29 | 8.22 | 0 | 0 | 0 | 0 | 0 | 0 | 0 | 0 | 0 | 0 | 0 |
| 2.15 | 0 | 5.40 | 4.78 | 5.88 | 0 | 0 | 0 | 0 | 0 | 0 | 0 | 0 | 0 | 0 | 0 |
| 2.25 | 0.03 | 2.90 | 1.99 | 3.10 | 0 | 0 | 0 | 0 | 0 | 0 | 0 | 0 | 0 | 0 | 0 |
| 2.35 | 0.23 | 1.26 | 0.66 | 1.77 | 0 | 0 | 0 | 0 | 0 | 0 | 0.03 | 0 | 0 | 0 | 0 |
| 2.45 | 0.69 | 0.50 | 0.17 | 0.87 | 0.01 | 0 | 0.31 | 0 | 0 | 0 | 0.20 | 0 | 0 | 0 | 0 |
| 2.55 | 1.21 | 0.23 | 0.08 | 0.46 | 0.11 | 0 | 1.98 | 0 | 0 | 0 | 1.43 | 0 | 0 | 0 | 0 |
| 2.65 | 1.71 | 0.11 | 0.03 | 0.17 | 0.44 | 0 | 5.88 | 0 | 0 | 0 | 4.16 | 0 | 0 | 0 | 0 |
| 2.75 | 1.98 | 0.06 | 0.01 | 0.10 | 1.17 | 0 | 9.49 | 0 | 0 | 0 | 7.44 | 0 | 0 | 0 | 0 |
| 2.85 | 2.28 | 0.04 | 0 | 0.05 | 2.35 | 0 | 6.26 | 0 | 0 | 0 | 7.87 | 0 | 0 | 0 | 0 |
| 2.95 | 2.51 | 0.01 | 0 | 0.03 | 3.40 | 0 | 2.27 | 0 | 0 | 0 | 3.60 | 0 | 0 | 0 | 0 |
| 3.05 | 2.37 | 0 | 0 | 0.01 | 3.92 | 0 | 0.61 | 0 | 0.01 | 0 | 1.05 | 0.01 | 0 | 0.01 | 0 |
| 3.15 | 1.91 | 0 | 0 | 0 | 4.04 | 0 | 0.07 | 0 | 0.02 | 0 | 0.35 | 0.03 | 0 | 0.05 | 0 |
| 3.25 | 1.37 | 0 | 0 | 0 | 3.49 | 0 | 0 | 0 | 0.14 | 0 | 0.02 | 0.18 | 0 | 0.29 | 0 |
| 3.35 | 0.95 | 0 | 0 | 0 | 2.89 | 0 | 0 | 0 | 0.43 | 0 | 0 | 1.00 | 0 | 0.61 | 0.01 |
| 3.45 | 0.68 | 0 | 0 | 0 | 2.09 | 0.03 | 0 | 0 | 1.28 | 0 | 0 | 2.22 | 0 | 1.59 | 0.04 |
| 3.55 | 0.54 | 0 | 0.01 | 0 | 1.39 | 0.03 | 0 | 0 | 2.53 | 0 | 0 | 3.64 | 0 | 2.78 | 0.10 |
| 3.65 | 0.46 | 0 | 0.02 | 0 | 0.81 | 0.08 | 0 | 0.08 | 4.04 | 0 | 0 | 5.17 | 0 | 3.78 | 0.20 |
| 3.75 | 0.49 | 0.01 | 0.13 | 0 | 0.44 | 0.48 | 0 | 0.65 | 4.97 | 0 | 0 | 5.25 | 0.12 | 4.80 | 0.46 |
| 3.85 | 0.58 | 0.03 | 0.32 | 0.01 | 0.23 | 1.26 | 0 | 1.96 | 4.75 | 0 | 0 | 4.59 | 0.82 | 4.61 | 0.80 |
| 3.95 | 0.76 | 0.08 | 0.73 | 0.06 | 0.10 | 1.99 | 0 | 3.61 | 4.57 | 0 | 0 | 3.27 | 1.55 | 4.45 | 1.18 |
| 4.05 | 0.80 | 0.24 | 1.30 | 0.20 | 0.05 | 2.68 | 0 | 5.02 | 3.55 | 0 | 0 | 1.90 | 2.43 | 3.54 | 1.66 |
| 4.15 | 0.78 | 0.52 | 1.73 | 0.50 | 0.02 | 2.46 | 0 | 4.52 | 2.61 | 0 | 0 | 0.95 | 2.54 | 2.39 | 2.07 |
| 4.25 | 0.70 | 1.01 | 1.57 | 0.88 | 0.01 | 1.44 | 0 | 3.83 | 1.50 | 0 | 0 | 0.52 | 1.76 | 1.49 | 2.32 |
| 4.35 | 0.67 | 1.36 | 1.08 | 1.35 | 0.01 | 1.00 | 0 | 2.13 | 0.75 | 0 | 0 | 0.18 | 1.18 | 0.81 | 2.63 |
| 4.45 | 0.62 | 1.59 | 0.60 | 1.70 | 0.02 | 0.45 | 0 | 1.11 | 0.39 | 0 | 0 | 0.06 | 0.78 | 0.45 | 2.60 |
| 4.55 | 0.63 | 1.78 | 0.29 | 1.90 | 0.08 | 0.17 | 0 | 0.44 | 0.19 | 0 | 0 | 0.07 | 0.28 | 0.24 | 2.58 |
| 4.65 | 0.61 | 1.99 | 0.24 | 2.04 | 0.19 | 0.09 | 0 | 0.36 | 0.16 | 0 | 0 | 0.21 | 0.16 | 0.12 | 2.31 |
| 4.75 | 0.63 | 2.00 | 0.36 | 1.97 | 0.43 | 0.02 | 0 | 0.13 | 0.21 | 0 | 0 | 0.48 | 0.12 | 0.20 | 2.02 |
| 4.85 | 0.65 | 1.89 | 0.68 | 1.91 | 0.75 | 0 | 0 | 0.05 | 0.44 | 0 | 0 | 0.90 | 0.04 | 0.40 | 1.57 |
| 4.95 | 0.74 | 1.79 | 1.06 | 1.81 | 1.19 | 0 | 0 | 0.03 | 0.79 | 0 | 0 | 1.43 | 0.03 | 0.70 | 1.03 |
| 5.05 | 0.87 | 1.64 | 1.39 | 1.56 | 1.59 | 0.01 | 0 | 0.02 | 1.07 | 0 | 0 | 1.95 | 0 | 0.92 | 0.72 |
| 5.15 | 1.05 | 1.43 | 1.63 | 1.29 | 1.91 | 0.01 | 0 | 0.12 | 1.22 | 0 | 0 | 2.25 | 0 | 1.18 | 0.41 |
| 5.25 | 1.24 | 1.16 | 1.56 | 1.19 | 2.05 | 0 | 0 | 0.29 | 1.16 | 0 | 0 | 2.13 | 0 | 1.13 | 0.23 |
| 5.35 | 1.35 | 0.87 | 1.28 | 0.84 | 2.08 | 0 | 0.03 | 0.85 | 0.98 | 0 | 0.02 | 2.01 | 0 | 0.99 | 0.11 |
| 5.45 | 1.45 | 0.59 | 0.96 | 0.63 | 2.01 | 0 | 0.09 | 1.47 | 0.69 | 0.03 | 0.11 | 1.53 | 0 | 0.82 | 0.08 |
| 5.55 | 1.47 | 0.32 | 0.75 | 0.37 | 1.82 | 0 | 0.30 | 1.65 | 0.46 | 0.06 | 0.46 | 0.99 | 0.02 | 0.56 | 0.06 |
| 5.65 | 1.49 | 0.20 | 0.60 | 0.21 | 1.66 | 0.06 | 0.73 | 1.37 | 0.25 | 0.13 | 1.09 | 0.59 | 0.04 | 0.28 | 0.10 |
| 5.75 | 1.45 | 0.16 | 0.65 | 0.19 | 1.43 | 0.12 | 1.61 | 1.00 | 0.12 | 0.29 | 1.72 | 0.28 | 0.13 | 0.16 | 0.23 |
| 5.85 | 1.39 | 0.20 | 0.82 | 0.23 | 1.19 | 0.26 | 2.75 | 1.00 | 0.06 | 1.24 | 2.91 | 0.12 | 0.37 | 0.06 | 0.46 |
| 5.95 | 1.31 | 0.35 | 1.05 | 0.38 | 0.94 | 0.55 | 3.36 | 1.58 | 0.02 | 2.11 | 3.54 | 0.07 | 0.66 | 0.02 | 0.79 |

At 1075 K:

| r (Å) | F–F | F–Mg | F–Ni | F–Zn | F–Cs | Mg–Mg | Mg–Ni | Mg–Zn | Mg–Cs | Ni–Ni | Ni–Zn | Ni–Cs | Zn–Zn | Zn–Cs | Cs–Cs |
| --- | --- | --- | --- | --- | --- | --- | --- | --- | --- | --- | --- | --- | --- | --- | --- |
| 1.65 | 0 | 0.05 | 0 | 0.01 | 0 | 0 | 0 | 0 | 0 | 0 | 0 | 0 | 0 | 0 | 0 |
| 1.75 | 0 | 0.93 | 0.65 | 0.51 | 0 | 0 | 0 | 0 | 0 | 0 | 0 | 0 | 0 | 0 | 0 |
| 1.85 | 0 | 4.42 | 4.85 | 3.47 | 0 | 0 | 0 | 0 | 0 | 0 | 0 | 0 | 0 | 0 | 0 |
| 1.95 | 0 | 8.13 | 9.95 | 7.32 | 0 | 0 | 0 | 0 | 0 | 0 | 0 | 0 | 0 | 0 | 0 |
| 2.05 | 0 | 7.94 | 9.12 | 7.49 | 0 | 0 | 0 | 0 | 0 | 0 | 0 | 0 | 0 | 0 | 0 |
| 2.15 | 0.01 | 4.96 | 5.13 | 5.40 | 0 | 0 | 0 | 0 | 0 | 0 | 0 | 0 | 0 | 0 | 0 |
| 2.25 | 0.07 | 2.80 | 2.20 | 3.01 | 0 | 0 | 0 | 0 | 0 | 0 | 0 | 0 | 0 | 0 | 0 |
| 2.35 | 0.25 | 1.40 | 1.01 | 1.73 | 0 | 0 | 0 | 0 | 0 | 0 | 0.03 | 0 | 0 | 0 | 0 |
| 2.45 | 0.68 | 0.86 | 0.36 | 0.93 | 0.04 | 0 | 0.46 | 0 | 0 | 0 | 0.26 | 0 | 0 | 0 | 0 |
| 2.55 | 1.26 | 0.45 | 0.16 | 0.58 | 0.20 | 0 | 1.94 | 0 | 0 | 0 | 1.52 | 0 | 0 | 0 | 0 |
| 2.65 | 1.73 | 0.21 | 0.06 | 0.34 | 0.64 | 0 | 6.20 | 0 | 0 | 0 | 4.48 | 0 | 0 | 0 | 0 |
| 2.75 | 1.98 | 0.11 | 0.02 | 0.25 | 1.41 | 0 | 7.98 | 0 | 0 | 0 | 7.22 | 0 | 0 | 0.01 | 0 |
| 2.85 | 2.17 | 0.07 | 0.01 | 0.14 | 2.38 | 0 | 5.94 | 0 | 0 | 0 | 6.77 | 0 | 0 | 0 | 0 |
| 2.95 | 2.23 | 0.03 | 0 | 0.08 | 3.14 | 0 | 3.16 | 0 | 0 | 0 | 3.76 | 0 | 0 | 0 | 0 |
| 3.05 | 2.21 | 0.01 | 0 | 0.05 | 3.53 | 0 | 1.05 | 0 | 0.01 | 0 | 1.74 | 0.01 | 0 | 0.01 | 0 |
| 3.15 | 1.97 | 0.02 | 0 | 0.02 | 3.59 | 0 | 0.21 | 0 | 0.03 | 0 | 0.51 | 0.12 | 0 | 0.12 | 0 |
| 3.25 | 1.46 | 0.01 | 0 | 0.02 | 3.27 | 0 | 0.10 | 0 | 0.29 | 0 | 0.12 | 0.39 | 0 | 0.36 | 0 |
| 3.35 | 1.01 | 0 | 0 | 0.01 | 2.70 | 0 | 0 | 0 | 0.58 | 0 | 0.05 | 1.01 | 0 | 0.72 | 0.03 |
| 3.45 | 0.75 | 0 | 0 | 0 | 2.11 | 0 | 0.01 | 0 | 1.39 | 0 | 0 | 2.33 | 0 | 1.48 | 0.05 |
| 3.55 | 0.59 | 0 | 0.02 | 0 | 1.55 | 0 | 0 | 0 | 2.38 | 0 | 0 | 3.40 | 0.03 | 2.55 | 0.15 |
| 3.65 | 0.52 | 0 | 0.04 | 0 | 1.06 | 0.26 | 0 | 0.18 | 3.49 | 0 | 0 | 4.64 | 0 | 3.54 | 0.30 |
| 3.75 | 0.54 | 0.01 | 0.13 | 0 | 0.68 | 0.39 | 0 | 0.89 | 4.36 | 0 | 0 | 4.76 | 0.32 | 4.24 | 0.59 |
| 3.85 | 0.66 | 0.04 | 0.33 | 0.05 | 0.39 | 1.26 | 0 | 2.05 | 4.52 | 0 | 0 | 4.08 | 0.84 | 4.44 | 0.80 |
| 3.95 | 0.76 | 0.13 | 0.72 | 0.10 | 0.22 | 1.89 | 0 | 3.66 | 4.45 | 0 | 0 | 3.24 | 1.38 | 4.33 | 1.13 |
| 4.05 | 0.82 | 0.30 | 1.17 | 0.24 | 0.11 | 2.20 | 0 | 4.28 | 3.57 | 0 | 0 | 2.24 | 1.78 | 3.35 | 1.57 |
| 4.15 | 0.73 | 0.58 | 1.49 | 0.53 | 0.06 | 1.96 | 0 | 3.98 | 2.65 | 0 | 0 | 1.47 | 1.89 | 2.58 | 1.94 |
| 4.25 | 0.69 | 0.88 | 1.42 | 0.90 | 0.04 | 1.52 | 0 | 3.50 | 1.86 | 0 | 0 | 0.78 | 1.62 | 1.87 | 2.17 |
| 4.35 | 0.62 | 1.29 | 1.11 | 1.27 | 0.03 | 1.10 | 0 | 2.31 | 1.15 | 0 | 0 | 0.41 | 1.47 | 1.17 | 2.38 |
| 4.45 | 0.62 | 1.57 | 0.78 | 1.57 | 0.05 | 0.74 | 0 | 1.44 | 0.66 | 0 | 0 | 0.18 | 0.70 | 0.67 | 2.47 |
| 4.55 | 0.63 | 1.66 | 0.49 | 1.79 | 0.12 | 0.40 | 0 | 0.76 | 0.36 | 0 | 0 | 0.20 | 0.60 | 0.37 | 2.48 |
| 4.65 | 0.61 | 1.84 | 0.38 | 1.87 | 0.25 | 0.18 | 0 | 0.39 | 0.28 | 0 | 0 | 0.29 | 0.40 | 0.32 | 2.26 |
| 4.75 | 0.64 | 1.93 | 0.45 | 1.88 | 0.45 | 0.09 | 0 | 0.37 | 0.38 | 0 | 0 | 0.60 | 0.29 | 0.31 | 1.91 |
| 4.85 | 0.70 | 1.88 | 0.63 | 1.87 | 0.76 | 0.06 | 0 | 0.16 | 0.47 | 0 | 0 | 0.99 | 0.12 | 0.45 | 1.61 |
| 4.95 | 0.79 | 1.75 | 0.94 | 1.68 | 1.12 | 0.06 | 0 | 0.06 | 0.69 | 0 | 0 | 1.33 | 0.10 | 0.67 | 1.20 |
| 5.05 | 0.88 | 1.54 | 1.22 | 1.52 | 1.51 | 0.04 | 0 | 0.08 | 1.01 | 0 | 0 | 1.59 | 0.07 | 0.81 | 0.92 |
| 5.15 | 1.03 | 1.34 | 1.37 | 1.36 | 1.71 | 0.01 | 0 | 0.16 | 1.00 | 0 | 0 | 1.96 | 0.08 | 1.04 | 0.58 |
| 5.25 | 1.15 | 1.22 | 1.42 | 1.16 | 1.89 | 0 | 0.01 | 0.35 | 1.03 | 0 | 0 | 1.97 | 0 | 1.04 | 0.37 |
| 5.35 | 1.26 | 0.93 | 1.31 | 0.93 | 1.97 | 0 | 0.07 | 0.82 | 0.94 | 0 | 0.05 | 1.84 | 0 | 0.97 | 0.21 |
| 5.45 | 1.36 | 0.72 | 1.08 | 0.73 | 1.90 | 0.01 | 0.09 | 1.32 | 0.71 | 0.02 | 0.18 | 1.49 | 0 | 0.79 | 0.14 |
| 5.55 | 1.40 | 0.49 | 0.89 | 0.52 | 1.80 | 0.01 | 0.29 | 1.47 | 0.60 | 0.07 | 0.35 | 1.12 | 0.08 | 0.60 | 0.13 |
| 5.65 | 1.45 | 0.34 | 0.81 | 0.37 | 1.67 | 0.06 | 0.78 | 1.56 | 0.33 | 0.28 | 1.06 | 0.81 | 0.16 | 0.39 | 0.18 |
| 5.75 | 1.45 | 0.29 | 0.74 | 0.31 | 1.48 | 0.10 | 1.72 | 1.17 | 0.21 | 0.54 | 1.59 | 0.49 | 0.20 | 0.23 | 0.28 |
| 5.85 | 1.42 | 0.31 | 0.85 | 0.35 | 1.23 | 0.34 | 2.20 | 1.27 | 0.10 | 1.10 | 2.27 | 0.30 | 0.38 | 0.12 | 0.53 |
| 5.95 | 1.34 | 0.38 | 0.93 | 0.45 | 1.01 | 0.65 | 2.78 | 1.57 | 0.06 | 1.98 | 2.69 | 0.16 | 0.59 | 0.08 | 0.74 |

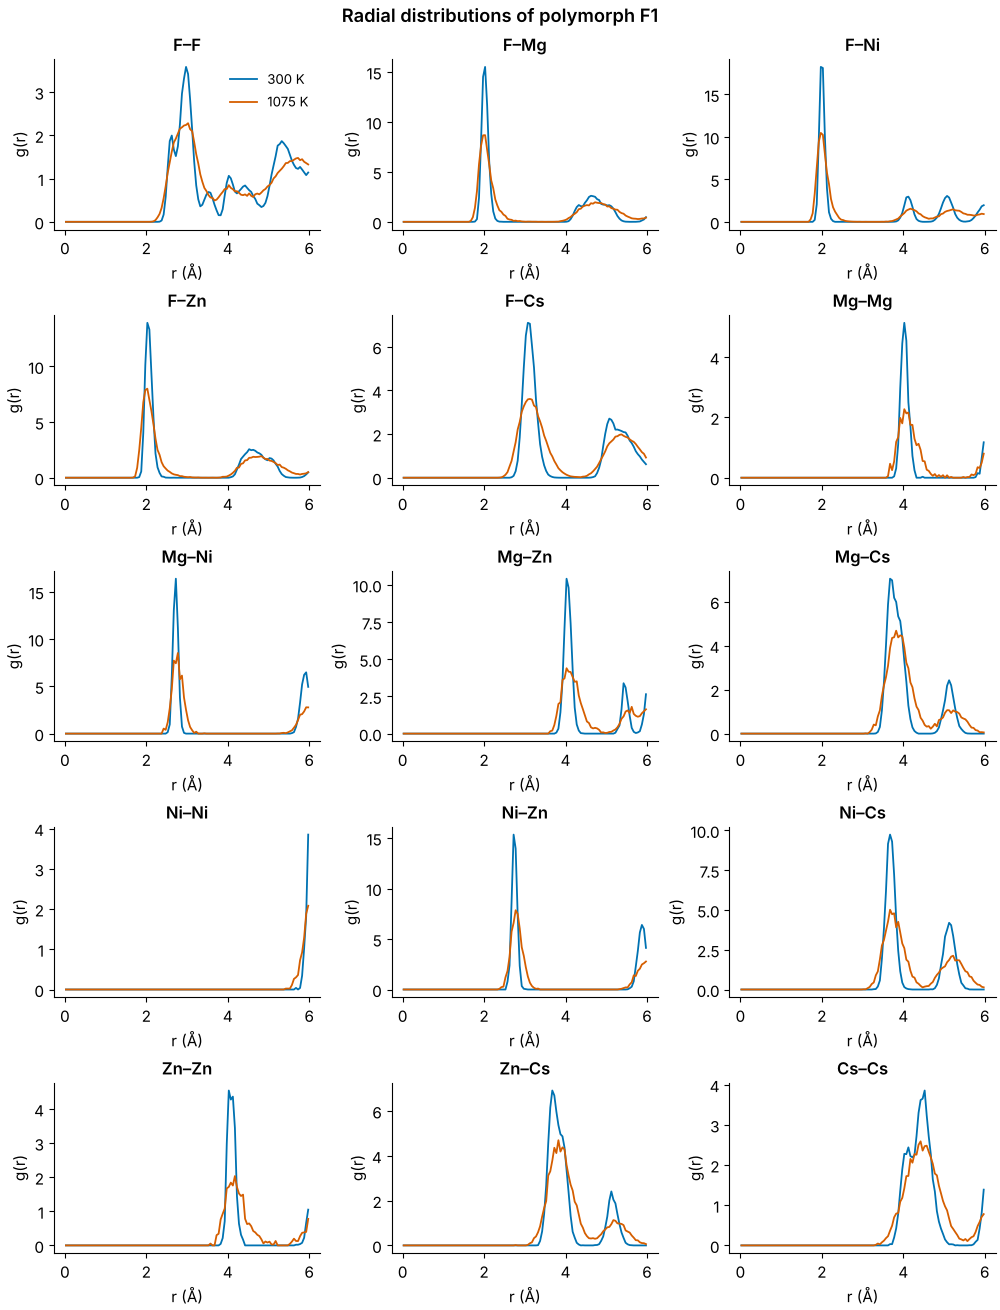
The radial distribution of each pair of elements in polymorph F1, at 300 and 1075 K.

The number of neighbours is the integral of 4πr²ρ g(r) out to the minimum after the first peak, on the finer steps. A peak under 0.8 doesn't count, and a pair is left out unless g(r), smoothed, then falls to under 1 and under 0.6 of the peak within the range gathered.

| T (K) | Pair | Peak (Å) | Height | Minimum (Å) | Of the second round the first | Of the first round the second |
| --- | --- | --- | --- | --- | --- | --- |
| 300 | F–F | 2.98 | 3.6 | 3.80 | 7.98 | 7.98 |
| 500 | F–F | 2.98 | 3.1 | 3.80 | 7.90 | 7.90 |
| 700 | F–F | 2.93 | 2.7 | 3.75 | 7.66 | 7.66 |
| 875 | F–F | 2.93 | 2.5 | 3.70 | 7.39 | 7.39 |
| 1075 | F–F | 3.03 | 2.3 | 3.70 | 7.28 | 7.28 |
| 300 | F–Mg | 2.02 | 15.5 | 2.60 | 0.67 | 6.00 |
| 500 | F–Mg | 2.02 | 12.7 | 2.85 | 0.67 | 6.00 |
| 700 | F–Mg | 1.98 | 10.6 | 3.20 | 0.67 | 6.00 |
| 875 | F–Mg | 1.98 | 9.7 | 3.35 | 0.67 | 6.00 |
| 1075 | F–Mg | 2.02 | 8.7 | 3.55 | 0.67 | 6.00 |
| 300 | F–Ni | 1.98 | 18.2 | 2.45 | 0.67 | 6.00 |
| 500 | F–Ni | 1.98 | 15.2 | 2.75 | 0.67 | 6.00 |
| 700 | F–Ni | 1.98 | 13.3 | 2.95 | 0.67 | 6.00 |
| 875 | F–Ni | 2.02 | 11.6 | 2.90 | 0.67 | 6.00 |
| 1075 | F–Ni | 1.98 | 10.5 | 3.25 | 0.67 | 6.00 |
| 300 | F–Zn | 2.02 | 13.9 | 2.85 | 0.67 | 6.00 |
| 500 | F–Zn | 2.02 | 11.8 | 2.85 | 0.67 | 6.00 |
| 700 | F–Zn | 2.02 | 9.5 | 3.30 | 0.67 | 6.00 |
| 875 | F–Zn | 2.02 | 8.7 | 3.65 | 0.67 | 6.00 |
| 1075 | F–Zn | 2.02 | 8.0 | 3.55 | 0.67 | 6.00 |
| 300 | F–Cs | 3.08 | 7.1 | 4.00 | 4.00 | 12.00 |
| 500 | F–Cs | 3.12 | 5.6 | 4.25 | 4.00 | 12.00 |
| 700 | F–Cs | 3.12 | 4.7 | 4.30 | 4.00 | 12.00 |
| 875 | F–Cs | 3.12 | 4.1 | 4.30 | 4.00 | 12.00 |
| 1075 | F–Cs | 3.12 | 3.6 | 4.35 | 4.00 | 12.01 |
| 300 | Mg–Mg | 4.03 | 5.1 | 4.65 | 1.00 | 1.00 |
| 500 | Mg–Mg | 4.03 | 3.8 | 4.70 | 1.00 | 1.00 |
| 700 | Mg–Mg | 3.98 | 3.1 | 4.80 | 1.00 | 1.00 |
| 875 | Mg–Mg | 4.08 | 2.8 | 4.90 | 1.00 | 1.00 |
| 1075 | Mg–Mg | 4.03 | 2.3 | 5.35 | 1.00 | 1.00 |
| 300 | Mg–Ni | 2.73 | 16.4 | 3.10 | 1.00 | 1.00 |
| 500 | Mg–Ni | 2.73 | 13.1 | 3.20 | 1.00 | 1.00 |
| 700 | Mg–Ni | 2.73 | 10.6 | 3.30 | 1.00 | 1.00 |
| 875 | Mg–Ni | 2.78 | 9.5 | 3.35 | 1.00 | 1.00 |
| 1075 | Mg–Ni | 2.78 | 8.5 | 3.60 | 1.00 | 1.00 |
| 300 | Mg–Zn | 4.03 | 10.4 | 4.60 | 2.00 | 2.00 |
| 500 | Mg–Zn | 4.08 | 8.0 | 4.75 | 2.00 | 2.00 |
| 700 | Mg–Zn | 4.12 | 6.1 | 4.90 | 2.00 | 2.00 |
| 875 | Mg–Zn | 4.08 | 5.2 | 5.05 | 2.00 | 2.00 |
| 1075 | Mg–Zn | 4.03 | 4.4 | 5.00 | 1.99 | 1.99 |
| 300 | Mg–Cs | 3.68 | 7.0 | 4.50 | 7.00 | 2.33 |
| 500 | Mg–Cs | 3.78 | 6.5 | 4.60 | 7.00 | 2.33 |
| 700 | Mg–Cs | 3.83 | 5.5 | 4.60 | 6.99 | 2.33 |
| 875 | Mg–Cs | 3.78 | 5.1 | 4.65 | 7.00 | 2.33 |
| 1075 | Mg–Cs | 3.83 | 4.7 | 4.70 | 7.00 | 2.33 |
| 300 | Ni–Zn | 2.73 | 15.3 | 3.20 | 1.00 | 1.00 |
| 500 | Ni–Zn | 2.78 | 11.6 | 3.30 | 1.00 | 1.00 |
| 700 | Ni–Zn | 2.78 | 10.2 | 3.35 | 1.00 | 1.00 |
| 875 | Ni–Zn | 2.83 | 9.0 | 3.45 | 1.00 | 1.00 |
| 1075 | Ni–Zn | 2.78 | 7.8 | 3.50 | 1.00 | 1.00 |
| 300 | Ni–Cs | 3.68 | 9.7 | 4.35 | 6.00 | 2.00 |
| 500 | Ni–Cs | 3.68 | 7.7 | 4.50 | 6.00 | 2.00 |
| 700 | Ni–Cs | 3.68 | 6.4 | 4.50 | 6.00 | 2.00 |
| 875 | Ni–Cs | 3.68 | 5.5 | 4.50 | 6.00 | 2.00 |
| 1075 | Ni–Cs | 3.68 | 5.0 | 4.55 | 6.00 | 2.00 |
| 300 | Zn–Zn | 4.03 | 4.5 | 4.55 | 1.00 | 1.00 |
| 500 | Zn–Zn | 4.12 | 4.0 | 4.90 | 1.00 | 1.00 |
| 700 | Zn–Zn | 4.08 | 3.3 | 5.00 | 1.00 | 1.00 |
| 875 | Zn–Zn | 4.12 | 2.8 | 5.15 | 1.00 | 1.00 |
| 1075 | Zn–Zn | 4.17 | 2.0 | 5.35 | 1.00 | 1.00 |
| 300 | Zn–Cs | 3.68 | 6.9 | 4.60 | 7.00 | 2.33 |
| 500 | Zn–Cs | 3.78 | 6.0 | 4.60 | 7.00 | 2.33 |
| 700 | Zn–Cs | 3.78 | 5.6 | 4.65 | 6.99 | 2.33 |
| 875 | Zn–Cs | 3.78 | 4.9 | 4.70 | 7.01 | 2.34 |
| 1075 | Zn–Cs | 3.83 | 4.7 | 4.70 | 7.00 | 2.33 |
| 300 | Cs–Cs | 4.53 | 3.9 | 5.50 | 7.33 | 7.33 |
| 500 | Cs–Cs | 4.42 | 3.3 | 5.50 | 7.33 | 7.33 |
| 700 | Cs–Cs | 4.42 | 3.0 | 5.50 | 7.33 | 7.33 |
| 875 | Cs–Cs | 4.53 | 2.7 | 5.55 | 7.34 | 7.34 |
| 1075 | Cs–Cs | 4.42 | 2.6 | 5.55 | 7.33 | 7.33 |

### Vibrational spectra

Each element's spectrum is the power of the Fourier transform of its velocities, in overlapping windows of 4 ps, with the frequencies corrected for the time step. For comparison the 1080 harmonic modes of the same box were found at 0 K by finite displacements, up to 14.8 THz, and none is imaginary beyond 0.3i THz. The difference between the two is from expansion and anharmonic motion.

The spectrum of F in 1/THz, smoothed by a Gaussian of σ = 0.15 THz, up to 16.9 THz and without the empty rows:

| THz | Harmonic | 300 K | 500 K | 700 K | 875 K | 1075 K |
| --- | --- | --- | --- | --- | --- | --- |
| 0.12 | 0.002 | 0.000 | 0.000 | 0.000 | 0.000 | 0.000 |
| 0.38 | 0.000 | 0.000 | 0.000 | 0.000 | 0.000 | 0.001 |
| 0.62 | 0.000 | 0.001 | 0.001 | 0.002 | 0.002 | 0.004 |
| 0.88 | 0.002 | 0.003 | 0.003 | 0.005 | 0.006 | 0.010 |
| 1.12 | 0.006 | 0.007 | 0.007 | 0.010 | 0.013 | 0.016 |
| 1.38 | 0.012 | 0.011 | 0.011 | 0.015 | 0.017 | 0.020 |
| 1.62 | 0.013 | 0.013 | 0.014 | 0.017 | 0.019 | 0.023 |
| 1.88 | 0.013 | 0.016 | 0.016 | 0.019 | 0.021 | 0.024 |
| 2.12 | 0.016 | 0.018 | 0.018 | 0.021 | 0.023 | 0.027 |
| 2.38 | 0.017 | 0.018 | 0.021 | 0.022 | 0.027 | 0.034 |
| 2.62 | 0.019 | 0.018 | 0.025 | 0.027 | 0.038 | 0.047 |
| 2.88 | 0.019 | 0.024 | 0.033 | 0.044 | 0.057 | 0.065 |
| 3.12 | 0.028 | 0.047 | 0.056 | 0.069 | 0.076 | 0.082 |
| 3.38 | 0.083 | 0.073 | 0.078 | 0.081 | 0.083 | 0.093 |
| 3.62 | 0.088 | 0.077 | 0.085 | 0.088 | 0.086 | 0.096 |
| 3.88 | 0.068 | 0.079 | 0.091 | 0.090 | 0.086 | 0.094 |
| 4.12 | 0.100 | 0.080 | 0.088 | 0.086 | 0.090 | 0.098 |
| 4.38 | 0.065 | 0.085 | 0.093 | 0.097 | 0.102 | 0.107 |
| 4.62 | 0.110 | 0.111 | 0.114 | 0.117 | 0.111 | 0.108 |
| 4.88 | 0.136 | 0.131 | 0.121 | 0.118 | 0.108 | 0.103 |
| 5.12 | 0.134 | 0.122 | 0.109 | 0.108 | 0.102 | 0.103 |
| 5.38 | 0.103 | 0.100 | 0.101 | 0.104 | 0.102 | 0.106 |
| 5.62 | 0.090 | 0.089 | 0.100 | 0.108 | 0.109 | 0.110 |
| 5.88 | 0.087 | 0.096 | 0.104 | 0.112 | 0.114 | 0.114 |
| 6.12 | 0.111 | 0.107 | 0.110 | 0.114 | 0.114 | 0.115 |
| 6.38 | 0.092 | 0.109 | 0.117 | 0.115 | 0.113 | 0.111 |
| 6.62 | 0.102 | 0.110 | 0.116 | 0.113 | 0.112 | 0.105 |
| 6.88 | 0.105 | 0.106 | 0.110 | 0.106 | 0.105 | 0.100 |
| 7.12 | 0.089 | 0.106 | 0.105 | 0.101 | 0.101 | 0.099 |
| 7.38 | 0.105 | 0.112 | 0.102 | 0.105 | 0.102 | 0.102 |
| 7.62 | 0.131 | 0.116 | 0.107 | 0.114 | 0.109 | 0.106 |
| 7.88 | 0.109 | 0.128 | 0.121 | 0.115 | 0.112 | 0.108 |
| 8.12 | 0.126 | 0.136 | 0.120 | 0.108 | 0.108 | 0.107 |
| 8.38 | 0.157 | 0.116 | 0.105 | 0.103 | 0.105 | 0.108 |
| 8.62 | 0.115 | 0.091 | 0.095 | 0.104 | 0.107 | 0.105 |
| 8.88 | 0.068 | 0.086 | 0.097 | 0.109 | 0.106 | 0.099 |
| 9.12 | 0.070 | 0.094 | 0.104 | 0.109 | 0.103 | 0.092 |
| 9.38 | 0.081 | 0.107 | 0.106 | 0.099 | 0.094 | 0.083 |
| 9.62 | 0.092 | 0.108 | 0.095 | 0.083 | 0.083 | 0.072 |
| 9.88 | 0.076 | 0.092 | 0.080 | 0.073 | 0.071 | 0.064 |
| 10.12 | 0.103 | 0.078 | 0.071 | 0.066 | 0.061 | 0.059 |
| 10.38 | 0.087 | 0.068 | 0.063 | 0.060 | 0.056 | 0.055 |
| 10.62 | 0.061 | 0.059 | 0.058 | 0.056 | 0.054 | 0.052 |
| 10.88 | 0.046 | 0.053 | 0.056 | 0.054 | 0.051 | 0.049 |
| 11.12 | 0.035 | 0.054 | 0.056 | 0.050 | 0.048 | 0.048 |
| 11.38 | 0.068 | 0.059 | 0.054 | 0.047 | 0.047 | 0.047 |
| 11.62 | 0.060 | 0.059 | 0.050 | 0.046 | 0.047 | 0.047 |
| 11.88 | 0.074 | 0.052 | 0.047 | 0.047 | 0.048 | 0.047 |
| 12.12 | 0.072 | 0.046 | 0.047 | 0.050 | 0.050 | 0.047 |
| 12.38 | 0.051 | 0.045 | 0.053 | 0.053 | 0.052 | 0.046 |
| 12.62 | 0.040 | 0.052 | 0.062 | 0.056 | 0.053 | 0.045 |
| 12.88 | 0.035 | 0.067 | 0.068 | 0.058 | 0.053 | 0.045 |
| 13.12 | 0.066 | 0.080 | 0.065 | 0.053 | 0.049 | 0.044 |
| 13.38 | 0.111 | 0.073 | 0.055 | 0.045 | 0.041 | 0.039 |
| 13.62 | 0.096 | 0.052 | 0.041 | 0.035 | 0.034 | 0.033 |
| 13.88 | 0.052 | 0.035 | 0.029 | 0.027 | 0.028 | 0.028 |
| 14.12 | 0.040 | 0.025 | 0.021 | 0.022 | 0.023 | 0.024 |
| 14.38 | 0.041 | 0.016 | 0.016 | 0.018 | 0.018 | 0.020 |
| 14.62 | 0.014 | 0.011 | 0.012 | 0.014 | 0.015 | 0.017 |
| 14.88 | 0.003 | 0.009 | 0.010 | 0.012 | 0.013 | 0.014 |
| 15.12 | 0.000 | 0.007 | 0.008 | 0.010 | 0.011 | 0.012 |
| 15.38 | 0.000 | 0.006 | 0.007 | 0.008 | 0.010 | 0.011 |
| 15.62 | 0.000 | 0.005 | 0.006 | 0.007 | 0.008 | 0.009 |
| 15.88 | 0.000 | 0.004 | 0.005 | 0.006 | 0.007 | 0.008 |
| 16.12 | 0.000 | 0.003 | 0.005 | 0.006 | 0.006 | 0.007 |
| 16.38 | 0.000 | 0.003 | 0.004 | 0.005 | 0.005 | 0.006 |
| 16.62 | 0.000 | 0.003 | 0.003 | 0.004 | 0.005 | 0.006 |
| 16.88 | 0.000 | 0.002 | 0.003 | 0.004 | 0.005 | 0.005 |

The spectrum of Mg in 1/THz, smoothed by a Gaussian of σ = 0.15 THz, up to 16.9 THz and without the empty rows:

| THz | Harmonic | 300 K | 500 K | 700 K | 875 K | 1075 K |
| --- | --- | --- | --- | --- | --- | --- |
| 0.12 | 0.003 | 0.000 | 0.000 | 0.000 | 0.000 | 0.000 |
| 0.38 | 0.000 | 0.000 | 0.000 | 0.000 | 0.000 | 0.001 |
| 0.62 | 0.000 | 0.001 | 0.001 | 0.002 | 0.002 | 0.004 |
| 0.88 | 0.002 | 0.003 | 0.003 | 0.006 | 0.006 | 0.010 |
| 1.12 | 0.007 | 0.008 | 0.008 | 0.012 | 0.013 | 0.017 |
| 1.38 | 0.012 | 0.011 | 0.012 | 0.016 | 0.019 | 0.022 |
| 1.62 | 0.013 | 0.013 | 0.015 | 0.017 | 0.021 | 0.026 |
| 1.88 | 0.014 | 0.016 | 0.018 | 0.019 | 0.024 | 0.027 |
| 2.12 | 0.016 | 0.018 | 0.020 | 0.022 | 0.024 | 0.027 |
| 2.38 | 0.018 | 0.019 | 0.023 | 0.022 | 0.025 | 0.029 |
| 2.62 | 0.023 | 0.020 | 0.025 | 0.022 | 0.027 | 0.032 |
| 2.88 | 0.021 | 0.020 | 0.024 | 0.026 | 0.033 | 0.038 |
| 3.12 | 0.019 | 0.026 | 0.029 | 0.035 | 0.039 | 0.044 |
| 3.38 | 0.036 | 0.036 | 0.038 | 0.043 | 0.042 | 0.046 |
| 3.62 | 0.041 | 0.038 | 0.040 | 0.043 | 0.042 | 0.050 |
| 3.88 | 0.035 | 0.035 | 0.038 | 0.041 | 0.045 | 0.055 |
| 4.12 | 0.029 | 0.034 | 0.037 | 0.041 | 0.051 | 0.062 |
| 4.38 | 0.031 | 0.035 | 0.043 | 0.050 | 0.058 | 0.066 |
| 4.62 | 0.034 | 0.044 | 0.053 | 0.062 | 0.064 | 0.070 |
| 4.88 | 0.051 | 0.056 | 0.059 | 0.066 | 0.066 | 0.070 |
| 5.12 | 0.050 | 0.062 | 0.060 | 0.064 | 0.059 | 0.064 |
| 5.38 | 0.073 | 0.057 | 0.057 | 0.059 | 0.054 | 0.059 |
| 5.62 | 0.058 | 0.043 | 0.047 | 0.053 | 0.052 | 0.059 |
| 5.88 | 0.027 | 0.032 | 0.040 | 0.050 | 0.052 | 0.061 |
| 6.12 | 0.022 | 0.030 | 0.040 | 0.052 | 0.054 | 0.063 |
| 6.38 | 0.018 | 0.035 | 0.045 | 0.055 | 0.063 | 0.064 |
| 6.62 | 0.031 | 0.041 | 0.049 | 0.060 | 0.070 | 0.066 |
| 6.88 | 0.033 | 0.044 | 0.056 | 0.063 | 0.073 | 0.069 |
| 7.12 | 0.034 | 0.053 | 0.062 | 0.068 | 0.073 | 0.072 |
| 7.38 | 0.048 | 0.067 | 0.067 | 0.079 | 0.072 | 0.070 |
| 7.62 | 0.066 | 0.073 | 0.075 | 0.083 | 0.073 | 0.070 |
| 7.88 | 0.058 | 0.073 | 0.080 | 0.078 | 0.077 | 0.075 |
| 8.12 | 0.058 | 0.070 | 0.076 | 0.078 | 0.082 | 0.086 |
| 8.38 | 0.057 | 0.069 | 0.082 | 0.092 | 0.097 | 0.103 |
| 8.62 | 0.053 | 0.093 | 0.115 | 0.116 | 0.114 | 0.114 |
| 8.88 | 0.096 | 0.141 | 0.145 | 0.130 | 0.120 | 0.115 |
| 9.12 | 0.176 | 0.162 | 0.147 | 0.131 | 0.124 | 0.114 |
| 9.38 | 0.190 | 0.153 | 0.134 | 0.124 | 0.121 | 0.113 |
| 9.62 | 0.162 | 0.127 | 0.117 | 0.116 | 0.114 | 0.105 |
| 9.88 | 0.087 | 0.099 | 0.109 | 0.114 | 0.108 | 0.100 |
| 10.12 | 0.061 | 0.099 | 0.108 | 0.109 | 0.103 | 0.098 |
| 10.38 | 0.073 | 0.109 | 0.103 | 0.105 | 0.101 | 0.094 |
| 10.62 | 0.113 | 0.103 | 0.101 | 0.106 | 0.100 | 0.091 |
| 10.88 | 0.097 | 0.096 | 0.112 | 0.108 | 0.099 | 0.087 |
| 11.12 | 0.046 | 0.114 | 0.127 | 0.104 | 0.094 | 0.084 |
| 11.38 | 0.070 | 0.144 | 0.125 | 0.097 | 0.088 | 0.083 |
| 11.62 | 0.101 | 0.152 | 0.116 | 0.096 | 0.088 | 0.084 |
| 11.88 | 0.234 | 0.132 | 0.111 | 0.096 | 0.092 | 0.082 |
| 12.12 | 0.264 | 0.111 | 0.103 | 0.091 | 0.090 | 0.076 |
| 12.38 | 0.168 | 0.100 | 0.098 | 0.086 | 0.082 | 0.073 |
| 12.62 | 0.101 | 0.098 | 0.099 | 0.084 | 0.078 | 0.070 |
| 12.88 | 0.072 | 0.107 | 0.098 | 0.080 | 0.074 | 0.065 |
| 13.12 | 0.107 | 0.115 | 0.090 | 0.073 | 0.068 | 0.060 |
| 13.38 | 0.132 | 0.105 | 0.077 | 0.065 | 0.061 | 0.056 |
| 13.62 | 0.154 | 0.088 | 0.065 | 0.057 | 0.054 | 0.054 |
| 13.88 | 0.138 | 0.073 | 0.052 | 0.048 | 0.048 | 0.051 |
| 14.12 | 0.113 | 0.054 | 0.041 | 0.041 | 0.042 | 0.045 |
| 14.38 | 0.101 | 0.036 | 0.032 | 0.036 | 0.038 | 0.040 |
| 14.62 | 0.038 | 0.026 | 0.026 | 0.031 | 0.035 | 0.036 |
| 14.88 | 0.011 | 0.020 | 0.022 | 0.028 | 0.031 | 0.031 |
| 15.12 | 0.001 | 0.016 | 0.020 | 0.024 | 0.026 | 0.026 |
| 15.38 | 0.000 | 0.014 | 0.018 | 0.021 | 0.022 | 0.023 |
| 15.62 | 0.000 | 0.013 | 0.016 | 0.018 | 0.020 | 0.021 |
| 15.88 | 0.000 | 0.011 | 0.014 | 0.015 | 0.018 | 0.018 |
| 16.12 | 0.000 | 0.010 | 0.012 | 0.014 | 0.015 | 0.016 |
| 16.38 | 0.000 | 0.009 | 0.010 | 0.013 | 0.013 | 0.014 |
| 16.62 | 0.000 | 0.007 | 0.009 | 0.011 | 0.011 | 0.012 |
| 16.88 | 0.000 | 0.006 | 0.008 | 0.009 | 0.011 | 0.012 |

The spectrum of Ni in 1/THz, smoothed by a Gaussian of σ = 0.15 THz, up to 16.9 THz and without the empty rows:

| THz | Harmonic | 300 K | 500 K | 700 K | 875 K | 1075 K |
| --- | --- | --- | --- | --- | --- | --- |
| 0.12 | 0.007 | 0.000 | 0.000 | 0.000 | 0.000 | 0.000 |
| 0.38 | 0.000 | 0.000 | 0.000 | 0.001 | 0.001 | 0.002 |
| 0.62 | 0.000 | 0.002 | 0.002 | 0.006 | 0.005 | 0.012 |
| 0.88 | 0.007 | 0.010 | 0.009 | 0.018 | 0.020 | 0.032 |
| 1.12 | 0.019 | 0.026 | 0.026 | 0.037 | 0.046 | 0.053 |
| 1.38 | 0.044 | 0.044 | 0.045 | 0.059 | 0.064 | 0.069 |
| 1.62 | 0.059 | 0.058 | 0.057 | 0.070 | 0.069 | 0.079 |
| 1.88 | 0.057 | 0.071 | 0.068 | 0.076 | 0.079 | 0.087 |
| 2.12 | 0.072 | 0.080 | 0.077 | 0.085 | 0.084 | 0.092 |
| 2.38 | 0.073 | 0.075 | 0.082 | 0.084 | 0.088 | 0.103 |
| 2.62 | 0.078 | 0.071 | 0.089 | 0.088 | 0.114 | 0.131 |
| 2.88 | 0.073 | 0.090 | 0.119 | 0.153 | 0.180 | 0.191 |
| 3.12 | 0.101 | 0.195 | 0.240 | 0.259 | 0.237 | 0.232 |
| 3.38 | 0.388 | 0.321 | 0.323 | 0.261 | 0.205 | 0.194 |
| 3.62 | 0.436 | 0.259 | 0.224 | 0.165 | 0.130 | 0.126 |
| 3.88 | 0.107 | 0.108 | 0.097 | 0.089 | 0.082 | 0.084 |
| 4.12 | 0.024 | 0.045 | 0.045 | 0.053 | 0.061 | 0.066 |
| 4.38 | 0.014 | 0.031 | 0.034 | 0.046 | 0.053 | 0.059 |
| 4.62 | 0.023 | 0.034 | 0.037 | 0.050 | 0.054 | 0.061 |
| 4.88 | 0.036 | 0.043 | 0.046 | 0.055 | 0.059 | 0.063 |
| 5.12 | 0.042 | 0.055 | 0.058 | 0.061 | 0.063 | 0.064 |
| 5.38 | 0.070 | 0.064 | 0.064 | 0.064 | 0.065 | 0.065 |
| 5.62 | 0.067 | 0.062 | 0.063 | 0.062 | 0.071 | 0.067 |
| 5.88 | 0.063 | 0.055 | 0.059 | 0.062 | 0.074 | 0.073 |
| 6.12 | 0.052 | 0.051 | 0.057 | 0.061 | 0.069 | 0.078 |
| 6.38 | 0.034 | 0.054 | 0.061 | 0.062 | 0.069 | 0.076 |
| 6.62 | 0.054 | 0.058 | 0.066 | 0.065 | 0.071 | 0.071 |
| 6.88 | 0.059 | 0.058 | 0.066 | 0.064 | 0.070 | 0.068 |
| 7.12 | 0.044 | 0.061 | 0.064 | 0.066 | 0.071 | 0.067 |
| 7.38 | 0.054 | 0.074 | 0.068 | 0.074 | 0.072 | 0.067 |
| 7.62 | 0.082 | 0.081 | 0.077 | 0.076 | 0.070 | 0.067 |
| 7.88 | 0.083 | 0.076 | 0.077 | 0.068 | 0.064 | 0.065 |
| 8.12 | 0.069 | 0.062 | 0.060 | 0.056 | 0.057 | 0.061 |
| 8.38 | 0.052 | 0.042 | 0.044 | 0.048 | 0.056 | 0.059 |
| 8.62 | 0.024 | 0.033 | 0.041 | 0.049 | 0.058 | 0.061 |
| 8.88 | 0.027 | 0.036 | 0.042 | 0.053 | 0.060 | 0.061 |
| 9.12 | 0.027 | 0.041 | 0.046 | 0.058 | 0.066 | 0.060 |
| 9.38 | 0.025 | 0.053 | 0.056 | 0.063 | 0.070 | 0.061 |
| 9.62 | 0.027 | 0.068 | 0.065 | 0.069 | 0.070 | 0.062 |
| 9.88 | 0.035 | 0.074 | 0.070 | 0.073 | 0.069 | 0.062 |
| 10.12 | 0.102 | 0.072 | 0.070 | 0.071 | 0.068 | 0.062 |
| 10.38 | 0.078 | 0.068 | 0.069 | 0.068 | 0.067 | 0.059 |
| 10.62 | 0.062 | 0.065 | 0.073 | 0.071 | 0.070 | 0.057 |
| 10.88 | 0.049 | 0.068 | 0.081 | 0.076 | 0.068 | 0.057 |
| 11.12 | 0.035 | 0.082 | 0.087 | 0.075 | 0.061 | 0.055 |
| 11.38 | 0.088 | 0.100 | 0.086 | 0.069 | 0.057 | 0.054 |
| 11.62 | 0.094 | 0.106 | 0.076 | 0.065 | 0.056 | 0.052 |
| 11.88 | 0.120 | 0.091 | 0.065 | 0.063 | 0.055 | 0.050 |
| 12.12 | 0.137 | 0.068 | 0.059 | 0.060 | 0.055 | 0.047 |
| 12.38 | 0.089 | 0.056 | 0.061 | 0.057 | 0.051 | 0.044 |
| 12.62 | 0.060 | 0.056 | 0.067 | 0.055 | 0.047 | 0.040 |
| 12.88 | 0.036 | 0.068 | 0.067 | 0.052 | 0.045 | 0.038 |
| 13.12 | 0.042 | 0.081 | 0.059 | 0.045 | 0.040 | 0.033 |
| 13.38 | 0.067 | 0.078 | 0.048 | 0.037 | 0.034 | 0.029 |
| 13.62 | 0.124 | 0.058 | 0.035 | 0.030 | 0.028 | 0.027 |
| 13.88 | 0.099 | 0.038 | 0.024 | 0.023 | 0.024 | 0.024 |
| 14.12 | 0.050 | 0.024 | 0.017 | 0.018 | 0.020 | 0.022 |
| 14.38 | 0.039 | 0.014 | 0.013 | 0.015 | 0.017 | 0.019 |
| 14.62 | 0.015 | 0.009 | 0.010 | 0.013 | 0.015 | 0.017 |
| 14.88 | 0.001 | 0.007 | 0.009 | 0.012 | 0.014 | 0.014 |
| 15.12 | 0.000 | 0.006 | 0.008 | 0.010 | 0.012 | 0.013 |
| 15.38 | 0.000 | 0.005 | 0.007 | 0.008 | 0.010 | 0.011 |
| 15.62 | 0.000 | 0.004 | 0.006 | 0.007 | 0.009 | 0.010 |
| 15.88 | 0.000 | 0.004 | 0.006 | 0.006 | 0.008 | 0.008 |
| 16.12 | 0.000 | 0.003 | 0.005 | 0.006 | 0.007 | 0.007 |
| 16.38 | 0.000 | 0.003 | 0.004 | 0.006 | 0.006 | 0.006 |
| 16.62 | 0.000 | 0.002 | 0.004 | 0.005 | 0.006 | 0.006 |
| 16.88 | 0.000 | 0.002 | 0.004 | 0.004 | 0.005 | 0.005 |

The spectrum of Zn in 1/THz, smoothed by a Gaussian of σ = 0.15 THz, up to 16.9 THz and without the empty rows:

| THz | Harmonic | 300 K | 500 K | 700 K | 875 K | 1075 K |
| --- | --- | --- | --- | --- | --- | --- |
| 0.12 | 0.007 | 0.000 | 0.000 | 0.000 | 0.000 | 0.001 |
| 0.38 | 0.001 | 0.000 | 0.000 | 0.001 | 0.002 | 0.004 |
| 0.62 | 0.000 | 0.002 | 0.002 | 0.006 | 0.007 | 0.016 |
| 0.88 | 0.006 | 0.010 | 0.010 | 0.018 | 0.023 | 0.042 |
| 1.12 | 0.022 | 0.026 | 0.027 | 0.036 | 0.050 | 0.071 |
| 1.38 | 0.039 | 0.039 | 0.042 | 0.053 | 0.071 | 0.091 |
| 1.62 | 0.041 | 0.048 | 0.055 | 0.067 | 0.085 | 0.103 |
| 1.88 | 0.049 | 0.060 | 0.069 | 0.077 | 0.093 | 0.103 |
| 2.12 | 0.057 | 0.067 | 0.074 | 0.082 | 0.094 | 0.107 |
| 2.38 | 0.063 | 0.068 | 0.081 | 0.087 | 0.109 | 0.137 |
| 2.62 | 0.082 | 0.075 | 0.099 | 0.108 | 0.151 | 0.182 |
| 2.88 | 0.083 | 0.106 | 0.132 | 0.169 | 0.207 | 0.219 |
| 3.12 | 0.131 | 0.186 | 0.196 | 0.237 | 0.225 | 0.219 |
| 3.38 | 0.259 | 0.245 | 0.230 | 0.238 | 0.196 | 0.193 |
| 3.62 | 0.232 | 0.216 | 0.203 | 0.199 | 0.170 | 0.169 |
| 3.88 | 0.167 | 0.168 | 0.166 | 0.166 | 0.161 | 0.154 |
| 4.12 | 0.111 | 0.143 | 0.149 | 0.153 | 0.158 | 0.147 |
| 4.38 | 0.113 | 0.150 | 0.158 | 0.159 | 0.159 | 0.146 |
| 4.62 | 0.192 | 0.168 | 0.166 | 0.167 | 0.157 | 0.147 |
| 4.88 | 0.182 | 0.164 | 0.161 | 0.166 | 0.143 | 0.140 |
| 5.12 | 0.133 | 0.156 | 0.153 | 0.152 | 0.125 | 0.124 |
| 5.38 | 0.141 | 0.145 | 0.144 | 0.133 | 0.115 | 0.107 |
| 5.62 | 0.124 | 0.132 | 0.133 | 0.121 | 0.113 | 0.102 |
| 5.88 | 0.128 | 0.137 | 0.130 | 0.123 | 0.117 | 0.106 |
| 6.12 | 0.162 | 0.148 | 0.142 | 0.125 | 0.118 | 0.103 |
| 6.38 | 0.159 | 0.155 | 0.156 | 0.122 | 0.113 | 0.094 |
| 6.62 | 0.190 | 0.156 | 0.146 | 0.114 | 0.105 | 0.083 |
| 6.88 | 0.167 | 0.137 | 0.118 | 0.095 | 0.088 | 0.069 |
| 7.12 | 0.121 | 0.103 | 0.088 | 0.074 | 0.069 | 0.057 |
| 7.38 | 0.080 | 0.078 | 0.064 | 0.061 | 0.056 | 0.051 |
| 7.62 | 0.079 | 0.060 | 0.054 | 0.052 | 0.051 | 0.048 |
| 7.88 | 0.052 | 0.047 | 0.051 | 0.045 | 0.048 | 0.042 |
| 8.12 | 0.034 | 0.038 | 0.044 | 0.039 | 0.041 | 0.037 |
| 8.38 | 0.036 | 0.033 | 0.037 | 0.035 | 0.036 | 0.033 |
| 8.62 | 0.027 | 0.031 | 0.034 | 0.033 | 0.034 | 0.031 |
| 8.88 | 0.026 | 0.034 | 0.033 | 0.031 | 0.032 | 0.031 |
| 9.12 | 0.037 | 0.040 | 0.033 | 0.031 | 0.033 | 0.030 |
| 9.38 | 0.054 | 0.046 | 0.035 | 0.031 | 0.031 | 0.028 |
| 9.62 | 0.060 | 0.043 | 0.034 | 0.027 | 0.028 | 0.026 |
| 9.88 | 0.035 | 0.033 | 0.029 | 0.024 | 0.024 | 0.023 |
| 10.12 | 0.041 | 0.028 | 0.024 | 0.021 | 0.022 | 0.021 |
| 10.38 | 0.044 | 0.024 | 0.021 | 0.019 | 0.020 | 0.021 |
| 10.62 | 0.025 | 0.019 | 0.019 | 0.018 | 0.020 | 0.020 |
| 10.88 | 0.021 | 0.016 | 0.017 | 0.018 | 0.019 | 0.019 |
| 11.12 | 0.012 | 0.015 | 0.017 | 0.018 | 0.019 | 0.019 |
| 11.38 | 0.019 | 0.017 | 0.018 | 0.018 | 0.018 | 0.020 |
| 11.62 | 0.019 | 0.018 | 0.017 | 0.018 | 0.019 | 0.020 |
| 11.88 | 0.023 | 0.017 | 0.017 | 0.018 | 0.019 | 0.019 |
| 12.12 | 0.018 | 0.016 | 0.017 | 0.018 | 0.019 | 0.018 |
| 12.38 | 0.018 | 0.015 | 0.017 | 0.018 | 0.018 | 0.017 |
| 12.62 | 0.017 | 0.015 | 0.017 | 0.017 | 0.017 | 0.016 |
| 12.88 | 0.009 | 0.015 | 0.016 | 0.016 | 0.016 | 0.015 |
| 13.12 | 0.010 | 0.014 | 0.013 | 0.014 | 0.013 | 0.015 |
| 13.38 | 0.009 | 0.012 | 0.011 | 0.011 | 0.011 | 0.014 |
| 13.62 | 0.009 | 0.009 | 0.010 | 0.010 | 0.010 | 0.012 |
| 13.88 | 0.007 | 0.007 | 0.008 | 0.008 | 0.009 | 0.011 |
| 14.12 | 0.004 | 0.006 | 0.006 | 0.007 | 0.008 | 0.009 |
| 14.38 | 0.005 | 0.005 | 0.005 | 0.006 | 0.007 | 0.008 |
| 14.62 | 0.002 | 0.004 | 0.004 | 0.005 | 0.006 | 0.007 |
| 14.88 | 0.000 | 0.003 | 0.004 | 0.004 | 0.005 | 0.006 |
| 15.12 | 0.000 | 0.003 | 0.003 | 0.004 | 0.005 | 0.006 |
| 15.38 | 0.000 | 0.002 | 0.003 | 0.004 | 0.004 | 0.005 |
| 15.62 | 0.000 | 0.002 | 0.003 | 0.003 | 0.004 | 0.005 |
| 15.88 | 0.000 | 0.002 | 0.002 | 0.003 | 0.003 | 0.004 |
| 16.12 | 0.000 | 0.001 | 0.002 | 0.003 | 0.003 | 0.004 |
| 16.38 | 0.000 | 0.001 | 0.002 | 0.002 | 0.003 | 0.003 |
| 16.62 | 0.000 | 0.001 | 0.002 | 0.002 | 0.003 | 0.003 |
| 16.88 | 0.000 | 0.001 | 0.001 | 0.002 | 0.002 | 0.003 |

The spectrum of Cs in 1/THz, smoothed by a Gaussian of σ = 0.15 THz, up to 16.9 THz and without the empty rows:

| THz | Harmonic | 300 K | 500 K | 700 K | 875 K | 1075 K |
| --- | --- | --- | --- | --- | --- | --- |
| 0.12 | 0.015 | 0.000 | 0.000 | 0.001 | 0.001 | 0.001 |
| 0.38 | 0.001 | 0.001 | 0.001 | 0.003 | 0.004 | 0.007 |
| 0.62 | 0.001 | 0.007 | 0.007 | 0.017 | 0.018 | 0.037 |
| 0.88 | 0.018 | 0.034 | 0.035 | 0.062 | 0.075 | 0.115 |
| 1.12 | 0.067 | 0.107 | 0.119 | 0.170 | 0.217 | 0.263 |
| 1.38 | 0.214 | 0.258 | 0.284 | 0.355 | 0.404 | 0.461 |
| 1.62 | 0.409 | 0.511 | 0.522 | 0.549 | 0.583 | 0.624 |
| 1.88 | 0.704 | 0.725 | 0.702 | 0.679 | 0.710 | 0.672 |
| 2.12 | 0.722 | 0.768 | 0.753 | 0.712 | 0.690 | 0.584 |
| 2.38 | 0.806 | 0.625 | 0.613 | 0.541 | 0.470 | 0.390 |
| 2.62 | 0.454 | 0.348 | 0.334 | 0.273 | 0.232 | 0.220 |
| 2.88 | 0.139 | 0.145 | 0.156 | 0.152 | 0.150 | 0.162 |
| 3.12 | 0.069 | 0.116 | 0.126 | 0.142 | 0.129 | 0.132 |
| 3.38 | 0.158 | 0.129 | 0.119 | 0.111 | 0.090 | 0.087 |
| 3.62 | 0.111 | 0.083 | 0.069 | 0.061 | 0.054 | 0.053 |
| 3.88 | 0.025 | 0.034 | 0.034 | 0.036 | 0.034 | 0.036 |
| 4.12 | 0.012 | 0.019 | 0.022 | 0.023 | 0.023 | 0.026 |
| 4.38 | 0.010 | 0.014 | 0.016 | 0.017 | 0.017 | 0.019 |
| 4.62 | 0.009 | 0.011 | 0.013 | 0.013 | 0.013 | 0.015 |
| 4.88 | 0.008 | 0.009 | 0.010 | 0.011 | 0.011 | 0.012 |
| 5.12 | 0.005 | 0.007 | 0.008 | 0.009 | 0.008 | 0.009 |
| 5.38 | 0.004 | 0.005 | 0.006 | 0.007 | 0.007 | 0.007 |
| 5.62 | 0.004 | 0.004 | 0.005 | 0.006 | 0.006 | 0.006 |
| 5.88 | 0.002 | 0.003 | 0.004 | 0.005 | 0.005 | 0.005 |
| 6.12 | 0.002 | 0.003 | 0.003 | 0.004 | 0.004 | 0.005 |
| 6.38 | 0.001 | 0.002 | 0.003 | 0.003 | 0.004 | 0.004 |
| 6.62 | 0.002 | 0.002 | 0.003 | 0.003 | 0.003 | 0.004 |
| 6.88 | 0.001 | 0.002 | 0.002 | 0.003 | 0.003 | 0.003 |
| 7.12 | 0.001 | 0.002 | 0.002 | 0.002 | 0.002 | 0.003 |
| 7.38 | 0.001 | 0.002 | 0.002 | 0.002 | 0.002 | 0.002 |
| 7.62 | 0.001 | 0.001 | 0.002 | 0.002 | 0.002 | 0.002 |
| 7.88 | 0.001 | 0.001 | 0.002 | 0.002 | 0.002 | 0.002 |
| 8.12 | 0.001 | 0.001 | 0.001 | 0.001 | 0.002 | 0.002 |
| 8.38 | 0.001 | 0.001 | 0.001 | 0.001 | 0.002 | 0.002 |
| 8.62 | 0.001 | 0.001 | 0.001 | 0.001 | 0.001 | 0.002 |
| 8.88 | 0.000 | 0.001 | 0.001 | 0.001 | 0.001 | 0.002 |
| 9.12 | 0.000 | 0.001 | 0.001 | 0.001 | 0.001 | 0.001 |
| 9.38 | 0.001 | 0.001 | 0.001 | 0.001 | 0.001 | 0.001 |
| 9.62 | 0.001 | 0.001 | 0.001 | 0.001 | 0.001 | 0.001 |
| 9.88 | 0.000 | 0.001 | 0.001 | 0.001 | 0.001 | 0.001 |
| 10.12 | 0.000 | 0.001 | 0.001 | 0.001 | 0.001 | 0.001 |
| 10.38 | 0.000 | 0.000 | 0.001 | 0.001 | 0.001 | 0.001 |
| 10.62 | 0.000 | 0.000 | 0.001 | 0.001 | 0.001 | 0.001 |
| 10.88 | 0.000 | 0.000 | 0.001 | 0.001 | 0.001 | 0.001 |
| 11.12 | 0.000 | 0.000 | 0.001 | 0.001 | 0.001 | 0.001 |
| 11.38 | 0.000 | 0.000 | 0.001 | 0.001 | 0.001 | 0.001 |
| 11.62 | 0.000 | 0.000 | 0.001 | 0.001 | 0.001 | 0.001 |
| 11.88 | 0.000 | 0.000 | 0.001 | 0.001 | 0.001 | 0.001 |
| 12.12 | 0.000 | 0.000 | 0.000 | 0.001 | 0.001 | 0.001 |
| 12.38 | 0.000 | 0.000 | 0.000 | 0.000 | 0.001 | 0.001 |

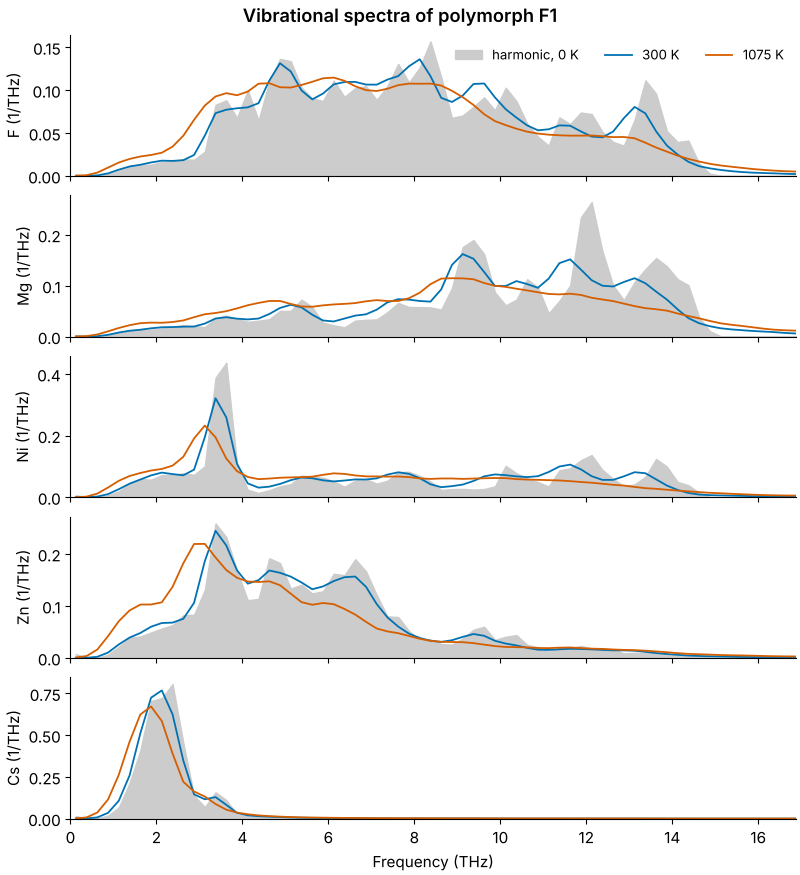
Each element's vibrational spectrum in polymorph F1, from its velocities at 300 and 1075 K, over the harmonic spectrum of the same box at 0 K (grey). Each curve has an area of 1.

Each element's mean frequency is the first moment of its spectrum before smoothing, from 0.2 THz to a quarter above the highest harmonic mode. Broad tails count in it, so it can rise while the peaks fall. The table has it in THz, with the error from the scatter between parts of the run, and its change from the harmonic one.

| Element | Harmonic | 300 K | 500 K | 700 K | 875 K | 1075 K |
| --- | --- | --- | --- | --- | --- | --- |
| F | 8.08 | 7.98 ± 0.05 (−1.3%) | 7.85 ± 0.06 (−2.9%) | 7.72 ± 0.02 (−4.5%) | 7.66 ± 0.04 (−5.2%) | 7.51 ± 0.02 (−7.1%) |
| Mg | 10.04 | 9.74 ± 0.03 (−3.0%) | 9.49 ± 0.05 (−5.5%) | 9.27 ± 0.07 (−7.6%) | 9.17 ± 0.05 (−8.7%) | 8.95 ± 0.03 (−10.9%) |
| Ni | 7.29 | 7.23 ± 0.13 (−0.9%) | 7.02 ± 0.08 (−3.8%) | 6.87 ± 0.01 (−5.8%) | 6.81 ± 0.07 (−6.6%) | 6.58 ± 0.06 (−9.8%) |
| Zn | 5.66 | 5.55 ± 0.05 (−1.9%) | 5.47 ± 0.06 (−3.3%) | 5.31 ± 0.04 (−6.1%) | 5.24 ± 0.06 (−7.4%) | 5.08 ± 0.01 (−10.2%) |
| Cs | 2.27 | 2.25 ± 0.01 (−1.1%) | 2.25 ± 0.01 (−1.1%) | 2.21 ± 0.01 (−2.9%) | 2.15 ± 0.01 (−5.2%) | 2.12 ± 0.01 (−6.7%) |

## Core-level photoemission of Cs3MgZnNiF9, polymorph F1

A core electron's binding energy is the cost of taking it out, and has two parts. The first is the depth of its level in the ground state, which follows the electrostatic potential at the atom. The second is the energy that the other electrons gain as they screen the hole. The second's change between crystals can outweigh the first's, so both are calculated. What the hole adds to the depth is E(hole) − E(ground) + the level in that supercell + the images' correction, or in a metal less the Fermi level in place of that correction. Softer PAW files move the zero of all levels, so a supercell's level differs from that in the crystal's own cell.

The depths come from the crystal's own cell, in r²SCAN+U at a cutoff of 500 eV, on the structure that r²SCAN+rVV10 relaxed. They are repeated in LAK, a meta-GGA of another design, for an error bar. A level includes exchange and correlation, and feels the potential over its own shell, so its shifts differ from shell to shell, and from those of the electrostatic potential at the core. The holes are made one at a time in supercells, in the same functional at 450 eV with the atoms held, and with softer PAW files for the atoms that only screen. They are made on sites that are picked to differ in depth and in neighbours, and each other site takes the screening of the one that is most like it in both.

Every energy with a hole holds a constant of that atom's PAW file, so the sums below aren't binding energies, and only their differences between crystals or sites have meaning. Each crystal's energies are counted from its own valence top, or from its Fermi level if it has no gap. A spectrometer counts from the Fermi level, whose place in a gap depends on the sample, so a measurement would shift all of one insulator's lines together, and their spacings are the safer test. Spin–orbit partners, multiplets and satellites aren't calculated.

Ordering of polymorph F1: F1-8, C2/m, 30 atoms, standing for orderings with 67% of the polymorph's weight at 300 K.

Spins in F1-8 are collinear and opposed, the lowest order found in this cell, though all that were tried are within 1 meV a cell; in CsNiF3 are parallel (ferromagnetic), as relaxed, which need not be the lowest order. The atoms of F1-8 stay where they were relaxed with parallel spins, and ± leaves out relaxing them again. A hole's supercell may have them parallel. U − J is 2.6 eV on Ni (set by HSE06's moment), in r²SCAN and LAK alike. The orbitals' filling isn't controlled, so a shell that can be filled in several ways need not be in the lowest, or in the same one in every run.

For reference, CsZnF3, CsNiF3, Cs7Mg6F19 and MgF2 are relaxed in the same way and put through the same calculation. They made up the lowest mixture of competing phases at 0 K in the learned potential of the structure search. DFT may favour another mixture, so a sample that split could hold other phases, with other spectra.

### Cs3MgZnNiF9, polymorph F1, ordering F1-8

Within 0.02 Å its space group is C2/m, and its cell of 30 atoms has these vectors in Å, which fix x, y and z: a₁ = (0.0000, -6.1046, 0.0000); a₂ = (-7.5842, 3.0523, 0.0037); a₃ = (2.4536, 0.0000, -10.2830). Each atom's number in VASP's tables for this cell (a supercell has its own), its site and its fractional coordinates are:

(This output is printed above, under “Field gradients and hyperfine fields at the nuclei of Cs3MgZnNiF9, polymorph F1”.)

(This table is printed above, under “Field gradients and hyperfine fields at the nuclei of Cs3MgZnNiF9, polymorph F1”.)

The ground state in r²SCAN+U, on a 4×3×3 mesh, where the highest filled level is at 0.7948 and the lowest empty one at 6.4081 eV. Its core levels, by atom, are:

```
       N       E                     dE             d eps       ncg     rms          rms(c)
DAV:  21    -0.355606048878E+03   -0.34439E-05   -0.68499E-06  9417   0.614E-02
   1 F= -.35560605E+03 E0= -.35560605E+03  d E =-.222356E-30  mag=    -0.0000

the core state eigenenergies are
   1-  1s   -666.7852
   2-  1s   -666.9417
   3-  1s   -666.7852
   4-  1s   -666.4066
   5-  1s   -666.5798
   6-  1s   -666.4066
   7-  1s   -666.5461
   8-  1s   -666.5798
   9-  1s   -666.4066
  10-  1s   -666.7852
  11-  1s   -666.5961
  12-  1s   -666.7852
  13-  1s   -666.5461
  14-  1s   -666.4066
  15-  1s   -666.3901
  16-  1s   -666.5461
  17-  1s   -666.3901
  18-  1s   -666.5461
  19-  1s  -1273.4350  2s    -77.6980  2p    -43.8229
  20-  1s  -1273.4350  2s    -77.6980  2p    -43.8229
  21-  1s  -8260.2864  2s   -989.9249  2p   -853.8954
  22-  1s  -8260.2864  2s   -989.9249  2p   -853.8954
  23-  1s  -9580.6621  2s  -1170.6865  2p  -1017.6011  3s   -129.9645  3p    -83.3874
  24-  1s  -9580.6621  2s  -1170.6865  2p  -1017.6011  3s   -129.9645  3p    -83.3874
  25-  1s -35914.4110  2s  -5654.5035  2p  -5078.1388  3s  -1180.3902  3p   -993.7411
       3d   -720.1063  4s   -220.7778  4p   -160.5084  4d    -72.2163
  26-  1s -35914.5680  2s  -5654.6577  2p  -5078.2934  3s  -1180.5400  3p   -993.8909
       3d   -720.2566  4s   -220.9202  4p   -160.6501  4d    -72.3561
  27-  1s -35914.5680  2s  -5654.6577  2p  -5078.2934  3s  -1180.5400  3p   -993.8909
       3d   -720.2566  4s   -220.9202  4p   -160.6501  4d    -72.3561
  28-  1s -35914.5080  2s  -5654.5985  2p  -5078.2341  3s  -1180.4822  3p   -993.8331
       3d   -720.1986  4s   -220.8647  4p   -160.5948  4d    -72.3014
  29-  1s -35914.5080  2s  -5654.5985  2p  -5078.2341  3s  -1180.4822  3p   -993.8331
       3d   -720.1986  4s   -220.8647  4p   -160.5948  4d    -72.3014
  30-  1s -35914.4400  2s  -5654.5315  2p  -5078.1669  3s  -1180.4162  3p   -993.7671
       3d   -720.1326  4s   -220.8005  4p   -160.5307  4d    -72.2378
```

The ground state in LAK+U, on a 4×3×3 mesh, where the highest filled level is at 0.8495 and the lowest empty one at 6.5466 eV. Its core levels, by atom, are:

```
       N       E                     dE             d eps       ncg     rms          rms(c)
DAV:  26     0.137202019374E+03    0.58109E-05   -0.27738E-06  8391   0.320E-02
   1 F= 0.13720202E+03 E0= 0.13720202E+03  d E =-.969719-100  mag=    -0.0000

the core state eigenenergies are
   1-  1s   -667.6852
   2-  1s   -667.8197
   3-  1s   -667.6852
   4-  1s   -667.2961
   5-  1s   -667.4481
   6-  1s   -667.2961
   7-  1s   -667.4160
   8-  1s   -667.4481
   9-  1s   -667.2961
  10-  1s   -667.6852
  11-  1s   -667.5208
  12-  1s   -667.6852
  13-  1s   -667.4160
  14-  1s   -667.2961
  15-  1s   -667.2805
  16-  1s   -667.4160
  17-  1s   -667.2805
  18-  1s   -667.4160
  19-  1s  -1275.1995  2s    -79.3745  2p    -45.0637
  20-  1s  -1275.1995  2s    -79.3745  2p    -45.0637
  21-  1s  -8271.3194  2s   -995.1388  2p   -859.7817
  22-  1s  -8271.3194  2s   -995.1388  2p   -859.7817
  23-  1s  -9592.4696  2s  -1176.3167  2p  -1023.9474  3s   -132.6013  3p    -85.6546
  24-  1s  -9592.4696  2s  -1176.3167  2p  -1023.9474  3s   -132.6013  3p    -85.6546
  25-  1s -35940.0628  2s  -5669.0895  2p  -5093.9416  3s  -1186.2213  3p   -999.7869
       3d   -726.9894  4s   -223.8009  4p   -163.4150  4d    -74.6434
  26-  1s -35940.2470  2s  -5669.2708  2p  -5094.1233  3s  -1186.3983  3p   -999.9638
       3d   -727.1668  4s   -223.9703  4p   -163.5837  4d    -74.8102
  27-  1s -35940.2470  2s  -5669.2708  2p  -5094.1233  3s  -1186.3983  3p   -999.9638
       3d   -727.1668  4s   -223.9703  4p   -163.5837  4d    -74.8102
  28-  1s -35940.1835  2s  -5669.2082  2p  -5094.0606  3s  -1186.3371  3p   -999.9027
       3d   -727.1055  4s   -223.9116  4p   -163.5252  4d    -74.7523
  29-  1s -35940.1835  2s  -5669.2082  2p  -5094.0606  3s  -1186.3371  3p   -999.9027
       3d   -727.1055  4s   -223.9116  4p   -163.5252  4d    -74.7523
  30-  1s -35940.1027  2s  -5669.1282  2p  -5093.9805  3s  -1186.2580  3p   -999.8235
       3d   -727.0262  4s   -223.8339  4p   -163.4477  4d    -74.6752
```

A level's depth is the highest filled level less its own energy:

| Site | Shell | Depth in r²SCAN (eV) | Depth in LAK (eV) |
| --- | --- | --- | --- |
| F1 | 1s | 667.580 | 668.535 |
| F2 | 1s | 667.736 | 668.669 |
| F3 | 1s | 667.201 | 668.146 |
| F4 | 1s | 667.375 | 668.298 |
| F5 | 1s | 667.341 | 668.266 |
| F6 | 1s | 667.391 | 668.370 |
| F7 | 1s | 667.185 | 668.130 |
| Mg1 | 2p | 44.618 | 45.913 |
| Ni1 | 2p | 854.690 | 860.631 |
| Zn1 | 2p | 1018.396 | 1024.797 |
| Cs1 | 3d | 720.901 | 727.839 |
| Cs2 | 3d | 721.051 | 728.016 |
| Cs3 | 3d | 720.993 | 727.955 |
| Cs4 | 3d | 720.927 | 727.876 |

Its holes are made in a supercell of 90 atoms, in which a hole's images lie at least 11.9 Å away. The electron leaves the cell, whose charge a uniform background cancels.

The charge's images are screened by the electrons' permittivity, which r²SCAN gives, for independent particles and at zero frequency, as:

```
  frequency dependent      REAL DIELECTRIC FUNCTION (independent particle, no local field effects) density-density
     E(ev)        X           Y           Z          XY          YZ          ZX
  --------------------------------------------------------------------------------------------------------------
    0.000000    2.459032    2.436622    2.442688   -0.000000   -0.000000    0.005955
```

With it, Ewald's sum for a point charge in this supercell gives 0.750 eV, which the images have taken off the hole's energy and is added back.

A hole in F1's 1s shell, on a 2×2×2 mesh, with a net moment of 12 μB before it. The net moment is held, since making a hole flips no spin. The settings with the hole are below, and then the last cycles without it and with it.

```
ENCUT = 450
LREAL = Auto
NBANDS = 386
ISMEAR = 0
SIGMA = 0.03
ISPIN = 2
LDAU = True
LDAUL = -1 -1 -1 2 -1 -1
LDAUU = 0.0 0.0 0.0 2.6 0.0 0.0
METAGGA = R2SCAN
ICORELEVEL = 2
CLNT = 1
CLN = 1
CLL = 0
CLZ = 1
NELECT = 732.0
NUPDOWN = 12

       N       E                     dE             d eps       ncg     rms          rms(c)
DAV:  17    -0.103582246079E+04   -0.23722E-03   -0.34006E-03 21195   0.456E-01    0.848E-02
DAV:  18    -0.103582247410E+04   -0.13314E-04   -0.60046E-04 14295   0.167E-01
   1 F= -.10358225E+04 E0= -.10358225E+04  d E =-.818694E-88  mag=    12.0020
the core state eigenenergies are
   1-  1s   -668.4013

       N       E                     dE             d eps       ncg     rms          rms(c)
DAV:  19    -0.121293568475E+04   -0.85241E-04   -0.20333E-03 18915   0.207E-01    0.776E-02
DAV:  20    -0.121293574044E+04   -0.55687E-04   -0.37708E-04 12615   0.142E-01
   1 F= -.12129357E+04 E0= -.12129357E+04  d E =-.177279E-23  mag=    12.0000
```

VASP's list of core levels for the supercell without the hole has it at -668.4013 eV. So the hole adds (-1212.936) − (-1035.822) + (-668.401) + 0.750 = -844.765 eV to the level's depth.

A hole in F2's 1s shell, on a 2×2×2 mesh, with a net moment of 12 μB before it. The net moment is held, since making a hole flips no spin. The settings with the hole are below, and then the last cycles without it and with it.

```
ENCUT = 450
LREAL = Auto
NBANDS = 386
ISMEAR = 0
SIGMA = 0.03
ISPIN = 2
LDAU = True
LDAUL = -1 -1 -1 2 -1 -1
LDAUU = 0.0 0.0 0.0 2.6 0.0 0.0
METAGGA = R2SCAN
ICORELEVEL = 2
CLNT = 1
CLN = 1
CLL = 0
CLZ = 1
NELECT = 732.0
NUPDOWN = 12

       N       E                     dE             d eps       ncg     rms          rms(c)
DAV:  17    -0.103581750505E+04   -0.25597E-03   -0.29230E-03 21150   0.328E-01    0.693E-02
DAV:  18    -0.103581754987E+04   -0.44824E-04   -0.37258E-04 11580   0.158E-01
   1 F= -.10358175E+04 E0= -.10358175E+04  d E =-.981934E-81  mag=    12.0014
the core state eigenenergies are
   1-  1s   -668.5604

       N       E                     dE             d eps       ncg     rms          rms(c)
DAV:  16    -0.121302749449E+04   -0.89848E-04   -0.13411E-03 18075   0.145E-01    0.659E-02
DAV:  17    -0.121302746207E+04    0.32416E-04   -0.11239E-04  8130   0.110E-01
   1 F= -.12130275E+04 E0= -.12130275E+04  d E =-.172247E-13  mag=    12.0000
```

VASP's list of core levels for the supercell without the hole has it at -668.5604 eV. So the hole adds (-1213.027) − (-1035.818) + (-668.560) + 0.750 = -845.021 eV to the level's depth.

A hole in F4's 1s shell, on a 2×2×2 mesh, with a net moment of 12 μB before it. The net moment is held, since making a hole flips no spin. The settings with the hole are below, and then the last cycles without it and with it.

```
ENCUT = 450
LREAL = Auto
NBANDS = 386
ISMEAR = 0
SIGMA = 0.03
ISPIN = 2
LDAU = True
LDAUL = -1 -1 -1 2 -1 -1
LDAUU = 0.0 0.0 0.0 2.6 0.0 0.0
METAGGA = R2SCAN
ICORELEVEL = 2
CLNT = 1
CLN = 1
CLL = 0
CLZ = 1
NELECT = 732.0
NUPDOWN = 12

       N       E                     dE             d eps       ncg     rms          rms(c)
DAV:  17    -0.103582657301E+04   -0.29446E-03   -0.38934E-03 21615   0.413E-01    0.721E-02
DAV:  18    -0.103582665779E+04   -0.84786E-04   -0.51093E-04 13740   0.175E-01
   1 F= -.10358267E+04 E0= -.10358267E+04  d E =-.503404E-95  mag=    12.0025
the core state eigenenergies are
   1-  1s   -668.2053

       N       E                     dE             d eps       ncg     rms          rms(c)
DAV:  14    -0.121338361823E+04   -0.76049E-04   -0.13234E-03 16320   0.178E-01    0.858E-02
DAV:  15    -0.121338354597E+04    0.72256E-04   -0.28728E-04 11250   0.237E-01
   1 F= -.12133835E+04 E0= -.12133835E+04  d E =-.589505E-20  mag=    12.0000
```

VASP's list of core levels for the supercell without the hole has it at -668.2053 eV. So the hole adds (-1213.384) − (-1035.827) + (-668.205) + 0.750 = -845.013 eV to the level's depth.

A hole in F6's 1s shell, on a 2×2×2 mesh, with a net moment of 12 μB before it. The net moment is held, since making a hole flips no spin. The settings with the hole are below, and then the last cycles without it and with it.

```
ENCUT = 450
LREAL = Auto
NBANDS = 386
ISMEAR = 0
SIGMA = 0.03
ISPIN = 2
LDAU = True
LDAUL = -1 -1 -1 2 -1 -1
LDAUU = 0.0 0.0 0.0 2.6 0.0 0.0
METAGGA = R2SCAN
ICORELEVEL = 2
CLNT = 1
CLN = 1
CLL = 0
CLZ = 1
NELECT = 732.0
NUPDOWN = 12

       N       E                     dE             d eps       ncg     rms          rms(c)
DAV:  17    -0.103581919167E+04   -0.30036E-03   -0.33957E-03 21405   0.350E-01    0.690E-02
DAV:  18    -0.103581923631E+04   -0.44637E-04   -0.46100E-04 12780   0.178E-01
   1 F= -.10358192E+04 E0= -.10358192E+04  d E =-.114461E-87  mag=    12.0017
the core state eigenenergies are
   1-  1s   -668.2211

       N       E                     dE             d eps       ncg     rms          rms(c)
DAV:  13    -0.121281820129E+04   -0.28513E-03   -0.44506E-03 20265   0.218E-01    0.730E-02
DAV:  14    -0.121281815581E+04    0.45485E-04   -0.11504E-04  8445   0.114E-01
   1 F= -.12128182E+04 E0= -.12128182E+04  d E =-.203725E-17  mag=    12.0000
```

VASP's list of core levels for the supercell without the hole has it at -668.2211 eV. So the hole adds (-1212.818) − (-1035.819) + (-668.221) + 0.750 = -844.470 eV to the level's depth.

A hole in F7's 1s shell, on a 2×2×2 mesh, with a net moment of 12 μB before it. The net moment is held, since making a hole flips no spin. The settings with the hole are below, and then the last cycles without it and with it.

```
ENCUT = 450
LREAL = Auto
NBANDS = 386
ISMEAR = 0
SIGMA = 0.03
ISPIN = 2
LDAU = True
LDAUL = -1 -1 -1 2 -1 -1
LDAUU = 0.0 0.0 0.0 2.6 0.0 0.0
METAGGA = R2SCAN
ICORELEVEL = 2
CLNT = 1
CLN = 1
CLL = 0
CLZ = 1
NELECT = 732.0
NUPDOWN = 12

       N       E                     dE             d eps       ncg     rms          rms(c)
DAV:  17    -0.103582908865E+04   -0.31123E-03   -0.34788E-03 21990   0.404E-01    0.666E-02
DAV:  18    -0.103582917398E+04   -0.85328E-04   -0.73502E-04 15525   0.174E-01
   1 F= -.10358292E+04 E0= -.10358292E+04  d E =-.579120E-78  mag=    12.0023
the core state eigenenergies are
   1-  1s   -668.0095

       N       E                     dE             d eps       ncg     rms          rms(c)
DAV:  15    -0.121331912644E+04   -0.45152E-04   -0.12007E-03 16635   0.199E-01    0.376E-02
DAV:  16    -0.121331911379E+04    0.12651E-04   -0.12954E-04  7785   0.142E-01
   1 F= -.12133191E+04 E0= -.12133191E+04  d E =-.262727E-32  mag=    12.0000
```

VASP's list of core levels for the supercell without the hole has it at -668.0095 eV. So the hole adds (-1213.319) − (-1035.829) + (-668.010) + 0.750 = -844.750 eV to the level's depth.

A hole in Mg1's 2p shell, on a 2×2×2 mesh, with a net moment of 12 μB before it. The net moment is held, since making a hole flips no spin. The settings with the hole are below, and then the last cycles without it and with it.

```
ENCUT = 450
LREAL = Auto
NBANDS = 386
ISMEAR = 0
SIGMA = 0.03
ISPIN = 2
LDAU = True
LDAUL = -1 -1 -1 2 -1 -1
LDAUU = 0.0 0.0 0.0 2.6 0.0 0.0
METAGGA = R2SCAN
ICORELEVEL = 2
CLNT = 2
CLN = 2
CLL = 1
CLZ = 1
NELECT = 732.0
NUPDOWN = 12

       N       E                     dE             d eps       ncg     rms          rms(c)
DAV:  18    -0.103587024626E+04   -0.14929E-03   -0.78845E-04 15390   0.167E-01    0.602E-02
DAV:  19    -0.103587020070E+04    0.45569E-04   -0.14490E-04  8100   0.156E-01
   1 F= -.10358702E+04 E0= -.10358702E+04  d E =-.789555E-76  mag=    12.0004
the core state eigenenergies are
  55-  1s  -1274.7836  2s    -79.0492  2p    -45.1741

       N       E                     dE             d eps       ncg     rms          rms(c)
DAV:  38    -0.102745559221E+04   -0.36430E-03   -0.14708E-04  9270   0.341E-02    0.508E-02
DAV:  39    -0.102745552574E+04    0.66462E-04   -0.94822E-06  7350   0.269E-02
   1 F= -.10274555E+04 E0= -.10274555E+04  d E =-.133173E-26  mag=    12.0000
```

VASP's list of core levels for the supercell without the hole has it at -45.1741 eV. So the hole adds (-1027.456) − (-1035.870) + (-45.174) + 0.750 = -36.010 eV to the level's depth.

A hole in Ni1's 2p shell, on a 2×2×2 mesh, with a net moment of 12 μB before it. The atom's own moment goes from 1.75 to 0.97 μB. The net moment is held, since making a hole flips no spin. The hole pulls an empty level down to the valence top or below it, and the gap, which is negative if an empty level of one spin lies under a filled one of the other, goes from 5.54 to 0.12 eV. Electrons flow into that level, and the charge may spread. The settings with the hole are below, and then the last cycles without it and with it.

```
ENCUT = 450
LREAL = Auto
NBANDS = 386
ISMEAR = 0
SIGMA = 0.1
ISPIN = 2
LDAU = True
LDAUL = -1 -1 2 2 -1 -1
LDAUU = 0.0 0.0 2.6 2.6 0.0 0.0
METAGGA = R2SCAN
ICORELEVEL = 2
CLNT = 3
CLN = 2
CLL = 1
CLZ = 1
NELECT = 732.0
NUPDOWN = 12

       N       E                     dE             d eps       ncg     rms          rms(c)
DAV:  17    -0.103585678292E+04   -0.26469E-03   -0.27548E-03 21015   0.294E-01    0.112E-01
DAV:  18    -0.103585673236E+04    0.50568E-04   -0.16380E-04  8370   0.126E-01
   1 F= -.10358567E+04 E0= -.10358567E+04  d E =-.387393E-30  mag=    11.9998
the core state eigenenergies are
  61-  1s  -8261.5700  2s   -991.2338  2p   -855.2000

       N       E                     dE             d eps       ncg     rms          rms(c)
DAV:  42    -0.160139735442E+04   -0.32935E-03   -0.57515E-04 12465   0.122E-01    0.189E-01
DAV:  43    -0.160139735003E+04    0.43844E-05   -0.93616E-05  7035   0.178E-01
   1 F= -.16013974E+04 E0= -.16013464E+04  d E =-.101862E+00  mag=    12.0000
```

VASP's list of core levels for the supercell without the hole has it at -855.2000 eV. So the hole adds (-1601.346) − (-1035.857) + (-855.200) + 0.750 = -1419.940 eV to the level's depth.

A hole in Zn1's 2p shell, on a 2×2×2 mesh, with a net moment of 12 μB before it. The net moment is held, since making a hole flips no spin. The settings with the hole are below, and then the last cycles without it and with it.

```
ENCUT = 450
LREAL = Auto
NBANDS = 386
ISMEAR = 0
SIGMA = 0.03
ISPIN = 2
LDAU = True
LDAUL = -1 -1 2 -1 -1 -1
LDAUU = 0.0 0.0 2.6 0.0 0.0 0.0
METAGGA = R2SCAN
ICORELEVEL = 2
CLNT = 4
CLN = 2
CLL = 1
CLZ = 1
NELECT = 732.0
NUPDOWN = 12

       N       E                     dE             d eps       ncg     rms          rms(c)
DAV:  18    -0.103589011739E+04   -0.92894E-04   -0.17442E-03 17745   0.225E-01    0.764E-02
DAV:  19    -0.103589014536E+04   -0.27974E-04   -0.27508E-04 10200   0.209E-01
   1 F= -.10358901E+04 E0= -.10358901E+04  d E =-.677417E-16  mag=    11.9996
the core state eigenenergies are
  67-  1s  -9582.0235  2s  -1172.0407  2p  -1018.9572  3s   -131.2830  3p    -84.7051

       N       E                     dE             d eps       ncg     rms          rms(c)
DAV:  15    -0.134948100242E+04   -0.55917E-05   -0.17203E-03 19725   0.367E-01    0.655E-02
DAV:  16    -0.134948104441E+04   -0.41984E-04   -0.50335E-04 11505   0.274E-01
   1 F= -.13494810E+04 E0= -.13494810E+04  d E =-.826270E-21  mag=    12.0000
```

VASP's list of core levels for the supercell without the hole has it at -1018.9572 eV. So the hole adds (-1349.481) − (-1035.890) + (-1018.957) + 0.750 = -1331.799 eV to the level's depth.

A hole in Cs1's 3d shell, on a 2×2×2 mesh, with a net moment of 12 μB before it. The net moment is held, since making a hole flips no spin. The settings with the hole are below, and then the last cycles without it and with it.

```
ENCUT = 450
LREAL = Auto
NBANDS = 386
ISMEAR = 0
SIGMA = 0.03
ISPIN = 2
LDAU = True
LDAUL = -1 -1 2 -1 -1 -1
LDAUU = 0.0 0.0 2.6 0.0 0.0 0.0
METAGGA = R2SCAN
ICORELEVEL = 2
CLNT = 5
CLN = 3
CLL = 2
CLZ = 1
NELECT = 732.0
NUPDOWN = 12

       N       E                     dE             d eps       ncg     rms          rms(c)
DAV:  19    -0.103755149736E+04    0.12911E-03   -0.30819E-04 10335   0.202E-01    0.344E-02
DAV:  20    -0.103755154113E+04   -0.43766E-04   -0.60089E-04 12285   0.146E-01
   1 F= -.10375515E+04 E0= -.10375515E+04  d E =-.962776E-87  mag=    12.0001
the core state eigenenergies are
  73-  1s -35915.7046  2s  -5655.7973  2p  -5079.4325  3s  -1181.6842  3p   -995.0350
       3d   -721.4003  4s   -222.0721  4p   -161.8027  4d    -73.5107

       N       E                     dE             d eps       ncg     rms          rms(c)
DAV:  30    -0.105050159930E+04   -0.34847E-03   -0.50244E-03 20790   0.322E-01    0.197E-01
DAV:  31    -0.105050158246E+04    0.16837E-04   -0.15039E-04  8160   0.112E-01
   1 F= -.10505016E+04 E0= -.10505016E+04  d E =-.986383E-45  mag=    12.0000
```

VASP's list of core levels for the supercell without the hole has it at -721.4003 eV. So the hole adds (-1050.502) − (-1037.552) + (-721.400) + 0.750 = -733.601 eV to the level's depth.

A hole in Cs2's 3d shell, on a 2×2×2 mesh, with a net moment of 12 μB before it. The net moment is held, since making a hole flips no spin. The settings with the hole are below, and then the last cycles without it and with it.

```
ENCUT = 450
LREAL = Auto
NBANDS = 386
ISMEAR = 0
SIGMA = 0.03
ISPIN = 2
LDAU = True
LDAUL = -1 -1 2 -1 -1 -1
LDAUU = 0.0 0.0 2.6 0.0 0.0 0.0
METAGGA = R2SCAN
ICORELEVEL = 2
CLNT = 5
CLN = 3
CLL = 2
CLZ = 1
NELECT = 732.0
NUPDOWN = 12

       N       E                     dE             d eps       ncg     rms          rms(c)
DAV:  20    -0.103754646232E+04    0.23570E-03   -0.64543E-04 13230   0.327E-01    0.291E-02
DAV:  21    -0.103754640820E+04    0.54125E-04   -0.30544E-04  9735   0.187E-01
   1 F= -.10375464E+04 E0= -.10375464E+04  d E =-.141234E-78  mag=    12.0004
the core state eigenenergies are
  73-  1s -35915.8592  2s  -5655.9497  2p  -5079.5853  3s  -1181.8331  3p   -995.1840
       3d   -721.5496  4s   -222.2151  4p   -161.9451  4d    -73.6516

       N       E                     dE             d eps       ncg     rms          rms(c)
DAV:  15    -0.105035033055E+04    0.75321E-04   -0.19716E-03 16710   0.325E-01    0.157E-01
DAV:  16    -0.105035033903E+04   -0.84865E-05   -0.53870E-04 11490   0.144E-01
   1 F= -.10503503E+04 E0= -.10503503E+04  d E =-.287195E-17  mag=    12.0000
```

VASP's list of core levels for the supercell without the hole has it at -721.5496 eV. So the hole adds (-1050.350) − (-1037.546) + (-721.550) + 0.750 = -733.604 eV to the level's depth.

A hole in Cs3's 3d shell, on a 2×2×2 mesh, with a net moment of 12 μB before it. The net moment is held, since making a hole flips no spin. The settings with the hole are below, and then the last cycles without it and with it.

```
ENCUT = 450
LREAL = Auto
NBANDS = 386
ISMEAR = 0
SIGMA = 0.03
ISPIN = 2
LDAU = True
LDAUL = -1 -1 2 -1 -1 -1
LDAUU = 0.0 0.0 2.6 0.0 0.0 0.0
METAGGA = R2SCAN
ICORELEVEL = 2
CLNT = 5
CLN = 3
CLL = 2
CLZ = 1
NELECT = 732.0
NUPDOWN = 12

       N       E                     dE             d eps       ncg     rms          rms(c)
DAV:  19    -0.103754687089E+04   -0.13976E-03   -0.16484E-03 19995   0.241E-01    0.625E-02
DAV:  20    -0.103754678840E+04    0.82497E-04   -0.97217E-05  8010   0.142E-01
   1 F= -.10375468E+04 E0= -.10375468E+04  d E =-.185742E-67  mag=    12.0010
the core state eigenenergies are
  73-  1s -35915.7918  2s  -5655.8849  2p  -5079.5201  3s  -1181.7721  3p   -995.1229
       3d   -721.4882  4s   -222.1604  4p   -161.8911  4d    -73.5992

       N       E                     dE             d eps       ncg     rms          rms(c)
DAV:  25    -0.105040516408E+04   -0.11422E-03   -0.20408E-03 17820   0.201E-01    0.769E-02
DAV:  26    -0.105040513853E+04    0.25556E-04   -0.96765E-05  7920   0.165E-01
   1 F= -.10504051E+04 E0= -.10504051E+04  d E =-.235966E-35  mag=    12.0000
```

VASP's list of core levels for the supercell without the hole has it at -721.4882 eV. So the hole adds (-1050.405) − (-1037.547) + (-721.488) + 0.750 = -733.597 eV to the level's depth.

A hole in Cs4's 3d shell, on a 2×2×2 mesh, with a net moment of 12 μB before it. The net moment is held, since making a hole flips no spin. The settings with the hole are below, and then the last cycles without it and with it.

```
ENCUT = 450
LREAL = Auto
NBANDS = 386
ISMEAR = 0
SIGMA = 0.03
ISPIN = 2
LDAU = True
LDAUL = -1 -1 2 -1 -1 -1
LDAUU = 0.0 0.0 2.6 0.0 0.0 0.0
METAGGA = R2SCAN
ICORELEVEL = 2
CLNT = 5
CLN = 3
CLL = 2
CLZ = 1
NELECT = 732.0
NUPDOWN = 12

       N       E                     dE             d eps       ncg     rms          rms(c)
DAV:  17    -0.103755098949E+04   -0.38252E-03   -0.39927E-03 22065   0.412E-01    0.893E-02
DAV:  18    -0.103755101087E+04   -0.21384E-04   -0.68046E-04 14490   0.231E-01
   1 F= -.10375510E+04 E0= -.10375510E+04  d E =-.930502E-79  mag=    12.0020
the core state eigenenergies are
  73-  1s -35915.7135  2s  -5655.8070  2p  -5079.4422  3s  -1181.6946  3p   -995.0455
       3d   -721.4106  4s   -222.0836  4p   -161.8143  4d    -73.5226

       N       E                     dE             d eps       ncg     rms          rms(c)
DAV:  38    -0.105047293398E+04    0.24931E-03   -0.29071E-04  8835   0.219E-01    0.206E-01
DAV:  39    -0.105047289453E+04    0.39448E-04   -0.50365E-04 11235   0.128E-01
   1 F= -.10504729E+04 E0= -.10504729E+04  d E =-.275171E-34  mag=    12.0000
```

VASP's list of core levels for the supercell without the hole has it at -721.4106 eV. So the hole adds (-1050.473) − (-1037.551) + (-721.411) + 0.750 = -733.583 eV to the level's depth.

| Site | Depth (eV) | Hole taken from | What it adds (eV) | Sum (eV) |
| --- | --- | --- | --- | --- |
| F1 | 667.580 | F1 | -844.765 | -177.185 |
| F2 | 667.736 | F2 | -845.021 | -177.284 |
| F3 | 667.201 | F7 | -844.750 | -177.548 |
| F4 | 667.375 | F4 | -845.013 | -177.638 |
| F5 | 667.341 | F4 | -845.013 | -177.672 |
| F6 | 667.391 | F6 | -844.470 | -177.080 |
| F7 | 667.185 | F7 | -844.750 | -177.565 |
| Mg1 | 44.618 | Mg1 | -36.010 | 8.608 |
| Ni1 | 854.690 | Ni1 | -1419.940 | -565.250 |
| Zn1 | 1018.396 | Zn1 | -1331.799 | -313.403 |
| Cs1 | 720.901 | Cs1 | -733.601 | -12.700 |
| Cs2 | 721.051 | Cs2 | -733.604 | -12.553 |
| Cs3 | 720.993 | Cs3 | -733.597 | -12.604 |
| Cs4 | 720.927 | Cs4 | -733.583 | -12.655 |

### CsZnF3, a competing phase

Within 0.02 Å its space group is R-3m, and its cell of 15 atoms has these vectors in Å, which fix x, y and z: a₁ = (-6.1361, 0.0000, 0.0000); a₂ = (3.0680, -5.3140, 0.0000); a₃ = (3.0680, 1.7713, 7.4404). Each atom's number in VASP's tables for this cell (a supercell has its own), its site and its fractional coordinates are:

(This output is printed above, under “Field gradients and hyperfine fields at the nuclei of Cs3MgZnNiF9, polymorph F1”.)

(This table is printed above, under “Field gradients and hyperfine fields at the nuclei of Cs3MgZnNiF9, polymorph F1”.)

The ground state in r²SCAN, on a 5×5×3 mesh, where the highest filled level is at 0.1832 and the lowest empty one at 5.6551 eV. Its core levels, by atom, are:

```
       N       E                     dE             d eps       ncg     rms          rms(c)
DAV:  10    -0.176617344851E+03    0.77027E-06   -0.84451E-06  3312   0.342E-02
   1 F= -.17661734E+03 E0= -.17661734E+03  d E =-.255841E-28

the core state eigenenergies are
   1-  1s   -666.9516
   2-  1s   -666.9516
   3-  1s   -666.9516
   4-  1s   -666.5731
   5-  1s   -666.5731
   6-  1s   -666.5731
   7-  1s   -666.5731
   8-  1s   -666.5731
   9-  1s   -666.5731
  10-  1s  -9580.3694  2s  -1170.4253  2p  -1017.3369  3s   -129.7190  3p    -83.1441
  11-  1s  -9580.6865  2s  -1170.7124  2p  -1017.6269  3s   -129.9884  3p    -83.4112
  12-  1s  -9580.6865  2s  -1170.7124  2p  -1017.6269  3s   -129.9884  3p    -83.4112
  13-  1s -35914.4639  2s  -5654.5549  2p  -5078.1904  3s  -1180.4388  3p   -993.7897
       3d   -720.1552  4s   -220.8216  4p   -160.5517  4d    -72.2585
  14-  1s -35914.6138  2s  -5654.7032  2p  -5078.3389  3s  -1180.5847  3p   -993.9356
       3d   -720.3014  4s   -220.9635  4p   -160.6932  4d    -72.3989
  15-  1s -35914.6138  2s  -5654.7032  2p  -5078.3389  3s  -1180.5847  3p   -993.9356
       3d   -720.3014  4s   -220.9635  4p   -160.6932  4d    -72.3989
```

The ground state in LAK, on a 5×5×3 mesh, where the highest filled level is at 0.2329 and the lowest empty one at 5.8209 eV. Its core levels, by atom, are:

```
       N       E                     dE             d eps       ncg     rms          rms(c)
DAV:  13     0.930284878420E+02   -0.19752E-05   -0.38283E-06  2872   0.230E-02
   1 F= 0.93028488E+02 E0= 0.93028488E+02  d E =-.133362E-24

the core state eigenenergies are
   1-  1s   -667.8297
   2-  1s   -667.8297
   3-  1s   -667.8297
   4-  1s   -667.4466
   5-  1s   -667.4466
   6-  1s   -667.4466
   7-  1s   -667.4466
   8-  1s   -667.4466
   9-  1s   -667.4466
  10-  1s  -9592.1471  2s  -1176.0267  2p  -1023.6540  3s   -132.3573  3p    -85.4143
  11-  1s  -9592.4829  2s  -1176.3312  2p  -1023.9619  3s   -132.6144  3p    -85.6676
  12-  1s  -9592.4829  2s  -1176.3312  2p  -1023.9619  3s   -132.6144  3p    -85.6676
  13-  1s -35940.1287  2s  -5669.1538  2p  -5094.0061  3s  -1186.2828  3p   -999.8483
       3d   -727.0511  4s   -223.8575  4p   -163.4712  4d    -74.6984
  14-  1s -35940.2896  2s  -5669.3129  2p  -5094.1654  3s  -1186.4393  3p  -1000.0049
       3d   -727.2079  4s   -224.0096  4p   -163.6229  4d    -74.8490
  15-  1s -35940.2896  2s  -5669.3129  2p  -5094.1654  3s  -1186.4393  3p  -1000.0049
       3d   -727.2079  4s   -224.0096  4p   -163.6229  4d    -74.8490
```

A level's depth is the highest filled level less its own energy:

| Site | Shell | Depth in r²SCAN (eV) | Depth in LAK (eV) |
| --- | --- | --- | --- |
| F1 | 1s | 667.135 | 668.063 |
| F2 | 1s | 666.756 | 667.680 |
| Zn1 | 2p | 1017.520 | 1023.887 |
| Zn2 | 2p | 1017.810 | 1024.195 |
| Cs1 | 3d | 720.338 | 727.284 |
| Cs2 | 3d | 720.485 | 727.441 |

Its holes are made in a supercell of 60 atoms, in which a hole's images lie at least 10.3 Å away. The electron leaves the cell, whose charge a uniform background cancels.

The charge's images are screened by the electrons' permittivity, which r²SCAN gives, for independent particles and at zero frequency, as:

```
  frequency dependent      REAL DIELECTRIC FUNCTION (independent particle, no local field effects) density-density
     E(ev)        X           Y           Z          XY          YZ          ZX
  --------------------------------------------------------------------------------------------------------------
    0.000000    2.488773    2.488773    2.503234   -0.000000   -0.000000    0.000000
```

With it, Ewald's sum for a point charge in this supercell gives 0.837 eV, which the images have taken off the hole's energy and is added back.

A hole in F1's 1s shell, on a 2×2×2 mesh. The settings with the hole are below, and then the last cycles without it and with it.

```
ENCUT = 450
LREAL = Auto
NBANDS = 261
ISMEAR = 0
SIGMA = 0.03
METAGGA = R2SCAN
ICORELEVEL = 2
CLNT = 1
CLN = 1
CLL = 0
CLZ = 1
NELECT = 504.0

       N       E                     dE             d eps       ncg     rms          rms(c)
DAV:   8    -0.685645249313E+03   -0.12504E-03   -0.65544E-05  1920   0.535E-02    0.314E-02
DAV:   9    -0.685645276195E+03   -0.26882E-04   -0.12974E-04  2130   0.525E-02
   1 F= -.68564528E+03 E0= -.68564528E+03  d E =-.117248E-23
the core state eigenenergies are
   1-  1s   -668.9293

       N       E                     dE             d eps       ncg     rms          rms(c)
DAV:  13    -0.862605139843E+03   -0.70257E-04   -0.23868E-03  4740   0.206E-01    0.649E-02
DAV:  14    -0.862605134169E+03    0.56745E-05   -0.41461E-04  3930   0.103E-01
   1 F= -.86260513E+03 E0= -.86260513E+03  d E =-.216635E-29
```

VASP's list of core levels for the supercell without the hole has it at -668.9293 eV. So the hole adds (-862.605) − (-685.645) + (-668.929) + 0.837 = -845.052 eV to the level's depth.

A hole in F2's 1s shell, on a 2×2×2 mesh. The settings with the hole are below, and then the last cycles without it and with it.

```
ENCUT = 450
LREAL = Auto
NBANDS = 261
ISMEAR = 0
SIGMA = 0.03
METAGGA = R2SCAN
ICORELEVEL = 2
CLNT = 1
CLN = 1
CLL = 0
CLZ = 1
NELECT = 504.0

       N       E                     dE             d eps       ncg     rms          rms(c)
DAV:   8    -0.685652212116E+03   -0.13445E-03   -0.68779E-05  1890   0.569E-02    0.307E-02
DAV:   9    -0.685652239271E+03   -0.27155E-04   -0.10221E-04  1890   0.479E-02
   1 F= -.68565224E+03 E0= -.68565224E+03  d E =-.860902E-29
the core state eigenenergies are
   1-  1s   -668.5490

       N       E                     dE             d eps       ncg     rms          rms(c)
DAV:  14    -0.863023741510E+03   -0.60899E-04   -0.88907E-04  4050   0.108E-01    0.573E-02
DAV:  15    -0.863023715727E+03    0.25784E-04   -0.83232E-05  2070   0.647E-02
   1 F= -.86302372E+03 E0= -.86302372E+03  d E =-.807628E-19
```

VASP's list of core levels for the supercell without the hole has it at -668.5490 eV. So the hole adds (-863.024) − (-685.652) + (-668.549) + 0.837 = -845.083 eV to the level's depth.

A hole in Zn1's 2p shell, on a 2×2×2 mesh. The settings with the hole are below, and then the last cycles without it and with it.

```
ENCUT = 450
LREAL = Auto
NBANDS = 261
ISMEAR = 0
SIGMA = 0.03
METAGGA = R2SCAN
ICORELEVEL = 2
CLNT = 2
CLN = 2
CLL = 1
CLZ = 1
NELECT = 504.0

       N       E                     dE             d eps       ncg     rms          rms(c)
DAV:   8    -0.685715583425E+03   -0.10777E-03   -0.15659E-04  2184   0.656E-02    0.480E-02
DAV:   9    -0.685715636353E+03   -0.52928E-04   -0.14688E-04  1974   0.587E-02
   1 F= -.68571564E+03 E0= -.68571564E+03  d E =-.114466E-25
the core state eigenenergies are
  37-  1s  -9582.0937  2s  -1172.1429  2p  -1019.0564  3s   -131.4004  3p    -84.8246

       N       E                     dE             d eps       ncg     rms          rms(c)
DAV:  15    -0.999355448929E+03   -0.39986E-04   -0.91130E-04  4512   0.136E-01    0.564E-02
DAV:  16    -0.999355444142E+03    0.47871E-05   -0.31472E-04  3392   0.153E-01
   1 F= -.99935544E+03 E0= -.99935544E+03  d E =-.944139E-17
```

VASP's list of core levels for the supercell without the hole has it at -1019.0564 eV. So the hole adds (-999.355) − (-685.716) + (-1019.056) + 0.837 = -1331.859 eV to the level's depth.

A hole in Zn2's 2p shell, on a 2×2×2 mesh. The settings with the hole are below, and then the last cycles without it and with it.

```
ENCUT = 450
LREAL = Auto
NBANDS = 261
ISMEAR = 0
SIGMA = 0.03
METAGGA = R2SCAN
ICORELEVEL = 2
CLNT = 2
CLN = 2
CLL = 1
CLZ = 1
NELECT = 504.0

       N       E                     dE             d eps       ncg     rms          rms(c)
DAV:   9    -0.685711251953E+03   -0.78385E-04   -0.39525E-04  3336   0.754E-02    0.114E-02
DAV:  10    -0.685711219721E+03    0.32233E-04   -0.43863E-05  1636   0.409E-02
   1 F= -.68571122E+03 E0= -.68571122E+03  d E =-.707098E-25
the core state eigenenergies are
  37-  1s  -9582.3963  2s  -1172.4154  2p  -1019.3317  3s   -131.6563  3p    -85.0783

       N       E                     dE             d eps       ncg     rms          rms(c)
DAV:  15    -0.999093198445E+03   -0.12419E-04   -0.20792E-03  4728   0.214E-01    0.563E-02
DAV:  16    -0.999093211894E+03   -0.13449E-04   -0.31873E-04  3008   0.113E-01
   1 F= -.99909321E+03 E0= -.99909321E+03  d E =-.348543E-22
```

VASP's list of core levels for the supercell without the hole has it at -1019.3317 eV. So the hole adds (-999.093) − (-685.711) + (-1019.332) + 0.837 = -1331.876 eV to the level's depth.

A hole in Cs1's 3d shell, on a 2×2×2 mesh. The settings with the hole are below, and then the last cycles without it and with it.

```
ENCUT = 450
LREAL = Auto
NBANDS = 261
ISMEAR = 0
SIGMA = 0.03
METAGGA = R2SCAN
ICORELEVEL = 2
CLNT = 3
CLN = 3
CLL = 2
CLZ = 1
NELECT = 504.0

       N       E                     dE             d eps       ncg     rms          rms(c)
DAV:   8    -0.687367020655E+03   -0.77483E-04   -0.14151E-04  2032   0.889E-02    0.593E-02
DAV:   9    -0.687367042751E+03   -0.22096E-04   -0.34299E-04  2920   0.670E-02
   1 F= -.68736704E+03 E0= -.68736704E+03  d E =-.183805E-25
the core state eigenenergies are
  49-  1s -35916.0983  2s  -5656.1892  2p  -5079.8247  3s  -1182.0730  3p   -995.4238
       3d   -721.7894  4s   -222.4555  4p   -162.1856  4d    -73.8923

       N       E                     dE             d eps       ncg     rms          rms(c)
DAV:  31    -0.700032965256E+03   -0.13244E-03   -0.81302E-04  3416   0.109E-01    0.391E-01
DAV:  32    -0.700032926545E+03    0.38711E-04   -0.75607E-05  1848   0.898E-02
   1 F= -.70003293E+03 E0= -.70003293E+03  d E =-.940189E-15
```

VASP's list of core levels for the supercell without the hole has it at -721.7894 eV. So the hole adds (-700.033) − (-687.367) + (-721.789) + 0.837 = -733.618 eV to the level's depth.

A hole in Cs2's 3d shell, on a 2×2×2 mesh. The settings with the hole are below, and then the last cycles without it and with it.

```
ENCUT = 450
LREAL = Auto
NBANDS = 261
ISMEAR = 0
SIGMA = 0.03
METAGGA = R2SCAN
ICORELEVEL = 2
CLNT = 3
CLN = 3
CLL = 2
CLZ = 1
NELECT = 504.0

       N       E                     dE             d eps       ncg     rms          rms(c)
DAV:   8    -0.687366442038E+03   -0.80344E-04   -0.16690E-04  2040   0.117E-01    0.693E-02
DAV:   9    -0.687366487758E+03   -0.45720E-04   -0.38682E-04  2840   0.637E-02
   1 F= -.68736649E+03 E0= -.68736649E+03  d E =-.259603E-26
the core state eigenenergies are
  49-  1s -35916.2520  2s  -5656.3412  2p  -5079.9770  3s  -1182.2225  3p   -995.5734
       3d   -721.9392  4s   -222.6010  4p   -162.3307  4d    -74.0363

       N       E                     dE             d eps       ncg     rms          rms(c)
DAV:  49    -0.699889405176E+03   -0.43650E-04   -0.15744E-03  3144   0.988E-02    0.554E-01
DAV:  50    -0.699889414042E+03   -0.88654E-05   -0.14297E-05  1611   0.141E-02
   1 F= -.69988941E+03 E0= -.69988941E+03  d E =-.171702E-13
```

VASP's list of core levels for the supercell without the hole has it at -721.9392 eV. So the hole adds (-699.889) − (-687.366) + (-721.939) + 0.837 = -733.625 eV to the level's depth.

| Site | Depth (eV) | Hole taken from | What it adds (eV) | Sum (eV) |
| --- | --- | --- | --- | --- |
| F1 | 667.135 | F1 | -845.052 | -177.917 |
| F2 | 666.756 | F2 | -845.083 | -178.327 |
| Zn1 | 1017.520 | Zn1 | -1331.859 | -314.339 |
| Zn2 | 1017.810 | Zn2 | -1331.876 | -314.066 |
| Cs1 | 720.338 | Cs1 | -733.618 | -13.280 |
| Cs2 | 720.485 | Cs2 | -733.625 | -13.140 |

### CsNiF3, a competing phase

Within 0.02 Å its space group is R-3m, and its cell of 15 atoms has these vectors in Å, which fix x, y and z: a₁ = (-3.0468, 5.2772, 0.0000); a₂ = (3.0468, 5.2772, 0.0000); a₃ = (-3.0468, -1.7591, -7.3739). Each atom's number in VASP's tables for this cell (a supercell has its own), its site and its fractional coordinates are:

(This output is printed above, under “Field gradients and hyperfine fields at the nuclei of Cs3MgZnNiF9, polymorph F1”.)

(This table is printed above, under “Field gradients and hyperfine fields at the nuclei of Cs3MgZnNiF9, polymorph F1”.)

The ground state in r²SCAN+U, on a 5×5×3 mesh, where the highest filled level is at 1.0077 and the lowest empty one at 5.8782 eV. Its core levels, by atom, are:

```
       N       E                     dE             d eps       ncg     rms          rms(c)
DAV:  18    -0.183286706329E+03    0.48894E-06   -0.20469E-05  9584   0.625E-02
   1 F= -.18328671E+03 E0= -.18328671E+03  d E =-.461219E-37  mag=     6.0000

the core state eigenenergies are
   1-  1s   -666.5486
   2-  1s   -666.5486
   3-  1s   -666.5486
   4-  1s   -666.5085
   5-  1s   -666.5085
   6-  1s   -666.5085
   7-  1s   -666.5085
   8-  1s   -666.5085
   9-  1s   -666.5085
  10-  1s  -8260.2262  2s   -989.8603  2p   -853.8313
  11-  1s  -8260.5009  2s   -990.1097  2p   -854.0829
  12-  1s  -8260.5009  2s   -990.1097  2p   -854.0829
  13-  1s -35914.1534  2s  -5654.2455  2p  -5077.8809  3s  -1180.1314  3p   -993.4822
       3d   -719.8476  4s   -220.5175  4p   -160.2479  4d    -71.9554
  14-  1s -35914.3528  2s  -5654.4435  2p  -5078.0791  3s  -1180.3272  3p   -993.6781
       3d   -720.0437  4s   -220.7097  4p   -160.4398  4d    -72.1464
  15-  1s -35914.3528  2s  -5654.4435  2p  -5078.0791  3s  -1180.3272  3p   -993.6781
       3d   -720.0437  4s   -220.7097  4p   -160.4398  4d    -72.1464
```

The ground state in LAK+U, on a 5×5×3 mesh, where the highest filled level is at 1.0887 and the lowest empty one at 6.3948 eV. Its core levels, by atom, are:

```
       N       E                     dE             d eps       ncg     rms          rms(c)
DAV:  21     0.766492507162E+02    0.25025E-05   -0.12495E-06  6536   0.403E-02
   1 F= 0.76649251E+02 E0= 0.76649251E+02  d E =-.166083E-40  mag=     6.0000

the core state eigenenergies are
   1-  1s   -667.4027
   2-  1s   -667.4027
   3-  1s   -667.4027
   4-  1s   -667.3515
   5-  1s   -667.3515
   6-  1s   -667.3515
   7-  1s   -667.3515
   8-  1s   -667.3515
   9-  1s   -667.3515
  10-  1s  -8271.2449  2s   -995.0601  2p   -859.7035
  11-  1s  -8271.4970  2s   -995.2980  2p   -859.9417
  12-  1s  -8271.4970  2s   -995.2980  2p   -859.9417
  13-  1s -35939.8098  2s  -5668.8361  2p  -5093.6883  3s  -1185.9672  3p   -999.5328
       3d   -726.7353  4s   -223.5454  4p   -163.1594  4d    -74.3875
  14-  1s -35940.0180  2s  -5669.0427  2p  -5093.8950  3s  -1186.1713  3p   -999.7368
       3d   -726.9397  4s   -223.7453  4p   -163.3589  4d    -74.5859
  15-  1s -35940.0180  2s  -5669.0427  2p  -5093.8950  3s  -1186.1713  3p   -999.7368
       3d   -726.9397  4s   -223.7453  4p   -163.3589  4d    -74.5859
```

A level's depth is the highest filled level less its own energy:

| Site | Shell | Depth in r²SCAN (eV) | Depth in LAK (eV) |
| --- | --- | --- | --- |
| F1 | 1s | 667.556 | 668.491 |
| F2 | 1s | 667.516 | 668.440 |
| Ni1 | 2p | 854.839 | 860.792 |
| Ni2 | 2p | 855.091 | 861.030 |
| Cs1 | 3d | 720.855 | 727.824 |
| Cs2 | 3d | 721.051 | 728.028 |

Its holes are made in a supercell of 60 atoms, in which a hole's images lie at least 10.2 Å away. The electron leaves the cell, whose charge a uniform background cancels.

The charge's images are screened by the electrons' permittivity, which r²SCAN gives, for independent particles and at zero frequency, as:

```
  frequency dependent      REAL DIELECTRIC FUNCTION (independent particle, no local field effects) density-density
     E(ev)        X           Y           Z          XY          YZ          ZX
  --------------------------------------------------------------------------------------------------------------
    0.000000    2.524459    2.524459    2.565856   -0.000000    0.000000   -0.000000
```

With it, Ewald's sum for a point charge in this supercell gives 0.829 eV, which the images have taken off the hole's energy and is added back.

A hole in F2's 1s shell, on a 2×2×2 mesh, with a net moment of 24 μB before it. The net moment is held, since making a hole flips no spin. The settings with the hole are below, and then the last cycles without it and with it.

```
ENCUT = 450
LREAL = Auto
NBANDS = 309
ISMEAR = 0
SIGMA = 0.03
ISPIN = 2
LDAU = True
LDAUL = -1 -1 2 -1
LDAUU = 0.0 0.0 2.6 0.0
METAGGA = R2SCAN
ICORELEVEL = 2
CLNT = 1
CLN = 1
CLL = 0
CLZ = 1
NELECT = 576.0
NUPDOWN = 24

       N       E                     dE             d eps       ncg     rms          rms(c)
DAV:  16    -0.712497513397E+03   -0.32322E-03   -0.18227E-03 12705   0.542E-01    0.513E-02
DAV:  17    -0.712497573016E+03   -0.59619E-04   -0.49665E-04  7935   0.202E-01
   1 F= -.71249757E+03 E0= -.71249757E+03  d E =-.188725E-20  mag=    24.0002
the core state eigenenergies are
   1-  1s   -667.9310

       N       E                     dE             d eps       ncg     rms          rms(c)
DAV:  12    -0.890425435612E+03    0.13068E-03   -0.27101E-03 12210   0.350E-01    0.800E-02
DAV:  13    -0.890425397042E+03    0.38570E-04   -0.43527E-04  7695   0.222E-01
   1 F= -.89042540E+03 E0= -.89042540E+03  d E =-.625915E-22  mag=    24.0000
```

VASP's list of core levels for the supercell without the hole has it at -667.9310 eV. So the hole adds (-890.425) − (-712.498) + (-667.931) + 0.829 = -845.030 eV to the level's depth.

A hole in Ni1's 2p shell, on a 2×2×2 mesh, with a net moment of 24 μB before it. The atom's own moment goes from 1.75 to 0.95 μB. The net moment is held, since making a hole flips no spin. The hole pulls an empty level down to the valence top or below it, and the gap, which is negative if an empty level of one spin lies under a filled one of the other, goes from 4.84 to 0.04 eV. Electrons flow into that level, and the charge may spread. The settings with the hole are below, and then the last cycles without it and with it.

```
ENCUT = 450
LREAL = Auto
NBANDS = 309
ISMEAR = 0
SIGMA = 0.1
ISPIN = 2
LDAU = True
LDAUL = -1 2 2 -1
LDAUU = 0.0 2.6 2.6 0.0
METAGGA = R2SCAN
ICORELEVEL = 2
CLNT = 2
CLN = 2
CLL = 1
CLZ = 1
NELECT = 576.0
NUPDOWN = 24

       N       E                     dE             d eps       ncg     rms          rms(c)
DAV:  17    -0.712520855280E+03   -0.10918E-03   -0.98574E-04 10275   0.250E-01    0.341E-02
DAV:  18    -0.712520851712E+03    0.35680E-05   -0.54297E-05  4920   0.137E-01
   1 F= -.71252085E+03 E0= -.71252085E+03  d E =-.294664E-15  mag=    23.9999
the core state eigenenergies are
  37-  1s  -8261.3229  2s   -990.9821  2p   -854.9489

       N       E                     dE             d eps       ncg     rms          rms(c)
DAV:  45    -0.127845939797E+04    0.21195E-03   -0.37076E-04  6405   0.327E-01    0.179E-01
DAV:  46    -0.127845945683E+04   -0.58861E-04   -0.19195E-04  5325   0.296E-01
   1 F= -.12784595E+04 E0= -.12784179E+04  d E =-.830537E-01  mag=    24.0000
```

VASP's list of core levels for the supercell without the hole has it at -854.9489 eV. So the hole adds (-1278.418) − (-712.521) + (-854.949) + 0.829 = -1420.017 eV to the level's depth.

A hole in Ni2's 2p shell, on a 2×2×2 mesh, with a net moment of 24 μB before it. The atom's own moment goes from 1.77 to 0.95 μB. The net moment is held, since making a hole flips no spin. The hole pulls an empty level down to the valence top or below it, and the gap, which is negative if an empty level of one spin lies under a filled one of the other, goes from 4.84 to 0.08 eV. Electrons flow into that level, and the charge may spread. The settings with the hole are below, and then the last cycles without it and with it.

```
ENCUT = 450
LREAL = Auto
NBANDS = 309
ISMEAR = 0
SIGMA = 0.1
ISPIN = 2
LDAU = True
LDAUL = -1 2 2 -1
LDAUU = 0.0 2.6 2.6 0.0
METAGGA = R2SCAN
ICORELEVEL = 2
CLNT = 2
CLN = 2
CLL = 1
CLZ = 1
NELECT = 576.0
NUPDOWN = 24

       N       E                     dE             d eps       ncg     rms          rms(c)
DAV:  17    -0.712520819782E+03   -0.12180E-03   -0.93177E-04  9765   0.246E-01    0.345E-02
DAV:  18    -0.712520822906E+03   -0.31235E-05   -0.68301E-05  4920   0.154E-01
   1 F= -.71252082E+03 E0= -.71252082E+03  d E =-.280588E-15  mag=    23.9999
the core state eigenenergies are
  37-  1s  -8261.5876  2s   -991.2215  2p   -855.1904

       N       E                     dE             d eps       ncg     rms          rms(c)
DAV:  30    -0.127829033726E+04    0.77751E-04   -0.81069E-05  4365   0.257E-01    0.200E-01
DAV:  31    -0.127829034462E+04   -0.73554E-05   -0.94065E-05  4650   0.232E-01
   1 F= -.12782903E+04 E0= -.12782421E+04  d E =-.965551E-01  mag=    24.0000
```

VASP's list of core levels for the supercell without the hole has it at -855.1904 eV. So the hole adds (-1278.242) − (-712.521) + (-855.190) + 0.829 = -1420.083 eV to the level's depth.

A hole in Cs1's 3d shell, on a 2×2×2 mesh, with a net moment of 24 μB before it. The net moment is held, since making a hole flips no spin. The settings with the hole are below, and then the last cycles without it and with it.

```
ENCUT = 450
LREAL = Auto
NBANDS = 309
ISMEAR = 0
SIGMA = 0.03
ISPIN = 2
LDAU = True
LDAUL = -1 2 -1 -1
LDAUU = 0.0 2.6 0.0 0.0
METAGGA = R2SCAN
ICORELEVEL = 2
CLNT = 3
CLN = 3
CLL = 2
CLZ = 1
NELECT = 576.0
NUPDOWN = 24

       N       E                     dE             d eps       ncg     rms          rms(c)
DAV:  17    -0.714211338289E+03   -0.11829E-03   -0.54263E-04  8790   0.249E-01    0.586E-02
DAV:  18    -0.714211332586E+03    0.57038E-05   -0.56850E-05  4935   0.167E-01
   1 F= -.71421133E+03 E0= -.71421133E+03  d E =-.215818E-19  mag=    23.9998
the core state eigenenergies are
  49-  1s -35915.2293  2s  -5655.3216  2p  -5078.9570  3s  -1181.2078  3p   -994.5586
       3d   -720.9239  4s   -221.5943  4p   -161.3248  4d    -73.0325

       N       E                     dE             d eps       ncg     rms          rms(c)
DAV:  26    -0.727756755335E+03   -0.68547E-04   -0.13832E-04  5175   0.238E-01    0.134E-01
DAV:  27    -0.727756781704E+03   -0.26368E-04   -0.40609E-05  4395   0.129E-01
   1 F= -.72775678E+03 E0= -.72775678E+03  d E =-.185031E-24  mag=    24.0000
```

VASP's list of core levels for the supercell without the hole has it at -720.9239 eV. So the hole adds (-727.757) − (-714.211) + (-720.924) + 0.829 = -733.640 eV to the level's depth.

A hole in Cs2's 3d shell, on a 2×2×2 mesh, with a net moment of 24 μB before it. The net moment is held, since making a hole flips no spin. The settings with the hole are below, and then the last cycles without it and with it.

```
ENCUT = 450
LREAL = Auto
NBANDS = 309
ISMEAR = 0
SIGMA = 0.03
ISPIN = 2
LDAU = True
LDAUL = -1 2 -1 -1
LDAUU = 0.0 2.6 0.0 0.0
METAGGA = R2SCAN
ICORELEVEL = 2
CLNT = 3
CLN = 3
CLL = 2
CLZ = 1
NELECT = 576.0
NUPDOWN = 24

       N       E                     dE             d eps       ncg     rms          rms(c)
DAV:  17    -0.714210953954E+03   -0.95075E-04   -0.48122E-04  8295   0.239E-01    0.520E-02
DAV:  18    -0.714210949390E+03    0.45649E-05   -0.10278E-04  5010   0.211E-01
   1 F= -.71421095E+03 E0= -.71421095E+03  d E =-.155783E-30  mag=    24.0000
the core state eigenenergies are
  49-  1s -35915.4294  2s  -5655.5205  2p  -5079.1560  3s  -1181.4047  3p   -994.7556
       3d   -721.1211  4s   -221.7881  4p   -161.5183  4d    -73.2252

       N       E                     dE             d eps       ncg     rms          rms(c)
DAV:  26    -0.727561392529E+03   -0.12554E-03   -0.48250E-04  5970   0.171E-01    0.110E-01
DAV:  27    -0.727561415338E+03   -0.22809E-04   -0.85764E-05  4500   0.182E-01
   1 F= -.72756142E+03 E0= -.72756142E+03  d E =-.222185E-25  mag=    24.0000
```

VASP's list of core levels for the supercell without the hole has it at -721.1211 eV. So the hole adds (-727.561) − (-714.211) + (-721.121) + 0.829 = -733.643 eV to the level's depth.

| Site | Depth (eV) | Hole taken from | What it adds (eV) | Sum (eV) |
| --- | --- | --- | --- | --- |
| F1 | 667.556 | F2 | -845.030 | -177.474 |
| F2 | 667.516 | F2 | -845.030 | -177.514 |
| Ni1 | 854.839 | Ni1 | -1420.017 | -565.178 |
| Ni2 | 855.091 | Ni2 | -1420.083 | -564.992 |
| Cs1 | 720.855 | Cs1 | -733.640 | -12.785 |
| Cs2 | 721.051 | Cs2 | -733.643 | -12.591 |

### Cs7Mg6F19, a competing phase

Within 0.02 Å its space group is C2/m, and its cell of 32 atoms has these vectors in Å, which fix x, y and z: a₁ = (0.0000, -6.0894, 0.0000); a₂ = (-7.5170, 3.0447, 0.0125); a₃ = (2.0607, 0.0000, -11.6300). Each atom's number in VASP's tables for this cell (a supercell has its own), its site and its fractional coordinates are:

(This output is printed above, under “Field gradients and hyperfine fields at the nuclei of Cs3MgZnNiF9, polymorph F1”.)

(This table is printed above, under “Field gradients and hyperfine fields at the nuclei of Cs3MgZnNiF9, polymorph F1”.)

The ground state in r²SCAN, on a 4×3×2 mesh, where the highest filled level is at -0.7054 and the lowest empty one at 7.0414 eV. Its core levels, by atom, are:

```
       N       E                     dE             d eps       ncg     rms          rms(c)
DAV:  10    -0.382402703110E+03    0.29419E-05   -0.63673E-06  2984   0.183E-02
   1 F= -.38240270E+03 E0= -.38240270E+03  d E =-.261603E-13

the core state eigenenergies are
   1-  1s   -666.5981
   2-  1s   -666.8670
   3-  1s   -666.5981
   4-  1s   -666.8670
   5-  1s   -666.8805
   6-  1s   -666.5804
   7-  1s   -666.5661
   8-  1s   -666.5805
   9-  1s   -666.5660
  10-  1s   -666.5982
  11-  1s   -666.5660
  12-  1s   -666.5982
  13-  1s   -666.8670
  14-  1s   -666.0714
  15-  1s   -666.0715
  16-  1s   -666.5860
  17-  1s   -666.5661
  18-  1s   -666.8670
  19-  1s   -666.5861
  20-  1s  -1273.7234  2s    -77.9845  2p    -44.1093
  21-  1s  -1273.0900  2s    -77.5356  2p    -43.6621
  22-  1s  -1273.7235  2s    -77.9846  2p    -44.1093
  23-  1s  -1273.4013  2s    -77.7074  2p    -43.8327
  24-  1s  -1273.4014  2s    -77.7075  2p    -43.8328
  25-  1s  -1273.0900  2s    -77.5356  2p    -43.6619
  26-  1s -35915.1401  2s  -5655.2272  2p  -5078.8633  3s  -1181.1050  3p   -994.4559
       3d   -720.8221  4s   -221.4774  4p   -161.2065  4d    -72.9106
  27-  1s -35914.8931  2s  -5654.9840  2p  -5078.6195  3s  -1180.8683  3p   -994.2191
       3d   -720.5846  4s   -221.2517  4p   -160.9819  4d    -72.6887
  28-  1s -35914.8931  2s  -5654.9840  2p  -5078.6196  3s  -1180.8683  3p   -994.2191
       3d   -720.5847  4s   -221.2517  4p   -160.9819  4d    -72.6887
  29-  1s -35915.1402  2s  -5655.2273  2p  -5078.8633  3s  -1181.1050  3p   -994.4560
       3d   -720.8221  4s   -221.4775  4p   -161.2066  4d    -72.9107
  30-  1s -35915.0726  2s  -5655.1627  2p  -5078.7983  3s  -1181.0465  3p   -994.3974
       3d   -720.7629  4s   -221.4295  4p   -161.1596  4d    -72.8663
  31-  1s -35915.0726  2s  -5655.1627  2p  -5078.7983  3s  -1181.0465  3p   -994.3974
       3d   -720.7629  4s   -221.4295  4p   -161.1596  4d    -72.8663
  32-  1s -35914.7692  2s  -5654.8618  2p  -5078.4971  3s  -1180.7485  3p   -994.0993
       3d   -720.4646  4s   -221.1361  4p   -160.8667  4d    -72.5746
```

The ground state in LAK, on a 4×3×2 mesh, where the highest filled level is at -0.6776 and the lowest empty one at 6.9435 eV. Its core levels, by atom, are:

```
       N       E                     dE             d eps       ncg     rms          rms(c)
DAV:  10     0.100082716149E+03    0.29586E-06   -0.30482E-05  4128   0.273E-02
   1 F= 0.10008272E+03 E0= 0.10008272E+03  d E =-.119942E-22

the core state eigenenergies are
   1-  1s   -667.5436
   2-  1s   -667.8259
   3-  1s   -667.5436
   4-  1s   -667.8259
   5-  1s   -667.8387
   6-  1s   -667.5239
   7-  1s   -667.5094
   8-  1s   -667.5240
   9-  1s   -667.5093
  10-  1s   -667.5436
  11-  1s   -667.5093
  12-  1s   -667.5436
  13-  1s   -667.8259
  14-  1s   -667.0230
  15-  1s   -667.0231
  16-  1s   -667.5442
  17-  1s   -667.5094
  18-  1s   -667.8259
  19-  1s   -667.5442
  20-  1s  -1275.5231  2s    -79.6950  2p    -45.3839
  21-  1s  -1274.9400  2s    -79.2733  2p    -44.9673
  22-  1s  -1275.5232  2s    -79.6951  2p    -45.3840
  23-  1s  -1275.2039  2s    -79.4157  2p    -45.1059
  24-  1s  -1275.2040  2s    -79.4158  2p    -45.1060
  25-  1s  -1274.9400  2s    -79.2732  2p    -44.9672
  26-  1s -35940.8357  2s  -5669.8559  2p  -5094.7089  3s  -1186.9775  3p  -1000.5431
       3d   -727.7467  4s   -224.5397  4p   -164.1522  4d    -75.3764
  27-  1s -35940.5840  2s  -5669.6090  2p  -5094.4613  3s  -1186.7384  3p  -1000.3039
       3d   -727.5067  4s   -224.3136  4p   -163.9273  4d    -75.1546
  28-  1s -35940.5840  2s  -5669.6091  2p  -5094.4613  3s  -1186.7384  3p  -1000.3039
       3d   -727.5067  4s   -224.3136  4p   -163.9274  4d    -75.1546
  29-  1s -35940.8358  2s  -5669.8560  2p  -5094.7090  3s  -1186.9776  3p  -1000.5432
       3d   -727.7467  4s   -224.5398  4p   -164.1523  4d    -75.3765
  30-  1s -35940.7590  2s  -5669.7833  2p  -5094.6356  3s  -1186.9122  3p  -1000.4778
       3d   -727.6805  4s   -224.4870  4p   -164.1007  4d    -75.3277
  31-  1s -35940.7590  2s  -5669.7833  2p  -5094.6356  3s  -1186.9122  3p  -1000.4778
       3d   -727.6805  4s   -224.4870  4p   -164.1007  4d    -75.3277
  32-  1s -35940.4579  2s  -5669.4846  2p  -5094.3366  3s  -1186.6164  3p  -1000.1819
       3d   -727.3844  4s   -224.1959  4p   -163.8100  4d    -75.0383
```

A level's depth is the highest filled level less its own energy:

| Site | Shell | Depth in r²SCAN (eV) | Depth in LAK (eV) |
| --- | --- | --- | --- |
| F1 | 1s | 665.893 | 666.866 |
| F2 | 1s | 666.162 | 667.148 |
| F3 | 1s | 666.175 | 667.161 |
| F4 | 1s | 665.875 | 666.846 |
| F5 | 1s | 665.861 | 666.832 |
| F6 | 1s | 665.366 | 666.345 |
| F7 | 1s | 665.881 | 666.867 |
| Mg1 | 2p | 43.404 | 44.706 |
| Mg2 | 2p | 42.957 | 44.290 |
| Mg3 | 2p | 43.127 | 44.428 |
| Cs1 | 3d | 720.117 | 727.069 |
| Cs2 | 3d | 719.879 | 726.829 |
| Cs3 | 3d | 720.057 | 727.003 |
| Cs4 | 3d | 719.759 | 726.707 |

Its holes are made in a supercell of 96 atoms, in which a hole's images lie at least 11.8 Å away. The electron leaves the cell, whose charge a uniform background cancels.

The charge's images are screened by the electrons' permittivity, which r²SCAN gives, for independent particles and at zero frequency, as:

```
  frequency dependent      REAL DIELECTRIC FUNCTION (independent particle, no local field effects) density-density
     E(ev)        X           Y           Z          XY          YZ          ZX
  --------------------------------------------------------------------------------------------------------------
    0.000000    2.281857    2.293196    2.290999    0.000000   -0.000000    0.003292
```

With it, Ewald's sum for a point charge in this supercell gives 0.771 eV, which the images have taken off the hole's energy and is added back.

A hole in F3's 1s shell, on a 2×2×2 mesh. The settings with the hole are below, and then the last cycles without it and with it.

```
ENCUT = 450
LREAL = Auto
NBANDS = 327
ISMEAR = 0
SIGMA = 0.03
METAGGA = R2SCAN
ICORELEVEL = 2
CLNT = 1
CLN = 1
CLL = 0
CLZ = 1
NELECT = 624.0

       N       E                     dE             d eps       ncg     rms          rms(c)
DAV:   6    -0.111120586187E+04   -0.50141E-03   -0.38795E-03  6030   0.128E-01    0.724E-02
DAV:   7    -0.111120594273E+04   -0.80863E-04   -0.34720E-04  5955   0.569E-02
   1 F= -.11112059E+04 E0= -.11112059E+04  d E =-.309920E-15
the core state eigenenergies are
   1-  1s   -668.3277

       N       E                     dE             d eps       ncg     rms          rms(c)
DAV:  13    -0.128807630196E+04    0.18723E-03   -0.84765E-04  5445   0.879E-02    0.565E-02
DAV:  14    -0.128807628494E+04    0.17014E-04   -0.20339E-04  3645   0.421E-02
   1 F= -.12880763E+04 E0= -.12880763E+04  d E =-.105315E-12
```

VASP's list of core levels for the supercell without the hole has it at -668.3277 eV. So the hole adds (-1288.076) − (-1111.206) + (-668.328) + 0.771 = -844.427 eV to the level's depth.

A hole in F6's 1s shell, on a 2×2×2 mesh. The settings with the hole are below, and then the last cycles without it and with it.

```
ENCUT = 450
LREAL = Auto
NBANDS = 327
ISMEAR = 0
SIGMA = 0.03
METAGGA = R2SCAN
ICORELEVEL = 2
CLNT = 1
CLN = 1
CLL = 0
CLZ = 1
NELECT = 624.0

       N       E                     dE             d eps       ncg     rms          rms(c)
DAV:   6    -0.111120586262E+04   -0.81570E-04   -0.14728E-03  5430   0.883E-02    0.557E-02
DAV:   7    -0.111120587501E+04   -0.12393E-04   -0.59956E-04  5790   0.836E-02
   1 F= -.11112059E+04 E0= -.11112059E+04  d E =-.120812E-17
the core state eigenenergies are
   1-  1s   -667.5132

       N       E                     dE             d eps       ncg     rms          rms(c)
DAV:  13    -0.128904091703E+04    0.23893E-03   -0.81709E-04  5595   0.854E-02    0.531E-02
DAV:  14    -0.128904089703E+04    0.19999E-04   -0.23013E-04  3675   0.401E-02
   1 F= -.12890409E+04 E0= -.12890409E+04  d E =-.544905E-24
```

VASP's list of core levels for the supercell without the hole has it at -667.5132 eV. So the hole adds (-1289.041) − (-1111.206) + (-667.513) + 0.771 = -844.577 eV to the level's depth.

A hole in F7's 1s shell, on a 2×2×2 mesh. The settings with the hole are below, and then the last cycles without it and with it.

```
ENCUT = 450
LREAL = Auto
NBANDS = 327
ISMEAR = 0
SIGMA = 0.03
METAGGA = R2SCAN
ICORELEVEL = 2
CLNT = 1
CLN = 1
CLL = 0
CLZ = 1
NELECT = 624.0

       N       E                     dE             d eps       ncg     rms          rms(c)
DAV:   6    -0.111120901645E+04   -0.56712E-03   -0.40235E-03  6090   0.129E-01    0.818E-02
DAV:   7    -0.111120908517E+04   -0.68718E-04   -0.49030E-04  6555   0.775E-02
   1 F= -.11112091E+04 E0= -.11112091E+04  d E =-.466783E-16
the core state eigenenergies are
   1-  1s   -668.0456

       N       E                     dE             d eps       ncg     rms          rms(c)
DAV:  13    -0.128836640161E+04   -0.15525E-03   -0.27778E-03  5730   0.153E-01    0.774E-02
DAV:  14    -0.128836638287E+04    0.18733E-04   -0.37109E-04  4245   0.555E-02
   1 F= -.12883664E+04 E0= -.12883664E+04  d E =-.126911E-11
```

VASP's list of core levels for the supercell without the hole has it at -668.0456 eV. So the hole adds (-1288.366) − (-1111.209) + (-668.046) + 0.771 = -844.432 eV to the level's depth.

A hole in Mg1's 2p shell, on a 2×2×2 mesh. The settings with the hole are below, and then the last cycles without it and with it.

```
ENCUT = 450
LREAL = Auto
NBANDS = 327
ISMEAR = 0
SIGMA = 0.03
METAGGA = R2SCAN
ICORELEVEL = 2
CLNT = 2
CLN = 2
CLL = 1
CLZ = 1
NELECT = 624.0

       N       E                     dE             d eps       ncg     rms          rms(c)
DAV:   6    -0.111124888087E+04   -0.65971E-03   -0.42216E-03  6360   0.119E-01    0.896E-02
DAV:   7    -0.111124889731E+04   -0.16445E-04   -0.20689E-04  3735   0.334E-02
   1 F= -.11112489E+04 E0= -.11112489E+04  d E =-.245578E-15
the core state eigenenergies are
  58-  1s  -1274.8890  2s    -79.1524  2p    -45.2772

       N       E                     dE             d eps       ncg     rms          rms(c)
DAV:  14    -0.110261057383E+04    0.78404E-03   -0.11077E-02  5865   0.174E-01    0.617E-02
DAV:  15    -0.110261052261E+04    0.51220E-04   -0.46195E-04  4470   0.479E-02
   1 F= -.11026105E+04 E0= -.11026105E+04  d E =-.233841E-12
```

VASP's list of core levels for the supercell without the hole has it at -45.2772 eV. So the hole adds (-1102.611) − (-1111.249) + (-45.277) + 0.771 = -35.868 eV to the level's depth.

A hole in Mg2's 2p shell, on a 2×2×2 mesh. The settings with the hole are below, and then the last cycles without it and with it.

```
ENCUT = 450
LREAL = Auto
NBANDS = 327
ISMEAR = 0
SIGMA = 0.03
METAGGA = R2SCAN
ICORELEVEL = 2
CLNT = 2
CLN = 2
CLL = 1
CLZ = 1
NELECT = 624.0

       N       E                     dE             d eps       ncg     rms          rms(c)
DAV:   6    -0.111125275728E+04   -0.66974E-03   -0.43174E-03  6405   0.120E-01    0.901E-02
DAV:   7    -0.111125276878E+04   -0.11500E-04   -0.19663E-04  3645   0.320E-02
   1 F= -.11112528E+04 E0= -.11112528E+04  d E =-.223704E-15
the core state eigenenergies are
  58-  1s  -1274.2696  2s    -78.7184  2p    -44.8448

       N       E                     dE             d eps       ncg     rms          rms(c)
DAV:  24    -0.110316860554E+04    0.97288E-03   -0.25083E-02  4575   0.175E-01    0.481E-02
DAV:  25    -0.110316861981E+04   -0.14269E-04   -0.85618E-05  3690   0.107E-02
   1 F= -.11031686E+04 E0= -.11031686E+04  d E =-.561576E-27
```

VASP's list of core levels for the supercell without the hole has it at -44.8448 eV. So the hole adds (-1103.169) − (-1111.253) + (-44.845) + 0.771 = -35.990 eV to the level's depth.

A hole in Mg3's 2p shell, on a 2×2×2 mesh. The settings with the hole are below, and then the last cycles without it and with it.

```
ENCUT = 450
LREAL = Auto
NBANDS = 327
ISMEAR = 0
SIGMA = 0.03
METAGGA = R2SCAN
ICORELEVEL = 2
CLNT = 2
CLN = 2
CLL = 1
CLZ = 1
NELECT = 624.0

       N       E                     dE             d eps       ncg     rms          rms(c)
DAV:   6    -0.111124974793E+04   -0.65000E-03   -0.42114E-03  6270   0.119E-01    0.894E-02
DAV:   7    -0.111124976589E+04   -0.17960E-04   -0.21151E-04  3735   0.336E-02
   1 F= -.11112498E+04 E0= -.11112498E+04  d E =-.217141E-15
the core state eigenenergies are
  58-  1s  -1274.5683  2s    -78.8771  2p    -45.0024

       N       E                     dE             d eps       ncg     rms          rms(c)
DAV:  37    -0.110292127653E+04    0.73640E-03   -0.33627E-03  4140   0.677E-02    0.242E-02
DAV:  38    -0.110292118443E+04    0.92096E-04   -0.25938E-04  3840   0.187E-02
   1 F= -.11029212E+04 E0= -.11029212E+04  d E =-.216567E-20
```

VASP's list of core levels for the supercell without the hole has it at -45.0024 eV. So the hole adds (-1102.921) − (-1111.250) + (-45.002) + 0.771 = -35.903 eV to the level's depth.

A hole in Cs1's 3d shell, on a 2×2×2 mesh. The settings with the hole are below, and then the last cycles without it and with it.

```
ENCUT = 450
LREAL = Auto
NBANDS = 327
ISMEAR = 0
SIGMA = 0.03
METAGGA = R2SCAN
ICORELEVEL = 2
CLNT = 3
CLN = 3
CLL = 2
CLZ = 1
NELECT = 624.0

       N       E                     dE             d eps       ncg     rms          rms(c)
DAV:   7    -0.111292326455E+04   -0.11849E-04   -0.13964E-03  5055   0.112E-01    0.493E-02
DAV:   8    -0.111292327388E+04   -0.93358E-05   -0.15841E-04  3105   0.428E-02
   1 F= -.11129233E+04 E0= -.11129233E+04  d E =-.666460E-16
the core state eigenenergies are
  76-  1s -35916.2555  2s  -5656.3420  2p  -5079.9781  3s  -1182.2189  3p   -995.5698
       3d   -721.9360  4s   -222.5899  4p   -162.3188  4d    -74.0226

       N       E                     dE             d eps       ncg     rms          rms(c)
DAV:  19    -0.112524478926E+04    0.50236E-03   -0.21431E-03  5520   0.125E-01    0.147E-01
DAV:  20    -0.112524479259E+04   -0.33286E-05   -0.24664E-04  4155   0.361E-02
   1 F= -.11252448E+04 E0= -.11252448E+04  d E =-.403531E-28
```

VASP's list of core levels for the supercell without the hole has it at -721.9360 eV. So the hole adds (-1125.245) − (-1112.923) + (-721.936) + 0.771 = -733.487 eV to the level's depth.

A hole in Cs2's 3d shell, on a 2×2×2 mesh. The settings with the hole are below, and then the last cycles without it and with it.

```
ENCUT = 450
LREAL = Auto
NBANDS = 327
ISMEAR = 0
SIGMA = 0.03
METAGGA = R2SCAN
ICORELEVEL = 2
CLNT = 3
CLN = 3
CLL = 2
CLZ = 1
NELECT = 624.0

       N       E                     dE             d eps       ncg     rms          rms(c)
DAV:   7    -0.111292526373E+04    0.15814E-03   -0.22926E-03  5820   0.201E-01    0.586E-02
DAV:   8    -0.111292527659E+04   -0.12866E-04   -0.69273E-04  5595   0.633E-02
   1 F= -.11129253E+04 E0= -.11129253E+04  d E =-.184050E-17
the core state eigenenergies are
  76-  1s -35916.0050  2s  -5656.0958  2p  -5079.7313  3s  -1181.9798  3p   -995.3307
       3d   -721.6962  4s   -222.3630  4p   -162.0931  4d    -73.7999

       N       E                     dE             d eps       ncg     rms          rms(c)
DAV:  20    -0.112551661160E+04    0.11744E-03   -0.96143E-04  5355   0.118E-01    0.919E-02
DAV:  21    -0.112551661977E+04   -0.81766E-05   -0.37002E-04  4350   0.422E-02
   1 F= -.11255166E+04 E0= -.11255166E+04  d E =-.899721E-18
```

VASP's list of core levels for the supercell without the hole has it at -721.6962 eV. So the hole adds (-1125.517) − (-1112.925) + (-721.696) + 0.771 = -733.517 eV to the level's depth.

A hole in Cs3's 3d shell, on a 2×2×2 mesh. The settings with the hole are below, and then the last cycles without it and with it.

```
ENCUT = 450
LREAL = Auto
NBANDS = 327
ISMEAR = 0
SIGMA = 0.03
METAGGA = R2SCAN
ICORELEVEL = 2
CLNT = 3
CLN = 3
CLL = 2
CLZ = 1
NELECT = 624.0

       N       E                     dE             d eps       ncg     rms          rms(c)
DAV:   6    -0.111292598992E+04    0.24507E-03   -0.23790E-03  6135   0.127E-01    0.593E-02
DAV:   7    -0.111292603219E+04   -0.42271E-04   -0.91360E-04  5550   0.889E-02
   1 F= -.11129260E+04 E0= -.11129260E+04  d E =-.641050E-17
the core state eigenenergies are
  76-  1s -35916.1923  2s  -5656.2814  2p  -5079.9172  3s  -1182.1638  3p   -995.5147
       3d   -721.8804  4s   -222.5445  4p   -162.2744  4d    -73.9805

       N       E                     dE             d eps       ncg     rms          rms(c)
DAV:  22    -0.112534584062E+04   -0.97225E-04   -0.12581E-03  5520   0.722E-02    0.637E-02
DAV:  23    -0.112534583408E+04    0.65446E-05   -0.19181E-05  3015   0.102E-02
   1 F= -.11253458E+04 E0= -.11253458E+04  d E =-.211179E-19
```

VASP's list of core levels for the supercell without the hole has it at -721.8804 eV. So the hole adds (-1125.346) − (-1112.926) + (-721.880) + 0.771 = -733.529 eV to the level's depth.

A hole in Cs4's 3d shell, on a 2×2×2 mesh. The settings with the hole are below, and then the last cycles without it and with it.

```
ENCUT = 450
LREAL = Auto
NBANDS = 327
ISMEAR = 0
SIGMA = 0.03
METAGGA = R2SCAN
ICORELEVEL = 2
CLNT = 3
CLN = 3
CLL = 2
CLZ = 1
NELECT = 624.0

       N       E                     dE             d eps       ncg     rms          rms(c)
DAV:   6    -0.111292565377E+04   -0.17757E-04   -0.26367E-03  6300   0.117E-01    0.625E-02
DAV:   7    -0.111292557137E+04    0.82407E-04   -0.80196E-04  5385   0.112E-01
   1 F= -.11129256E+04 E0= -.11129256E+04  d E =-.890256E-18
the core state eigenenergies are
  76-  1s -35915.8786  2s  -5655.9704  2p  -5079.6058  3s  -1181.8560  3p   -995.2069
       3d   -721.5722  4s   -222.2419  4p   -161.9723  4d    -73.6798

       N       E                     dE             d eps       ncg     rms          rms(c)
DAV:  23    -0.112562439676E+04    0.16426E-03   -0.57291E-04  5115   0.461E-02    0.702E-02
DAV:  24    -0.112562438954E+04    0.72215E-05   -0.10383E-04  3120   0.284E-02
   1 F= -.11256244E+04 E0= -.11256244E+04  d E =-.410770E-22
```

VASP's list of core levels for the supercell without the hole has it at -721.5722 eV. So the hole adds (-1125.624) − (-1112.926) + (-721.572) + 0.771 = -733.500 eV to the level's depth.

| Site | Depth (eV) | Hole taken from | What it adds (eV) | Sum (eV) |
| --- | --- | --- | --- | --- |
| F1 | 665.893 | F7 | -844.432 | -178.539 |
| F2 | 666.162 | F3 | -844.427 | -178.266 |
| F3 | 666.175 | F3 | -844.427 | -178.252 |
| F4 | 665.875 | F7 | -844.432 | -178.557 |
| F5 | 665.861 | F7 | -844.432 | -178.571 |
| F6 | 665.366 | F6 | -844.577 | -179.211 |
| F7 | 665.881 | F7 | -844.432 | -178.551 |
| Mg1 | 43.404 | Mg1 | -35.868 | 7.536 |
| Mg2 | 42.957 | Mg2 | -35.990 | 6.967 |
| Mg3 | 43.127 | Mg3 | -35.903 | 7.224 |
| Cs1 | 720.117 | Cs1 | -733.487 | -13.370 |
| Cs2 | 719.879 | Cs2 | -733.517 | -13.637 |
| Cs3 | 720.057 | Cs3 | -733.529 | -13.472 |
| Cs4 | 719.759 | Cs4 | -733.500 | -13.741 |

### MgF2, a competing phase

Within 0.02 Å its space group is P42/mnm, and its cell of 6 atoms has these vectors in Å, which fix x, y and z: a₁ = (0.0000, 0.0000, 3.0290); a₂ = (4.5949, 0.0000, 0.0000); a₃ = (0.0000, 4.5949, 0.0000). Each atom's number in VASP's tables for this cell (a supercell has its own), its site and its fractional coordinates are:

```
  1 F1    0.00000 0.69724 0.69724
  2 F1    0.50000 0.80276 0.19724
  3 F1    0.00000 0.30276 0.30276
  4 F1    0.50000 0.19724 0.80276
  5 Mg1   0.50000 0.50000 0.50000
  6 Mg1   0.00000 0.00000 0.00000
```

| Site | Atoms in the cell | Neighbours (within 1.2 times either atom's nearest, as they are or scaled by covalent radii, with no atom but hydrogen between; a cation among anions lists only those) |
| --- | --- | --- |
| F1 | 4 | 3 Mg at 1.97–1.98 Å |
| Mg1 | 2 | 6 F at 1.97–1.98 Å |

The ground state in r²SCAN, on a 8×5×5 mesh, where the highest filled level is at -1.1610 and the lowest empty one at 6.9944 eV. Its core levels, by atom, are:

```
       N       E                     dE             d eps       ncg     rms          rms(c)
DAV:   7    -0.438985328919E+02   -0.67871E-07   -0.57461E-07  1392   0.167E-02
   1 F= -.43898533E+02 E0= -.43898533E+02  d E =-.673378E-15

the core state eigenenergies are
   1-  1s   -667.2567
   2-  1s   -667.2567
   3-  1s   -667.2567
   4-  1s   -667.2567
   5-  1s  -1273.6078  2s    -77.9178  2p    -44.0431
   6-  1s  -1273.6078  2s    -77.9178  2p    -44.0431
```

The ground state in LAK, on a 8×5×5 mesh, where the highest filled level is at -1.1509 and the lowest empty one at 6.8907 eV. Its core levels, by atom, are:

```
       N       E                     dE             d eps       ncg     rms          rms(c)
DAV:   8    -0.308488379782E+02   -0.14637E-06   -0.10541E-06  1360   0.855E-03
   1 F= -.30848838E+02 E0= -.30848838E+02  d E =-.769018E-29

the core state eigenenergies are
   1-  1s   -668.2293
   2-  1s   -668.2293
   3-  1s   -668.2293
   4-  1s   -668.2293
   5-  1s  -1275.3953  2s    -79.6105  2p    -45.3012
   6-  1s  -1275.3953  2s    -79.6105  2p    -45.3012
```

A level's depth is the highest filled level less its own energy:

| Site | Shell | Depth in r²SCAN (eV) | Depth in LAK (eV) |
| --- | --- | --- | --- |
| F1 | 1s | 666.096 | 667.078 |
| Mg1 | 2p | 42.882 | 44.150 |

Its holes are made in a supercell of 48 atoms, in which a hole's images lie at least 8.9 Å away. The electron leaves the cell, whose charge a uniform background cancels.

The charge's images are screened by the electrons' permittivity, which r²SCAN gives, for independent particles and at zero frequency, as:

```
  frequency dependent      REAL DIELECTRIC FUNCTION (independent particle, no local field effects) density-density
     E(ev)        X           Y           Z          XY          YZ          ZX
  --------------------------------------------------------------------------------------------------------------
    0.000000    1.876635    1.876635    1.914060    0.000000    0.000000    0.000000
```

With it, Ewald's sum for a point charge in this supercell gives 1.376 eV, which the images have taken off the hole's energy and is added back.

A hole in F1's 1s shell, on a 3×3×3 mesh. The settings with the hole are below, and then the last cycles without it and with it.

```
ENCUT = 450
LREAL = Auto
NBANDS = 136
ISMEAR = 0
SIGMA = 0.03
METAGGA = R2SCAN
ICORELEVEL = 2
CLNT = 1
CLN = 1
CLL = 0
CLZ = 1
NELECT = 256.0

       N       E                     dE             d eps       ncg     rms          rms(c)
DAV:   6    -0.350858137773E+03   -0.58147E-04   -0.24821E-04  2184   0.795E-02    0.254E-02
DAV:   7    -0.350858169560E+03   -0.31787E-04   -0.37945E-05  1280   0.500E-02
   1 F= -.35085817E+03 E0= -.35085817E+03  d E =-.615831E-19
the core state eigenenergies are
   1-  1s   -668.1040

       N       E                     dE             d eps       ncg     rms          rms(c)
DAV:  12    -0.527900729284E+03    0.62770E-04   -0.38198E-04  2192   0.992E-02    0.551E-02
DAV:  13    -0.527900688323E+03    0.40962E-04   -0.24647E-04  2064   0.847E-02
   1 F= -.52790069E+03 E0= -.52790069E+03  d E =-.160890E-35
```

VASP's list of core levels for the supercell without the hole has it at -668.1040 eV. So the hole adds (-527.901) − (-350.858) + (-668.104) + 1.376 = -843.770 eV to the level's depth.

A hole in Mg1's 2p shell, on a 3×3×3 mesh. The settings with the hole are below, and then the last cycles without it and with it.

```
ENCUT = 450
LREAL = Auto
NBANDS = 136
ISMEAR = 0
SIGMA = 0.03
METAGGA = R2SCAN
ICORELEVEL = 2
CLNT = 2
CLN = 2
CLL = 1
CLZ = 1
NELECT = 256.0

       N       E                     dE             d eps       ncg     rms          rms(c)
DAV:   6    -0.350903155496E+03   -0.51321E-04   -0.38792E-04  2464   0.630E-02    0.154E-02
DAV:   7    -0.350903174816E+03   -0.19320E-04   -0.31203E-05  1272   0.204E-02
   1 F= -.35090317E+03 E0= -.35090317E+03  d E =-.699222E-15
the core state eigenenergies are
  33-  1s  -1274.1852  2s    -78.4979  2p    -44.6231

       N       E                     dE             d eps       ncg     rms          rms(c)
DAV:  24    -0.343193474236E+03    0.21257E-03   -0.73388E-04  1744   0.572E-02    0.747E-03
DAV:  25    -0.343193514699E+03   -0.40463E-04   -0.50942E-05  1400   0.154E-02
   1 F= -.34319351E+03 E0= -.34319351E+03  d E =-.406435E-17
```

VASP's list of core levels for the supercell without the hole has it at -44.6231 eV. So the hole adds (-343.194) − (-350.903) + (-44.623) + 1.376 = -35.537 eV to the level's depth.

| Site | Depth (eV) | Hole taken from | What it adds (eV) | Sum (eV) |
| --- | --- | --- | --- | --- |
| F1 | 666.096 | F1 | -843.770 | -177.674 |
| Mg1 | 42.882 | Mg1 | -35.537 | 7.345 |

### Shifts

The mean of F's sums in CsZnF3, weighted by atoms, is -178.190 eV. So F1's line lies at -177.185 − (-178.190) = +1.01 eV from it. The column without the hole is the same difference of the depths alone, and the error bar is how much that changes in LAK.

| Element | Reference | Mean of its sums (eV) |
| --- | --- | --- |
| F | CsZnF3 | -178.190 |
| Mg | Cs7Mg6F19 | 7.242 |
| Ni | CsNiF3 | -565.054 |
| Zn | CsZnF3 | -314.157 |
| Cs | CsZnF3 | -13.187 |

| Line | Phase | Site | Atoms | Reference | Shift (eV) | That shell's level, without the hole (eV) | Own hole |
| --- | --- | --- | --- | --- | --- | --- | --- |
| F 1s | F1-8 | F1 | 4 | CsZnF3 | +1.01 ± 0.03 | +0.70 | yes |
| F 1s | F1-8 | F2 | 1 | CsZnF3 | +0.91 ± 0.01 | +0.85 | yes |
| F 1s | F1-8 | F3 | 4 | CsZnF3 | +0.64 ± 0.02 | +0.32 | no |
| F 1s | F1-8 | F4 | 2 | CsZnF3 | +0.55 ± <0.01 | +0.49 | yes |
| F 1s | F1-8 | F5 | 4 | CsZnF3 | +0.52 ± <0.01 | +0.46 | no |
| F 1s | F1-8 | F6 | 1 | CsZnF3 | +1.11 ± 0.05 | +0.51 | yes |
| F 1s | F1-8 | F7 | 2 | CsZnF3 | +0.63 ± 0.02 | +0.30 | yes |
| F 1s | CsZnF3 | F1 | 3 | CsZnF3 | +0.27 ± <0.01 | +0.25 | yes |
| F 1s | CsZnF3 | F2 | 6 | CsZnF3 | -0.14 ± <0.01 | -0.13 | yes |
| F 1s | CsNiF3 | F1 | 3 | CsZnF3 | +0.72 ± 0.01 | +0.67 | no |
| F 1s | CsNiF3 | F2 | 6 | CsZnF3 | +0.68 ± <0.01 | +0.63 | yes |
| F 1s | Cs7Mg6F19 | F1 | 4 | CsZnF3 | -0.35 ± 0.05 | -0.99 | no |
| F 1s | Cs7Mg6F19 | F2 | 4 | CsZnF3 | -0.08 ± 0.06 | -0.72 | no |
| F 1s | Cs7Mg6F19 | F3 | 1 | CsZnF3 | -0.06 ± 0.06 | -0.71 | yes |
| F 1s | Cs7Mg6F19 | F4 | 2 | CsZnF3 | -0.37 ± 0.05 | -1.01 | no |
| F 1s | Cs7Mg6F19 | F5 | 4 | CsZnF3 | -0.38 ± 0.05 | -1.02 | no |
| F 1s | Cs7Mg6F19 | F6 | 2 | CsZnF3 | -1.02 ± 0.05 | -1.52 | yes |
| F 1s | Cs7Mg6F19 | F7 | 2 | CsZnF3 | -0.36 ± 0.06 | -1.00 | yes |
| F 1s | MgF2 | F1 | 4 | CsZnF3 | +0.52 ± 0.06 | -0.79 | yes |
| Mg 2p | F1-8 | Mg1 | 2 | Cs7Mg6F19 | +1.37 ± 0.02 | +1.46 | yes |
| Mg 2p | Cs7Mg6F19 | Mg1 | 2 | Cs7Mg6F19 | +0.29 ± 0.01 | +0.24 | yes |
| Mg 2p | Cs7Mg6F19 | Mg2 | 2 | Cs7Mg6F19 | -0.28 ± 0.02 | -0.21 | yes |
| Mg 2p | Cs7Mg6F19 | Mg3 | 2 | Cs7Mg6F19 | -0.02 ± 0.01 | -0.04 | yes |
| Mg 2p | MgF2 | Mg1 | 2 | Cs7Mg6F19 | +0.10 ± 0.04 | -0.28 | yes |
| Ni 2p | F1-8 | Ni1 | 2 | CsNiF3 | -0.20 ± 0.08 | -0.32 | yes |
| Ni 2p | CsNiF3 | Ni1 | 1 | CsNiF3 | -0.12 ± 0.01 | -0.17 | yes |
| Ni 2p | CsNiF3 | Ni2 | 2 | CsNiF3 | +0.06 ± <0.01 | +0.08 | yes |
| Zn 2p | F1-8 | Zn1 | 2 | CsZnF3 | +0.75 ± 0.02 | +0.68 | yes |
| Zn 2p | CsZnF3 | Zn1 | 1 | CsZnF3 | -0.18 ± 0.01 | -0.19 | yes |
| Zn 2p | CsZnF3 | Zn2 | 2 | CsZnF3 | +0.09 ± 0.01 | +0.10 | yes |
| Cs 3d | F1-8 | Cs1 | 1 | CsZnF3 | +0.49 ± 0.01 | +0.47 | yes |
| Cs 3d | F1-8 | Cs2 | 2 | CsZnF3 | +0.63 ± 0.01 | +0.62 | yes |
| Cs 3d | F1-8 | Cs3 | 2 | CsZnF3 | +0.58 ± 0.01 | +0.56 | yes |
| Cs 3d | F1-8 | Cs4 | 1 | CsZnF3 | +0.53 ± <0.01 | +0.49 | yes |
| Cs 3d | CsZnF3 | Cs1 | 1 | CsZnF3 | -0.09 ± 0.01 | -0.10 | yes |
| Cs 3d | CsZnF3 | Cs2 | 2 | CsZnF3 | +0.05 ± <0.01 | +0.05 | yes |
| Cs 3d | CsNiF3 | Cs1 | 1 | CsZnF3 | +0.40 ± 0.02 | +0.42 | yes |
| Cs 3d | CsNiF3 | Cs2 | 2 | CsZnF3 | +0.60 ± 0.02 | +0.62 | yes |
| Cs 3d | Cs7Mg6F19 | Cs1 | 2 | CsZnF3 | -0.18 ± <0.01 | -0.32 | yes |
| Cs 3d | Cs7Mg6F19 | Cs2 | 2 | CsZnF3 | -0.45 ± <0.01 | -0.56 | yes |
| Cs 3d | Cs7Mg6F19 | Cs3 | 2 | CsZnF3 | -0.29 ± 0.01 | -0.38 | yes |
| Cs 3d | Cs7Mg6F19 | Cs4 | 1 | CsZnF3 | -0.55 ± 0.01 | -0.68 | yes |

Where a hole closes the gap in one of two crystals that are compared, that crystal's correction for images is added to the ± of that line's shifts and spacings, and where it does in both, the difference between their corrections is.

The spacing of two elements' lines needs no valence top, and no correction for images while both holes stay compact, so its change from a competing phase is the surer mark. Its error bar is how much the same change, taken from the depths alone, differs in LAK.

| Lines | Phase | Competing phase | Difference of the mean sums (eV) | The same in the competing phase (eV) | Change (eV) |
| --- | --- | --- | --- | --- | --- |
| Mg 2p − F 1s | F1-8 | Cs7Mg6F19 | 186.074 | 185.790 | +0.28 ± 0.02 |
| Mg 2p − F 1s | F1-8 | MgF2 | 186.074 | 185.019 | +1.05 ± 0.07 |
| Ni 2p − F 1s | F1-8 | CsNiF3 | -387.784 | -387.554 | -0.23 ± 0.10 |
| Zn 2p − F 1s | F1-8 | CsZnF3 | -135.936 | -135.967 | +0.03 ± 0.01 |
| Cs 3d − F 1s | F1-8 | CsZnF3 | 164.855 | 165.004 | -0.15 ± 0.01 |
| Cs 3d − F 1s | F1-8 | CsNiF3 | 164.855 | 164.844 | +0.01 ± 0.03 |
| Cs 3d − F 1s | F1-8 | Cs7Mg6F19 | 164.855 | 165.019 | -0.16 ± 0.04 |
| Cs 3d − Mg 2p | F1-8 | Cs7Mg6F19 | -21.219 | -20.771 | -0.45 ± 0.02 |
| Cs 3d − Ni 2p | F1-8 | CsNiF3 | 552.639 | 552.398 | +0.24 ± 0.09 |
| Cs 3d − Zn 2p | F1-8 | CsZnF3 | 300.791 | 300.970 | -0.18 ± 0.02 |

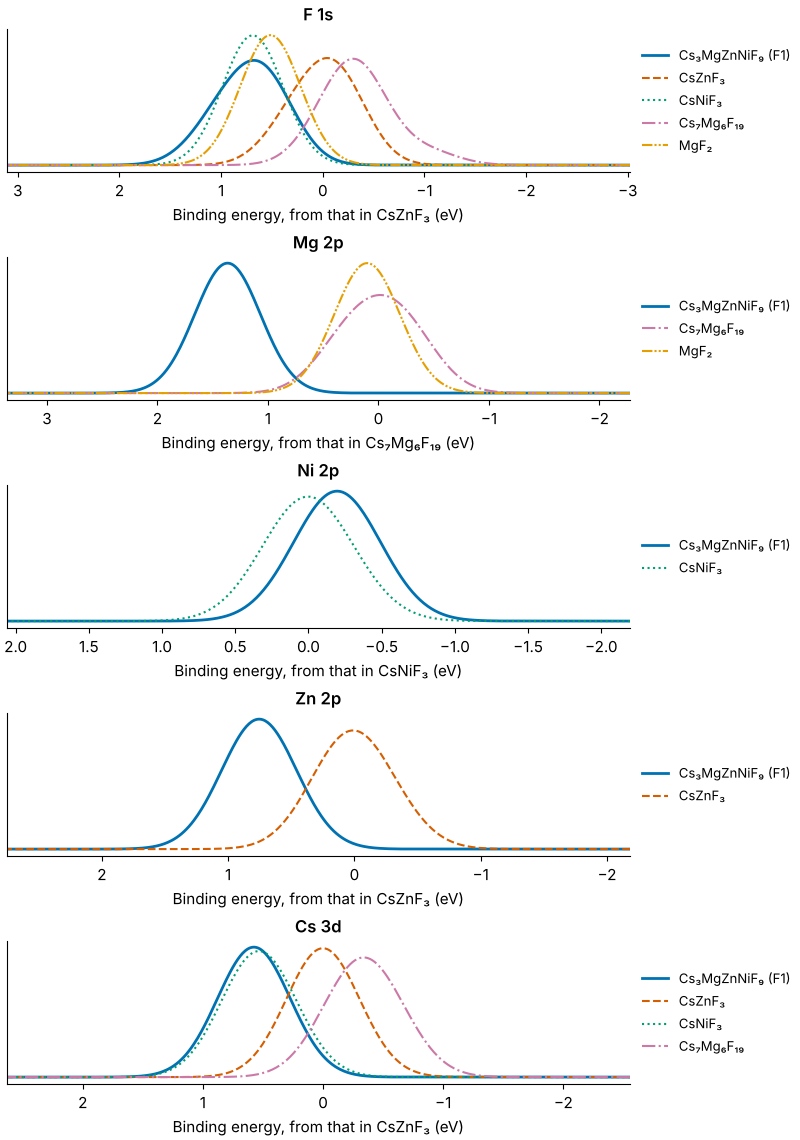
The core-level photoemission lines of Cs3MgZnNiF9 (F1) and of its competing phases, with a core hole, in r²SCAN+U. Each crystal's energies are counted from its own valence top, or Fermi level if it has no gap, so unless both are metals, an offset between two crystals' lines includes the difference between those zeros. Each panel's zero is the mean line of the phase that its axis names. Lines are drawn 0.7 eV wide, without spin–orbit partners or satellites.

### Wall times

Each is the whole time from the start to the converged result. Like runs can differ several times over from one machine to another.

```
VASP, r²SCAN+U, core levels, Cs3MgZnNiF9 (F1-8), 30 atoms, 500 eV, 4×3×3 k-points: 8.4 min on 60 virtual CPU cores (AMD EPYC)
VASP, LAK+U, core levels, Cs3MgZnNiF9 (F1-8), 30 atoms, 500 eV, 4×3×3 k-points: 6.8 min on 60 virtual CPU cores (Intel(R) Xeon(R) Processor)
VASP, r²SCAN+U, permittivity, Cs3MgZnNiF9 (F1-8), 30 atoms, 450 eV, 4×3×2 k-points: 7.8 min on 60 virtual CPU cores (Intel(R) Xeon(R) Processor)
VASP, r²SCAN+U, ground state, a hole in F1's 1s and its K edge, Cs3MgZnNiF9 (F1-8), 90 atoms, 450 eV, 2×2×2 k-points, then 1200 bands on 3×3×2: 51.9 min on 60 virtual CPU cores (Intel(R) Xeon(R) Processor)
VASP, r²SCAN+U, ground state, a hole in F2's 1s and its K edge, Cs3MgZnNiF9 (F1-8), 90 atoms, 450 eV, 2×2×2 k-points, then 1200 bands on 3×3×2: 57.4 min on 60 virtual CPU cores (Intel(R) Xeon(R) Processor)
VASP, r²SCAN+U, ground state, a hole in F4's 1s and its K edge, Cs3MgZnNiF9 (F1-8), 90 atoms, 450 eV, 2×2×2 k-points, then 1200 bands on 3×3×2: 46.2 min on 60 virtual CPU cores (Intel(R) Xeon(R) Processor)
VASP, r²SCAN+U, ground state, a hole in F6's 1s and its K edge, Cs3MgZnNiF9 (F1-8), 90 atoms, 450 eV, 2×2×2 k-points, then 1200 bands on 3×3×2: 90.1 min on 60 virtual CPU cores (AMD EPYC)
VASP, r²SCAN+U, ground state, a hole in F7's 1s and its K edge, Cs3MgZnNiF9 (F1-8), 90 atoms, 450 eV, 2×2×2 k-points, then 1200 bands on 3×3×2: 56.9 min on 60 virtual CPU cores (Intel(R) Xeon(R) Processor)
VASP, r²SCAN+U, ground state and a hole in Mg1's 2p, Cs3MgZnNiF9 (F1-8), 90 atoms, 450 eV, 2×2×2 k-points: 42.4 min on 60 virtual CPU cores (Intel(R) Xeon(R) Processor)
VASP, r²SCAN+U, ground state and a hole in Ni1's 2p, Cs3MgZnNiF9 (F1-8), 90 atoms, 450 eV, 2×2×2 k-points: 24.7 min on 60 virtual CPU cores (Intel(R) Xeon(R) Processor)
VASP, r²SCAN+U, ground state and a hole in Zn1's 2p, Cs3MgZnNiF9 (F1-8), 90 atoms, 450 eV, 2×2×2 k-points: 22.7 min on 60 virtual CPU cores (Intel(R) Xeon(R) Processor)
VASP, r²SCAN+U, ground state and a hole in Cs1's 3d, Cs3MgZnNiF9 (F1-8), 90 atoms, 450 eV, 2×2×2 k-points: 92.9 min on 60 virtual CPU cores (AMD EPYC)
VASP, r²SCAN+U, ground state and a hole in Cs2's 3d, Cs3MgZnNiF9 (F1-8), 90 atoms, 450 eV, 2×2×2 k-points: 50.9 min on 60 virtual CPU cores (AMD EPYC)
VASP, r²SCAN+U, ground state and a hole in Cs3's 3d, Cs3MgZnNiF9 (F1-8), 90 atoms, 450 eV, 2×2×2 k-points: 41.2 min on 60 virtual CPU cores (Intel(R) Xeon(R) Processor)
VASP, r²SCAN+U, ground state and a hole in Cs4's 3d, Cs3MgZnNiF9 (F1-8), 90 atoms, 450 eV, 2×2×2 k-points: 44.8 min on 60 virtual CPU cores (Intel(R) Xeon(R) Processor)
VASP, r²SCAN, core levels, CsZnF3, 15 atoms, 500 eV, 5×5×3 k-points: 2.1 min on 16 virtual CPU cores (Intel(R) Xeon(R) Processor @ 2.80GHz)
VASP, LAK, core levels, CsZnF3, 15 atoms, 500 eV, 5×5×3 k-points: 2.9 min on 16 virtual CPU cores (AMD EPYC)
VASP, r²SCAN, permittivity, CsZnF3, 15 atoms, 450 eV, 5×4×3 k-points: 3.5 min on 16 virtual CPU cores (Intel(R) Xeon(R) Processor @ 2.80GHz)
VASP, r²SCAN, ground state, a hole in F1's 1s and its K edge, CsZnF3, 60 atoms, 450 eV, 2×2×2 k-points, then 840 bands on 3×3×3: 5.1 min on 60 virtual CPU cores (Intel(R) Xeon(R) Processor)
VASP, r²SCAN, ground state, a hole in F2's 1s and its K edge, CsZnF3, 60 atoms, 450 eV, 2×2×2 k-points, then 840 bands on 3×3×3: 4.9 min on 60 virtual CPU cores (Intel(R) Xeon(R) Processor)
VASP, r²SCAN, ground state and a hole in Zn1's 2p, CsZnF3, 60 atoms, 450 eV, 2×2×2 k-points: 10.5 min on 16 virtual CPU cores (AMD EPYC)
VASP, r²SCAN, ground state and a hole in Zn2's 2p, CsZnF3, 60 atoms, 450 eV, 2×2×2 k-points: 17.0 min on 16 virtual CPU cores (Intel(R) Xeon(R) Processor @ 2.80GHz)
VASP, r²SCAN, ground state and a hole in Cs1's 3d, CsZnF3, 60 atoms, 450 eV, 2×2×2 k-points: 14.9 min on 16 virtual CPU cores (AMD EPYC)
VASP, r²SCAN, ground state and a hole in Cs2's 3d, CsZnF3, 60 atoms, 450 eV, 2×2×2 k-points: 36.1 min on 16 virtual CPU cores (Intel(R) Xeon(R) Processor @ 2.80GHz)
VASP, r²SCAN+U, core levels, CsNiF3, 15 atoms, 500 eV, 5×5×3 k-points: 5.1 min on 16 virtual CPU cores (AMD EPYC)
VASP, LAK+U, core levels, CsNiF3, 15 atoms, 500 eV, 5×5×3 k-points: 5.6 min on 16 virtual CPU cores (AMD EPYC)
VASP, r²SCAN+U, permittivity, CsNiF3, 15 atoms, 450 eV, 5×6×4 k-points: 17.8 min on 16 virtual CPU cores (AMD EPYC)
VASP, r²SCAN+U, ground state, a hole in F2's 1s and its K edge, CsNiF3, 60 atoms, 450 eV, 2×2×2 k-points, then 840 bands on 3×3×3: 21.7 min on 60 virtual CPU cores (Intel(R) Xeon(R) Processor)
VASP, r²SCAN+U, ground state and a hole in Ni1's 2p, CsNiF3, 60 atoms, 450 eV, 2×2×2 k-points: 20.7 min on 60 virtual CPU cores (Intel(R) Xeon(R) Processor)
VASP, r²SCAN+U, ground state and a hole in Ni2's 2p, CsNiF3, 60 atoms, 450 eV, 2×2×2 k-points: 21.7 min on 60 virtual CPU cores (AMD EPYC)
VASP, r²SCAN+U, ground state and a hole in Cs1's 3d, CsNiF3, 60 atoms, 450 eV, 2×2×2 k-points: 15.1 min on 60 virtual CPU cores (Intel(R) Xeon(R) Processor)
VASP, r²SCAN+U, ground state and a hole in Cs2's 3d, CsNiF3, 60 atoms, 450 eV, 2×2×2 k-points: 64.8 min on 60 virtual CPU cores (AMD EPYC)
VASP, r²SCAN, core levels, Cs7Mg6F19, 32 atoms, 500 eV, 4×3×2 k-points: 8.6 min on 16 virtual CPU cores (AMD EPYC)
VASP, LAK, core levels, Cs7Mg6F19, 32 atoms, 500 eV, 4×3×2 k-points: 4.6 min on 16 virtual CPU cores (AMD EPYC)
VASP, r²SCAN, permittivity, Cs7Mg6F19, 32 atoms, 450 eV, 4×3×2 k-points: 7.8 min on 16 virtual CPU cores (Intel(R) Xeon(R) Processor @ 2.80GHz)
VASP, r²SCAN, ground state, a hole in F3's 1s and its K edge, Cs7Mg6F19, 96 atoms, 450 eV, 2×2×2 k-points, then 1260 bands on 3×3×2: 32.3 min on 60 virtual CPU cores (Intel(R) Xeon(R) Processor)
VASP, r²SCAN, ground state, a hole in F6's 1s and its K edge, Cs7Mg6F19, 96 atoms, 450 eV, 2×2×2 k-points, then 1260 bands on 3×3×2: 28.6 min on 60 virtual CPU cores (AMD EPYC)
VASP, r²SCAN, ground state, a hole in F7's 1s and its K edge, Cs7Mg6F19, 96 atoms, 450 eV, 2×2×2 k-points, then 1260 bands on 3×3×2: 15.4 min on 60 virtual CPU cores (Intel(R) Xeon(R) Processor)
VASP, r²SCAN, ground state and a hole in Mg1's 2p, Cs7Mg6F19, 96 atoms, 450 eV, 2×2×2 k-points: 5.0 min on 60 virtual CPU cores (Intel(R) Xeon(R) Processor)
VASP, r²SCAN, ground state and a hole in Mg2's 2p, Cs7Mg6F19, 96 atoms, 450 eV, 2×2×2 k-points: 9.9 min on 60 virtual CPU cores (Intel(R) Xeon(R) Processor)
VASP, r²SCAN, ground state and a hole in Mg3's 2p, Cs7Mg6F19, 96 atoms, 450 eV, 2×2×2 k-points: 10.6 min on 60 virtual CPU cores (Intel(R) Xeon(R) Processor)
VASP, r²SCAN, ground state and a hole in Cs1's 3d, Cs7Mg6F19, 96 atoms, 450 eV, 2×2×2 k-points: 10.3 min on 60 virtual CPU cores (Intel(R) Xeon(R) Processor)
VASP, r²SCAN, ground state and a hole in Cs2's 3d, Cs7Mg6F19, 96 atoms, 450 eV, 2×2×2 k-points: 10.3 min on 60 virtual CPU cores (Intel(R) Xeon(R) Processor)
VASP, r²SCAN, ground state and a hole in Cs3's 3d, Cs7Mg6F19, 96 atoms, 450 eV, 2×2×2 k-points: 37.5 min on 60 virtual CPU cores (Intel(R) Xeon(R) Processor)
VASP, r²SCAN, ground state and a hole in Cs4's 3d, Cs7Mg6F19, 96 atoms, 450 eV, 2×2×2 k-points: 25.7 min on 60 virtual CPU cores (Intel(R) Xeon(R) Processor)
VASP, r²SCAN, core levels, MgF2, 6 atoms, 500 eV, 8×5×5 k-points: 0.23 min on 16 virtual CPU cores (AMD EPYC)
VASP, LAK, core levels, MgF2, 6 atoms, 500 eV, 8×5×5 k-points: 0.28 min on 16 virtual CPU cores (Intel(R) Xeon(R) Processor)
VASP, r²SCAN, permittivity, MgF2, 6 atoms, 450 eV, 7×5×5 k-points: 0.33 min on 16 virtual CPU cores (AMD EPYC)
VASP, r²SCAN, ground state, a hole in F1's 1s and its K edge, MgF2, 48 atoms, 450 eV, 3×3×3 k-points, then 432 bands on 4×4×4: 5.5 min on 16 virtual CPU cores (Intel(R) Xeon(R) Processor)
VASP, r²SCAN, ground state and a hole in Mg1's 2p, MgF2, 48 atoms, 450 eV, 3×3×3 k-points: 3.8 min on 16 virtual CPU cores (AMD EPYC)
```

## Valence photoemission of Cs3MgZnNiF9, polymorph F1

An X-ray ejects a valence electron from close to a nucleus, where its orbital is much as in the free atom. So the spectrum is the density of filled states, with each element's s, p, d and f parts weighted by that atomic shell's cross-section: I(E) = Σ (σ/s) × D(E), with s the share that is explained below. The weights fall at different rates as the photons harden, so two photon energies tell the orbitals apart.

The states are from r²SCAN+U, at a cutoff of 500 eV, on the structure that r²SCAN+rVV10 relaxed, and are repeated in LAK, a meta-GGA of another design, for an error bar. Their energies are Kohn–Sham levels, which put localised bands at too small a binding energy. Spin–orbit splitting, satellites, lifetimes and the angle of emission are left out. Spectra are broadened to 0.6 eV at half height.

A cross-section is for a whole electron, while D(E) counts only the part of each state that lies inside the atoms' spheres. So each cross-section is divided by the share of the free atom's orbital that lies inside the same sphere. That is rough where the share is small, as for a cation's empty outer shells.

Nothing bound by more than 34 eV is shown.

Ordering of polymorph F1: F1-8, C2/m, 30 atoms, standing for orderings with 67% of the polymorph's weight at 300 K.

Spins in F1-8 are collinear and opposed, the lowest order found in this cell, though all that were tried are within 1 meV a cell; in CsNiF3 are parallel (ferromagnetic), as relaxed, which need not be the lowest order. The atoms of F1-8 stay where they were relaxed with parallel spins, and ± leaves out relaxing them again. U − J is 2.6 eV on Ni (set by HSE06's moment), in r²SCAN and LAK alike. The orbitals' filling isn't controlled, so a shell that can be filled in several ways need not be in the lowest, or in the same one in every run.

For reference, CsZnF3, CsNiF3, Cs7Mg6F19 and MgF2 are relaxed in the same way and put through the same calculation. They made up the lowest mixture of competing phases at 0 K in the learned potential of the structure search. DFT may favour another mixture, so a sample that split could hold other phases, with other spectra.

The cross-sections are calculated for free atoms in their ground configurations, in the Hartree–Fock–Slater model, without relativity. For each electron of a shell l they are σ = (4π²αω/3)[l R(l − 1)² + (l + 1) R(l + 1)²]/(2l + 1), with R the radial dipole integral to the continuum. Each orbital is given the cross-section of the element's outermost shell of that kind. Where the filled s or p shell beneath is in the valence too, states within 6 eV of that deep band's peak are given the deep shell's cross-section instead. A d or f part with no such shell in the valence is mostly the neighbours' tails, and gets no weight.

| Shell | Level in the free atom (eV) | Barns per electron at 1.5 keV | Barns per electron at 6 keV | Radius set for the sphere (Å) | Share inside it |
| --- | --- | --- | --- | --- | --- |
| F 2s | -35.9 | 1400 | 29.8 | 0.85 | 0.908 |
| F 2p | -17.0 | 126 | 0.679 | 0.85 | 0.846 |
| Mg 3s | -6.9 | 190 | 5.1 | 1.41 | 0.42 |
| Mg 3p | -3.6 | 13.9 | 0.0991 | 1.41 | 0.15 |
| Ni 4s | -7.9 | 370 | 19.3 | 1.24 | 0.391 |
| Ni 4p | -3.7 | 98.6 | 1.93 | 1.24 | 0.119 |
| Ni 3d | -15.2 | 661 | 2.87 | 1.24 | 0.979 |
| Zn 4s | -8.4 | 408 | 22.3 | 1.22 | 0.432 |
| Zn 4p | -3.8 | 107 | 2.31 | 1.22 | 0.129 |
| Zn 3d | -17.1 | 1080 | 5.15 | 1.22 | 0.985 |
| Cs 6s | -3.6 | 82.7 | 5.76 | 1.45 | 0.0378 |
| Cs 5s | -28.9 | 1290 | 89.7 | 1.45 | 0.938 |
| Cs 6p | -2.4 | 39.5 | 1.93 | 1.45 | 0.0165 |
| Cs 5p | -17.1 | 1140 | 55.5 | 1.45 | 0.856 |

### Cs3MgZnNiF9, polymorph F1, ordering F1-8

In r²SCAN+U, on a 5×4×3 mesh, the highest filled level is at 0.8025 eV. The settings and the last cycles are below, and then, as a sample of VASP's projections, those of the highest filled band of spin up at the first k-point. The atoms are 18 F, 2 Mg, 2 Ni, 2 Zn, 6 Cs, in that order.

```
ENCUT = 500
ISMEAR = 0
SIGMA = 0.03
ISPIN = 2
LDAU = True
LDAUL = -1 -1 2 -1 -1
LDAUU = 0.0 0.0 2.6 0.0 0.0
METAGGA = R2SCAN
LORBIT = 1
RWIGS = 0.85 1.41 1.24 1.22 1.45

       N       E                     dE             d eps       ncg     rms          rms(c)
DAV:  18    -0.355582406753E+03    0.70099E-04   -0.12300E-04 19250   0.313E-01    0.207E-02
DAV:  19    -0.355582395436E+03    0.11317E-04   -0.52722E-05 16660   0.112E-01
   1 F= -.35558240E+03 E0= -.35558240E+03  d E =-.206474-100  mag=    -0.0000

band   122 # energy    0.76710722 # occ.  1.00000000
ion      s     py     pz     px    dxy    dyz    dz2    dxz  x2-y2  fy3x2   fxyz   fyz2    fz3   fxz2   fzx2    fx3    tot
    1  0.000  0.000  0.000  0.000  0.000  0.000  0.000  0.000  0.000  0.000  0.000  0.000  0.000  0.000  0.000  0.000  0.001
    2  0.000  0.000  0.000  0.000  0.000  0.000  0.000  0.000  0.000  0.000  0.000  0.000  0.000  0.000  0.000  0.000  0.000
    3  0.000  0.000  0.000  0.000  0.000  0.000  0.000  0.000  0.000  0.000  0.000  0.000  0.000  0.000  0.000  0.000  0.001
    4  0.000  0.000  0.009  0.004  0.000  0.000  0.000  0.000  0.000  0.000  0.000  0.000  0.000  0.000  0.000  0.000  0.013
    5  0.000  0.000  0.000  0.000  0.000  0.000  0.000  0.000  0.000  0.000  0.000  0.000  0.000  0.000  0.000  0.000  0.000
    6  0.000  0.000  0.010  0.004  0.000  0.000  0.000  0.000  0.000  0.000  0.000  0.000  0.000  0.000  0.000  0.000  0.014
    7  0.000  0.000  0.011  0.007  0.000  0.000  0.000  0.000  0.000  0.000  0.000  0.000  0.000  0.000  0.000  0.000  0.019
    8  0.000  0.043  0.000  0.000  0.000  0.000  0.000  0.000  0.000  0.000  0.000  0.000  0.000  0.000  0.000  0.000  0.043
    9  0.000  0.000  0.000  0.000  0.000  0.000  0.000  0.000  0.000  0.000  0.000  0.000  0.000  0.000  0.000  0.000  0.000
   10  0.000  0.000  0.000  0.000  0.000  0.000  0.000  0.000  0.000  0.000  0.000  0.000  0.000  0.000  0.000  0.000  0.000
   11  0.000  0.000  0.000  0.000  0.000  0.000  0.000  0.000  0.000  0.000  0.000  0.000  0.000  0.000  0.000  0.000  0.000
   12  0.000  0.000  0.000  0.000  0.000  0.000  0.000  0.000  0.000  0.000  0.000  0.000  0.000  0.000  0.000  0.000  0.000
   13  0.000  0.000  0.000  0.000  0.000  0.000  0.000  0.000  0.000  0.000  0.000  0.000  0.000  0.000  0.000  0.000  0.000
   14  0.000  0.000  0.000  0.000  0.000  0.000  0.000  0.000  0.000  0.000  0.000  0.000  0.000  0.000  0.000  0.000  0.000
   15  0.000  0.043  0.000  0.000  0.000  0.000  0.000  0.000  0.000  0.000  0.000  0.000  0.000  0.000  0.000  0.000  0.043
   16  0.000  0.000  0.000  0.000  0.000  0.000  0.000  0.000  0.000  0.000  0.000  0.000  0.000  0.000  0.000  0.000  0.000
   17  0.000  0.000  0.000  0.000  0.000  0.000  0.000  0.000  0.000  0.000  0.000  0.000  0.000  0.000  0.000  0.000  0.000
   18  0.000  0.000  0.012  0.007  0.000  0.000  0.000  0.000  0.000  0.000  0.000  0.000  0.000  0.000  0.000  0.000  0.020
   19  0.000  0.002  0.000  0.000  0.000  0.000  0.000  0.000  0.000  0.000  0.000  0.000  0.000  0.000  0.000  0.000  0.002
   20  0.000  0.000  0.000  0.000  0.000  0.000  0.000  0.000  0.000  0.000  0.000  0.000  0.000  0.000  0.000  0.000  0.000
   21  0.000  0.000  0.000  0.000  0.000  0.000  0.000  0.000  0.000  0.000  0.000  0.000  0.000  0.000  0.000  0.000  0.001
   22  0.000  0.000  0.000  0.000  0.400  0.371  0.000  0.000  0.000  0.000  0.000  0.000  0.000  0.000  0.000  0.000  0.771
   23  0.000  0.001  0.000  0.000  0.006  0.000  0.000  0.000  0.000  0.000  0.000  0.000  0.000  0.000  0.000  0.000  0.007
   24  0.000  0.000  0.000  0.000  0.000  0.000  0.000  0.000  0.000  0.000  0.000  0.000  0.000  0.000  0.000  0.000  0.000
   25  0.000  0.000  0.000  0.000  0.000  0.000  0.000  0.000  0.000  0.000  0.000  0.000  0.000  0.000  0.000  0.000  0.000
   26  0.000  0.000  0.000  0.000  0.000  0.000  0.000  0.000  0.000  0.000  0.000  0.000  0.000  0.000  0.000  0.000  0.000
   27  0.000  0.003  0.000  0.000  0.000  0.000  0.000  0.000  0.000  0.000  0.000  0.000  0.000  0.000  0.000  0.000  0.003
   28  0.000  0.002  0.000  0.000  0.000  0.000  0.000  0.000  0.000  0.000  0.000  0.000  0.000  0.000  0.000  0.000  0.002
   29  0.000  0.000  0.000  0.000  0.000  0.000  0.000  0.000  0.000  0.000  0.000  0.000  0.000  0.000  0.000  0.000  0.000
   30  0.000  0.000  0.000  0.000  0.000  0.000  0.000  0.000  0.000  0.000  0.000  0.000  0.000  0.000  0.000  0.000  0.000
tot    0.000  0.096  0.043  0.022  0.407  0.372  0.000  0.000  0.000  0.000  0.000  0.000  0.000  0.000  0.000  0.000  0.941
```

In LAK+U, on a 5×4×3 mesh, the highest filled level is at 0.8553 eV. The settings and the last cycles are below, and then, as a sample of VASP's projections, those of the highest filled band of spin up at the first k-point. The atoms are 18 F, 2 Mg, 2 Ni, 2 Zn, 6 Cs, in that order.

```
ENCUT = 500
ISMEAR = 0
SIGMA = 0.03
ISPIN = 2
LDAU = True
LDAUL = -1 -1 2 -1 -1
LDAUU = 0.0 0.0 2.6 0.0 0.0
METAGGA = LAK
LORBIT = 1
RWIGS = 0.85 1.41 1.24 1.22 1.45

       N       E                     dE             d eps       ncg     rms          rms(c)
DAV:  19     0.137228799124E+03    0.87500E-04   -0.23106E-04 23620   0.148E-01    0.329E-02
DAV:  20     0.137228794586E+03   -0.45379E-05   -0.58575E-05 16580   0.863E-02
   1 F= 0.13722879E+03 E0= 0.13722879E+03  d E =-.940401E-83  mag=    -0.0000

band   122 # energy    0.82057259 # occ.  1.00000000
ion      s     py     pz     px    dxy    dyz    dz2    dxz  x2-y2  fy3x2   fxyz   fyz2    fz3   fxz2   fzx2    fx3    tot
    1  0.000  0.000  0.000  0.000  0.000  0.000  0.000  0.000  0.000  0.000  0.000  0.000  0.000  0.000  0.000  0.000  0.001
    2  0.000  0.000  0.000  0.000  0.000  0.000  0.000  0.000  0.000  0.000  0.000  0.000  0.000  0.000  0.000  0.000  0.000
    3  0.000  0.000  0.000  0.000  0.000  0.000  0.000  0.000  0.000  0.000  0.000  0.000  0.000  0.000  0.000  0.000  0.001
    4  0.000  0.000  0.011  0.004  0.000  0.000  0.000  0.000  0.000  0.000  0.000  0.000  0.000  0.000  0.000  0.000  0.014
    5  0.000  0.000  0.000  0.000  0.000  0.000  0.000  0.000  0.000  0.000  0.000  0.000  0.000  0.000  0.000  0.000  0.000
    6  0.000  0.000  0.008  0.004  0.000  0.000  0.000  0.000  0.000  0.000  0.000  0.000  0.000  0.000  0.000  0.000  0.012
    7  0.000  0.000  0.013  0.007  0.000  0.000  0.000  0.000  0.000  0.000  0.000  0.000  0.000  0.000  0.000  0.000  0.020
    8  0.000  0.043  0.000  0.000  0.000  0.000  0.000  0.000  0.000  0.000  0.000  0.000  0.000  0.000  0.000  0.000  0.043
    9  0.000  0.000  0.000  0.000  0.000  0.000  0.000  0.000  0.000  0.000  0.000  0.000  0.000  0.000  0.000  0.000  0.000
   10  0.000  0.000  0.000  0.000  0.000  0.000  0.000  0.000  0.000  0.000  0.000  0.000  0.000  0.000  0.000  0.000  0.000
   11  0.000  0.000  0.000  0.000  0.000  0.000  0.000  0.000  0.000  0.000  0.000  0.000  0.000  0.000  0.000  0.000  0.000
   12  0.000  0.000  0.000  0.000  0.000  0.000  0.000  0.000  0.000  0.000  0.000  0.000  0.000  0.000  0.000  0.000  0.000
   13  0.000  0.000  0.000  0.000  0.000  0.000  0.000  0.000  0.000  0.000  0.000  0.000  0.000  0.000  0.000  0.000  0.000
   14  0.000  0.000  0.000  0.000  0.000  0.000  0.000  0.000  0.000  0.000  0.000  0.000  0.000  0.000  0.000  0.000  0.000
   15  0.000  0.043  0.000  0.000  0.000  0.000  0.000  0.000  0.000  0.000  0.000  0.000  0.000  0.000  0.000  0.000  0.043
   16  0.000  0.000  0.000  0.000  0.000  0.000  0.000  0.000  0.000  0.000  0.000  0.000  0.000  0.000  0.000  0.000  0.000
   17  0.000  0.000  0.000  0.000  0.000  0.000  0.000  0.000  0.000  0.000  0.000  0.000  0.000  0.000  0.000  0.000  0.000
   18  0.000  0.000  0.011  0.007  0.000  0.000  0.000  0.000  0.000  0.000  0.000  0.000  0.000  0.000  0.000  0.000  0.018
   19  0.000  0.002  0.000  0.000  0.000  0.000  0.000  0.000  0.000  0.000  0.000  0.000  0.000  0.000  0.000  0.000  0.002
   20  0.000  0.000  0.000  0.000  0.000  0.000  0.000  0.000  0.000  0.000  0.000  0.000  0.000  0.000  0.000  0.000  0.000
   21  0.000  0.000  0.000  0.000  0.001  0.001  0.000  0.000  0.000  0.000  0.000  0.000  0.000  0.000  0.000  0.000  0.001
   22  0.000  0.000  0.000  0.000  0.402  0.367  0.001  0.000  0.000  0.000  0.000  0.000  0.000  0.000  0.000  0.000  0.771
   23  0.000  0.001  0.000  0.000  0.006  0.000  0.000  0.000  0.000  0.000  0.000  0.000  0.000  0.000  0.000  0.000  0.007
   24  0.000  0.000  0.000  0.000  0.000  0.000  0.000  0.000  0.000  0.000  0.000  0.000  0.000  0.000  0.000  0.000  0.000
   25  0.000  0.000  0.000  0.000  0.000  0.000  0.000  0.000  0.000  0.000  0.000  0.000  0.000  0.000  0.000  0.000  0.000
   26  0.000  0.000  0.000  0.000  0.000  0.000  0.000  0.000  0.000  0.000  0.000  0.000  0.000  0.000  0.000  0.000  0.000
   27  0.000  0.003  0.000  0.000  0.000  0.000  0.000  0.000  0.000  0.000  0.000  0.000  0.000  0.000  0.000  0.000  0.003
   28  0.000  0.002  0.000  0.000  0.000  0.000  0.000  0.000  0.000  0.000  0.000  0.000  0.000  0.000  0.000  0.000  0.003
   29  0.000  0.000  0.000  0.000  0.000  0.000  0.000  0.000  0.000  0.000  0.000  0.000  0.000  0.000  0.000  0.000  0.000
   30  0.000  0.000  0.000  0.000  0.000  0.000  0.000  0.000  0.000  0.000  0.000  0.000  0.000  0.000  0.000  0.000  0.000
tot    0.000  0.096  0.043  0.022  0.409  0.368  0.001  0.000  0.000  0.000  0.000  0.000  0.000  0.000  0.000  0.000  0.941
```

The filled states of r²SCAN+U, per eV and atom, summed from VASP's projections with a Gaussian of standard deviation 0.15 eV, and the two spectra in barns per eV and atom, are below. Rows with next to no filled states are left out.

| Binding energy (eV) | F s | F p | Mg s | Mg p | Mg d | Mg f | Ni s | Ni p | Ni d | Zn s | Zn p | Zn d | Cs s | Cs p | At 1.5 keV | At 6 keV |
| --- | --- | --- | --- | --- | --- | --- | --- | --- | --- | --- | --- | --- | --- | --- | --- | --- |
| -0.4 | 0.000 | 0.001 | 0.000 | 0.000 | 0.000 | 0.000 | 0.000 | 0.000 | 0.005 | 0.000 | 0.000 | 0.000 | 0.000 | 0.000 | 36.9 | 0.185 |
| -0.2 | 0.000 | 0.021 | 0.000 | 0.000 | 0.000 | 0.000 | 0.000 | 0.000 | 0.094 | 0.000 | 0.000 | 0.001 | 0.000 | 0.000 | 118 | 0.597 |
| 0.0 | 0.000 | 0.118 | 0.000 | 0.000 | 0.000 | 0.000 | 0.000 | 0.000 | 0.395 | 0.000 | 0.000 | 0.003 | 0.000 | 0.002 | 219 | 1.12 |
| 0.2 | 0.001 | 0.207 | 0.000 | 0.000 | 0.000 | 0.000 | 0.000 | 0.000 | 0.436 | 0.000 | 0.000 | 0.002 | 0.000 | 0.004 | 241 | 1.27 |
| 0.4 | 0.000 | 0.095 | 0.000 | 0.000 | 0.000 | 0.000 | 0.000 | 0.000 | 0.142 | 0.000 | 0.000 | 0.003 | 0.000 | 0.002 | 189 | 1.04 |
| 0.6 | 0.000 | 0.077 | 0.000 | 0.000 | 0.000 | 0.000 | 0.000 | 0.000 | 0.104 | 0.000 | 0.000 | 0.023 | 0.000 | 0.002 | 181 | 1.05 |
| 0.8 | 0.000 | 0.184 | 0.000 | 0.001 | 0.001 | 0.000 | 0.000 | 0.000 | 0.250 | 0.000 | 0.000 | 0.065 | 0.000 | 0.005 | 239 | 1.45 |
| 1.0 | 0.001 | 0.264 | 0.001 | 0.002 | 0.001 | 0.001 | 0.000 | 0.000 | 0.232 | 0.001 | 0.001 | 0.115 | 0.000 | 0.006 | 278 | 1.86 |
| 1.2 | 0.001 | 0.312 | 0.001 | 0.002 | 0.001 | 0.001 | 0.000 | 0.000 | 0.082 | 0.000 | 0.001 | 0.124 | 0.000 | 0.010 | 263 | 2.24 |
| 1.4 | 0.000 | 0.549 | 0.000 | 0.001 | 0.001 | 0.002 | 0.000 | 0.000 | 0.015 | 0.000 | 0.001 | 0.065 | 0.000 | 0.026 | 248 | 2.99 |
| 1.6 | 0.000 | 1.022 | 0.000 | 0.002 | 0.004 | 0.004 | 0.000 | 0.001 | 0.009 | 0.000 | 0.001 | 0.039 | 0.000 | 0.050 | 280 | 4.07 |
| 1.8 | 0.000 | 1.160 | 0.000 | 0.003 | 0.007 | 0.006 | 0.000 | 0.002 | 0.017 | 0.000 | 0.001 | 0.072 | 0.001 | 0.056 | 337 | 4.93 |
| 2.0 | 0.000 | 1.176 | 0.001 | 0.005 | 0.010 | 0.007 | 0.000 | 0.002 | 0.036 | 0.000 | 0.001 | 0.121 | 0.001 | 0.055 | 378 | 5.31 |
| 2.2 | 0.001 | 1.103 | 0.001 | 0.006 | 0.009 | 0.005 | 0.000 | 0.003 | 0.044 | 0.001 | 0.002 | 0.117 | 0.001 | 0.054 | 374 | 5.31 |
| 2.4 | 0.001 | 0.837 | 0.001 | 0.005 | 0.008 | 0.003 | 0.000 | 0.007 | 0.038 | 0.001 | 0.001 | 0.071 | 0.001 | 0.049 | 348 | 5.35 |
| 2.6 | 0.002 | 0.862 | 0.001 | 0.006 | 0.010 | 0.002 | 0.001 | 0.014 | 0.059 | 0.001 | 0.002 | 0.060 | 0.001 | 0.067 | 335 | 5.64 |
| 2.8 | 0.002 | 0.780 | 0.001 | 0.006 | 0.011 | 0.002 | 0.001 | 0.016 | 0.072 | 0.000 | 0.003 | 0.061 | 0.001 | 0.068 | 326 | 5.65 |
| 3.0 | 0.001 | 0.509 | 0.001 | 0.007 | 0.008 | 0.001 | 0.002 | 0.009 | 0.056 | 0.000 | 0.005 | 0.073 | 0.001 | 0.047 | 315 | 5.38 |
| 3.2 | 0.001 | 0.473 | 0.001 | 0.016 | 0.005 | 0.002 | 0.004 | 0.004 | 0.043 | 0.001 | 0.012 | 0.122 | 0.001 | 0.056 | 323 | 5.38 |
| 3.4 | 0.001 | 0.482 | 0.003 | 0.018 | 0.003 | 0.002 | 0.006 | 0.003 | 0.037 | 0.001 | 0.015 | 0.139 | 0.001 | 0.057 | 337 | 5.41 |
| 3.6 | 0.002 | 0.293 | 0.004 | 0.010 | 0.002 | 0.001 | 0.006 | 0.002 | 0.019 | 0.001 | 0.008 | 0.142 | 0.001 | 0.040 | 375 | 5.52 |
| 3.8 | 0.003 | 0.287 | 0.008 | 0.010 | 0.003 | 0.001 | 0.008 | 0.005 | 0.017 | 0.002 | 0.003 | 0.300 | 0.000 | 0.057 | 459 | 6.12 |
| 4.0 | 0.004 | 0.318 | 0.012 | 0.009 | 0.003 | 0.001 | 0.006 | 0.005 | 0.026 | 0.003 | 0.003 | 0.411 | 0.001 | 0.065 | 503 | 6.36 |
| 4.2 | 0.003 | 0.200 | 0.007 | 0.003 | 0.001 | 0.000 | 0.003 | 0.002 | 0.060 | 0.002 | 0.002 | 0.246 | 0.001 | 0.042 | 456 | 5.85 |
| 4.4 | 0.003 | 0.184 | 0.002 | 0.002 | 0.001 | 0.000 | 0.004 | 0.001 | 0.149 | 0.002 | 0.002 | 0.128 | 0.000 | 0.050 | 416 | 5.88 |
| 4.6 | 0.005 | 0.273 | 0.003 | 0.005 | 0.003 | 0.001 | 0.010 | 0.001 | 0.115 | 0.008 | 0.002 | 0.211 | 0.000 | 0.064 | 433 | 7.23 |
| 4.8 | 0.005 | 0.272 | 0.009 | 0.006 | 0.003 | 0.001 | 0.008 | 0.001 | 0.032 | 0.014 | 0.002 | 0.232 | 0.000 | 0.079 | 472 | 10.7 |
| 5.0 | 0.003 | 0.174 | 0.011 | 0.003 | 0.001 | 0.001 | 0.002 | 0.000 | 0.007 | 0.009 | 0.002 | 0.136 | 0.000 | 0.182 | 573 | 19.1 |
| 5.2 | 0.002 | 0.136 | 0.005 | 0.002 | 0.001 | 0.000 | 0.001 | 0.001 | 0.007 | 0.008 | 0.002 | 0.071 | 0.000 | 0.506 | 775 | 32.1 |
| 5.4 | 0.003 | 0.158 | 0.003 | 0.002 | 0.001 | 0.000 | 0.002 | 0.001 | 0.011 | 0.009 | 0.002 | 0.039 | 0.000 | 0.760 | 958 | 43 |
| 5.6 | 0.003 | 0.140 | 0.002 | 0.002 | 0.001 | 0.000 | 0.002 | 0.001 | 0.009 | 0.006 | 0.001 | 0.026 | 0.000 | 0.701 | 1020 | 46.7 |
| 5.8 | 0.003 | 0.137 | 0.001 | 0.002 | 0.001 | 0.000 | 0.001 | 0.001 | 0.009 | 0.003 | 0.001 | 0.023 | 0.000 | 0.773 | 935 | 43.3 |
| 6.0 | 0.002 | 0.096 | 0.001 | 0.001 | 0.001 | 0.000 | 0.000 | 0.001 | 0.007 | 0.002 | 0.001 | 0.016 | 0.000 | 0.549 | 681 | 31.7 |
| 6.2 | 0.000 | 0.028 | 0.000 | 0.000 | 0.000 | 0.000 | 0.000 | 0.000 | 0.002 | 0.000 | 0.000 | 0.005 | 0.000 | 0.148 | 343 | 15.9 |
| 6.4 | 0.000 | 0.003 | 0.000 | 0.000 | 0.000 | 0.000 | 0.000 | 0.000 | 0.000 | 0.000 | 0.000 | 0.001 | 0.000 | 0.015 | 110 | 5.13 |
| 6.6 | 0.000 | 0.000 | 0.000 | 0.000 | 0.000 | 0.000 | 0.000 | 0.000 | 0.000 | 0.000 | 0.000 | 0.000 | 0.000 | 0.000 | 22.1 | 1.02 |
| 18.2 | 0.000 | 0.000 | 0.000 | 0.000 | 0.000 | 0.000 | 0.000 | 0.000 | 0.000 | 0.000 | 0.000 | 0.000 | 0.003 | 0.000 | 86.6 | 5.98 |
| 18.4 | 0.001 | 0.000 | 0.000 | 0.000 | 0.000 | 0.000 | 0.000 | 0.000 | 0.000 | 0.000 | 0.000 | 0.000 | 0.088 | 0.000 | 319 | 22 |
| 18.6 | 0.004 | 0.000 | 0.000 | 0.000 | 0.000 | 0.000 | 0.000 | 0.000 | 0.000 | 0.000 | 0.000 | 0.000 | 0.602 | 0.000 | 649 | 44.8 |
| 18.8 | 0.006 | 0.000 | 0.000 | 0.000 | 0.000 | 0.000 | 0.000 | 0.000 | 0.000 | 0.000 | 0.000 | 0.000 | 0.824 | 0.000 | 730 | 50.4 |
| 19.0 | 0.002 | 0.000 | 0.000 | 0.000 | 0.000 | 0.000 | 0.000 | 0.000 | 0.000 | 0.000 | 0.000 | 0.000 | 0.229 | 0.000 | 454 | 31.3 |
| 19.2 | 0.000 | 0.000 | 0.000 | 0.000 | 0.000 | 0.000 | 0.000 | 0.000 | 0.000 | 0.000 | 0.000 | 0.000 | 0.012 | 0.000 | 156 | 10.7 |
| 21.4 | 0.001 | 0.000 | 0.000 | 0.000 | 0.000 | 0.000 | 0.000 | 0.000 | 0.000 | 0.000 | 0.000 | 0.000 | 0.000 | 0.000 | 75.3 | 1.6 |
| 21.6 | 0.049 | 0.000 | 0.000 | 0.000 | 0.000 | 0.000 | 0.000 | 0.000 | 0.000 | 0.000 | 0.000 | 0.000 | 0.000 | 0.000 | 339 | 7.19 |
| 21.8 | 0.495 | 0.001 | 0.000 | 0.002 | 0.004 | 0.001 | 0.000 | 0.001 | 0.003 | 0.000 | 0.000 | 0.001 | 0.001 | 0.000 | 901 | 19.1 |
| 22.0 | 1.223 | 0.001 | 0.000 | 0.004 | 0.007 | 0.002 | 0.000 | 0.004 | 0.005 | 0.000 | 0.001 | 0.002 | 0.002 | 0.000 | 1500 | 31.9 |
| 22.2 | 1.256 | 0.001 | 0.001 | 0.009 | 0.005 | 0.003 | 0.001 | 0.004 | 0.003 | 0.000 | 0.002 | 0.002 | 0.002 | 0.000 | 1730 | 36.7 |
| 22.4 | 1.073 | 0.001 | 0.004 | 0.008 | 0.003 | 0.003 | 0.003 | 0.002 | 0.000 | 0.002 | 0.003 | 0.002 | 0.002 | 0.000 | 1490 | 31.8 |
| 22.6 | 0.623 | 0.001 | 0.006 | 0.002 | 0.001 | 0.001 | 0.003 | 0.001 | 0.000 | 0.003 | 0.001 | 0.001 | 0.002 | 0.000 | 976 | 20.9 |
| 22.8 | 0.176 | 0.000 | 0.002 | 0.000 | 0.000 | 0.000 | 0.001 | 0.000 | 0.000 | 0.001 | 0.000 | 0.000 | 0.001 | 0.000 | 459 | 9.88 |
| 23.0 | 0.015 | 0.000 | 0.000 | 0.000 | 0.000 | 0.000 | 0.000 | 0.000 | 0.000 | 0.000 | 0.000 | 0.000 | 0.000 | 0.000 | 143 | 3.1 |

The peaks at 1.5 keV are below. A peak's place in LAK is the energy that has the same share of the electrons above it.

| Phase | Binding energy (eV) | In LAK (eV) | Height (b/eV per atom) | Made of |
| --- | --- | --- | --- | --- |
| F1-8 | 0.1 ± <0.1 | 0.1 | 244 | Ni d 89% |
| F1-8 | 2.1 ± <0.1 | 2.1 | 382 | F p 43%, Zn d 30%, Cs p 19% |
| F1-8 | 4.0 ± <0.1 | 4.0 | 503 | Zn d 67%, Cs p 15% |
| F1-8 | 5.6 ± <0.1 | 5.6 | 1020 | Cs p 93% |
| F1-8 | 18.7 ± <0.1 | 18.7 | 741 | Cs s 99% |
| F1-8 | 22.2 ± 0.6 | 22.8 | 1730 | F s 99% |

### CsZnF3, a competing phase

In r²SCAN, on a 6×5×4 mesh, the highest filled level is at 0.1872 eV. The settings and the last cycles are below, and then, as a sample of VASP's projections, those of the highest filled band at the first k-point. The atoms are 9 F, 3 Zn, 3 Cs, in that order.

```
ENCUT = 500
ISMEAR = 0
SIGMA = 0.03
METAGGA = R2SCAN
LORBIT = 1
RWIGS = 0.85 1.22 1.45

       N       E                     dE             d eps       ncg     rms          rms(c)
DAV:   6    -0.176616844121E+03   -0.65124E-04   -0.93407E-04 17568   0.258E-01    0.498E-02
DAV:   7    -0.176616839512E+03    0.46090E-05   -0.13549E-05  7272   0.962E-02
   1 F= -.17661684E+03 E0= -.17661684E+03  d E =-.360811E-24

band    63 # energy    0.09179500 # occ.  2.00000000
ion      s     py     pz     px    dxy    dyz    dz2    dxz  x2-y2  fy3x2   fxyz   fyz2    fz3   fxz2   fzx2    fx3    tot
    1  0.000  0.000  0.000  0.000  0.000  0.000  0.000  0.000  0.000  0.000  0.000  0.000  0.000  0.000  0.000  0.000  0.000
    2  0.000  0.000  0.000  0.000  0.000  0.000  0.000  0.000  0.000  0.000  0.000  0.000  0.000  0.000  0.000  0.000  0.000
    3  0.000  0.000  0.000  0.000  0.000  0.000  0.000  0.000  0.000  0.000  0.000  0.000  0.000  0.000  0.000  0.000  0.000
    4  0.001  0.120  0.049  0.000  0.000  0.000  0.000  0.000  0.000  0.000  0.000  0.000  0.000  0.000  0.000  0.000  0.170
    5  0.000  0.012  0.014  0.022  0.000  0.000  0.000  0.000  0.000  0.000  0.000  0.000  0.000  0.000  0.000  0.000  0.048
    6  0.000  0.010  0.011  0.017  0.000  0.000  0.000  0.000  0.000  0.000  0.000  0.000  0.000  0.000  0.000  0.000  0.038
    7  0.000  0.010  0.011  0.017  0.000  0.000  0.000  0.000  0.000  0.000  0.000  0.000  0.000  0.000  0.000  0.000  0.038
    8  0.000  0.012  0.014  0.022  0.000  0.000  0.000  0.000  0.000  0.000  0.000  0.000  0.000  0.000  0.000  0.000  0.048
    9  0.001  0.120  0.049  0.000  0.000  0.000  0.000  0.000  0.000  0.000  0.000  0.000  0.000  0.000  0.000  0.000  0.170
   10  0.000  0.000  0.000  0.000  0.000  0.265  0.000  0.000  0.087  0.000  0.000  0.000  0.000  0.000  0.000  0.000  0.352
   11  0.000  0.000  0.000  0.000  0.000  0.004  0.000  0.000  0.000  0.000  0.000  0.000  0.000  0.000  0.000  0.000  0.004
   12  0.000  0.000  0.000  0.000  0.000  0.004  0.000  0.000  0.000  0.000  0.000  0.000  0.000  0.000  0.000  0.000  0.004
   13  0.000  0.000  0.000  0.000  0.000  0.002  0.000  0.000  0.000  0.000  0.000  0.000  0.000  0.000  0.000  0.000  0.002
   14  0.000  0.000  0.000  0.000  0.000  0.000  0.000  0.000  0.000  0.000  0.000  0.000  0.000  0.000  0.000  0.000  0.000
   15  0.000  0.000  0.000  0.000  0.000  0.000  0.000  0.000  0.000  0.000  0.000  0.000  0.000  0.000  0.000  0.000  0.000
tot    0.002  0.285  0.147  0.078  0.000  0.275  0.000  0.000  0.088  0.000  0.000  0.001  0.000  0.000  0.000  0.000  0.875
```

In LAK, on a 6×5×4 mesh, the highest filled level is at 0.2353 eV. The settings and the last cycles are below, and then, as a sample of VASP's projections, those of the highest filled band at the first k-point. The atoms are 9 F, 3 Zn, 3 Cs, in that order.

```
ENCUT = 500
ISMEAR = 0
SIGMA = 0.03
METAGGA = LAK
LORBIT = 1
RWIGS = 0.85 1.22 1.45

       N       E                     dE             d eps       ncg     rms          rms(c)
DAV:  11     0.930289262417E+02    0.27100E-04   -0.30731E-05  7368   0.814E-02    0.501E-02
DAV:  12     0.930289323535E+02    0.61118E-05   -0.14037E-04 14776   0.868E-02
   1 F= 0.93028932E+02 E0= 0.93028932E+02  d E =-.325750E-21

band    63 # energy    0.13651935 # occ.  2.00000000
ion      s     py     pz     px    dxy    dyz    dz2    dxz  x2-y2  fy3x2   fxyz   fyz2    fz3   fxz2   fzx2    fx3    tot
    1  0.000  0.000  0.000  0.000  0.000  0.000  0.000  0.000  0.000  0.000  0.000  0.000  0.000  0.000  0.000  0.000  0.000
    2  0.000  0.000  0.000  0.000  0.000  0.000  0.000  0.000  0.000  0.000  0.000  0.000  0.000  0.000  0.000  0.000  0.000
    3  0.000  0.000  0.000  0.000  0.000  0.000  0.000  0.000  0.000  0.000  0.000  0.000  0.000  0.000  0.000  0.000  0.000
    4  0.000  0.111  0.046  0.000  0.000  0.000  0.000  0.000  0.000  0.000  0.000  0.000  0.000  0.000  0.000  0.000  0.157
    5  0.000  0.004  0.003  0.004  0.000  0.000  0.000  0.000  0.000  0.000  0.000  0.000  0.000  0.000  0.000  0.000  0.012
    6  0.000  0.019  0.025  0.041  0.000  0.000  0.000  0.000  0.000  0.000  0.000  0.000  0.000  0.000  0.000  0.000  0.085
    7  0.000  0.019  0.025  0.041  0.000  0.000  0.000  0.000  0.000  0.000  0.000  0.000  0.000  0.000  0.000  0.000  0.085
    8  0.000  0.004  0.003  0.004  0.000  0.000  0.000  0.000  0.000  0.000  0.000  0.000  0.000  0.000  0.000  0.000  0.012
    9  0.000  0.111  0.046  0.000  0.000  0.000  0.000  0.000  0.000  0.000  0.000  0.000  0.000  0.000  0.000  0.000  0.157
   10  0.000  0.000  0.000  0.000  0.006  0.249  0.000  0.018  0.082  0.000  0.000  0.000  0.000  0.000  0.000  0.000  0.355
   11  0.000  0.000  0.000  0.000  0.000  0.003  0.000  0.000  0.000  0.000  0.000  0.000  0.000  0.000  0.000  0.000  0.004
   12  0.000  0.000  0.000  0.000  0.000  0.003  0.000  0.000  0.000  0.000  0.000  0.000  0.000  0.000  0.000  0.000  0.004
   13  0.000  0.000  0.000  0.000  0.000  0.002  0.000  0.000  0.000  0.000  0.000  0.000  0.000  0.000  0.000  0.000  0.002
   14  0.000  0.000  0.000  0.000  0.000  0.000  0.000  0.000  0.000  0.000  0.000  0.000  0.000  0.000  0.000  0.000  0.000
   15  0.000  0.000  0.000  0.000  0.000  0.000  0.000  0.000  0.000  0.000  0.000  0.000  0.000  0.000  0.000  0.000  0.000
tot    0.001  0.268  0.148  0.091  0.006  0.257  0.000  0.019  0.083  0.000  0.000  0.001  0.000  0.000  0.000  0.000  0.874
```

The filled states of r²SCAN, per eV and atom, summed from VASP's projections with a Gaussian of standard deviation 0.15 eV, and the two spectra in barns per eV and atom, are below. Rows with next to no filled states are left out.

| Binding energy (eV) | F s | F p | Zn s | Zn p | Zn d | Cs s | Cs p | At 1.5 keV | At 6 keV |
| --- | --- | --- | --- | --- | --- | --- | --- | --- | --- |
| -0.4 | 0.000 | 0.005 | 0.000 | 0.000 | 0.004 | 0.000 | 0.000 | 59.5 | 0.368 |
| -0.2 | 0.000 | 0.116 | 0.000 | 0.000 | 0.082 | 0.000 | 0.002 | 188 | 1.16 |
| 0.0 | 0.001 | 0.498 | 0.000 | 0.001 | 0.358 | 0.000 | 0.009 | 335 | 2.08 |
| 0.2 | 0.001 | 0.462 | 0.001 | 0.001 | 0.335 | 0.000 | 0.008 | 363 | 2.33 |
| 0.4 | 0.001 | 0.225 | 0.001 | 0.001 | 0.149 | 0.000 | 0.005 | 296 | 2.18 |
| 0.6 | 0.001 | 0.327 | 0.001 | 0.003 | 0.141 | 0.000 | 0.013 | 282 | 2.67 |
| 0.8 | 0.001 | 0.684 | 0.001 | 0.004 | 0.176 | 0.000 | 0.036 | 352 | 3.99 |
| 1.0 | 0.001 | 1.160 | 0.000 | 0.003 | 0.182 | 0.000 | 0.058 | 450 | 5.41 |
| 1.2 | 0.001 | 1.378 | 0.000 | 0.005 | 0.256 | 0.001 | 0.062 | 521 | 6.17 |
| 1.4 | 0.001 | 1.166 | 0.001 | 0.006 | 0.275 | 0.001 | 0.055 | 528 | 6.05 |
| 1.6 | 0.001 | 0.989 | 0.003 | 0.008 | 0.233 | 0.001 | 0.042 | 489 | 5.38 |
| 1.8 | 0.002 | 0.677 | 0.005 | 0.014 | 0.262 | 0.001 | 0.027 | 441 | 4.65 |
| 2.0 | 0.002 | 0.551 | 0.005 | 0.022 | 0.244 | 0.001 | 0.025 | 386 | 4.06 |
| 2.2 | 0.002 | 0.460 | 0.001 | 0.024 | 0.144 | 0.000 | 0.023 | 339 | 3.62 |
| 2.4 | 0.001 | 0.308 | 0.001 | 0.020 | 0.182 | 0.000 | 0.021 | 370 | 3.78 |
| 2.6 | 0.002 | 0.272 | 0.006 | 0.018 | 0.313 | 0.000 | 0.025 | 534 | 5.08 |
| 2.8 | 0.003 | 0.308 | 0.016 | 0.016 | 0.637 | 0.000 | 0.040 | 794 | 7.43 |
| 3.0 | 0.003 | 0.305 | 0.014 | 0.014 | 0.885 | 0.000 | 0.071 | 1020 | 9.93 |
| 3.2 | 0.002 | 0.263 | 0.011 | 0.009 | 0.864 | 0.000 | 0.098 | 1120 | 11.8 |
| 3.4 | 0.003 | 0.292 | 0.011 | 0.008 | 0.868 | 0.001 | 0.121 | 1140 | 12.6 |
| 3.6 | 0.005 | 0.347 | 0.010 | 0.010 | 0.852 | 0.001 | 0.113 | 1080 | 12 |
| 3.8 | 0.006 | 0.352 | 0.008 | 0.012 | 0.732 | 0.001 | 0.085 | 889 | 9.94 |
| 4.0 | 0.004 | 0.195 | 0.004 | 0.006 | 0.388 | 0.001 | 0.047 | 628 | 8.08 |
| 4.2 | 0.003 | 0.099 | 0.008 | 0.003 | 0.145 | 0.000 | 0.063 | 516 | 10.2 |
| 4.4 | 0.005 | 0.219 | 0.020 | 0.006 | 0.258 | 0.000 | 0.197 | 678 | 18.7 |
| 4.6 | 0.005 | 0.342 | 0.027 | 0.009 | 0.374 | 0.000 | 0.439 | 948 | 31.1 |
| 4.8 | 0.004 | 0.284 | 0.028 | 0.007 | 0.204 | 0.000 | 0.670 | 1110 | 41.7 |
| 5.0 | 0.003 | 0.233 | 0.027 | 0.006 | 0.097 | 0.000 | 0.710 | 1120 | 46.7 |
| 5.2 | 0.003 | 0.190 | 0.017 | 0.004 | 0.073 | 0.000 | 0.758 | 1020 | 44.7 |
| 5.4 | 0.002 | 0.127 | 0.007 | 0.002 | 0.051 | 0.000 | 0.602 | 764 | 34 |
| 5.6 | 0.001 | 0.041 | 0.002 | 0.001 | 0.017 | 0.000 | 0.192 | 407 | 18.2 |
| 5.8 | 0.000 | 0.005 | 0.000 | 0.000 | 0.002 | 0.000 | 0.023 | 141 | 6.33 |
| 6.0 | 0.000 | 0.000 | 0.000 | 0.000 | 0.000 | 0.000 | 0.001 | 30.7 | 1.37 |
| 17.6 | 0.000 | 0.000 | 0.000 | 0.000 | 0.000 | 0.002 | 0.000 | 68.2 | 4.71 |
| 17.8 | 0.000 | 0.000 | 0.000 | 0.000 | 0.000 | 0.063 | 0.000 | 269 | 18.6 |
| 18.0 | 0.003 | 0.000 | 0.000 | 0.000 | 0.000 | 0.484 | 0.000 | 595 | 41.1 |
| 18.2 | 0.006 | 0.000 | 0.000 | 0.000 | 0.000 | 0.853 | 0.000 | 739 | 51 |
| 18.4 | 0.002 | 0.000 | 0.000 | 0.000 | 0.000 | 0.332 | 0.000 | 513 | 35.4 |
| 18.6 | 0.000 | 0.000 | 0.000 | 0.000 | 0.000 | 0.025 | 0.000 | 199 | 13.7 |
| 21.0 | 0.023 | 0.000 | 0.000 | 0.000 | 0.000 | 0.000 | 0.000 | 285 | 6.04 |
| 21.2 | 0.392 | 0.000 | 0.000 | 0.001 | 0.004 | 0.000 | 0.000 | 823 | 17.4 |
| 21.4 | 1.229 | 0.001 | 0.000 | 0.006 | 0.010 | 0.001 | 0.000 | 1430 | 30.3 |
| 21.6 | 1.133 | 0.001 | 0.002 | 0.008 | 0.006 | 0.001 | 0.000 | 1670 | 35.5 |
| 21.8 | 1.088 | 0.001 | 0.006 | 0.008 | 0.004 | 0.002 | 0.000 | 1510 | 32.3 |
| 22.0 | 0.767 | 0.001 | 0.008 | 0.004 | 0.002 | 0.002 | 0.000 | 1090 | 23.3 |
| 22.2 | 0.245 | 0.000 | 0.004 | 0.001 | 0.000 | 0.001 | 0.000 | 559 | 12.1 |
| 22.4 | 0.025 | 0.000 | 0.000 | 0.000 | 0.000 | 0.000 | 0.000 | 189 | 4.09 |
| 22.6 | 0.001 | 0.000 | 0.000 | 0.000 | 0.000 | 0.000 | 0.000 | 39.5 | 0.858 |

The peaks at 1.5 keV are below. A peak's place in LAK is the energy that has the same share of the electrons above it.

| Phase | Binding energy (eV) | In LAK (eV) | Height (b/eV per atom) | Made of |
| --- | --- | --- | --- | --- |
| CsZnF3 | 0.1 ± <0.1 | 0.1 | 368 | Zn d 81%, F p 15% |
| CsZnF3 | 1.3 ± <0.1 | 1.3 | 533 | Zn d 51%, F p 33%, Cs p 14% |
| CsZnF3 | 3.4 ± <0.1 | 3.4 | 1140 | Zn d 81%, Cs p 13% |
| CsZnF3 | 4.9 ± <0.1 | 4.9 | 1130 | Cs p 77%, Zn d 16% |
| CsZnF3 | 18.2 ± <0.1 | 18.2 | 739 | Cs s 99% |
| CsZnF3 | 21.6 ± 0.6 | 22.2 | 1670 | F s 99% |

### CsNiF3, a competing phase

In r²SCAN+U, on a 5×6×4 mesh, the highest filled level is at 1.0243 eV. The settings and the last cycles are below, and then, as a sample of VASP's projections, those of the highest filled band of spin up at the first k-point. The atoms are 9 F, 3 Ni, 3 Cs, in that order.

```
ENCUT = 500
ISMEAR = 0
SIGMA = 0.03
ISPIN = 2
LDAU = True
LDAUL = -1 2 -1
LDAUU = 0.0 2.6 0.0
METAGGA = R2SCAN
LORBIT = 1
RWIGS = 0.85 1.24 1.45

       N       E                     dE             d eps       ncg     rms          rms(c)
DAV:  17    -0.183285220876E+03    0.40806E-04   -0.32252E-05 19728   0.134E-01    0.267E-02
DAV:  18    -0.183285210030E+03    0.10846E-04   -0.23519E-05 17832   0.119E-01
   1 F= -.18328521E+03 E0= -.18328521E+03  d E =-.212346E-26  mag=     6.0000

band    75 # energy    0.70890666 # occ.  1.00000000
ion      s     py     pz     px    dxy    dyz    dz2    dxz  x2-y2  fy3x2   fxyz   fyz2    fz3   fxz2   fzx2    fx3    tot
    1  0.000  0.031  0.038  0.098  0.000  0.000  0.000  0.000  0.000  0.000  0.000  0.000  0.000  0.000  0.000  0.000  0.167
    2  0.000  0.002  0.011  0.039  0.000  0.000  0.000  0.000  0.000  0.000  0.000  0.000  0.000  0.000  0.000  0.000  0.053
    3  0.000  0.027  0.008  0.004  0.000  0.000  0.000  0.000  0.000  0.000  0.000  0.000  0.000  0.000  0.000  0.000  0.038
    4  0.000  0.007  0.006  0.000  0.000  0.000  0.000  0.000  0.000  0.000  0.000  0.000  0.000  0.000  0.000  0.000  0.014
    5  0.001  0.009  0.030  0.026  0.000  0.000  0.000  0.000  0.000  0.000  0.000  0.000  0.000  0.000  0.000  0.000  0.066
    6  0.000  0.003  0.009  0.007  0.000  0.000  0.000  0.000  0.000  0.000  0.000  0.000  0.000  0.000  0.000  0.000  0.020
    7  0.000  0.003  0.009  0.007  0.000  0.000  0.000  0.000  0.000  0.000  0.000  0.000  0.000  0.000  0.000  0.000  0.020
    8  0.000  0.007  0.006  0.000  0.000  0.000  0.000  0.000  0.000  0.000  0.000  0.000  0.000  0.000  0.000  0.000  0.014
    9  0.001  0.009  0.030  0.026  0.000  0.000  0.000  0.000  0.000  0.000  0.000  0.000  0.000  0.000  0.000  0.000  0.066
   10  0.000  0.000  0.000  0.000  0.000  0.000  0.000  0.000  0.000  0.000  0.000  0.000  0.000  0.000  0.000  0.000  0.001
   11  0.000  0.000  0.000  0.001  0.073  0.027  0.000  0.104  0.019  0.000  0.000  0.000  0.000  0.000  0.000  0.000  0.225
   12  0.000  0.000  0.000  0.001  0.073  0.027  0.000  0.104  0.019  0.000  0.000  0.000  0.000  0.000  0.000  0.000  0.225
   13  0.000  0.000  0.000  0.000  0.000  0.000  0.000  0.000  0.000  0.000  0.000  0.000  0.000  0.000  0.000  0.000  0.000
   14  0.000  0.000  0.000  0.001  0.000  0.000  0.000  0.000  0.000  0.000  0.000  0.000  0.000  0.000  0.000  0.000  0.001
   15  0.000  0.000  0.000  0.001  0.000  0.000  0.000  0.000  0.000  0.000  0.000  0.000  0.000  0.000  0.000  0.000  0.001
tot    0.002  0.100  0.148  0.211  0.147  0.054  0.000  0.208  0.038  0.000  0.000  0.000  0.000  0.001  0.000  0.000  0.910
```

In LAK+U, on a 5×6×4 mesh, the highest filled level is at 1.1051 eV. The settings and the last cycles are below, and then, as a sample of VASP's projections, those of the highest filled band of spin up at the first k-point. The atoms are 9 F, 3 Ni, 3 Cs, in that order.

```
ENCUT = 500
ISMEAR = 0
SIGMA = 0.03
ISPIN = 2
LDAU = True
LDAUL = -1 2 -1
LDAUU = 0.0 2.6 0.0
METAGGA = LAK
LORBIT = 1
RWIGS = 0.85 1.24 1.45

       N       E                     dE             d eps       ncg     rms          rms(c)
DAV:  18     0.766505097779E+02   -0.29144E-04   -0.44683E-05 19936   0.124E-01    0.629E-03
DAV:  19     0.766505017183E+02   -0.80596E-05   -0.12211E-05 18008   0.833E-02
   1 F= 0.76650502E+02 E0= 0.76650502E+02  d E =-.115081E-33  mag=     5.9999

band    75 # energy    0.82088920 # occ.  1.00000000
ion      s     py     pz     px    dxy    dyz    dz2    dxz  x2-y2  fy3x2   fxyz   fyz2    fz3   fxz2   fzx2    fx3    tot
    1  0.000  0.028  0.036  0.097  0.000  0.000  0.000  0.000  0.000  0.000  0.000  0.000  0.000  0.000  0.000  0.000  0.161
    2  0.000  0.005  0.015  0.050  0.000  0.000  0.000  0.000  0.000  0.000  0.000  0.000  0.000  0.000  0.000  0.000  0.070
    3  0.000  0.015  0.004  0.003  0.000  0.000  0.000  0.000  0.000  0.000  0.000  0.000  0.000  0.000  0.000  0.000  0.023
    4  0.000  0.004  0.004  0.000  0.000  0.000  0.000  0.000  0.000  0.000  0.000  0.000  0.000  0.000  0.000  0.000  0.008
    5  0.001  0.009  0.029  0.024  0.000  0.000  0.000  0.000  0.000  0.000  0.000  0.000  0.000  0.000  0.000  0.000  0.063
    6  0.000  0.005  0.012  0.010  0.000  0.000  0.000  0.000  0.000  0.000  0.000  0.000  0.000  0.000  0.000  0.000  0.026
    7  0.000  0.005  0.012  0.010  0.000  0.000  0.000  0.000  0.000  0.000  0.000  0.000  0.000  0.000  0.000  0.000  0.026
    8  0.000  0.004  0.004  0.000  0.000  0.000  0.000  0.000  0.000  0.000  0.000  0.000  0.000  0.000  0.000  0.000  0.008
    9  0.001  0.009  0.029  0.024  0.000  0.000  0.000  0.000  0.000  0.000  0.000  0.000  0.000  0.000  0.000  0.000  0.063
   10  0.000  0.000  0.000  0.000  0.000  0.000  0.000  0.000  0.000  0.000  0.000  0.000  0.000  0.000  0.000  0.000  0.001
   11  0.000  0.000  0.000  0.001  0.080  0.016  0.000  0.121  0.011  0.000  0.000  0.000  0.000  0.000  0.000  0.000  0.230
   12  0.000  0.000  0.000  0.001  0.080  0.016  0.000  0.121  0.011  0.000  0.000  0.000  0.000  0.000  0.000  0.000  0.230
   13  0.000  0.000  0.000  0.000  0.000  0.000  0.000  0.000  0.000  0.000  0.000  0.000  0.000  0.000  0.000  0.000  0.000
   14  0.000  0.000  0.000  0.001  0.000  0.000  0.000  0.000  0.000  0.000  0.000  0.000  0.000  0.000  0.000  0.000  0.001
   15  0.000  0.000  0.000  0.001  0.000  0.000  0.000  0.000  0.000  0.000  0.000  0.000  0.000  0.000  0.000  0.000  0.001
tot    0.002  0.084  0.144  0.222  0.160  0.033  0.000  0.243  0.022  0.000  0.000  0.000  0.000  0.001  0.000  0.000  0.911
```

The filled states of r²SCAN+U, per eV and atom, summed from VASP's projections with a Gaussian of standard deviation 0.15 eV, and the two spectra in barns per eV and atom, are below. Rows with next to no filled states are left out.

| Binding energy (eV) | F s | F p | Ni s | Ni p | Ni d | Ni f | Cs s | Cs p | At 1.5 keV | At 6 keV |
| --- | --- | --- | --- | --- | --- | --- | --- | --- | --- | --- |
| -0.4 | 0.000 | 0.000 | 0.000 | 0.000 | 0.002 | 0.000 | 0.000 | 0.000 | 28 | 0.142 |
| -0.2 | 0.000 | 0.012 | 0.000 | 0.000 | 0.050 | 0.000 | 0.000 | 0.000 | 116 | 0.589 |
| 0.0 | 0.000 | 0.099 | 0.000 | 0.000 | 0.359 | 0.000 | 0.000 | 0.002 | 292 | 1.49 |
| 0.2 | 0.001 | 0.292 | 0.001 | 0.001 | 0.796 | 0.000 | 0.000 | 0.006 | 472 | 2.43 |
| 0.4 | 0.001 | 0.348 | 0.001 | 0.001 | 0.808 | 0.001 | 0.000 | 0.006 | 533 | 2.78 |
| 0.6 | 0.001 | 0.207 | 0.001 | 0.001 | 0.608 | 0.000 | 0.000 | 0.004 | 494 | 2.64 |
| 0.8 | 0.001 | 0.206 | 0.001 | 0.002 | 0.584 | 0.000 | 0.000 | 0.007 | 455 | 2.55 |
| 1.0 | 0.001 | 0.257 | 0.001 | 0.002 | 0.585 | 0.001 | 0.000 | 0.009 | 439 | 2.59 |
| 1.2 | 0.001 | 0.296 | 0.001 | 0.002 | 0.557 | 0.001 | 0.000 | 0.009 | 411 | 2.62 |
| 1.4 | 0.001 | 0.311 | 0.001 | 0.002 | 0.423 | 0.001 | 0.000 | 0.012 | 361 | 2.74 |
| 1.6 | 0.000 | 0.508 | 0.001 | 0.002 | 0.256 | 0.002 | 0.000 | 0.026 | 318 | 3.24 |
| 1.8 | 0.000 | 0.947 | 0.000 | 0.003 | 0.145 | 0.004 | 0.000 | 0.047 | 302 | 3.91 |
| 2.0 | 0.000 | 1.053 | 0.001 | 0.005 | 0.111 | 0.006 | 0.001 | 0.048 | 295 | 4.2 |
| 2.2 | 0.001 | 0.903 | 0.001 | 0.007 | 0.121 | 0.005 | 0.001 | 0.038 | 286 | 4.15 |
| 2.4 | 0.001 | 0.722 | 0.002 | 0.008 | 0.145 | 0.004 | 0.001 | 0.038 | 287 | 4.39 |
| 2.6 | 0.001 | 0.680 | 0.002 | 0.010 | 0.165 | 0.003 | 0.001 | 0.052 | 314 | 5.4 |
| 2.8 | 0.001 | 0.757 | 0.003 | 0.015 | 0.180 | 0.003 | 0.000 | 0.088 | 355 | 6.88 |
| 3.0 | 0.002 | 0.778 | 0.002 | 0.019 | 0.187 | 0.003 | 0.001 | 0.107 | 374 | 7.81 |
| 3.2 | 0.001 | 0.638 | 0.003 | 0.018 | 0.170 | 0.002 | 0.001 | 0.096 | 356 | 7.67 |
| 3.4 | 0.001 | 0.565 | 0.004 | 0.021 | 0.145 | 0.002 | 0.002 | 0.080 | 317 | 6.82 |
| 3.6 | 0.001 | 0.536 | 0.004 | 0.025 | 0.125 | 0.002 | 0.002 | 0.063 | 270 | 5.71 |
| 3.8 | 0.002 | 0.378 | 0.005 | 0.021 | 0.093 | 0.001 | 0.001 | 0.043 | 228 | 4.79 |
| 4.0 | 0.002 | 0.268 | 0.009 | 0.015 | 0.092 | 0.001 | 0.001 | 0.040 | 219 | 4.63 |
| 4.2 | 0.004 | 0.291 | 0.016 | 0.013 | 0.163 | 0.001 | 0.001 | 0.053 | 244 | 5.22 |
| 4.4 | 0.005 | 0.274 | 0.018 | 0.010 | 0.184 | 0.001 | 0.000 | 0.062 | 269 | 5.94 |
| 4.6 | 0.006 | 0.259 | 0.024 | 0.005 | 0.177 | 0.000 | 0.000 | 0.067 | 277 | 6.68 |
| 4.8 | 0.005 | 0.223 | 0.026 | 0.003 | 0.134 | 0.000 | 0.000 | 0.062 | 309 | 9.04 |
| 5.0 | 0.004 | 0.177 | 0.019 | 0.003 | 0.117 | 0.000 | 0.000 | 0.144 | 453 | 16.4 |
| 5.2 | 0.003 | 0.221 | 0.017 | 0.004 | 0.175 | 0.001 | 0.000 | 0.430 | 715 | 29.3 |
| 5.4 | 0.003 | 0.214 | 0.014 | 0.005 | 0.114 | 0.000 | 0.000 | 0.723 | 941 | 41.2 |
| 5.6 | 0.003 | 0.169 | 0.009 | 0.004 | 0.049 | 0.000 | 0.000 | 0.729 | 1010 | 45.9 |
| 5.8 | 0.003 | 0.146 | 0.005 | 0.003 | 0.034 | 0.000 | 0.000 | 0.715 | 931 | 43.1 |
| 6.0 | 0.002 | 0.117 | 0.003 | 0.002 | 0.028 | 0.000 | 0.000 | 0.589 | 709 | 33 |
| 6.2 | 0.001 | 0.046 | 0.001 | 0.001 | 0.012 | 0.000 | 0.000 | 0.217 | 395 | 18.4 |
| 6.4 | 0.000 | 0.008 | 0.000 | 0.000 | 0.002 | 0.000 | 0.000 | 0.033 | 147 | 6.83 |
| 6.6 | 0.000 | 0.000 | 0.000 | 0.000 | 0.000 | 0.000 | 0.000 | 0.002 | 34.8 | 1.62 |
| 18.2 | 0.000 | 0.000 | 0.000 | 0.000 | 0.000 | 0.000 | 0.005 | 0.000 | 90.2 | 6.23 |
| 18.4 | 0.001 | 0.000 | 0.000 | 0.000 | 0.000 | 0.000 | 0.111 | 0.000 | 308 | 21.3 |
| 18.6 | 0.004 | 0.000 | 0.000 | 0.000 | 0.000 | 0.000 | 0.538 | 0.000 | 614 | 42.4 |
| 18.8 | 0.005 | 0.000 | 0.000 | 0.000 | 0.000 | 0.000 | 0.782 | 0.000 | 712 | 49.2 |
| 19.0 | 0.002 | 0.000 | 0.000 | 0.000 | 0.000 | 0.000 | 0.299 | 0.000 | 476 | 32.8 |
| 19.2 | 0.000 | 0.000 | 0.000 | 0.000 | 0.000 | 0.000 | 0.023 | 0.000 | 181 | 12.5 |
| 21.6 | 0.001 | 0.000 | 0.000 | 0.000 | 0.000 | 0.000 | 0.000 | 0.000 | 85.5 | 1.81 |
| 21.8 | 0.053 | 0.000 | 0.000 | 0.000 | 0.001 | 0.000 | 0.000 | 0.000 | 400 | 8.48 |
| 22.0 | 0.557 | 0.001 | 0.000 | 0.003 | 0.006 | 0.001 | 0.000 | 0.000 | 1100 | 23.3 |
| 22.2 | 1.584 | 0.001 | 0.001 | 0.010 | 0.013 | 0.003 | 0.002 | 0.000 | 1810 | 38.5 |
| 22.4 | 1.512 | 0.002 | 0.003 | 0.012 | 0.010 | 0.003 | 0.002 | 0.000 | 1870 | 39.8 |
| 22.6 | 0.719 | 0.001 | 0.007 | 0.006 | 0.002 | 0.001 | 0.002 | 0.000 | 1310 | 28 |
| 22.8 | 0.371 | 0.001 | 0.007 | 0.002 | 0.000 | 0.000 | 0.002 | 0.000 | 691 | 14.9 |
| 23.0 | 0.103 | 0.000 | 0.002 | 0.000 | 0.000 | 0.000 | 0.001 | 0.000 | 287 | 6.24 |
| 23.2 | 0.008 | 0.000 | 0.000 | 0.000 | 0.000 | 0.000 | 0.000 | 0.000 | 85.4 | 1.86 |

The peaks at 1.5 keV are below. A peak's place in LAK is the energy that has the same share of the electrons above it.

| Phase | Binding energy (eV) | In LAK (eV) | Height (b/eV per atom) | Made of |
| --- | --- | --- | --- | --- |
| CsNiF3 | 0.4 ± <0.1 | 0.4 | 533 | Ni d 90% |
| CsNiF3 | 3.0 ± <0.1 | 3.0 | 374 | Cs p 33%, Ni d 32%, F p 29% |
| CsNiF3 | 5.6 ± <0.1 | 5.6 | 1010 | Cs p 91% |
| CsNiF3 | 18.8 ± <0.1 | 18.8 | 712 | Cs s 99% |
| CsNiF3 | 22.3 ± 0.6 | 22.9 | 1940 | F s 99% |

### Cs7Mg6F19, a competing phase

In r²SCAN, on a 5×4×3 mesh, the highest filled level is at -0.6980 eV. The settings and the last cycles are below, and then, as a sample of VASP's projections, those of the highest filled band at the first k-point. The atoms are 19 F, 6 Mg, 7 Cs, in that order.

```
ENCUT = 500
ISMEAR = 0
SIGMA = 0.03
METAGGA = R2SCAN
LORBIT = 1
RWIGS = 0.85 1.41 1.45

       N       E                     dE             d eps       ncg     rms          rms(c)
DAV:   9    -0.382314668009E+03    0.69873E-04   -0.23866E-04  9440   0.618E-02    0.595E-02
DAV:  10    -0.382314659971E+03    0.80386E-05   -0.10506E-05  5408   0.244E-02
   1 F= -.38231466E+03 E0= -.38231466E+03  d E =-.243059E-23

band   104 # energy   -0.72219358 # occ.  2.00000000
ion      s     py     pz     px    dxy    dyz    dz2    dxz  x2-y2  fy3x2   fxyz   fyz2    fz3   fxz2   fzx2    fx3    tot
    1  0.000  0.002  0.000  0.000  0.000  0.000  0.000  0.000  0.000  0.000  0.000  0.000  0.000  0.000  0.000  0.000  0.003
    2  0.000  0.000  0.007  0.000  0.000  0.000  0.000  0.000  0.000  0.000  0.000  0.000  0.000  0.000  0.000  0.000  0.007
    3  0.000  0.002  0.000  0.000  0.000  0.000  0.000  0.000  0.000  0.000  0.000  0.000  0.000  0.000  0.000  0.000  0.003
    4  0.000  0.000  0.007  0.000  0.000  0.000  0.000  0.000  0.000  0.000  0.000  0.000  0.000  0.000  0.000  0.000  0.007
    5  0.000  0.000  0.000  0.000  0.000  0.000  0.000  0.000  0.000  0.000  0.000  0.000  0.000  0.000  0.000  0.000  0.000
    6  0.000  0.002  0.000  0.000  0.000  0.000  0.000  0.000  0.000  0.000  0.000  0.000  0.000  0.000  0.000  0.000  0.002
    7  0.000  0.020  0.009  0.000  0.000  0.000  0.000  0.000  0.000  0.000  0.000  0.000  0.000  0.000  0.000  0.000  0.029
    8  0.000  0.002  0.000  0.000  0.000  0.000  0.000  0.000  0.000  0.000  0.000  0.000  0.000  0.000  0.000  0.000  0.002
    9  0.000  0.020  0.009  0.000  0.000  0.000  0.000  0.000  0.000  0.000  0.000  0.000  0.000  0.000  0.000  0.000  0.029
   10  0.000  0.002  0.000  0.000  0.000  0.000  0.000  0.000  0.000  0.000  0.000  0.000  0.000  0.000  0.000  0.000  0.003
   11  0.000  0.020  0.009  0.000  0.000  0.000  0.000  0.000  0.000  0.000  0.000  0.000  0.000  0.000  0.000  0.000  0.029
   12  0.000  0.002  0.000  0.000  0.000  0.000  0.000  0.000  0.000  0.000  0.000  0.000  0.000  0.000  0.000  0.000  0.003
   13  0.000  0.000  0.007  0.000  0.000  0.000  0.000  0.000  0.000  0.000  0.000  0.000  0.000  0.000  0.000  0.000  0.007
   14  0.000  0.280  0.000  0.000  0.000  0.000  0.000  0.000  0.000  0.000  0.000  0.000  0.000  0.000  0.000  0.000  0.280
   15  0.000  0.278  0.000  0.000  0.000  0.000  0.000  0.000  0.000  0.000  0.000  0.000  0.000  0.000  0.000  0.000  0.278
   16  0.000  0.005  0.000  0.000  0.000  0.000  0.000  0.000  0.000  0.000  0.000  0.000  0.000  0.000  0.000  0.000  0.005
   17  0.000  0.020  0.009  0.000  0.000  0.000  0.000  0.000  0.000  0.000  0.000  0.000  0.000  0.000  0.000  0.000  0.029
   18  0.000  0.000  0.007  0.000  0.000  0.000  0.000  0.000  0.000  0.000  0.000  0.000  0.000  0.000  0.000  0.000  0.007
   19  0.000  0.005  0.000  0.000  0.000  0.000  0.000  0.000  0.000  0.000  0.000  0.000  0.000  0.000  0.000  0.000  0.005
   20  0.000  0.000  0.000  0.000  0.000  0.000  0.000  0.000  0.000  0.000  0.000  0.000  0.000  0.000  0.000  0.000  0.001
   21  0.000  0.000  0.000  0.000  0.000  0.000  0.000  0.000  0.000  0.000  0.000  0.000  0.000  0.000  0.000  0.000  0.000
   22  0.000  0.000  0.000  0.000  0.000  0.000  0.000  0.000  0.000  0.000  0.000  0.000  0.000  0.000  0.000  0.000  0.001
   23  0.000  0.000  0.000  0.000  0.000  0.001  0.000  0.000  0.000  0.000  0.001  0.001  0.000  0.000  0.000  0.000  0.004
   24  0.000  0.000  0.000  0.000  0.000  0.001  0.000  0.000  0.000  0.000  0.001  0.001  0.000  0.000  0.000  0.000  0.004
   25  0.000  0.000  0.000  0.000  0.000  0.000  0.000  0.000  0.000  0.000  0.000  0.000  0.000  0.000  0.000  0.000  0.000
   26  0.000  0.027  0.000  0.000  0.000  0.000  0.000  0.000  0.000  0.000  0.000  0.000  0.000  0.000  0.000  0.000  0.027
   27  0.000  0.000  0.000  0.000  0.000  0.000  0.000  0.000  0.000  0.000  0.000  0.000  0.000  0.000  0.000  0.000  0.000
   28  0.000  0.000  0.000  0.000  0.000  0.000  0.000  0.000  0.000  0.000  0.000  0.000  0.000  0.000  0.000  0.000  0.000
   29  0.000  0.026  0.000  0.000  0.000  0.000  0.000  0.000  0.000  0.000  0.000  0.000  0.000  0.000  0.000  0.000  0.027
   30  0.000  0.002  0.000  0.000  0.000  0.000  0.000  0.000  0.000  0.000  0.000  0.000  0.000  0.000  0.000  0.000  0.002
   31  0.000  0.002  0.000  0.000  0.000  0.000  0.000  0.000  0.000  0.000  0.000  0.000  0.000  0.000  0.000  0.000  0.002
   32  0.000  0.001  0.000  0.000  0.000  0.000  0.000  0.000  0.000  0.000  0.000  0.000  0.000  0.000  0.000  0.000  0.001
tot    0.000  0.718  0.065  0.002  0.002  0.003  0.000  0.000  0.000  0.001  0.002  0.003  0.000  0.000  0.000  0.000  0.795
```

In LAK, on a 5×4×3 mesh, the highest filled level is at -0.6736 eV. The settings and the last cycles are below, and then, as a sample of VASP's projections, those of the highest filled band at the first k-point. The atoms are 19 F, 6 Mg, 7 Cs, in that order.

```
ENCUT = 500
ISMEAR = 0
SIGMA = 0.03
METAGGA = LAK
LORBIT = 1
RWIGS = 0.85 1.41 1.45

       N       E                     dE             d eps       ncg     rms          rms(c)
DAV:   7     0.100178879008E+03   -0.65502E-05   -0.34405E-04 11320   0.850E-02    0.385E-02
DAV:   8     0.100178887620E+03    0.86119E-05   -0.32792E-05  6504   0.499E-02
   1 F= 0.10017889E+03 E0= 0.10017889E+03  d E =-.231380E-16

band   104 # energy   -0.69852769 # occ.  2.00000000
ion      s     py     pz     px    dxy    dyz    dz2    dxz  x2-y2  fy3x2   fxyz   fyz2    fz3   fxz2   fzx2    fx3    tot
    1  0.000  0.002  0.000  0.000  0.000  0.000  0.000  0.000  0.000  0.000  0.000  0.000  0.000  0.000  0.000  0.000  0.003
    2  0.000  0.000  0.007  0.000  0.000  0.000  0.000  0.000  0.000  0.000  0.000  0.000  0.000  0.000  0.000  0.000  0.007
    3  0.000  0.002  0.000  0.000  0.000  0.000  0.000  0.000  0.000  0.000  0.000  0.000  0.000  0.000  0.000  0.000  0.003
    4  0.000  0.000  0.007  0.000  0.000  0.000  0.000  0.000  0.000  0.000  0.000  0.000  0.000  0.000  0.000  0.000  0.007
    5  0.000  0.000  0.000  0.000  0.000  0.000  0.000  0.000  0.000  0.000  0.000  0.000  0.000  0.000  0.000  0.000  0.000
    6  0.000  0.002  0.000  0.000  0.000  0.000  0.000  0.000  0.000  0.000  0.000  0.000  0.000  0.000  0.000  0.000  0.002
    7  0.000  0.019  0.009  0.000  0.000  0.000  0.000  0.000  0.000  0.000  0.000  0.000  0.000  0.000  0.000  0.000  0.028
    8  0.000  0.002  0.000  0.000  0.000  0.000  0.000  0.000  0.000  0.000  0.000  0.000  0.000  0.000  0.000  0.000  0.002
    9  0.000  0.019  0.009  0.000  0.000  0.000  0.000  0.000  0.000  0.000  0.000  0.000  0.000  0.000  0.000  0.000  0.028
   10  0.000  0.002  0.000  0.000  0.000  0.000  0.000  0.000  0.000  0.000  0.000  0.000  0.000  0.000  0.000  0.000  0.003
   11  0.000  0.019  0.009  0.000  0.000  0.000  0.000  0.000  0.000  0.000  0.000  0.000  0.000  0.000  0.000  0.000  0.028
   12  0.000  0.002  0.000  0.000  0.000  0.000  0.000  0.000  0.000  0.000  0.000  0.000  0.000  0.000  0.000  0.000  0.003
   13  0.000  0.000  0.007  0.000  0.000  0.000  0.000  0.000  0.000  0.000  0.000  0.000  0.000  0.000  0.000  0.000  0.007
   14  0.000  0.281  0.000  0.000  0.000  0.000  0.000  0.000  0.000  0.000  0.000  0.000  0.000  0.000  0.000  0.000  0.281
   15  0.000  0.279  0.000  0.000  0.000  0.000  0.000  0.000  0.000  0.000  0.000  0.000  0.000  0.000  0.000  0.000  0.279
   16  0.000  0.005  0.000  0.000  0.000  0.000  0.000  0.000  0.000  0.000  0.000  0.000  0.000  0.000  0.000  0.000  0.005
   17  0.000  0.019  0.009  0.000  0.000  0.000  0.000  0.000  0.000  0.000  0.000  0.000  0.000  0.000  0.000  0.000  0.028
   18  0.000  0.000  0.007  0.000  0.000  0.000  0.000  0.000  0.000  0.000  0.000  0.000  0.000  0.000  0.000  0.000  0.007
   19  0.000  0.005  0.000  0.000  0.000  0.000  0.000  0.000  0.000  0.000  0.000  0.000  0.000  0.000  0.000  0.000  0.005
   20  0.000  0.000  0.000  0.000  0.000  0.000  0.000  0.000  0.000  0.000  0.000  0.000  0.000  0.000  0.000  0.000  0.000
   21  0.000  0.000  0.000  0.000  0.000  0.000  0.000  0.000  0.000  0.000  0.000  0.000  0.000  0.000  0.000  0.000  0.000
   22  0.000  0.000  0.000  0.000  0.000  0.000  0.000  0.000  0.000  0.000  0.000  0.000  0.000  0.000  0.000  0.000  0.000
   23  0.000  0.000  0.000  0.000  0.000  0.001  0.000  0.000  0.000  0.000  0.001  0.001  0.000  0.000  0.000  0.000  0.004
   24  0.000  0.000  0.000  0.000  0.000  0.001  0.000  0.000  0.000  0.000  0.001  0.001  0.000  0.000  0.000  0.000  0.004
   25  0.000  0.000  0.000  0.000  0.000  0.000  0.000  0.000  0.000  0.000  0.000  0.000  0.000  0.000  0.000  0.000  0.000
   26  0.000  0.028  0.000  0.000  0.000  0.000  0.000  0.000  0.000  0.000  0.000  0.000  0.000  0.000  0.000  0.000  0.028
   27  0.000  0.000  0.000  0.000  0.000  0.000  0.000  0.000  0.000  0.000  0.000  0.000  0.000  0.000  0.000  0.000  0.000
   28  0.000  0.000  0.000  0.000  0.000  0.000  0.000  0.000  0.000  0.000  0.000  0.000  0.000  0.000  0.000  0.000  0.000
   29  0.000  0.028  0.000  0.000  0.000  0.000  0.000  0.000  0.000  0.000  0.000  0.000  0.000  0.000  0.000  0.000  0.028
   30  0.000  0.002  0.000  0.000  0.000  0.000  0.000  0.000  0.000  0.000  0.000  0.000  0.000  0.000  0.000  0.000  0.002
   31  0.000  0.002  0.000  0.000  0.000  0.000  0.000  0.000  0.000  0.000  0.000  0.000  0.000  0.000  0.000  0.000  0.002
   32  0.000  0.001  0.000  0.000  0.000  0.000  0.000  0.000  0.000  0.000  0.000  0.000  0.000  0.000  0.000  0.000  0.001
tot    0.000  0.719  0.063  0.001  0.002  0.003  0.000  0.000  0.000  0.001  0.002  0.003  0.000  0.000  0.000  0.000  0.795
```

The filled states of r²SCAN, per eV and atom, summed from VASP's projections with a Gaussian of standard deviation 0.15 eV, and the two spectra in barns per eV and atom, are below. Rows with next to no filled states are left out.

| Binding energy (eV) | F s | F p | Mg s | Mg p | Mg d | Mg f | Cs s | Cs p | At 1.5 keV | At 6 keV |
| --- | --- | --- | --- | --- | --- | --- | --- | --- | --- | --- |
| -0.4 | 0.000 | 0.002 | 0.000 | 0.000 | 0.000 | 0.000 | 0.000 | 0.000 | 9.79 | 0.199 |
| -0.2 | 0.000 | 0.051 | 0.000 | 0.000 | 0.000 | 0.000 | 0.000 | 0.003 | 42.3 | 0.831 |
| 0.0 | 0.000 | 0.401 | 0.000 | 0.001 | 0.002 | 0.004 | 0.000 | 0.023 | 115 | 2.16 |
| 0.2 | 0.000 | 1.093 | 0.000 | 0.005 | 0.006 | 0.014 | 0.001 | 0.052 | 206 | 3.7 |
| 0.4 | 0.000 | 1.514 | 0.001 | 0.011 | 0.015 | 0.022 | 0.001 | 0.060 | 262 | 4.48 |
| 0.6 | 0.000 | 1.329 | 0.002 | 0.013 | 0.027 | 0.019 | 0.001 | 0.044 | 265 | 4.4 |
| 0.8 | 0.000 | 1.182 | 0.003 | 0.011 | 0.041 | 0.014 | 0.001 | 0.041 | 257 | 4.44 |
| 1.0 | 0.000 | 1.190 | 0.002 | 0.013 | 0.050 | 0.012 | 0.001 | 0.061 | 264 | 5.16 |
| 1.2 | 0.001 | 1.137 | 0.003 | 0.026 | 0.044 | 0.011 | 0.001 | 0.084 | 273 | 5.97 |
| 1.4 | 0.001 | 1.056 | 0.004 | 0.043 | 0.032 | 0.011 | 0.001 | 0.085 | 259 | 5.98 |
| 1.6 | 0.001 | 0.805 | 0.004 | 0.046 | 0.020 | 0.007 | 0.002 | 0.062 | 214 | 5.02 |
| 1.8 | 0.001 | 0.578 | 0.005 | 0.040 | 0.015 | 0.005 | 0.002 | 0.037 | 162 | 3.68 |
| 2.0 | 0.001 | 0.452 | 0.004 | 0.044 | 0.012 | 0.004 | 0.002 | 0.024 | 124 | 2.65 |
| 2.2 | 0.002 | 0.412 | 0.006 | 0.054 | 0.010 | 0.003 | 0.001 | 0.021 | 107 | 2.21 |
| 2.4 | 0.003 | 0.337 | 0.024 | 0.037 | 0.007 | 0.002 | 0.000 | 0.021 | 104 | 2.2 |
| 2.6 | 0.005 | 0.358 | 0.054 | 0.020 | 0.008 | 0.002 | 0.000 | 0.023 | 101 | 2.19 |
| 2.8 | 0.004 | 0.255 | 0.045 | 0.011 | 0.006 | 0.002 | 0.000 | 0.014 | 84.6 | 1.87 |
| 3.0 | 0.002 | 0.168 | 0.035 | 0.006 | 0.003 | 0.002 | 0.000 | 0.011 | 62.1 | 1.4 |
| 3.2 | 0.001 | 0.120 | 0.028 | 0.004 | 0.002 | 0.002 | 0.000 | 0.009 | 41.2 | 0.987 |
| 3.4 | 0.000 | 0.031 | 0.008 | 0.001 | 0.000 | 0.000 | 0.000 | 0.003 | 31.8 | 1.06 |
| 3.6 | 0.000 | 0.003 | 0.001 | 0.000 | 0.000 | 0.000 | 0.000 | 0.005 | 81.1 | 3.77 |
| 3.8 | 0.000 | 0.006 | 0.000 | 0.000 | 0.000 | 0.000 | 0.000 | 0.089 | 276 | 13.3 |
| 4.0 | 0.001 | 0.033 | 0.002 | 0.002 | 0.001 | 0.000 | 0.000 | 0.466 | 632 | 30.5 |
| 4.2 | 0.002 | 0.066 | 0.003 | 0.003 | 0.002 | 0.000 | 0.000 | 0.864 | 980 | 47.3 |
| 4.4 | 0.002 | 0.078 | 0.003 | 0.004 | 0.002 | 0.000 | 0.000 | 0.894 | 1150 | 55.3 |
| 4.6 | 0.003 | 0.090 | 0.002 | 0.004 | 0.003 | 0.000 | 0.000 | 0.913 | 1110 | 53.6 |
| 4.8 | 0.003 | 0.074 | 0.002 | 0.003 | 0.003 | 0.000 | 0.000 | 0.739 | 881 | 42.4 |
| 5.0 | 0.001 | 0.032 | 0.000 | 0.001 | 0.001 | 0.000 | 0.000 | 0.336 | 527 | 25.4 |
| 5.2 | 0.000 | 0.008 | 0.000 | 0.000 | 0.000 | 0.000 | 0.000 | 0.088 | 225 | 10.8 |
| 5.4 | 0.000 | 0.001 | 0.000 | 0.000 | 0.000 | 0.000 | 0.000 | 0.008 | 65.4 | 3.15 |
| 17.2 | 0.000 | 0.000 | 0.000 | 0.000 | 0.000 | 0.000 | 0.017 | 0.000 | 134 | 9.27 |
| 17.4 | 0.001 | 0.000 | 0.000 | 0.000 | 0.000 | 0.000 | 0.201 | 0.000 | 391 | 26.9 |
| 17.6 | 0.005 | 0.000 | 0.000 | 0.000 | 0.000 | 0.000 | 0.631 | 0.000 | 689 | 47.5 |
| 17.8 | 0.007 | 0.000 | 0.000 | 0.000 | 0.000 | 0.000 | 0.763 | 0.000 | 738 | 50.8 |
| 18.0 | 0.003 | 0.000 | 0.000 | 0.000 | 0.000 | 0.000 | 0.285 | 0.000 | 472 | 32.5 |
| 18.2 | 0.000 | 0.000 | 0.000 | 0.000 | 0.000 | 0.000 | 0.022 | 0.000 | 176 | 12.1 |
| 19.8 | 0.014 | 0.000 | 0.000 | 0.000 | 0.000 | 0.000 | 0.000 | 0.000 | 91 | 1.95 |
| 20.0 | 0.147 | 0.000 | 0.001 | 0.002 | 0.002 | 0.001 | 0.001 | 0.000 | 227 | 4.88 |
| 20.2 | 0.271 | 0.000 | 0.001 | 0.004 | 0.004 | 0.002 | 0.002 | 0.000 | 407 | 8.72 |
| 20.4 | 0.251 | 0.000 | 0.000 | 0.003 | 0.005 | 0.001 | 0.001 | 0.000 | 723 | 15.4 |
| 20.6 | 0.907 | 0.001 | 0.000 | 0.011 | 0.019 | 0.007 | 0.001 | 0.000 | 1210 | 25.8 |
| 20.8 | 1.194 | 0.001 | 0.001 | 0.021 | 0.019 | 0.010 | 0.002 | 0.000 | 1540 | 32.7 |
| 21.0 | 1.026 | 0.001 | 0.008 | 0.023 | 0.009 | 0.007 | 0.002 | 0.000 | 1450 | 30.9 |
| 21.2 | 0.722 | 0.001 | 0.017 | 0.012 | 0.004 | 0.003 | 0.002 | 0.000 | 1050 | 22.5 |
| 21.4 | 0.289 | 0.000 | 0.011 | 0.003 | 0.001 | 0.001 | 0.002 | 0.000 | 568 | 12.2 |
| 21.6 | 0.039 | 0.000 | 0.002 | 0.000 | 0.000 | 0.000 | 0.000 | 0.000 | 210 | 4.51 |
| 21.8 | 0.001 | 0.000 | 0.000 | 0.000 | 0.000 | 0.000 | 0.000 | 0.000 | 49 | 1.06 |

The peaks at 1.5 keV are below. A peak's place in LAK is the energy that has the same share of the electrons above it.

| Phase | Binding energy (eV) | In LAK (eV) | Height (b/eV per atom) | Made of |
| --- | --- | --- | --- | --- |
| Cs7Mg6F19 | 1.2 ± <0.1 | 1.2 | 273 | F p 60%, Cs p 36% |
| Cs7Mg6F19 | 4.5 ± <0.1 | 4.5 | 1150 | Cs p 98% |
| Cs7Mg6F19 | 17.7 ± 0.1 | 17.6 | 759 | Cs s 99% |
| Cs7Mg6F19 | 20.9 ± 0.6 | 21.5 | 1540 | F s 100% |

### MgF2, a competing phase

In r²SCAN, on a 9×6×6 mesh, the highest filled level is at -1.1627 eV. The settings and the last cycles are below, and then, as a sample of VASP's projections, those of the highest filled band at the first k-point. The atoms are 4 F, 2 Mg, in that order.

```
ENCUT = 500
ISMEAR = 0
SIGMA = 0.03
METAGGA = R2SCAN
LORBIT = 1
RWIGS = 0.85 1.41

       N       E                     dE             d eps       ncg     rms          rms(c)
DAV:   6    -0.438673280477E+02   -0.63390E-05   -0.16594E-05  2800   0.427E-02    0.485E-03
DAV:   7    -0.438673283033E+02   -0.25561E-06   -0.89227E-07  2256   0.184E-02
   1 F= -.43867328E+02 E0= -.43867328E+02  d E =-.163159E-19

band    16 # energy   -1.16266984 # occ.  2.00000000
ion      s     py     pz     px    dxy    dyz    dz2    dxz  x2-y2    tot
    1  0.000  0.103  0.000  0.103  0.000  0.000  0.000  0.000  0.000  0.205
    2  0.000  0.103  0.000  0.103  0.000  0.000  0.000  0.000  0.000  0.205
    3  0.000  0.103  0.000  0.103  0.000  0.000  0.000  0.000  0.000  0.205
    4  0.000  0.103  0.000  0.103  0.000  0.000  0.000  0.000  0.000  0.205
    5  0.000  0.000  0.000  0.000  0.000  0.000  0.000  0.000  0.000  0.000
    6  0.000  0.000  0.000  0.000  0.000  0.000  0.000  0.000  0.000  0.000
tot    0.000  0.411  0.000  0.411  0.000  0.000  0.000  0.000  0.000  0.821
```

In LAK, on a 9×6×6 mesh, the highest filled level is at -1.1526 eV. The settings and the last cycles are below, and then, as a sample of VASP's projections, those of the highest filled band at the first k-point. The atoms are 4 F, 2 Mg, in that order.

```
ENCUT = 500
ISMEAR = 0
SIGMA = 0.03
METAGGA = LAK
LORBIT = 1
RWIGS = 0.85 1.41

       N       E                     dE             d eps       ncg     rms          rms(c)
DAV:   5    -0.308143554619E+02    0.10666E-03   -0.31052E-04  3856   0.290E-01    0.182E-02
DAV:   6    -0.308143605015E+02   -0.50396E-05   -0.11350E-05  2288   0.503E-02
   1 F= -.30814361E+02 E0= -.30814361E+02  d E =-.146921E-34

band    16 # energy   -1.15263006 # occ.  2.00000000
ion      s     py     pz     px    dxy    dyz    dz2    dxz  x2-y2    tot
    1  0.000  0.103  0.000  0.103  0.000  0.000  0.000  0.000  0.000  0.205
    2  0.000  0.103  0.000  0.103  0.000  0.000  0.000  0.000  0.000  0.205
    3  0.000  0.103  0.000  0.103  0.000  0.000  0.000  0.000  0.000  0.205
    4  0.000  0.103  0.000  0.103  0.000  0.000  0.000  0.000  0.000  0.205
    5  0.000  0.000  0.000  0.000  0.000  0.000  0.000  0.000  0.000  0.000
    6  0.000  0.000  0.000  0.000  0.000  0.000  0.000  0.000  0.000  0.000
tot    0.000  0.410  0.000  0.410  0.000  0.000  0.000  0.000  0.000  0.821
```

The filled states of r²SCAN, per eV and atom, summed from VASP's projections with a Gaussian of standard deviation 0.15 eV, and the two spectra in barns per eV and atom, are below. Rows with next to no filled states are left out.

| Binding energy (eV) | F s | F p | Mg s | Mg p | Mg d | At 1.5 keV | At 6 keV |
| --- | --- | --- | --- | --- | --- | --- | --- |
| -0.2 | 0.000 | 0.008 | 0.000 | 0.000 | 0.000 | 6.76 | 0.0373 |
| 0.0 | 0.000 | 0.073 | 0.000 | 0.000 | 0.000 | 25.6 | 0.141 |
| 0.2 | 0.000 | 0.326 | 0.000 | 0.001 | 0.002 | 68 | 0.377 |
| 0.4 | 0.000 | 0.913 | 0.001 | 0.006 | 0.010 | 127 | 0.706 |
| 0.6 | 0.001 | 1.378 | 0.002 | 0.012 | 0.022 | 168 | 0.942 |
| 0.8 | 0.000 | 1.160 | 0.002 | 0.014 | 0.027 | 174 | 0.977 |
| 1.0 | 0.001 | 0.920 | 0.002 | 0.019 | 0.043 | 172 | 0.98 |
| 1.2 | 0.001 | 1.316 | 0.004 | 0.038 | 0.093 | 187 | 1.08 |
| 1.4 | 0.001 | 1.415 | 0.006 | 0.060 | 0.098 | 193 | 1.13 |
| 1.6 | 0.001 | 1.057 | 0.008 | 0.066 | 0.056 | 172 | 1.06 |
| 1.8 | 0.002 | 0.834 | 0.012 | 0.065 | 0.032 | 146 | 0.953 |
| 2.0 | 0.002 | 0.736 | 0.015 | 0.062 | 0.023 | 128 | 0.897 |
| 2.2 | 0.003 | 0.665 | 0.018 | 0.052 | 0.022 | 117 | 0.869 |
| 2.4 | 0.003 | 0.606 | 0.019 | 0.043 | 0.027 | 108 | 0.845 |
| 2.6 | 0.003 | 0.555 | 0.021 | 0.045 | 0.027 | 103 | 0.837 |
| 2.8 | 0.002 | 0.548 | 0.024 | 0.058 | 0.024 | 101 | 0.879 |
| 3.0 | 0.002 | 0.510 | 0.034 | 0.056 | 0.021 | 103 | 1 |
| 3.2 | 0.002 | 0.488 | 0.061 | 0.045 | 0.019 | 106 | 1.18 |
| 3.4 | 0.002 | 0.493 | 0.079 | 0.042 | 0.016 | 101 | 1.23 |
| 3.6 | 0.002 | 0.343 | 0.063 | 0.027 | 0.010 | 78.7 | 1.01 |
| 3.8 | 0.001 | 0.160 | 0.034 | 0.011 | 0.005 | 47.7 | 0.64 |
| 4.0 | 0.000 | 0.055 | 0.014 | 0.002 | 0.002 | 22.2 | 0.31 |
| 4.2 | 0.000 | 0.012 | 0.003 | 0.000 | 0.001 | 7.88 | 0.114 |
| 4.4 | 0.000 | 0.001 | 0.000 | 0.000 | 0.000 | 2.02 | 0.03 |
| 20.6 | 0.014 | 0.000 | 0.000 | 0.000 | 0.001 | 279 | 5.92 |
| 20.8 | 0.325 | 0.000 | 0.001 | 0.006 | 0.011 | 915 | 19.4 |
| 21.0 | 1.469 | 0.000 | 0.003 | 0.033 | 0.046 | 1750 | 37.2 |
| 21.2 | 1.719 | 0.000 | 0.011 | 0.048 | 0.039 | 2080 | 44.1 |
| 21.4 | 1.092 | 0.000 | 0.021 | 0.033 | 0.014 | 1680 | 35.6 |
| 21.6 | 0.571 | 0.000 | 0.021 | 0.013 | 0.004 | 1020 | 21.7 |
| 21.8 | 0.237 | 0.000 | 0.013 | 0.004 | 0.001 | 497 | 10.6 |
| 22.0 | 0.056 | 0.000 | 0.004 | 0.001 | 0.000 | 188 | 4.01 |
| 22.2 | 0.004 | 0.000 | 0.000 | 0.000 | 0.000 | 51.4 | 1.09 |

The peaks at 1.5 keV are below. A peak's place in LAK is the energy that has the same share of the electrons above it.

| Phase | Binding energy (eV) | In LAK (eV) | Height (b/eV per atom) | Made of |
| --- | --- | --- | --- | --- |
| MgF2 | 1.3 ± <0.1 | 1.3 | 193 | F p 96% |
| MgF2 | 21.2 ± 0.6 | 21.8 | 2080 | F s 100% |

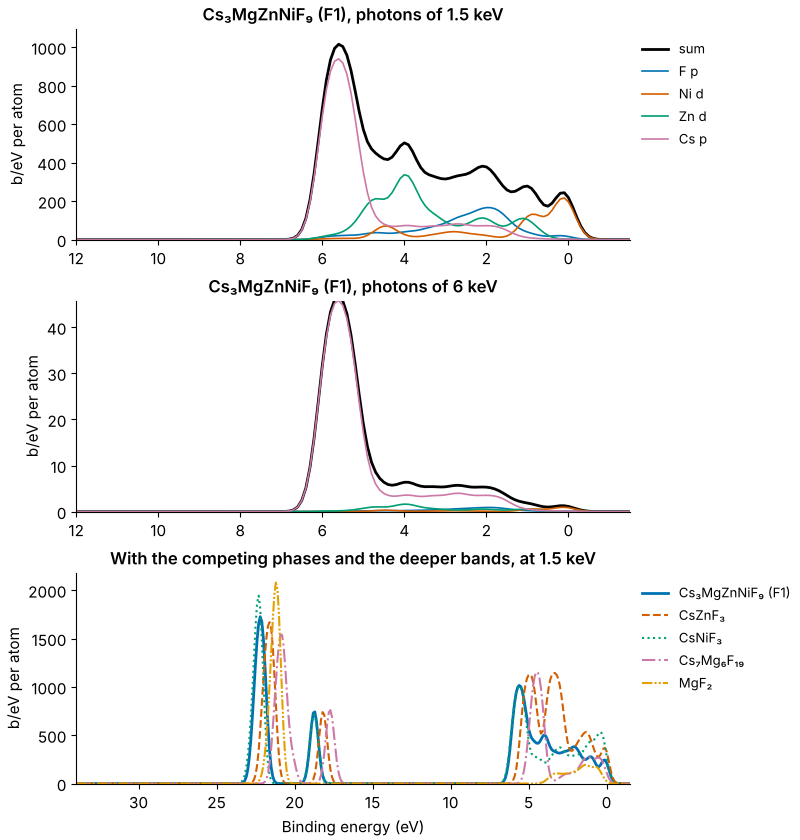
The valence photoemission of Cs3MgZnNiF9 (F1) in r²SCAN+U without spin–orbit coupling, by orbital at two photon energies, and beside its competing phases. Each crystal's energies are counted from its own valence top, or Fermi level if it has no gap, and lines are drawn 0.6 eV wide. The first two panels are scaled to the upper band, so a deeper peak may run off them.

### Wall times

Each is the whole time from the start to the converged result. Like runs can differ several times over from one machine to another.

```
VASP, r²SCAN+U, valence states, Cs3MgZnNiF9 (F1-8), 30 atoms, 500 eV, 5×4×3 k-points: 9.1 min on 60 virtual CPU cores (AMD EPYC)
VASP, LAK+U, valence states, Cs3MgZnNiF9 (F1-8), 30 atoms, 500 eV, 5×4×3 k-points: 14.1 min on 60 virtual CPU cores (AMD EPYC)
VASP, r²SCAN, valence states, CsZnF3, 15 atoms, 500 eV, 6×5×4 k-points: 3.5 min on 16 virtual CPU cores (AMD EPYC)
VASP, LAK, valence states, CsZnF3, 15 atoms, 500 eV, 6×5×4 k-points: 6.7 min on 16 virtual CPU cores (AMD EPYC)
VASP, r²SCAN+U, valence states, CsNiF3, 15 atoms, 500 eV, 5×6×4 k-points: 13.2 min on 16 virtual CPU cores (Intel(R) Xeon(R) Processor @ 2.80GHz)
VASP, LAK+U, valence states, CsNiF3, 15 atoms, 500 eV, 5×6×4 k-points: 12.6 min on 16 virtual CPU cores (AMD EPYC)
VASP, r²SCAN, valence states, Cs7Mg6F19, 32 atoms, 500 eV, 5×4×3 k-points: 7.6 min on 16 virtual CPU cores (Intel(R) Xeon(R) Processor)
VASP, LAK, valence states, Cs7Mg6F19, 32 atoms, 500 eV, 5×4×3 k-points: 8.6 min on 16 virtual CPU cores (Intel(R) Xeon(R) Processor)
VASP, r²SCAN, valence states, MgF2, 6 atoms, 500 eV, 9×6×6 k-points: 0.35 min on 16 virtual CPU cores (Intel(R) Xeon(R) Processor @ 2.80GHz)
VASP, LAK, valence states, MgF2, 6 atoms, 500 eV, 9×6×6 k-points: 0.48 min on 16 virtual CPU cores (Intel(R) Xeon(R) Processor @ 2.80GHz)
```

## X-ray absorption at the K edges of Cs3MgZnNiF9, polymorph F1

At a K edge an X-ray lifts a 1s electron into the empty states that have p character at the same atom. The edge's place follows the atom's charge, and its shape the neighbours' arrangement, so it is a fingerprint of the site that needs no long-range order. An electron-loss spectrum at small angles has the same shape.

The hole pulls those states down, so it is put in. For each absorbing site a supercell is converged in r²SCAN+U at a cutoff of 450 eV, with the atoms held and one electron taken from that atom's 1s shell. With that density held, many more bands are found on a mesh at least as fine, and VASP sums the dipole transitions into the imaginary permittivity ε₂. It prints that multiplied by the factor CH_AMPLIFICATION, and the cross-section is σ = ωε₂V/c, with V the supercell's volume.

A transition's energy is the cost of making the hole, plus the empty level's own energy, which in a metal is counted from the Fermi level. That holds a constant of the absorber's PAW file, so only differences between crystals have meaning. The absorbing atom can have a fuller PAW file than the others, with its hole or without, so one supercell's energy and count of electrons can differ from one absorbing element to the next. The holes are made on sites that are picked to differ in the ground state's core levels and in neighbours, and each stands for the sites that are most like it in both. Quadrupole transitions, spin–orbit coupling, vibrations, multiplets and the hole's lifetime are left out.

Ordering of polymorph F1: F1-8, C2/m, 30 atoms, standing for orderings with 67% of the polymorph's weight at 300 K.

Spins in F1-8 are collinear and opposed, the lowest order found in this cell, though all that were tried are within 1 meV a cell; in CsNiF3 are parallel (ferromagnetic), as relaxed, which need not be the lowest order. The atoms of F1-8 stay where they were relaxed with parallel spins, and ± leaves out relaxing them again. A hole's supercell may have them parallel. U − J is 2.6 eV on Ni (set by HSE06's moment), in r²SCAN and LAK alike. The orbitals' filling isn't controlled, so a shell that can be filled in several ways need not be in the lowest, or in the same one in every run.

For reference, CsZnF3, CsNiF3, Cs7Mg6F19 and MgF2 are relaxed in the same way and put through the same calculation. They made up the lowest mixture of competing phases at 0 K in the learned potential of the structure search. DFT may favour another mixture, so a sample that split could hold other phases, with other spectra.

### Cs3MgZnNiF9, polymorph F1, ordering F1-8

Within 0.02 Å its space group is C2/m, and its cell of 30 atoms has these vectors in Å, which fix x, y and z: a₁ = (0.0000, -6.1046, 0.0000); a₂ = (-7.5842, 3.0523, 0.0037); a₃ = (2.4536, 0.0000, -10.2830). Each atom's number in VASP's tables for this cell (a supercell has its own), its site and its fractional coordinates are:

(This output is printed above, under “Field gradients and hyperfine fields at the nuclei of Cs3MgZnNiF9, polymorph F1”.)

(This table is printed above, under “Field gradients and hyperfine fields at the nuclei of Cs3MgZnNiF9, polymorph F1”.)

Its holes are made in a supercell of 90 atoms, in which a hole's images lie at least 11.9 Å away. The electron leaves the cell, whose charge a uniform background cancels.

With this electronic permittivity, from r²SCAN for independent particles, the images' energy is 0.750 eV.

(This output is printed above, under “Core-level photoemission of Cs3MgZnNiF9, polymorph F1”.)

A hole in F1's 1s shell, on a 2×2×2 mesh, with a net moment of 12 μB before it. The net moment is held, since making a hole flips no spin. The settings with the hole are below, and then the last cycles without it and with it.

(This output is printed above, under “Core-level photoemission of Cs3MgZnNiF9, polymorph F1”.)

The transitions use 1200 bands on a 3×3×2 mesh, and are amplified 20000 times. These are VASP's rows round the strongest, with the energy in eV on its own scale and ε₂ along xx, yy and zz, cut of the off-diagonal columns, which aren't used:

```
    667.273436975572      0.000004573297      0.000013616717      0.000002839872
    667.310129121336      0.000229797033      0.000684420339      0.000142726193
    667.346821267100      0.004292256975      0.012799509907      0.002668870553
    667.383513412864      0.036017061944      0.107807551577      0.022476359097
    667.420205558628      0.182075823384      0.548297108574      0.114258940120
    667.456897704391      0.549711267670      1.663279688889      0.346212770649
    667.493589850155      0.787168472859      2.389574791546      0.496611087278
    667.530281995919      0.472361599343      1.437550131240      0.298305463780
    667.566974141683      0.112098279084      0.341795747049      0.070845284079
    667.603666287446      0.010086736674      0.030797038588      0.006378747142
    667.640358433210      0.000334020892      0.001020861278      0.000211348787
    667.677050578974      0.000003994836      0.000012218711      0.000002528937
    667.713742724738      0.000000017048      0.000000052174      0.000000010797
```

In the strongest row the mean of xx, yy and zz is 1.22, so before any further broadening σ = 667.5 eV × (1.22/20000) × 1428 Å³/(ħc = 1973.3 eV Å) = 2.96 Mb, as 1 Å² is 100 Mb. The table's scale differs from the bands' by a constant, and on theirs that row is at 4.11 eV.

With the PAW file's arbitrary constant, the hole changes the energy by (-1212.936) − (-1035.822) = -177.113 eV, and the lowest empty level is at 4.039 eV. So on the scale with that constant, which isn't the photon's energy, the transitions begin at -173.074 eV. This site stands for F1.

A hole in F2's 1s shell, on a 2×2×2 mesh, with a net moment of 12 μB before it. The net moment is held, since making a hole flips no spin. The settings with the hole are below, and then the last cycles without it and with it.

(This output is printed above, under “Core-level photoemission of Cs3MgZnNiF9, polymorph F1”.)

The transitions use 1200 bands on a 3×3×2 mesh, and are amplified 20000 times. These are VASP's rows round the strongest, with the energy in eV on its own scale and ε₂ along xx, yy and zz, cut of the off-diagonal columns, which aren't used:

```
    668.021719300613      0.000000040414      0.000000000053      0.000002307486
    668.058418912462      0.000006671415      0.000000010254      0.000381287814
    668.095118524312      0.000387039190      0.000000764035      0.022139417683
    668.131818136161      0.008011598403      0.000026503568      0.458672111956
    668.168517748011      0.060643564883      0.000511703669      3.476895209023
    668.205217359860      0.174248515976      0.004933063569     10.030929132028
    668.241916971710      0.199487072628      0.019372129781     11.670775339696
    668.278616583559      0.095796956046      0.028329358435      6.167177164723
    668.315316195409      0.020878295767      0.015237150953      2.259426912839
    668.352015807258      0.002713086055      0.003111042025      0.874440368028
    668.388715419108      0.000303468737      0.000263137703      0.201478540945
    668.425415030957      0.000021411797      0.000010550994      0.018329671509
    668.462114642807      0.000000655237      0.000000236039      0.000603684941
```

In the strongest row the mean of xx, yy and zz is 3.96, so before any further broadening σ = 668.2 eV × (3.96/20000) × 1428 Å³/(ħc = 1973.3 eV Å) = 9.58 Mb, as 1 Å² is 100 Mb. The table's scale differs from the bands' by a constant, and on theirs that row is at 4.86 eV.

With the PAW file's arbitrary constant, the hole changes the energy by (-1213.027) − (-1035.818) = -177.210 eV, and the lowest empty level is at 3.840 eV. So on the scale with that constant, which isn't the photon's energy, the transitions begin at -173.370 eV. This site stands for F2.

A hole in F4's 1s shell, on a 2×2×2 mesh, with a net moment of 12 μB before it. The net moment is held, since making a hole flips no spin. The settings with the hole are below, and then the last cycles without it and with it.

(This output is printed above, under “Core-level photoemission of Cs3MgZnNiF9, polymorph F1”.)

The transitions use 1200 bands on a 3×3×2 mesh, and are amplified 20000 times. These are VASP's rows round the strongest, with the energy in eV on its own scale and ε₂ along xx, yy and zz, cut of the off-diagonal columns, which aren't used:

```
    670.350901624594      0.063194194521      0.033218378181      0.125199352211
    670.387868962789      0.036856439544      0.016987856620      0.095341607182
    670.424836300984      0.074426565399      0.006569314893      0.162883314672
    670.461803639179      0.195780982124      0.003636741054      0.417486112095
    670.498770977374      0.473955557635      0.007740134624      0.982904137935
    670.535738315570      0.845825054413      0.014849123741      1.661182994284
    670.572705653765      1.004769202903      0.018098597729      1.804540322490
    670.609672991960      0.810565966271      0.014890675517      1.323089555938
    670.646640330155      0.349340360290      0.007008059924      0.538070365654
    670.683607668350      0.062248982103      0.005650552496      0.092260058243
    670.720575006545      0.008995667613      0.049186417830      0.008599529429
    670.757542344740      0.022606246308      0.277118065118      0.013908714902
    670.794509682935      0.049791476696      0.830009659852      0.037555011986
```

In the strongest row the mean of xx, yy and zz is 0.942, so before any further broadening σ = 670.6 eV × (0.942/20000) × 1428 Å³/(ħc = 1973.3 eV Å) = 2.29 Mb, as 1 Å² is 100 Mb. The table's scale differs from the bands' by a constant, and on theirs that row is at 7.19 eV.

With the PAW file's arbitrary constant, the hole changes the energy by (-1213.384) − (-1035.827) = -177.557 eV, and the lowest empty level is at 3.046 eV. So on the scale with that constant, which isn't the photon's energy, the transitions begin at -174.511 eV. This site stands for F4, F5.

A hole in F6's 1s shell, on a 2×2×2 mesh, with a net moment of 12 μB before it. The net moment is held, since making a hole flips no spin. The settings with the hole are below, and then the last cycles without it and with it.

(This output is printed above, under “Core-level photoemission of Cs3MgZnNiF9, polymorph F1”.)

The transitions use 1200 bands on a 3×3×2 mesh, and are amplified 20000 times. These are VASP's rows round the strongest, with the energy in eV on its own scale and ε₂ along xx, yy and zz, cut of the off-diagonal columns, which aren't used:

```
    670.360171653605      0.008765895548      0.002007140533      0.021325754252
    670.396884473670      0.001910631914      0.000453190270      0.009669652353
    670.433597293735      0.001060203344      0.000092215286      0.078717926893
    670.470310113800      0.011647580626      0.000600678466      0.425003290186
    670.507022933865      0.077791995690      0.004458806543      1.419138132218
    670.543735753930      0.272460333226      0.015442896223      2.968484038606
    670.580448573995      0.598834414641      0.025890325486      3.683027118073
    670.617161394060      1.175387791064      0.027055061392      2.785534361534
    670.653874214125      2.330704386530      0.033478890172      1.304490995511
    670.690587034190      3.259419526198      0.045303121985      0.742086954520
    670.727299854255      2.799911914218      0.044184014820      0.621764166831
    670.764012674320      1.563266309202      0.044613562676      0.297439290198
    670.800725494385      0.885679840077      0.106023189265      0.095655857120
```

In the strongest row the mean of xx, yy and zz is 1.44, so before any further broadening σ = 670.6 eV × (1.44/20000) × 1428 Å³/(ħc = 1973.3 eV Å) = 3.48 Mb, as 1 Å² is 100 Mb. The table's scale differs from the bands' by a constant, and on theirs that row is at 7.20 eV.

With the PAW file's arbitrary constant, the hole changes the energy by (-1212.818) − (-1035.819) = -176.999 eV, and the lowest empty level is at 4.899 eV. So on the scale with that constant, which isn't the photon's energy, the transitions begin at -172.100 eV. This site stands for F6.

A hole in F7's 1s shell, on a 2×2×2 mesh, with a net moment of 12 μB before it. The net moment is held, since making a hole flips no spin. The settings with the hole are below, and then the last cycles without it and with it.

(This output is printed above, under “Core-level photoemission of Cs3MgZnNiF9, polymorph F1”.)

The transitions use 1200 bands on a 3×3×2 mesh, and are amplified 20000 times. These are VASP's rows round the strongest, with the energy in eV on its own scale and ε₂ along xx, yy and zz, cut of the off-diagonal columns, which aren't used:

```
    670.657554823327      0.597160258287      0.087303618165      1.194519569124
    670.694527643437      0.778641558052      0.293348198129      1.470497687072
    670.731500463547      0.996562656341      0.731950842653      1.443712837337
    670.768473283657      1.236582672647      1.087819084285      1.092938035392
    670.805446103768      1.458572089279      1.127307943505      0.738735715791
    670.842418923878      1.669180177426      1.039766272679      0.806910227867
    670.879391743989      1.701345157097      1.176375971272      0.972356356638
    670.916364564099      1.500257445013      1.177573111247      0.828856615414
    670.953337384209      1.169815551480      0.722009629514      0.542920967605
    670.990310204319      0.738189559661      0.311387374547      0.310589956642
    671.027283024430      0.429503701896      0.199270631907      0.181140241035
    671.064255844540      0.312940072159      0.184269791932      0.126214562560
    671.101228664650      0.275339813965      0.240330278854      0.101722467949
```

In the strongest row the mean of xx, yy and zz is 1.28, so before any further broadening σ = 670.9 eV × (1.28/20000) × 1428 Å³/(ħc = 1973.3 eV Å) = 3.12 Mb, as 1 Å² is 100 Mb. The table's scale differs from the bands' by a constant, and on theirs that row is at 7.50 eV.

With the PAW file's arbitrary constant, the hole changes the energy by (-1213.319) − (-1035.829) = -177.490 eV, and the lowest empty level is at 2.987 eV. So on the scale with that constant, which isn't the photon's energy, the transitions begin at -174.503 eV. This site stands for F3, F7.

A hole in Mg1's 1s shell, on a 2×2×2 mesh, with a net moment of 12 μB before it. The net moment is held, since making a hole flips no spin. The settings with the hole are below, and then the last cycles without it and with it.

```
ENCUT = 450
LREAL = Auto
NBANDS = 390
ISMEAR = 0
SIGMA = 0.03
ISPIN = 2
LDAU = True
LDAUL = -1 -1 -1 2 -1 -1
LDAUU = 0.0 0.0 0.0 2.6 0.0 0.0
NELECT = 740.0
METAGGA = R2SCAN
ICORELEVEL = 2
CLNT = 2
CLN = 1
CLL = 0
CLZ = 1
NUPDOWN = 12

       N       E                     dE             d eps       ncg     rms          rms(c)
DAV:  24    -0.104997394436E+04    0.19707E-04   -0.11707E-03 14820   0.491E-01    0.762E-02
DAV:  25    -0.104997391322E+04    0.31140E-04   -0.41087E-04 10560   0.193E-01
   1 F= -.10499739E+04 E0= -.10499739E+04  d E =-.134905E-18  mag=    12.0013
the core state eigenenergies are
  55-  1s  -1273.8927

       N       E                     dE             d eps       ncg     rms          rms(c)
DAV:  17    -0.138185272978E+04   -0.61271E-05   -0.25015E-03 21300   0.327E-01    0.840E-02
DAV:  18    -0.138185277759E+04   -0.47809E-04   -0.69314E-04 15360   0.111E-01
   1 F= -.13818528E+04 E0= -.13818528E+04  d E =-.593544E-22  mag=    12.0000
```

The transitions use 1200 bands on a 3×3×2 mesh, and are amplified 60000 times. These are VASP's rows round the strongest, with the energy in eV on its own scale and ε₂ along xx, yy and zz, cut of the off-diagonal columns, which aren't used:

```
   1284.519886489686      0.814059173562      0.669836149670      0.574686758840
   1284.553577855245      0.822479361507      0.659307865833      0.687914304925
   1284.587269220805      0.754743668694      0.749367470771      0.841282915683
   1284.620960586365      0.719516720181      1.005314645069      0.980944286328
   1284.654651951924      0.731068020821      1.148172103923      0.960882295422
   1284.688343317484      0.878760595562      1.070718063651      0.927500421759
   1284.722034683044      1.132498886638      0.871694498308      0.946439212641
   1284.755726048603      1.197846197825      0.684728628091      0.891722698972
   1284.789417414163      1.040975471726      0.615972467423      0.778043624333
   1284.823108779723      0.877538756366      0.607229580038      0.663822321089
   1284.856800145282      0.805590972270      0.607152753441      0.702637196930
   1284.890491510842      0.742080539699      0.621611728363      0.867761566313
   1284.924182876401      0.614561279285      0.548570646336      0.869567281427
```

In the strongest row the mean of xx, yy and zz is 0.984, so before any further broadening σ = 1284.7 eV × (0.984/60000) × 1428 Å³/(ħc = 1973.3 eV Å) = 1.52 Mb, as 1 Å² is 100 Mb. The table's scale differs from the bands' by a constant, and on theirs that row is at 12.08 eV.

With the PAW file's arbitrary constant, the hole changes the energy by (-1381.853) − (-1049.974) = -331.879 eV, and the lowest empty level is at 4.236 eV. So on the scale with that constant, which isn't the photon's energy, the transitions begin at -327.643 eV. This site stands for Mg1.

A hole in Ni1's 1s shell, on a 2×2×2 mesh, with a net moment of 12 μB before it. The atom's own moment goes from 1.75 to 1.00 μB. The net moment is held, since making a hole flips no spin. The hole pulls an empty level down to the valence top or below it, and the gap, which is negative if an empty level of one spin lies under a filled one of the other, goes from 5.54 to 1.17 eV. Electrons flow into that level, and the charge may spread. The settings with the hole are below, and then the last cycles without it and with it.

```
ENCUT = 450
LREAL = Auto
NBANDS = 386
ISMEAR = 0
SIGMA = 0.1
ISPIN = 2
LDAU = True
LDAUL = -1 -1 2 2 -1 -1
LDAUU = 0.0 0.0 2.6 2.6 0.0 0.0
METAGGA = R2SCAN
ICORELEVEL = 2
CLNT = 3
CLN = 1
CLL = 0
CLZ = 1
NELECT = 732.0
NUPDOWN = 12

       N       E                     dE             d eps       ncg     rms          rms(c)
DAV:  17    -0.103585678274E+04   -0.26430E-03   -0.27553E-03 21015   0.293E-01    0.112E-01
DAV:  18    -0.103585673307E+04    0.49669E-04   -0.16111E-04  8355   0.126E-01
   1 F= -.10358567E+04 E0= -.10358567E+04  d E =-.387611E-30  mag=    11.9998
the core state eigenenergies are
  61-  1s  -8261.5700  2s   -991.2338  2p   -855.2000

       N       E                     dE             d eps       ncg     rms          rms(c)
DAV:  43    -0.143644549437E+04   -0.13287E-03   -0.11722E-04  7560   0.165E-01    0.451E-01
DAV:  44    -0.143644557353E+04   -0.79159E-04   -0.68195E-05  7080   0.123E-01
   1 F= -.14364456E+04 E0= -.14363977E+04  d E =-.958026E-01  mag=    12.0000
```

The transitions use 1200 bands on a 3×3×2 mesh, and are amplified 3e+06 times. These are VASP's rows round the strongest, with the energy in eV on its own scale and ε₂ along xx, yy and zz, cut of the off-diagonal columns, which aren't used:

```
   8217.373721438811      0.308562274457      0.536000400619      0.585702617162
   8217.400954473303      0.320719835046      0.527594765470      0.601406825732
   8217.428187507798      0.341422909084      0.550356111849      0.604746984760
   8217.455420542290      0.345278389253      0.647448785726      0.613274720746
   8217.482653576782      0.336841884004      0.763443187588      0.622292384089
   8217.509886611275      0.336620873373      0.839242393747      0.629668810328
   8217.537119645767      0.340876603737      0.905659054250      0.629530377423
   8217.564352680260      0.330704161504      0.937241233951      0.588959983065
   8217.591585714754      0.305349346523      0.888543189987      0.515019946356
   8217.618818749246      0.279786532635      0.809523204273      0.461149366615
   8217.646051783739      0.258666198728      0.708874306244      0.458865106533
   8217.673284818231      0.232605278485      0.580254715260      0.491109634688
   8217.700517852723      0.201833189109      0.482344396516      0.533518229145
```

In the strongest row the mean of xx, yy and zz is 0.625, so before any further broadening σ = 8217.5 eV × (0.625/3e+06) × 1428 Å³/(ħc = 1973.3 eV Å) = 0.124 Mb, as 1 Å² is 100 Mb. The table's scale differs from the bands' by a constant, and on theirs that row is at 13.77 eV.

With the PAW file's arbitrary constant, the hole changes the energy by (-1436.398) − (-1035.857) = -400.541 eV, and the lowest empty level is at 0.558 eV. So on the scale with that constant, which isn't the photon's energy, the transitions begin at -399.983 eV. This site stands for Ni1.

A hole in Zn1's 1s shell, on a 2×2×2 mesh, with a net moment of 12 μB before it. The net moment is held, since making a hole flips no spin. The settings with the hole are below, and then the last cycles without it and with it.

```
ENCUT = 450
LREAL = Auto
NBANDS = 386
ISMEAR = 0
SIGMA = 0.03
ISPIN = 2
LDAU = True
LDAUL = -1 -1 2 -1 -1 -1
LDAUU = 0.0 0.0 2.6 0.0 0.0 0.0
METAGGA = R2SCAN
ICORELEVEL = 2
CLNT = 4
CLN = 1
CLL = 0
CLZ = 1
NELECT = 732.0
NUPDOWN = 12

       N       E                     dE             d eps       ncg     rms          rms(c)
DAV:  18    -0.103589011472E+04   -0.92643E-04   -0.17335E-03 17805   0.226E-01    0.760E-02
DAV:  19    -0.103589014488E+04   -0.30164E-04   -0.27534E-04 10245   0.209E-01
   1 F= -.10358901E+04 E0= -.10358901E+04  d E =-.257784E-18  mag=    11.9996
the core state eigenenergies are
  67-  1s  -9582.0235  2s  -1172.0407  2p  -1018.9571  3s   -131.2830  3p    -84.7050

       N       E                     dE             d eps       ncg     rms          rms(c)
DAV:  15    -0.113188457847E+04    0.31966E-04   -0.11300E-03 19245   0.261E-01    0.960E-02
DAV:  16    -0.113188456096E+04    0.17513E-04   -0.88158E-04 13440   0.323E-01
   1 F= -.11318846E+04 E0= -.11318846E+04  d E =-.301682E-17  mag=    12.0000
```

The transitions use 1200 bands on a 3×3×2 mesh, and are amplified 4e+06 times. These are VASP's rows round the strongest, with the energy in eV on its own scale and ε₂ along xx, yy and zz, cut of the off-diagonal columns, which aren't used:

```
   9531.937334719616      0.390461383893      0.281459059195      0.130133364371
   9531.964075534654      0.215638790100      0.241289401548      0.101094103310
   9531.990816349691      0.122116281920      0.316107663192      0.115336048361
   9532.017557164727      0.076637672002      0.954894758783      0.199834444816
   9532.044297979764      0.067196216442      2.999697843126      0.333436869837
   9532.071038794800      0.076592145491      6.618828679629      0.440466222622
   9532.097779609838      0.080121050738      9.781034763997      0.452151411082
   9532.124520424873      0.070736303458      9.639459243077      0.392639488030
   9532.151261239911      0.064010595728      6.307524820317      0.401007614572
   9532.178002054947      0.080596077134      2.771413293274      0.678367033341
   9532.204742869984      0.124763640489      0.927927986474      1.373359579406
   9532.231483685020      0.175103474770      0.387606120469      2.428287504318
   9532.258224500058      0.203377612359      0.284354022925      3.510814208853
```

In the strongest row the mean of xx, yy and zz is 3.44, so before any further broadening σ = 9532.1 eV × (3.44/4e+06) × 1428 Å³/(ħc = 1973.3 eV Å) = 0.593 Mb, as 1 Å² is 100 Mb. The table's scale differs from the bands' by a constant, and on theirs that row is at 7.15 eV.

With the PAW file's arbitrary constant, the hole changes the energy by (-1131.885) − (-1035.890) = -95.994 eV, and the lowest empty level is at 2.574 eV. So on the scale with that constant, which isn't the photon's energy, the transitions begin at -93.420 eV. This site stands for Zn1.

A hole in Cs1's 1s shell, on a 2×2×2 mesh, with a net moment of 12 μB before it. The net moment is held, since making a hole flips no spin. The settings with the hole are below, and then the last cycles without it and with it.

```
ENCUT = 450
LREAL = Auto
NBANDS = 386
ISMEAR = 0
SIGMA = 0.03
ISPIN = 2
LDAU = True
LDAUL = -1 -1 2 -1 -1 -1
LDAUU = 0.0 0.0 2.6 0.0 0.0 0.0
METAGGA = R2SCAN
ICORELEVEL = 2
CLNT = 5
CLN = 1
CLL = 0
CLZ = 1
NELECT = 732.0
NUPDOWN = 12

       N       E                     dE             d eps       ncg     rms          rms(c)
DAV:  19    -0.103755149773E+04    0.12875E-03   -0.31245E-04 10425   0.202E-01    0.344E-02
DAV:  20    -0.103755154089E+04   -0.43155E-04   -0.58694E-04 12135   0.146E-01
   1 F= -.10375515E+04 E0= -.10375515E+04  d E =-.961048E-87  mag=    12.0001
the core state eigenenergies are
  73-  1s -35915.7046  2s  -5655.7973  2p  -5079.4325  3s  -1181.6842  3p   -995.0350
       3d   -721.4003  4s   -222.0721  4p   -161.8027  4d    -73.5107

       N       E                     dE             d eps       ncg     rms          rms(c)
DAV:  18    -0.458390034026E+03   -0.90024E-04   -0.11264E-03 16830   0.190E-01    0.124E-01
DAV:  19    -0.458390008647E+03    0.25380E-04   -0.14690E-04  8325   0.131E-01
   1 F= -.45839001E+03 E0= -.45839001E+03  d E =-.127734E-14  mag=    12.0000
```

The transitions use 1200 bands on a 3×3×2 mesh, and are amplified 5e+07 times. These are VASP's rows round the strongest, with the energy in eV on its own scale and ε₂ along xx, yy and zz, cut of the off-diagonal columns, which aren't used:

```
  35804.094179920758      0.364078102767      0.420013197181      0.301398306133
  35804.119624121886      0.295404903094      0.370942358165      0.277286749852
  35804.145068323007      0.266037343995      0.363072062077      0.280858451979
  35804.170512524135      0.305507784206      0.382692857535      0.319233868274
  35804.195956725256      0.402288272094      0.436864202124      0.356083470750
  35804.221400926384      0.514792675497      0.523024733705      0.358454646516
  35804.246845127505      0.583430584839      0.587471992647      0.339637209788
  35804.272289328634      0.563493383720      0.579740846687      0.338926337128
  35804.297733529762      0.468162444990      0.521279801855      0.375992707085
  35804.323177730883      0.355222544615      0.474042068775      0.426916128447
  35804.348621932011      0.259026507752      0.453742909591      0.437285262092
  35804.374066133132      0.187014958084      0.449438555184      0.381637654571
  35804.399510334260      0.162888217713      0.477960394291      0.290977668336
```

In the strongest row the mean of xx, yy and zz is 0.504, so before any further broadening σ = 35804.2 eV × (0.504/5e+07) × 1428 Å³/(ħc = 1973.3 eV Å) = 0.0261 Mb, as 1 Å² is 100 Mb. The table's scale differs from the bands' by a constant, and on theirs that row is at 13.63 eV.

With the PAW file's arbitrary constant, the hole changes the energy by (-458.390) − (-1037.552) = 579.162 eV, and the lowest empty level is at 4.972 eV. So on the scale with that constant, which isn't the photon's energy, the transitions begin at 584.133 eV. This site stands for Cs1.

A hole in Cs2's 1s shell, on a 2×2×2 mesh, with a net moment of 12 μB before it. The net moment is held, since making a hole flips no spin. The settings with the hole are below, and then the last cycles without it and with it.

```
ENCUT = 450
LREAL = Auto
NBANDS = 386
ISMEAR = 0
SIGMA = 0.03
ISPIN = 2
LDAU = True
LDAUL = -1 -1 2 -1 -1 -1
LDAUU = 0.0 0.0 2.6 0.0 0.0 0.0
METAGGA = R2SCAN
ICORELEVEL = 2
CLNT = 5
CLN = 1
CLL = 0
CLZ = 1
NELECT = 732.0
NUPDOWN = 12

       N       E                     dE             d eps       ncg     rms          rms(c)
DAV:  20    -0.103754647832E+04    0.24470E-03   -0.60587E-04 13110   0.342E-01    0.319E-02
DAV:  21    -0.103754641705E+04    0.61272E-04   -0.33819E-04 10065   0.179E-01
   1 F= -.10375464E+04 E0= -.10375464E+04  d E =-.269780E-83  mag=    12.0004
the core state eigenenergies are
  73-  1s -35915.8581  2s  -5655.9488  2p  -5079.5843  3s  -1181.8325  3p   -995.1833
       3d   -721.5489  4s   -222.2149  4p   -161.9450  4d    -73.6516

       N       E                     dE             d eps       ncg     rms          rms(c)
DAV:  15    -0.458233545886E+03    0.91485E-04   -0.16916E-03 17880   0.513E-01    0.163E-01
DAV:  16    -0.458233565549E+03   -0.19663E-04   -0.28386E-04  9945   0.178E-01
   1 F= -.45823357E+03 E0= -.45823357E+03  d E =-.282839E-12  mag=    12.0000
```

The transitions use 1200 bands on a 3×3×2 mesh, and are amplified 5e+07 times. These are VASP's rows round the strongest, with the energy in eV on its own scale and ε₂ along xx, yy and zz, cut of the off-diagonal columns, which aren't used:

```
  35804.051654625800      0.130611992326      0.347928965329      0.321444842428
  35804.077100688402      0.131131958702      0.411606272732      0.321962922762
  35804.102546751004      0.127483626909      0.474451888671      0.352481160938
  35804.127992813606      0.128238376935      0.546996502283      0.416251876643
  35804.153438876208      0.142131018585      0.612432750079      0.491154632099
  35804.178884938810      0.166094836032      0.630354917601      0.546643614319
  35804.204331001412      0.184925150181      0.606376638876      0.564961866360
  35804.229777064014      0.185503960985      0.580366333654      0.542570110959
  35804.255223126616      0.175155475433      0.566163744908      0.503576337225
  35804.280669189218      0.167666718575      0.543863384678      0.464883915109
  35804.306115251820      0.161668701083      0.497723975384      0.407442980516
  35804.331561314422      0.154137613134      0.449714465857      0.335812897174
  35804.357007377024      0.155132749016      0.428396829762      0.291258477853
```

In the strongest row the mean of xx, yy and zz is 0.452, so before any further broadening σ = 35804.2 eV × (0.452/5e+07) × 1428 Å³/(ħc = 1973.3 eV Å) = 0.0234 Mb, as 1 Å² is 100 Mb. The table's scale differs from the bands' by a constant, and on theirs that row is at 13.59 eV.

With the PAW file's arbitrary constant, the hole changes the energy by (-458.234) − (-1037.546) = 579.313 eV, and the lowest empty level is at 4.808 eV. So on the scale with that constant, which isn't the photon's energy, the transitions begin at 584.121 eV. This site stands for Cs2.

A hole in Cs3's 1s shell, on a 2×2×2 mesh, with a net moment of 12 μB before it. The net moment is held, since making a hole flips no spin. The settings with the hole are below, and then the last cycles without it and with it.

```
ENCUT = 450
LREAL = Auto
NBANDS = 386
ISMEAR = 0
SIGMA = 0.03
ISPIN = 2
LDAU = True
LDAUL = -1 -1 2 -1 -1 -1
LDAUU = 0.0 0.0 2.6 0.0 0.0 0.0
METAGGA = R2SCAN
ICORELEVEL = 2
CLNT = 5
CLN = 1
CLL = 0
CLZ = 1
NELECT = 732.0
NUPDOWN = 12

       N       E                     dE             d eps       ncg     rms          rms(c)
DAV:  19    -0.103754686909E+04   -0.13821E-03   -0.16801E-03 19995   0.242E-01    0.619E-02
DAV:  20    -0.103754678511E+04    0.83986E-04   -0.93735E-05  8010   0.140E-01
   1 F= -.10375468E+04 E0= -.10375468E+04  d E =-.102097E-69  mag=    12.0010
the core state eigenenergies are
  73-  1s -35915.7920  2s  -5655.8850  2p  -5079.5203  3s  -1181.7722  3p   -995.1230
       3d   -721.4883  4s   -222.1604  4p   -161.8911  4d    -73.5991

       N       E                     dE             d eps       ncg     rms          rms(c)
DAV:  17    -0.458289603664E+03   -0.55391E-04   -0.10111E-03 14775   0.172E-01    0.150E-01
DAV:  18    -0.458289573766E+03    0.29898E-04   -0.12584E-04  8445   0.141E-01
   1 F= -.45828957E+03 E0= -.45828957E+03  d E =-.723974E-15  mag=    12.0000
```

The transitions use 1200 bands on a 3×3×2 mesh, and are amplified 5e+07 times. These are VASP's rows round the strongest, with the energy in eV on its own scale and ε₂ along xx, yy and zz, cut of the off-diagonal columns, which aren't used:

```
  35803.988787816532      0.260750796302      0.147590292426      0.351432701372
  35804.014233794311      0.236848994860      0.142139327674      0.382081909464
  35804.039679772097      0.232479845907      0.149168813638      0.417870669544
  35804.065125749876      0.260826754099      0.169962299157      0.453845903882
  35804.090571727662      0.313198328496      0.194063234205      0.498848076686
  35804.116017705441      0.374954176142      0.207183320219      0.541458185141
  35804.141463683227      0.430908670512      0.210800718273      0.541419545752
  35804.166909661006      0.466883651619      0.223639351842      0.487261337905
  35804.192355638792      0.483661809490      0.255851828071      0.424757341296
  35804.217801616571      0.480661389162      0.289661927280      0.384017910026
  35804.243247594357      0.439984716962      0.302093755040      0.341992101232
  35804.268693572136      0.372175942015      0.301437790820      0.289572460523
  35804.294139549922      0.325444080115      0.306819923911      0.246954939478
```

In the strongest row the mean of xx, yy and zz is 0.394, so before any further broadening σ = 35804.1 eV × (0.394/5e+07) × 1428 Å³/(ħc = 1973.3 eV Å) = 0.0204 Mb, as 1 Å² is 100 Mb. The table's scale differs from the bands' by a constant, and on theirs that row is at 13.53 eV.

With the PAW file's arbitrary constant, the hole changes the energy by (-458.290) − (-1037.547) = 579.257 eV, and the lowest empty level is at 4.801 eV. So on the scale with that constant, which isn't the photon's energy, the transitions begin at 584.058 eV. This site stands for Cs3.

A hole in Cs4's 1s shell, on a 2×2×2 mesh, with a net moment of 12 μB before it. The net moment is held, since making a hole flips no spin. The settings with the hole are below, and then the last cycles without it and with it.

```
ENCUT = 450
LREAL = Auto
NBANDS = 386
ISMEAR = 0
SIGMA = 0.03
ISPIN = 2
LDAU = True
LDAUL = -1 -1 2 -1 -1 -1
LDAUU = 0.0 0.0 2.6 0.0 0.0 0.0
METAGGA = R2SCAN
ICORELEVEL = 2
CLNT = 5
CLN = 1
CLL = 0
CLZ = 1
NELECT = 732.0
NUPDOWN = 12

       N       E                     dE             d eps       ncg     rms          rms(c)
DAV:  17    -0.103755098948E+04   -0.38251E-03   -0.39926E-03 22065   0.412E-01    0.893E-02
DAV:  18    -0.103755101085E+04   -0.21370E-04   -0.68033E-04 14475   0.231E-01
   1 F= -.10375510E+04 E0= -.10375510E+04  d E =-.930817E-79  mag=    12.0020
the core state eigenenergies are
  73-  1s -35915.7135  2s  -5655.8070  2p  -5079.4422  3s  -1181.6946  3p   -995.0455
       3d   -721.4106  4s   -222.0836  4p   -161.8143  4d    -73.5226

       N       E                     dE             d eps       ncg     rms          rms(c)
DAV:  19    -0.458359383983E+03   -0.95193E-04   -0.27341E-03 19755   0.189E-01    0.181E-01
DAV:  20    -0.458359329180E+03    0.54803E-04   -0.14799E-04  8565   0.872E-02
   1 F= -.45835933E+03 E0= -.45835933E+03  d E =-.241943E-40  mag=    12.0000
```

The transitions use 1200 bands on a 3×3×2 mesh, and are amplified 5e+07 times. These are VASP's rows round the strongest, with the energy in eV on its own scale and ε₂ along xx, yy and zz, cut of the off-diagonal columns, which aren't used:

```
  35804.693336336117      0.436604526012      0.143880855567      0.258390433064
  35804.718779735085      0.443116928966      0.137050117635      0.265038394085
  35804.744223134054      0.441519886002      0.143341905520      0.266409637940
  35804.769666533030      0.419294930806      0.156554531063      0.282213914504
  35804.795109931998      0.424814552055      0.165819729770      0.339983471891
  35804.820553330967      0.480753783980      0.162882133975      0.413087167970
  35804.845996729935      0.524036537122      0.148873806494      0.442401596582
  35804.871440128903      0.505958438130      0.140340683352      0.414399850111
  35804.896883527872      0.442751851899      0.150206689456      0.346380504045
  35804.922326926840      0.361291616639      0.178231103971      0.265387694049
  35804.947770325809      0.295091177318      0.214879533417      0.213110366699
  35804.973213724785      0.283080483681      0.251028676395      0.205585913977
  35804.998657123753      0.308534797222      0.280072574230      0.216113444283
```

In the strongest row the mean of xx, yy and zz is 0.372, so before any further broadening σ = 35804.8 eV × (0.372/5e+07) × 1428 Å³/(ħc = 1973.3 eV Å) = 0.0193 Mb, as 1 Å² is 100 Mb. The table's scale differs from the bands' by a constant, and on theirs that row is at 14.23 eV.

With the PAW file's arbitrary constant, the hole changes the energy by (-458.359) − (-1037.551) = 579.192 eV, and the lowest empty level is at 4.835 eV. So on the scale with that constant, which isn't the photon's energy, the transitions begin at 584.027 eV. This site stands for Cs4.

### CsZnF3, a competing phase

Within 0.02 Å its space group is R-3m, and its cell of 15 atoms has these vectors in Å, which fix x, y and z: a₁ = (-6.1361, 0.0000, 0.0000); a₂ = (3.0680, -5.3140, 0.0000); a₃ = (3.0680, 1.7713, 7.4404). Each atom's number in VASP's tables for this cell (a supercell has its own), its site and its fractional coordinates are:

(This output is printed above, under “Field gradients and hyperfine fields at the nuclei of Cs3MgZnNiF9, polymorph F1”.)

(This table is printed above, under “Field gradients and hyperfine fields at the nuclei of Cs3MgZnNiF9, polymorph F1”.)

Its holes are made in a supercell of 60 atoms, in which a hole's images lie at least 10.3 Å away. The electron leaves the cell, whose charge a uniform background cancels.

With this electronic permittivity, from r²SCAN for independent particles, the images' energy is 0.837 eV.

(This output is printed above, under “Core-level photoemission of Cs3MgZnNiF9, polymorph F1”.)

A hole in F1's 1s shell, on a 2×2×2 mesh. The settings with the hole are below, and then the last cycles without it and with it.

(This output is printed above, under “Core-level photoemission of Cs3MgZnNiF9, polymorph F1”.)

The transitions use 840 bands on a 3×3×3 mesh, and are amplified 20000 times. These are VASP's rows round the strongest, with the energy in eV on its own scale and ε₂ along xx, yy and zz, cut of the off-diagonal columns, which aren't used:

```
    667.694187929677      0.000000228681      0.023167405847      0.003389766757
    667.717769210700      0.000002977079      0.147868297380      0.021755161200
    667.741350491723      0.000024886056      0.639682969952      0.094961693530
    667.764931772747      0.000133556655      1.937410943047      0.291233313386
    667.788513053770      0.000460123147      4.248577114885      0.647908028934
    667.812094334793      0.001017524803      6.858043477558      1.059777018710
    667.835675615817      0.001444260114      8.048112932887      1.256095781450
    667.859256896840      0.001315689615      6.653116153789      1.045357289317
    667.882838177863      0.000769746310      3.756236281503      0.593037059953
    667.906419458887      0.000295760732      1.455025094323      0.231414666597
    667.930000739910      0.000124879783      0.609634140425      0.102064207782
    667.953582020933      0.000283445728      1.055972332467      0.188438603471
    667.977163301957      0.000861148850      2.561560749393      0.462124932161
```

In the strongest row the mean of xx, yy and zz is 3.1, so before any further broadening σ = 667.8 eV × (3.1/20000) × 970 Å³/(ħc = 1973.3 eV Å) = 5.09 Mb, as 1 Å² is 100 Mb. The table's scale differs from the bands' by a constant, and on theirs that row is at 4.45 eV.

With the PAW file's arbitrary constant, the hole changes the energy by (-862.605) − (-685.645) = -176.960 eV, and the lowest empty level is at 3.354 eV. So on the scale with that constant, which isn't the photon's energy, the transitions begin at -173.606 eV. This site stands for F1.

A hole in F2's 1s shell, on a 2×2×2 mesh. The settings with the hole are below, and then the last cycles without it and with it.

(This output is printed above, under “Core-level photoemission of Cs3MgZnNiF9, polymorph F1”.)

The transitions use 840 bands on a 3×3×3 mesh, and are amplified 20000 times. These are VASP's rows round the strongest, with the energy in eV on its own scale and ε₂ along xx, yy and zz, cut of the off-diagonal columns, which aren't used:

```
    670.907251979036      0.919256652899      0.092278830527      0.274443483302
    670.930775094321      0.820938819689      0.089963148744      0.256881037720
    670.954298209607      0.992125256496      0.108678582756      0.277325360357
    670.977821324892      1.272207335509      0.146365752008      0.349023795027
    671.001344440177      1.448825449498      0.211814920509      0.499345015650
    671.024867555462      1.421433136777      0.333352600923      0.705589831466
    671.048390670747      1.245413304168      0.509012203144      0.846599926369
    671.071913786032      0.991330977320      0.649819863673      0.818866320064
    671.095436901317      0.690055761862      0.651638041550      0.646312624075
    671.118960016603      0.433417813457      0.530465942288      0.432162694695
    671.142483131888      0.302984373350      0.382849578296      0.261797705316
    671.166006247173      0.267862090248      0.270062971078      0.193560716950
    671.189529362458      0.261800408184      0.216971254627      0.266924992019
```

In the strongest row the mean of xx, yy and zz is 0.867, so before any further broadening σ = 671.0 eV × (0.867/20000) × 970 Å³/(ħc = 1973.3 eV Å) = 1.43 Mb, as 1 Å² is 100 Mb. The table's scale differs from the bands' by a constant, and on theirs that row is at 7.67 eV.

With the PAW file's arbitrary constant, the hole changes the energy by (-863.024) − (-685.652) = -177.371 eV, and the lowest empty level is at 3.585 eV. So on the scale with that constant, which isn't the photon's energy, the transitions begin at -173.786 eV. This site stands for F2.

A hole in Zn1's 1s shell, on a 2×2×2 mesh. The settings with the hole are below, and then the last cycles without it and with it.

```
ENCUT = 450
LREAL = Auto
NBANDS = 261
ISMEAR = 0
SIGMA = 0.03
METAGGA = R2SCAN
ICORELEVEL = 2
CLNT = 2
CLN = 1
CLL = 0
CLZ = 1
NELECT = 504.0

       N       E                     dE             d eps       ncg     rms          rms(c)
DAV:   8    -0.685715590800E+03   -0.13234E-03   -0.61963E-05  1935   0.607E-02    0.243E-02
DAV:   9    -0.685715629719E+03   -0.38920E-04   -0.75197E-05  1860   0.397E-02
   1 F= -.68571563E+03 E0= -.68571563E+03  d E =-.486772E-24
the core state eigenenergies are
  37-  1s  -9582.0932  2s  -1172.1425  2p  -1019.0559  3s   -131.4001  3p    -84.8243

       N       E                     dE             d eps       ncg     rms          rms(c)
DAV:  14    -0.781794856115E+03   -0.79769E-04   -0.10123E-03  5220   0.196E-01    0.786E-02
DAV:  15    -0.781794808385E+03    0.47730E-04   -0.36268E-04  4200   0.106E-01
   1 F= -.78179481E+03 E0= -.78179481E+03  d E =-.119968E-14
```

The transitions use 840 bands on a 3×3×3 mesh, and are amplified 4e+06 times. These are VASP's rows round the strongest, with the energy in eV on its own scale and ε₂ along xx, yy and zz, cut of the off-diagonal columns, which aren't used:

```
   9531.649657582306      3.457501100277      3.137528778281      0.082510238656
   9531.674049178166      4.026509954264      3.901042277653      0.114806433200
   9531.698440774026      4.651069531116      4.520280919265      0.152728454199
   9531.722832369887      5.740155140618      5.060118500204      0.178401229529
   9531.747223965747      6.750745800100      5.909934494305      0.190515442815
   9531.771615561607      7.027787344761      7.108296308080      0.196540099079
   9531.796007157467      6.551401225585      8.041260555590      0.195023932762
   9531.820398753327      6.001380308794      8.343754276865      0.185560766313
   9531.844790349187      5.973046655547      7.928686450733      0.163302278889
   9531.869181945047      6.003514795508      6.508858535230      0.123638335819
   9531.893573540907      5.092332222880      4.241901675572      0.082009037469
   9531.917965136767      3.185397887707      2.048863659583      0.072558792277
   9531.942356732627      1.395593368598      0.726108668017      0.141880493562
```

In the strongest row the mean of xx, yy and zz is 4.93, so before any further broadening σ = 9531.8 eV × (4.93/4e+06) × 970 Å³/(ħc = 1973.3 eV Å) = 0.578 Mb, as 1 Å² is 100 Mb. The table's scale differs from the bands' by a constant, and on theirs that row is at 6.85 eV.

With the PAW file's arbitrary constant, the hole changes the energy by (-781.795) − (-685.716) = -96.079 eV, and the lowest empty level is at 2.803 eV. So on the scale with that constant, which isn't the photon's energy, the transitions begin at -93.277 eV. This site stands for Zn1.

A hole in Zn2's 1s shell, on a 2×2×2 mesh. The settings with the hole are below, and then the last cycles without it and with it.

```
ENCUT = 450
LREAL = Auto
NBANDS = 261
ISMEAR = 0
SIGMA = 0.03
METAGGA = R2SCAN
ICORELEVEL = 2
CLNT = 2
CLN = 1
CLL = 0
CLZ = 1
NELECT = 504.0

       N       E                     dE             d eps       ncg     rms          rms(c)
DAV:   8    -0.685711189493E+03   -0.12405E-03   -0.63601E-05  1890   0.654E-02    0.262E-02
DAV:   9    -0.685711225433E+03   -0.35939E-04   -0.93367E-05  1890   0.424E-02
   1 F= -.68571123E+03 E0= -.68571123E+03  d E =-.136280E-25
the core state eigenenergies are
  37-  1s  -9582.3980  2s  -1172.4170  2p  -1019.3333  3s   -131.6571  3p    -85.0790

       N       E                     dE             d eps       ncg     rms          rms(c)
DAV:  14    -0.781501026702E+03    0.67669E-04   -0.49995E-04  4215   0.114E-01    0.366E-02
DAV:  15    -0.781501042927E+03   -0.16226E-04   -0.30861E-04  3360   0.977E-02
   1 F= -.78150104E+03 E0= -.78150104E+03  d E =-.704188E-19
```

The transitions use 840 bands on a 3×3×3 mesh, and are amplified 4e+06 times. These are VASP's rows round the strongest, with the energy in eV on its own scale and ε₂ along xx, yy and zz, cut of the off-diagonal columns, which aren't used:

```
   9531.783849722973      1.175365375404      0.929204390805      1.349401925186
   9531.808239149406      0.820303218432      0.590620240543      0.667203682983
   9531.832628575841      0.430880683461      0.320039911683      0.216918934446
   9531.857018002274      0.405131069303      0.426056017116      0.075390044993
   9531.881407428707      0.917401345732      1.110105151314      0.118705370562
   9531.905796855141      1.722102709243      2.163227341991      0.255786583846
   9531.930186281574      2.116039904476      2.824329037647      0.393168172892
   9531.954575708009      1.802466810232      2.688818752109      0.457146806538
   9531.978965134442      1.398859674478      2.267685154026      0.485525019212
   9532.003354560875      1.428457330974      2.029381873011      0.568961742358
   9532.027743987308      1.681589386691      1.850316885395      0.745217326931
   9532.052133413741      1.788905664686      1.584879429607      0.968199706439
   9532.076522840176      1.707286018208      1.357661696869      1.122202588032
```

In the strongest row the mean of xx, yy and zz is 1.78, so before any further broadening σ = 9531.9 eV × (1.78/4e+06) × 970 Å³/(ħc = 1973.3 eV Å) = 0.208 Mb, as 1 Å² is 100 Mb. The table's scale differs from the bands' by a constant, and on theirs that row is at 6.99 eV.

With the PAW file's arbitrary constant, the hole changes the energy by (-781.501) − (-685.711) = -95.790 eV, and the lowest empty level is at 2.381 eV. So on the scale with that constant, which isn't the photon's energy, the transitions begin at -93.409 eV. This site stands for Zn2.

A hole in Cs1's 1s shell, on a 2×2×2 mesh. The settings with the hole are below, and then the last cycles without it and with it.

```
ENCUT = 450
LREAL = Auto
NBANDS = 261
ISMEAR = 0
SIGMA = 0.03
METAGGA = R2SCAN
ICORELEVEL = 2
CLNT = 3
CLN = 1
CLL = 0
CLZ = 1
NELECT = 504.0

       N       E                     dE             d eps       ncg     rms          rms(c)
DAV:   7    -0.687366971280E+03   -0.43443E-03   -0.23988E-03  3480   0.206E-01    0.848E-02
DAV:   8    -0.687366980874E+03   -0.95932E-05   -0.26942E-04  3240   0.117E-01
   1 F= -.68736698E+03 E0= -.68736698E+03  d E =-.159997E-24
the core state eigenenergies are
  49-  1s -35916.1084  2s  -5656.1984  2p  -5079.8340  3s  -1182.0809  3p   -995.4318
       3d   -721.7975  4s   -222.4615  4p   -162.1913  4d    -73.8976

       N       E                     dE             d eps       ncg     rms          rms(c)
DAV:  49    -0.107916327618E+03    0.73634E-03   -0.22867E-03  4680   0.230E-01    0.213E-01
DAV:  50    -0.107916318491E+03    0.91264E-05   -0.32166E-04  3135   0.595E-02
   1 F= -.10791632E+03 E0= -.10791632E+03  d E =-.394557E-19
```

The transitions use 840 bands on a 3×3×3 mesh, and are amplified 5e+07 times. These are VASP's rows round the strongest, with the energy in eV on its own scale and ε₂ along xx, yy and zz, cut of the off-diagonal columns, which aren't used:

```
  35804.927055365355      0.166651408479      0.210845344166      0.693507100673
  35804.951860534100      0.225580494227      0.227855574103      0.581533466484
  35804.976665702845      0.337331386103      0.392532708826      0.546892235893
  35805.001470871583      0.384998446582      0.595955453135      0.560975679472
  35805.026276040328      0.332991360583      0.716703790684      0.574185518605
  35805.051081209072      0.287087011730      0.744839476531      0.640714093030
  35805.075886377817      0.342488012188      0.689563515795      0.719534389584
  35805.100691546562      0.455406799926      0.545112398339      0.703141536404
  35805.125496715307      0.530817059293      0.362640288132      0.604275091559
  35805.150301884045      0.554356177537      0.223903152141      0.471250576355
  35805.175107052790      0.558148512919      0.199396709361      0.321471896984
  35805.199912221535      0.539921720950      0.317704331906      0.217262872437
  35805.224717390280      0.486563285565      0.493558673895      0.205588838093
```

In the strongest row the mean of xx, yy and zz is 0.584, so before any further broadening σ = 35805.1 eV × (0.584/5e+07) × 970 Å³/(ħc = 1973.3 eV Å) = 0.0206 Mb, as 1 Å² is 100 Mb. The table's scale differs from the bands' by a constant, and on theirs that row is at 14.46 eV.

With the PAW file's arbitrary constant, the hole changes the energy by (-107.916) − (-687.367) = 579.451 eV, and the lowest empty level is at 3.920 eV. So on the scale with that constant, which isn't the photon's energy, the transitions begin at 583.371 eV. This site stands for Cs1.

A hole in Cs2's 1s shell, on a 2×2×2 mesh. The settings with the hole are below, and then the last cycles without it and with it.

```
ENCUT = 450
LREAL = Auto
NBANDS = 261
ISMEAR = 0
SIGMA = 0.03
METAGGA = R2SCAN
ICORELEVEL = 2
CLNT = 3
CLN = 1
CLL = 0
CLZ = 1
NELECT = 504.0

       N       E                     dE             d eps       ncg     rms          rms(c)
DAV:   7    -0.687366370927E+03   -0.47661E-03   -0.19736E-03  4020   0.172E-01    0.739E-02
DAV:   8    -0.687366408068E+03   -0.37141E-04   -0.13717E-04  2325   0.640E-02
   1 F= -.68736641E+03 E0= -.68736641E+03  d E =-.139099E-22
the core state eigenenergies are
  49-  1s -35916.2625  2s  -5656.3508  2p  -5079.9867  3s  -1182.2307  3p   -995.5816
       3d   -721.9476  4s   -222.6070  4p   -162.3364  4d    -74.0416

       N       E                     dE             d eps       ncg     rms          rms(c)
DAV:   4    -0.107766254673E+03    0.97349E-06   -0.31099E-06  1890   0.520E-03    0.646E-03
DAV:   5    -0.107766255515E+03   -0.84136E-06   -0.57811E-07  1890   0.233E-03
   1 F= -.10776626E+03 E0= -.10776626E+03  d E =-.224914E-30
```

The transitions use 840 bands on a 3×3×3 mesh, and are amplified 5e+07 times. These are VASP's rows round the strongest, with the energy in eV on its own scale and ε₂ along xx, yy and zz, cut of the off-diagonal columns, which aren't used:

```
  35804.809945398738      0.355099854485      0.705988953457      0.402881789440
  35804.834750272756      0.423374955974      0.686718284373      0.347771440271
  35804.859555146766      0.438893245752      0.729419636385      0.354464000370
  35804.884360020784      0.444525435170      0.794205990393      0.372892819057
  35804.909164894802      0.526027418470      0.767368321267      0.400718339671
  35804.933969768819      0.651318482501      0.667661021198      0.455115757027
  35804.958774642837      0.720190159309      0.586215039941      0.537194003356
  35804.983579516855      0.703111198021      0.510072342535      0.609895699971
  35805.008384390872      0.631327180857      0.415415128329      0.616027609741
  35805.033189264883      0.506793375172      0.333357484413      0.519155001735
  35805.057994138901      0.343503597407      0.280383427438      0.367625181426
  35805.082799012918      0.220840991493      0.262867349557      0.264542254906
  35805.107603886936      0.213695399167      0.313441826038      0.253556137548
```

In the strongest row the mean of xx, yy and zz is 0.615, so before any further broadening σ = 35805.0 eV × (0.615/5e+07) × 970 Å³/(ħc = 1973.3 eV Å) = 0.0216 Mb, as 1 Å² is 100 Mb. The table's scale differs from the bands' by a constant, and on theirs that row is at 14.35 eV.

With the PAW file's arbitrary constant, the hole changes the energy by (-107.766) − (-687.366) = 579.600 eV, and the lowest empty level is at 3.973 eV. So on the scale with that constant, which isn't the photon's energy, the transitions begin at 583.573 eV. This site stands for Cs2.

### CsNiF3, a competing phase

Within 0.02 Å its space group is R-3m, and its cell of 15 atoms has these vectors in Å, which fix x, y and z: a₁ = (-3.0468, 5.2772, 0.0000); a₂ = (3.0468, 5.2772, 0.0000); a₃ = (-3.0468, -1.7591, -7.3739). Each atom's number in VASP's tables for this cell (a supercell has its own), its site and its fractional coordinates are:

(This output is printed above, under “Field gradients and hyperfine fields at the nuclei of Cs3MgZnNiF9, polymorph F1”.)

(This table is printed above, under “Field gradients and hyperfine fields at the nuclei of Cs3MgZnNiF9, polymorph F1”.)

Its holes are made in a supercell of 60 atoms, in which a hole's images lie at least 10.2 Å away. The electron leaves the cell, whose charge a uniform background cancels.

With this electronic permittivity, from r²SCAN for independent particles, the images' energy is 0.829 eV.

(This output is printed above, under “Core-level photoemission of Cs3MgZnNiF9, polymorph F1”.)

A hole in F2's 1s shell, on a 2×2×2 mesh, with a net moment of 24 μB before it. The net moment is held, since making a hole flips no spin. The settings with the hole are below, and then the last cycles without it and with it.

(This output is printed above, under “Core-level photoemission of Cs3MgZnNiF9, polymorph F1”.)

The transitions use 840 bands on a 3×3×3 mesh, and are amplified 20000 times. These are VASP's rows round the strongest, with the energy in eV on its own scale and ε₂ along xx, yy and zz, cut of the off-diagonal columns, which aren't used:

```
    666.737090119101      0.000000174888      0.099174459433      0.026722670655
    666.774081849534      0.000000007669      0.004250887233      0.001177876160
    666.811073579966      0.000000011099      0.000923295852      0.002862321459
    666.848065310399      0.000000302631      0.023244745847      0.076637423412
    666.885057040832      0.000002791709      0.210160415713      0.692441035062
    666.922048771265      0.000008635414      0.637501031347      2.099098467286
    666.959040501698      0.000009945194      0.648760289228      2.134840485917
    666.996032232130      0.000042867345      0.221482638221      0.728376886871
    667.033023962563      0.000521777216      0.025391670118      0.083385748668
    667.070015692996      0.002287992557      0.001097571482      0.003297631232
    667.107007423429      0.003360202865      0.000193032633      0.000183696392
    667.143999153862      0.001651684453      0.000088460099      0.000070043657
    667.180990884294      0.000271730164      0.000014492124      0.000011464565
```

In the strongest row the mean of xx, yy and zz is 0.928, so before any further broadening σ = 667.0 eV × (0.928/20000) × 948 Å³/(ħc = 1973.3 eV Å) = 1.49 Mb, as 1 Å² is 100 Mb. The table's scale differs from the bands' by a constant, and on theirs that row is at 3.58 eV.

With the PAW file's arbitrary constant, the hole changes the energy by (-890.425) − (-712.498) = -177.928 eV, and the lowest empty level is at 3.265 eV. So on the scale with that constant, which isn't the photon's energy, the transitions begin at -174.663 eV. This site stands for F1, F2.

A hole in Ni1's 1s shell, on a 2×2×2 mesh, with a net moment of 24 μB before it. The atom's own moment goes from 1.75 to 1.02 μB. The net moment is held, since making a hole flips no spin. The hole pulls an empty level down to the valence top or below it, and the gap, which is negative if an empty level of one spin lies under a filled one of the other, goes from 4.84 to 0.06 eV. Electrons flow into that level, and the charge may spread. The settings with the hole are below, and then the last cycles without it and with it.

```
ENCUT = 450
LREAL = Auto
NBANDS = 309
ISMEAR = 0
SIGMA = 0.1
ISPIN = 2
LDAU = True
LDAUL = -1 2 2 -1
LDAUU = 0.0 2.6 2.6 0.0
METAGGA = R2SCAN
ICORELEVEL = 2
CLNT = 2
CLN = 1
CLL = 0
CLZ = 1
NELECT = 576.0
NUPDOWN = 24

       N       E                     dE             d eps       ncg     rms          rms(c)
DAV:  17    -0.712520855280E+03   -0.10918E-03   -0.98574E-04 10275   0.250E-01    0.341E-02
DAV:  18    -0.712520851712E+03    0.35682E-05   -0.54297E-05  4920   0.137E-01
   1 F= -.71252085E+03 E0= -.71252085E+03  d E =-.294664E-15  mag=    23.9999
the core state eigenenergies are
  37-  1s  -8261.3229  2s   -990.9821  2p   -854.9489

       N       E                     dE             d eps       ncg     rms          rms(c)
DAV:  49    -0.111340616464E+04   -0.10356E-03   -0.10772E-04  4410   0.217E-01    0.787E-02
DAV:  50    -0.111340621957E+04   -0.54926E-04   -0.12560E-04  4545   0.147E-01
   1 F= -.11134062E+04 E0= -.11133670E+04  d E =-.784606E-01  mag=    24.0000
```

The transitions use 840 bands on a 3×3×3 mesh, and are amplified 3e+06 times. These are VASP's rows round the strongest, with the energy in eV on its own scale and ε₂ along xx, yy and zz, cut of the off-diagonal columns, which aren't used:

```
   8217.956889870788      1.420870051223      1.430733085059      0.714651084279
   8217.984142838059      1.459726883569      1.267573185180      0.527017885003
   8218.011395805328      1.263956995786      0.950220111494      0.432312904348
   8218.038648772599      1.041199111794      0.878342906593      0.532925370988
   8218.065901739870      1.035306713426      1.142522068792      0.693167960329
   8218.093154707141      1.224370960508      1.540173481311      0.731413646160
   8218.120407674412      1.327682967180      1.731568298970      0.594490902917
   8218.147660641684      1.150905113018      1.543887464654      0.390062836042
   8218.174913608955      0.874699440129      1.248134078946      0.262050664487
   8218.202166576224      0.724681808484      1.136854321032      0.251776713443
   8218.229419543495      0.688065326969      1.112472821640      0.302319732664
   8218.256672510766      0.669901236237      0.995212082602      0.326789385941
   8218.283925478037      0.599370861114      0.788041629697      0.295046321832
```

In the strongest row the mean of xx, yy and zz is 1.22, so before any further broadening σ = 8218.1 eV × (1.22/3e+06) × 948 Å³/(ħc = 1973.3 eV Å) = 0.16 Mb, as 1 Å² is 100 Mb. The table's scale differs from the bands' by a constant, and on theirs that row is at 14.35 eV.

With the PAW file's arbitrary constant, the hole changes the energy by (-1113.367) − (-712.521) = -400.846 eV, and the lowest empty level is at -0.044 eV. So on the scale with that constant, which isn't the photon's energy, the transitions begin at -400.891 eV. This site stands for Ni1.

A hole in Ni2's 1s shell, on a 2×2×2 mesh, with a net moment of 24 μB before it. The atom's own moment goes from 1.77 to 1.02 μB. The net moment is held, since making a hole flips no spin. The hole pulls an empty level down to the valence top or below it, and the gap, which is negative if an empty level of one spin lies under a filled one of the other, goes from 4.84 to 0.08 eV. Electrons flow into that level, and the charge may spread. The settings with the hole are below, and then the last cycles without it and with it.

```
ENCUT = 450
LREAL = Auto
NBANDS = 309
ISMEAR = 0
SIGMA = 0.1
ISPIN = 2
LDAU = True
LDAUL = -1 2 2 -1
LDAUU = 0.0 2.6 2.6 0.0
METAGGA = R2SCAN
ICORELEVEL = 2
CLNT = 2
CLN = 1
CLL = 0
CLZ = 1
NELECT = 576.0
NUPDOWN = 24

       N       E                     dE             d eps       ncg     rms          rms(c)
DAV:  17    -0.712520819782E+03   -0.12180E-03   -0.93176E-04  9765   0.246E-01    0.345E-02
DAV:  18    -0.712520822906E+03   -0.31241E-05   -0.68300E-05  4920   0.154E-01
   1 F= -.71252082E+03 E0= -.71252082E+03  d E =-.280600E-15  mag=    23.9999
the core state eigenenergies are
  37-  1s  -8261.5876  2s   -991.2215  2p   -855.1904

       N       E                     dE             d eps       ncg     rms          rms(c)
DAV:  38    -0.111319892581E+04   -0.10207E-03   -0.94254E-05  4665   0.135E-01    0.235E-01
DAV:  39    -0.111319887018E+04    0.55632E-04   -0.78266E-05  4665   0.208E-01
   1 F= -.11131989E+04 E0= -.11131534E+04  d E =-.910240E-01  mag=    24.0000
```

The transitions use 840 bands on a 3×3×3 mesh, and are amplified 3e+06 times. These are VASP's rows round the strongest, with the energy in eV on its own scale and ε₂ along xx, yy and zz, cut of the off-diagonal columns, which aren't used:

```
   8217.451282295240      0.618219203860      0.873634524404      0.945120069269
   8217.478526758858      0.561076230504      0.681766316756      1.070248960465
   8217.505771222473      0.731042013189      0.529388648491      1.174037054177
   8217.533015686091      0.977572512142      0.600840829685      1.173897988638
   8217.560260149707      1.178287851639      1.020692255565      1.201928162147
   8217.587504613324      1.324392052833      1.558336308367      1.328762219696
   8217.614749076940      1.400702992853      1.735489247385      1.490318133263
   8217.641993540557      1.352081258268      1.459970632289      1.604277116879
   8217.669238004173      1.131717422413      1.074500783011      1.606457094218
   8217.696482467791      0.807283158263      0.850654037069      1.538050488259
   8217.723726931406      0.640698678716      0.917277734465      1.505741678104
   8217.750971395024      0.793855952268      1.280785691807      1.558549410947
   8217.778215858640      1.041519642885      1.614741930343      1.565145170759
```

In the strongest row the mean of xx, yy and zz is 1.54, so before any further broadening σ = 8217.6 eV × (1.54/3e+06) × 948 Å³/(ħc = 1973.3 eV Å) = 0.203 Mb, as 1 Å² is 100 Mb. The table's scale differs from the bands' by a constant, and on theirs that row is at 13.85 eV.

With the PAW file's arbitrary constant, the hole changes the energy by (-1113.153) − (-712.521) = -400.633 eV, and the lowest empty level is at -0.111 eV. So on the scale with that constant, which isn't the photon's energy, the transitions begin at -400.743 eV. This site stands for Ni2.

A hole in Cs1's 1s shell, on a 2×2×2 mesh, with a net moment of 24 μB before it. The net moment is held, since making a hole flips no spin. The settings with the hole are below, and then the last cycles without it and with it.

```
ENCUT = 450
LREAL = Auto
NBANDS = 309
ISMEAR = 0
SIGMA = 0.03
ISPIN = 2
LDAU = True
LDAUL = -1 2 -1 -1
LDAUU = 0.0 2.6 0.0 0.0
METAGGA = R2SCAN
ICORELEVEL = 2
CLNT = 3
CLN = 1
CLL = 0
CLZ = 1
NELECT = 576.0
NUPDOWN = 24

       N       E                     dE             d eps       ncg     rms          rms(c)
DAV:  17    -0.714211338289E+03   -0.11829E-03   -0.54263E-04  8790   0.249E-01    0.586E-02
DAV:  18    -0.714211332586E+03    0.57038E-05   -0.56850E-05  4935   0.167E-01
   1 F= -.71421133E+03 E0= -.71421133E+03  d E =-.215818E-19  mag=    23.9998
the core state eigenenergies are
  49-  1s -35915.2293  2s  -5655.3216  2p  -5078.9570  3s  -1181.2078  3p   -994.5586
       3d   -720.9239  4s   -221.5943  4p   -161.3248  4d    -73.0325

       N       E                     dE             d eps       ncg     rms          rms(c)
DAV:  16    -0.135640931231E+03    0.86722E-04   -0.23312E-03 10635   0.489E-01    0.448E-01
DAV:  17    -0.135640889969E+03    0.41262E-04   -0.38141E-04  6495   0.153E-01
   1 F= -.13564089E+03 E0= -.13564089E+03  d E =-.113210E-17  mag=    24.0000
```

The transitions use 840 bands on a 3×3×3 mesh, and are amplified 5e+07 times. These are VASP's rows round the strongest, with the energy in eV on its own scale and ε₂ along xx, yy and zz, cut of the off-diagonal columns, which aren't used:

```
  35804.058443764123      1.108611510824      0.822031959843      0.214997847226
  35804.083890595779      0.955055204824      0.708540381587      0.151696713624
  35804.109337427442      0.786274745711      0.551469219089      0.110185219925
  35804.134784259099      0.659517469727      0.472988586431      0.114425658672
  35804.160231090762      0.618916478675      0.532273044660      0.162544063829
  35804.185677922418      0.786128985247      0.709054472192      0.243713554837
  35804.211124754082      1.028854497928      0.860160330006      0.313403566164
  35804.236571585738      0.995788142849      0.830165101983      0.326520961553
  35804.262018417401      0.677176356883      0.650409208561      0.318884640025
  35804.287465249065      0.361142652415      0.452812941059      0.339440244780
  35804.312912080721      0.205078069078      0.305061087403      0.342058735615
  35804.338358912384      0.202724459681      0.210640422105      0.291480255869
  35804.363805744040      0.271399007609      0.189976204479      0.264260717667
```

In the strongest row the mean of xx, yy and zz is 0.734, so before any further broadening σ = 35804.2 eV × (0.734/5e+07) × 948 Å³/(ħc = 1973.3 eV Å) = 0.0253 Mb, as 1 Å² is 100 Mb. The table's scale differs from the bands' by a constant, and on theirs that row is at 13.60 eV.

With the PAW file's arbitrary constant, the hole changes the energy by (-135.641) − (-714.211) = 578.570 eV, and the lowest empty level is at 4.720 eV. So on the scale with that constant, which isn't the photon's energy, the transitions begin at 583.291 eV. This site stands for Cs1.

A hole in Cs2's 1s shell, on a 2×2×2 mesh, with a net moment of 24 μB before it. The net moment is held, since making a hole flips no spin. The settings with the hole are below, and then the last cycles without it and with it.

```
ENCUT = 450
LREAL = Auto
NBANDS = 309
ISMEAR = 0
SIGMA = 0.03
ISPIN = 2
LDAU = True
LDAUL = -1 2 -1 -1
LDAUU = 0.0 2.6 0.0 0.0
METAGGA = R2SCAN
ICORELEVEL = 2
CLNT = 3
CLN = 1
CLL = 0
CLZ = 1
NELECT = 576.0
NUPDOWN = 24

       N       E                     dE             d eps       ncg     rms          rms(c)
DAV:  17    -0.714210953961E+03   -0.95076E-04   -0.48125E-04  8295   0.239E-01    0.520E-02
DAV:  18    -0.714210949398E+03    0.45627E-05   -0.10279E-04  5010   0.211E-01
   1 F= -.71421095E+03 E0= -.71421095E+03  d E =-.155759E-30  mag=    24.0000
the core state eigenenergies are
  49-  1s -35915.4294  2s  -5655.5205  2p  -5079.1560  3s  -1181.4047  3p   -994.7556
       3d   -721.1211  4s   -221.7881  4p   -161.5183  4d    -73.2252

       N       E                     dE             d eps       ncg     rms          rms(c)
DAV:  14    -0.135442720626E+03    0.28965E-03   -0.16306E-03 11700   0.937E-01    0.433E-01
DAV:  15    -0.135442688890E+03    0.31736E-04   -0.34953E-04  6480   0.309E-01
   1 F= -.13544269E+03 E0= -.13544269E+03  d E =-.159065E-23  mag=    24.0000
```

The transitions use 840 bands on a 3×3×3 mesh, and are amplified 5e+07 times. These are VASP's rows round the strongest, with the energy in eV on its own scale and ε₂ along xx, yy and zz, cut of the off-diagonal columns, which aren't used:

```
  35804.468391215603      0.554105191914      0.572858559316      0.417645241804
  35804.493837165981      0.453464483194      0.499617472380      0.352063401685
  35804.519283116351      0.352768797471      0.467461505571      0.282792943765
  35804.544729066722      0.381514067808      0.513020472110      0.293797372053
  35804.570175017099      0.527702246704      0.616940511672      0.381178448302
  35804.595620967470      0.684595922053      0.723900671851      0.472416714560
  35804.621066917840      0.721724351004      0.733160991924      0.482394912182
  35804.646512868218      0.607541246317      0.648184773221      0.427546835737
  35804.671958818588      0.476116914246      0.563924002007      0.396415458785
  35804.697404768958      0.450614566373      0.503544883624      0.391324166293
  35804.722850719336      0.509769607145      0.488177585038      0.385600332605
  35804.748296669706      0.563500078511      0.544029456447      0.396726977449
  35804.773742620077      0.555843386391      0.603758563081      0.403544031513
```

In the strongest row the mean of xx, yy and zz is 0.646, so before any further broadening σ = 35804.6 eV × (0.646/5e+07) × 948 Å³/(ħc = 1973.3 eV Å) = 0.0222 Mb, as 1 Å² is 100 Mb. The table's scale differs from the bands' by a constant, and on theirs that row is at 14.01 eV.

With the PAW file's arbitrary constant, the hole changes the energy by (-135.443) − (-714.211) = 578.768 eV, and the lowest empty level is at 4.781 eV. So on the scale with that constant, which isn't the photon's energy, the transitions begin at 583.549 eV. This site stands for Cs2.

### Cs7Mg6F19, a competing phase

Within 0.02 Å its space group is C2/m, and its cell of 32 atoms has these vectors in Å, which fix x, y and z: a₁ = (0.0000, -6.0894, 0.0000); a₂ = (-7.5170, 3.0447, 0.0125); a₃ = (2.0607, 0.0000, -11.6300). Each atom's number in VASP's tables for this cell (a supercell has its own), its site and its fractional coordinates are:

(This output is printed above, under “Field gradients and hyperfine fields at the nuclei of Cs3MgZnNiF9, polymorph F1”.)

(This table is printed above, under “Field gradients and hyperfine fields at the nuclei of Cs3MgZnNiF9, polymorph F1”.)

Its holes are made in a supercell of 96 atoms, in which a hole's images lie at least 11.8 Å away. The electron leaves the cell, whose charge a uniform background cancels.

With this electronic permittivity, from r²SCAN for independent particles, the images' energy is 0.771 eV.

(This output is printed above, under “Core-level photoemission of Cs3MgZnNiF9, polymorph F1”.)

A hole in F3's 1s shell, on a 2×2×2 mesh. The settings with the hole are below, and then the last cycles without it and with it.

(This output is printed above, under “Core-level photoemission of Cs3MgZnNiF9, polymorph F1”.)

The transitions use 1260 bands on a 3×3×2 mesh, and are amplified 20000 times. These are VASP's rows round the strongest, with the energy in eV on its own scale and ε₂ along xx, yy and zz, cut of the off-diagonal columns, which aren't used:

```
    669.993603560550      0.111252935970      0.003276203955      0.556178197125
    670.017173490623      0.111180182670      0.002309929101      0.437617805490
    670.040743420697      0.157025752397      0.004348937716      0.493990470838
    670.064313350770      0.304983212472      0.009788949821      0.911317216560
    670.087883280843      0.562534666297      0.018924516641      1.725189124673
    670.111453210917      0.831476017685      0.030449816390      2.647716229111
    670.135023140990      0.943663306110      0.041791865249      3.138090667958
    670.158593071063      0.832144011744      0.051833126325      2.906837575770
    670.182163001136      0.632203905132      0.063361389787      2.279562343542
    670.205732931210      0.530982594824      0.081412995033      1.830907403877
    670.229302861283      0.583744708996      0.104485084610      1.752763492988
    670.252872791356      0.698803046272      0.120643608319      1.749857312380
    670.276442721430      0.749736170402      0.124802906662      1.533807924828
```

In the strongest row the mean of xx, yy and zz is 1.37, so before any further broadening σ = 670.1 eV × (1.37/20000) × 1597 Å³/(ħc = 1973.3 eV Å) = 3.73 Mb, as 1 Å² is 100 Mb. The table's scale differs from the bands' by a constant, and on theirs that row is at 6.75 eV.

With the PAW file's arbitrary constant, the hole changes the energy by (-1288.076) − (-1111.206) = -176.870 eV, and the lowest empty level is at 5.257 eV. So on the scale with that constant, which isn't the photon's energy, the transitions begin at -171.614 eV. This site stands for F2, F3.

A hole in F6's 1s shell, on a 2×2×2 mesh. The settings with the hole are below, and then the last cycles without it and with it.

(This output is printed above, under “Core-level photoemission of Cs3MgZnNiF9, polymorph F1”.)

The transitions use 1260 bands on a 3×3×2 mesh, and are amplified 20000 times. These are VASP's rows round the strongest, with the energy in eV on its own scale and ε₂ along xx, yy and zz, cut of the off-diagonal columns, which aren't used:

```
    669.836681124242      0.042901604475      0.015717733162      0.108521660880
    669.860079392047      0.083306418364      0.026829760474      0.304200137404
    669.883477659851      0.134445164536      0.035574642494      0.640000307514
    669.906875927656      0.167098754925      0.039615843244      1.064682679485
    669.930274195461      0.165697343257      0.041697145843      1.514786827479
    669.953672463266      0.152682953836      0.046866562620      1.910331290578
    669.977070731070      0.149833262793      0.052197892722      2.028211051526
    670.000468998875      0.142640714683      0.047428347405      1.681817646421
    670.023867266680      0.124942939358      0.032418258752      1.076620252305
    670.047265534484      0.136791941149      0.021095855955      0.607352708520
    670.070663802289      0.202742347329      0.024380224171      0.409116226461
    670.094062070094      0.267004969249      0.037392607438      0.386669947059
    670.117460337899      0.257896792958      0.045015584241      0.461926191822
```

In the strongest row the mean of xx, yy and zz is 0.743, so before any further broadening σ = 670.0 eV × (0.743/20000) × 1597 Å³/(ħc = 1973.3 eV Å) = 2.01 Mb, as 1 Å² is 100 Mb. The table's scale differs from the bands' by a constant, and on theirs that row is at 6.59 eV.

With the PAW file's arbitrary constant, the hole changes the energy by (-1289.041) − (-1111.206) = -177.835 eV, and the lowest empty level is at 5.348 eV. So on the scale with that constant, which isn't the photon's energy, the transitions begin at -172.487 eV. This site stands for F6.

A hole in F7's 1s shell, on a 2×2×2 mesh. The settings with the hole are below, and then the last cycles without it and with it.

(This output is printed above, under “Core-level photoemission of Cs3MgZnNiF9, polymorph F1”.)

The transitions use 1260 bands on a 3×3×2 mesh, and are amplified 20000 times. These are VASP's rows round the strongest, with the energy in eV on its own scale and ε₂ along xx, yy and zz, cut of the off-diagonal columns, which aren't used:

```
    670.125007293169      0.255283525403      0.168671506742      0.090044225087
    670.148543633687      0.324100264509      0.120095539935      0.089125288500
    670.172079974205      0.537472504311      0.066591015050      0.089659021026
    670.195616314724      1.170362718182      0.039241750589      0.144582902292
    670.219152655242      2.371579362463      0.044259312201      0.282268549450
    670.242688995760      3.698755597274      0.060392562482      0.441039491053
    670.266225336279      4.162040908560      0.064345631383      0.493799683452
    670.289761676797      3.295676775243      0.054334036994      0.388693695073
    670.313298017315      1.822549397788      0.048136322336      0.216895962097
    670.336834357834      0.725829993370      0.060161391407      0.093402987265
    670.360370698352      0.268790997696      0.083934388783      0.045340940349
    670.383907038871      0.197483549076      0.099142635152      0.039981613137
    670.407443379389      0.267415566220      0.100243477693      0.049157709293
```

In the strongest row the mean of xx, yy and zz is 1.57, so before any further broadening σ = 670.3 eV × (1.57/20000) × 1597 Å³/(ħc = 1973.3 eV Å) = 4.27 Mb, as 1 Å² is 100 Mb. The table's scale differs from the bands' by a constant, and on theirs that row is at 6.88 eV.

With the PAW file's arbitrary constant, the hole changes the energy by (-1288.366) − (-1111.209) = -177.157 eV, and the lowest empty level is at 5.082 eV. So on the scale with that constant, which isn't the photon's energy, the transitions begin at -172.075 eV. This site stands for F1, F4, F5, F7.

A hole in Mg1's 1s shell, on a 2×2×2 mesh. The settings with the hole are below, and then the last cycles without it and with it.

```
ENCUT = 450
LREAL = Auto
NBANDS = 331
ISMEAR = 0
SIGMA = 0.03
NELECT = 632.0
METAGGA = R2SCAN
ICORELEVEL = 2
CLNT = 2
CLN = 1
CLL = 0
CLZ = 1

       N       E                     dE             d eps       ncg     rms          rms(c)
DAV:   9    -0.112535376047E+04   -0.50063E-04   -0.29900E-03  6000   0.111E-01    0.476E-02
DAV:  10    -0.112535377524E+04   -0.14774E-04   -0.48234E-04  5475   0.571E-02
   1 F= -.11253538E+04 E0= -.11253538E+04  d E =-.137878E-19
the core state eigenenergies are
  58-  1s  -1273.9977

       N       E                     dE             d eps       ncg     rms          rms(c)
DAV:  12    -0.145701273767E+04    0.10078E-03   -0.16396E-03  6000   0.956E-02    0.105E-01
DAV:  13    -0.145701271601E+04    0.21661E-04   -0.47085E-04  4665   0.621E-02
   1 F= -.14570127E+04 E0= -.14570127E+04  d E =-.378831E-88
```

The transitions use 1260 bands on a 3×3×2 mesh, and are amplified 60000 times. These are VASP's rows round the strongest, with the energy in eV on its own scale and ε₂ along xx, yy and zz, cut of the off-diagonal columns, which aren't used:

```
   1284.204902443452      0.859936539628      0.375618961120      0.530441286506
   1284.237824035986      0.898241104488      0.485084939209      0.599952768639
   1284.270745628519      0.887184536667      0.495789380012      0.640723479951
   1284.303667221053      0.848778625400      0.531614269838      0.588758465140
   1284.336588813587      0.768047275322      0.651517529712      0.499096794023
   1284.369510406121      0.664253951990      0.924976077246      0.464224084216
   1284.402431998655      0.581663653061      1.155753783046      0.493901798572
   1284.435353591188      0.465828564080      0.971102672043      0.520824694055
   1284.468275183722      0.425712507140      0.579181977068      0.463578014474
   1284.501196776256      0.518405009849      0.456484125096      0.409708022372
   1284.534118368790      0.477966516597      0.647171637135      0.490145955405
   1284.567039961324      0.297328459634      0.750929661729      0.545203756012
   1284.599961553858      0.235005300320      0.617073506799      0.570015897688
```

In the strongest row the mean of xx, yy and zz is 0.744, so before any further broadening σ = 1284.4 eV × (0.744/60000) × 1597 Å³/(ħc = 1973.3 eV Å) = 1.29 Mb, as 1 Å² is 100 Mb. The table's scale differs from the bands' by a constant, and on theirs that row is at 11.76 eV.

With the PAW file's arbitrary constant, the hole changes the energy by (-1457.013) − (-1125.354) = -331.659 eV, and the lowest empty level is at 4.695 eV. So on the scale with that constant, which isn't the photon's energy, the transitions begin at -326.964 eV. This site stands for Mg1.

A hole in Mg2's 1s shell, on a 2×2×2 mesh. The settings with the hole are below, and then the last cycles without it and with it.

```
ENCUT = 450
LREAL = Auto
NBANDS = 331
ISMEAR = 0
SIGMA = 0.03
NELECT = 632.0
METAGGA = R2SCAN
ICORELEVEL = 2
CLNT = 2
CLN = 1
CLL = 0
CLZ = 1

       N       E                     dE             d eps       ncg     rms          rms(c)
DAV:   9    -0.112533771798E+04   -0.80763E-04   -0.31650E-03  6000   0.109E-01    0.515E-02
DAV:  10    -0.112533773536E+04   -0.17384E-04   -0.32659E-04  5025   0.437E-02
   1 F= -.11253377E+04 E0= -.11253377E+04  d E =-.231828E-27
the core state eigenenergies are
  58-  1s  -1273.5346

       N       E                     dE             d eps       ncg     rms          rms(c)
DAV:  18    -0.145752861418E+04    0.69149E-03   -0.58812E-04  4515   0.473E-02    0.314E-01
DAV:  19    -0.145752856183E+04    0.52348E-04   -0.62084E-05  3720   0.182E-02
   1 F= -.14575286E+04 E0= -.14575286E+04  d E =-.152810E-13
```

The transitions use 1260 bands on a 3×3×2 mesh, and are amplified 60000 times. These are VASP's rows round the strongest, with the energy in eV on its own scale and ε₂ along xx, yy and zz, cut of the off-diagonal columns, which aren't used:

```
   1284.301240955845      0.335554473918      0.169005551230      0.592381185117
   1284.334099682010      0.394999715440      0.180640592309      0.452989915727
   1284.366958408175      0.381141776575      0.200316084889      0.330190451987
   1284.399817134341      0.406277603505      0.204556052163      0.295431774576
   1284.432675860506      0.634167928361      0.210779142701      0.365137095741
   1284.465534586672      0.940950038133      0.234410865881      0.511993063615
   1284.498393312837      1.026209888651      0.270836117558      0.622113182749
   1284.531252039003      0.879698470461      0.286484663136      0.591695419316
   1284.564110765168      0.843273622740      0.271134108597      0.538990761178
   1284.596969491334      0.978385832992      0.263696101196      0.494104905961
   1284.629828217499      1.021315701464      0.276684458620      0.397073341737
   1284.662686943665      0.801172204733      0.234469815944      0.318480443128
   1284.695545669830      0.645631475960      0.198561534130      0.412189217958
```

In the strongest row the mean of xx, yy and zz is 0.64, so before any further broadening σ = 1284.5 eV × (0.64/60000) × 1597 Å³/(ħc = 1973.3 eV Å) = 1.11 Mb, as 1 Å² is 100 Mb. The table's scale differs from the bands' by a constant, and on theirs that row is at 11.86 eV.

With the PAW file's arbitrary constant, the hole changes the energy by (-1457.529) − (-1125.338) = -332.191 eV, and the lowest empty level is at 5.160 eV. So on the scale with that constant, which isn't the photon's energy, the transitions begin at -327.030 eV. This site stands for Mg2.

A hole in Mg3's 1s shell, on a 2×2×2 mesh. The settings with the hole are below, and then the last cycles without it and with it.

```
ENCUT = 450
LREAL = Auto
NBANDS = 331
ISMEAR = 0
SIGMA = 0.03
NELECT = 632.0
METAGGA = R2SCAN
ICORELEVEL = 2
CLNT = 2
CLN = 1
CLL = 0
CLZ = 1

       N       E                     dE             d eps       ncg     rms          rms(c)
DAV:   9    -0.112534966864E+04   -0.33831E-04   -0.22533E-03  6000   0.105E-01    0.418E-02
DAV:  10    -0.112534968090E+04   -0.12262E-04   -0.65373E-04  6090   0.616E-02
   1 F= -.11253497E+04 E0= -.11253497E+04  d E =-.178550E-28
the core state eigenenergies are
  58-  1s  -1273.7127

       N       E                     dE             d eps       ncg     rms          rms(c)
DAV:  14    -0.145731347852E+04    0.73384E-03   -0.32674E-03  5925   0.111E-01    0.676E-02
DAV:  15    -0.145731341390E+04    0.64614E-04   -0.42007E-04  4620   0.429E-02
   1 F= -.14573134E+04 E0= -.14573134E+04  d E =-.201575E-16
```

The transitions use 1260 bands on a 3×3×2 mesh, and are amplified 60000 times. These are VASP's rows round the strongest, with the energy in eV on its own scale and ε₂ along xx, yy and zz, cut of the off-diagonal columns, which aren't used:

```
   1279.703705709082      0.398782467970      0.280989412853      0.349104189646
   1279.736597275923      0.488586992711      0.313666724207      0.450003526399
   1279.769488842765      0.667043227516      0.396457089041      0.317461862975
   1279.802380409606      0.849804512928      0.449020063722      0.201095980349
   1279.835271976448      0.774474946792      0.482131249599      0.297532545135
   1279.868163543289      0.538722786009      0.738251628239      0.535856264632
   1279.901055110131      0.369320792999      0.992117908808      0.561783397979
   1279.933946676972      0.242399712213      0.925008698608      0.318774482170
   1279.966838243814      0.172815694625      0.698133275637      0.208594693388
   1279.999729810655      0.189914244824      0.477709544880      0.375013531411
   1280.032621377497      0.199687773139      0.273419102741      0.545131765300
   1280.065512944338      0.169251252626      0.166981252779      0.477069117026
   1280.098404511180      0.137325826896      0.142046281293      0.338119878581
```

In the strongest row the mean of xx, yy and zz is 0.641, so before any further broadening σ = 1279.9 eV × (0.641/60000) × 1597 Å³/(ħc = 1973.3 eV Å) = 1.11 Mb, as 1 Å² is 100 Mb. The table's scale differs from the bands' by a constant, and on theirs that row is at 7.26 eV.

With the PAW file's arbitrary constant, the hole changes the energy by (-1457.313) − (-1125.350) = -331.964 eV, and the lowest empty level is at 4.933 eV. So on the scale with that constant, which isn't the photon's energy, the transitions begin at -327.031 eV. This site stands for Mg3.

A hole in Cs1's 1s shell, on a 2×2×2 mesh. The settings with the hole are below, and then the last cycles without it and with it.

```
ENCUT = 450
LREAL = Auto
NBANDS = 327
ISMEAR = 0
SIGMA = 0.03
METAGGA = R2SCAN
ICORELEVEL = 2
CLNT = 3
CLN = 1
CLL = 0
CLZ = 1
NELECT = 624.0

       N       E                     dE             d eps       ncg     rms          rms(c)
DAV:   7    -0.111292326455E+04   -0.11850E-04   -0.13964E-03  5055   0.112E-01    0.493E-02
DAV:   8    -0.111292327388E+04   -0.93354E-05   -0.15841E-04  3105   0.428E-02
   1 F= -.11129233E+04 E0= -.11129233E+04  d E =-.666460E-16
the core state eigenenergies are
  76-  1s -35916.2555  2s  -5656.3420  2p  -5079.9781  3s  -1182.2189  3p   -995.5698
       3d   -721.9360  4s   -222.5899  4p   -162.3188  4d    -74.0226

       N       E                     dE             d eps       ncg     rms          rms(c)
DAV:  19    -0.533124187663E+03    0.14555E-03   -0.37972E-04  4740   0.443E-02    0.240E-01
DAV:  20    -0.533124175979E+03    0.11684E-04   -0.16135E-04  3555   0.336E-02
   1 F= -.53312418E+03 E0= -.53312418E+03  d E =-.355483E-15
```

The transitions use 1260 bands on a 3×3×2 mesh, and are amplified 5e+07 times. These are VASP's rows round the strongest, with the energy in eV on its own scale and ε₂ along xx, yy and zz, cut of the off-diagonal columns, which aren't used:

```
  35797.382927731967      0.096970138751      0.122484895161      0.011765685716
  35797.407730132341      0.065577257977      0.134365924104      0.026120457708
  35797.432532532723      0.098031206357      0.188898196461      0.041548127481
  35797.457334933104      0.222019105853      0.239797208648      0.044746040598
  35797.482137333485      0.451600380785      0.251059287950      0.038273855099
  35797.506939733859      0.717995162476      0.233611680700      0.035013071686
  35797.531742134241      0.829962369295      0.193387864837      0.034824911641
  35797.556544534622      0.673409093254      0.130137619848      0.032898242856
  35797.581346935003      0.388748252680      0.075242361341      0.038170568791
  35797.606149335377      0.177953150769      0.055152598220      0.063213747098
  35797.630951735759      0.085087050658      0.056151725992      0.102981128549
  35797.655754136140      0.052027171272      0.054728047115      0.135757814171
  35797.680556536521      0.035268419548      0.046417936094      0.148369024582
```

In the strongest row the mean of xx, yy and zz is 0.353, so before any further broadening σ = 35797.5 eV × (0.353/5e+07) × 1597 Å³/(ħc = 1973.3 eV Å) = 0.0204 Mb, as 1 Å² is 100 Mb. The table's scale differs from the bands' by a constant, and on theirs that row is at 6.92 eV.

With the PAW file's arbitrary constant, the hole changes the energy by (-533.124) − (-1112.923) = 579.799 eV, and the lowest empty level is at 4.782 eV. So on the scale with that constant, which isn't the photon's energy, the transitions begin at 584.581 eV. This site stands for Cs1.

A hole in Cs2's 1s shell, on a 2×2×2 mesh. The settings with the hole are below, and then the last cycles without it and with it.

```
ENCUT = 450
LREAL = Auto
NBANDS = 327
ISMEAR = 0
SIGMA = 0.03
METAGGA = R2SCAN
ICORELEVEL = 2
CLNT = 3
CLN = 1
CLL = 0
CLZ = 1
NELECT = 624.0

       N       E                     dE             d eps       ncg     rms          rms(c)
DAV:   7    -0.111292526373E+04    0.15814E-03   -0.22926E-03  5820   0.201E-01    0.586E-02
DAV:   8    -0.111292527660E+04   -0.12867E-04   -0.69273E-04  5595   0.633E-02
   1 F= -.11129253E+04 E0= -.11129253E+04  d E =-.184050E-17
the core state eigenenergies are
  76-  1s -35916.0050  2s  -5656.0958  2p  -5079.7313  3s  -1181.9798  3p   -995.3307
       3d   -721.6962  4s   -222.3630  4p   -162.0931  4d    -73.7999

       N       E                     dE             d eps       ncg     rms          rms(c)
DAV:  17    -0.533402519708E+03    0.78962E-03   -0.27660E-03  5640   0.146E-01    0.393E-01
DAV:  18    -0.533402492487E+03    0.27220E-04   -0.53531E-04  5580   0.519E-02
   1 F= -.53340249E+03 E0= -.53340249E+03  d E =-.600969E-27
```

The transitions use 1260 bands on a 3×3×2 mesh, and are amplified 5e+07 times. These are VASP's rows round the strongest, with the energy in eV on its own scale and ε₂ along xx, yy and zz, cut of the off-diagonal columns, which aren't used:

```
  35798.198836901021      0.371707438462      0.114030891175      0.275035408632
  35798.223637225638      0.386003352547      0.075595103251      0.292643889728
  35798.248437550254      0.362331968601      0.062875264456      0.316471320057
  35798.273237874870      0.345794423427      0.099910392244      0.371503531942
  35798.298038199486      0.347648500477      0.200546474706      0.395507639896
  35798.322838524102      0.378689533348      0.348438187279      0.334542473346
  35798.347638848718      0.424406054244      0.488662810845      0.238659124956
  35798.372439173334      0.421603334708      0.550172274013      0.176152827598
  35798.397239497957      0.360357509509      0.493926809639      0.164354061355
  35798.422039822573      0.299859729326      0.353499325257      0.198842595816
  35798.446840147190      0.290848406177      0.222512679706      0.264219619448
  35798.471640471806      0.345917476878      0.157875008423      0.329854275367
  35798.496440796422      0.432021960154      0.136254742252      0.368693706963
```

In the strongest row the mean of xx, yy and zz is 0.384, so before any further broadening σ = 35798.3 eV × (0.384/5e+07) × 1597 Å³/(ħc = 1973.3 eV Å) = 0.0222 Mb, as 1 Å² is 100 Mb. The table's scale differs from the bands' by a constant, and on theirs that row is at 7.74 eV.

With the PAW file's arbitrary constant, the hole changes the energy by (-533.402) − (-1112.925) = 579.523 eV, and the lowest empty level is at 5.339 eV. So on the scale with that constant, which isn't the photon's energy, the transitions begin at 584.861 eV. This site stands for Cs2.

A hole in Cs3's 1s shell, on a 2×2×2 mesh. The settings with the hole are below, and then the last cycles without it and with it.

```
ENCUT = 450
LREAL = Auto
NBANDS = 327
ISMEAR = 0
SIGMA = 0.03
METAGGA = R2SCAN
ICORELEVEL = 2
CLNT = 3
CLN = 1
CLL = 0
CLZ = 1
NELECT = 624.0

       N       E                     dE             d eps       ncg     rms          rms(c)
DAV:   6    -0.111292598992E+04    0.24507E-03   -0.23790E-03  6135   0.127E-01    0.593E-02
DAV:   7    -0.111292603219E+04   -0.42271E-04   -0.91360E-04  5550   0.889E-02
   1 F= -.11129260E+04 E0= -.11129260E+04  d E =-.641050E-17
the core state eigenenergies are
  76-  1s -35916.1923  2s  -5656.2814  2p  -5079.9172  3s  -1182.1638  3p   -995.5147
       3d   -721.8804  4s   -222.5445  4p   -162.2744  4d    -73.9805

       N       E                     dE             d eps       ncg     rms          rms(c)
DAV:  19    -0.533231500505E+03    0.29685E-04   -0.98942E-04  5235   0.681E-02    0.638E-02
DAV:  20    -0.533231439024E+03    0.61481E-04   -0.20190E-04  3960   0.413E-02
   1 F= -.53323144E+03 E0= -.53323144E+03  d E =-.148612E-20
```

The transitions use 1260 bands on a 3×3×2 mesh, and are amplified 5e+07 times. These are VASP's rows round the strongest, with the energy in eV on its own scale and ε₂ along xx, yy and zz, cut of the off-diagonal columns, which aren't used:

```
  35798.006145863837      0.301890684162      0.184615269972      0.295240705980
  35798.030947771498      0.267585876486      0.193828134764      0.325297039027
  35798.055749679166      0.203614930405      0.208254182810      0.350768337127
  35798.080551586827      0.156348477379      0.257760351514      0.312131945142
  35798.105353494488      0.165556484748      0.401892396644      0.232372682614
  35798.130155402148      0.244180897849      0.598353295691      0.174899131376
  35798.154957309809      0.346137995316      0.672286392352      0.149853459660
  35798.179759217470      0.412227402842      0.543450309094      0.139141077281
  35798.204561125131      0.429816382230      0.328582831049      0.138545187223
  35798.229363032791      0.430012565269      0.164345124441      0.139901528724
  35798.254164940452      0.469561570755      0.082415846848      0.138907544832
  35798.278966848113      0.554698567182      0.053850134814      0.162396123148
  35798.303768755773      0.570357503569      0.046910260125      0.222183916702
```

In the strongest row the mean of xx, yy and zz is 0.389, so before any further broadening σ = 35798.2 eV × (0.389/5e+07) × 1597 Å³/(ħc = 1973.3 eV Å) = 0.0226 Mb, as 1 Å² is 100 Mb. The table's scale differs from the bands' by a constant, and on theirs that row is at 7.54 eV.

With the PAW file's arbitrary constant, the hole changes the energy by (-533.231) − (-1112.926) = 579.695 eV, and the lowest empty level is at 4.700 eV. So on the scale with that constant, which isn't the photon's energy, the transitions begin at 584.395 eV. This site stands for Cs3.

A hole in Cs4's 1s shell, on a 2×2×2 mesh. The settings with the hole are below, and then the last cycles without it and with it.

```
ENCUT = 450
LREAL = Auto
NBANDS = 327
ISMEAR = 0
SIGMA = 0.03
METAGGA = R2SCAN
ICORELEVEL = 2
CLNT = 3
CLN = 1
CLL = 0
CLZ = 1
NELECT = 624.0

       N       E                     dE             d eps       ncg     rms          rms(c)
DAV:   6    -0.111292565377E+04   -0.17757E-04   -0.26367E-03  6300   0.117E-01    0.625E-02
DAV:   7    -0.111292557137E+04    0.82407E-04   -0.80196E-04  5385   0.112E-01
   1 F= -.11129256E+04 E0= -.11129256E+04  d E =-.890256E-18
the core state eigenenergies are
  76-  1s -35915.8786  2s  -5655.9704  2p  -5079.6058  3s  -1181.8560  3p   -995.2069
       3d   -721.5722  4s   -222.2419  4p   -161.9723  4d    -73.6798

       N       E                     dE             d eps       ncg     rms          rms(c)
DAV:  18    -0.533513487119E+03    0.16453E-03   -0.48436E-04  4845   0.585E-02    0.223E-01
DAV:  19    -0.533513415654E+03    0.71465E-04   -0.33258E-04  4170   0.462E-02
   1 F= -.53351342E+03 E0= -.53351342E+03  d E =-.350200E-13
```

The transitions use 1260 bands on a 3×3×2 mesh, and are amplified 5e+07 times. These are VASP's rows round the strongest, with the energy in eV on its own scale and ε₂ along xx, yy and zz, cut of the off-diagonal columns, which aren't used:

```
  35803.953095672987      0.226694825143      0.154354885200      0.271727929695
  35803.977895145603      0.260033489111      0.172053892093      0.255781877707
  35804.002694618226      0.334769913322      0.243302710414      0.239166935601
  35804.027494090849      0.414516062741      0.361331231425      0.233307336909
  35804.052293563473      0.460782926117      0.492273501551      0.258803783369
  35804.077093036096      0.460083014223      0.592369440218      0.332612144107
  35804.101892508719      0.430983047719      0.623822258211      0.426518558301
  35804.126691981342      0.413696345757      0.564060930605      0.488746191767
  35804.151491453966      0.426684646871      0.452537387920      0.494807667626
  35804.176290926589      0.439633613915      0.363839239658      0.433989329474
  35804.201090399212      0.435071508053      0.326151609093      0.344895012623
  35804.225889871836      0.420231175364      0.318062839117      0.320647947635
  35804.250689344459      0.377856058857      0.308281482211      0.371269424874
```

In the strongest row the mean of xx, yy and zz is 0.494, so before any further broadening σ = 35804.1 eV × (0.494/5e+07) × 1597 Å³/(ħc = 1973.3 eV Å) = 0.0286 Mb, as 1 Å² is 100 Mb. The table's scale differs from the bands' by a constant, and on theirs that row is at 13.49 eV.

With the PAW file's arbitrary constant, the hole changes the energy by (-533.513) − (-1112.926) = 579.412 eV, and the lowest empty level is at 5.317 eV. So on the scale with that constant, which isn't the photon's energy, the transitions begin at 584.730 eV. This site stands for Cs4.

### MgF2, a competing phase

Within 0.02 Å its space group is P42/mnm, and its cell of 6 atoms has these vectors in Å, which fix x, y and z: a₁ = (0.0000, 0.0000, 3.0290); a₂ = (4.5949, 0.0000, 0.0000); a₃ = (0.0000, 4.5949, 0.0000). Each atom's number in VASP's tables for this cell (a supercell has its own), its site and its fractional coordinates are:

```
  1 F1    0.00000 0.69724 0.69724
  2 F1    0.50000 0.80276 0.19724
  3 F1    0.00000 0.30276 0.30276
  4 F1    0.50000 0.19724 0.80276
  5 Mg1   0.50000 0.50000 0.50000
  6 Mg1   0.00000 0.00000 0.00000
```

| Site | Atoms in the cell | Neighbours (within 1.2 times either atom's nearest, as they are or scaled by covalent radii, with no atom but hydrogen between; a cation among anions lists only those) |
| --- | --- | --- |
| F1 | 4 | 3 Mg at 1.97–1.98 Å |
| Mg1 | 2 | 6 F at 1.97–1.98 Å |

Its holes are made in a supercell of 48 atoms, in which a hole's images lie at least 8.9 Å away. The electron leaves the cell, whose charge a uniform background cancels.

With this electronic permittivity, from r²SCAN for independent particles, the images' energy is 1.376 eV.

(This output is printed above, under “Core-level photoemission of Cs3MgZnNiF9, polymorph F1”.)

A hole in F1's 1s shell, on a 3×3×3 mesh. The settings with the hole are below, and then the last cycles without it and with it.

(This output is printed above, under “Core-level photoemission of Cs3MgZnNiF9, polymorph F1”.)

The transitions use 432 bands on a 4×4×4 mesh, and are amplified 20000 times. These are VASP's rows round the strongest, with the energy in eV on its own scale and ε₂ along xx, yy and zz, cut of the off-diagonal columns, which aren't used:

```
    672.423502515832      1.491509864725      1.491509864725      1.398157082963
    672.447221468799      1.575369562614      1.575369562614      1.123696008999
    672.470940421767      1.754929371096      1.754929371096      1.454204408995
    672.494659374735      1.910541101416      1.910541101416      1.992529007748
    672.518378327703      2.086655009835      2.086655009835      2.756673564387
    672.542097280671      2.258986106652      2.258986106652      3.830080734973
    672.565816233639      2.138317990561      2.138317990561      4.585902183217
    672.589535186607      1.669879641210      1.669879641210      4.349457621003
    672.613254139575      1.292035821629      1.292035821629      3.384030994182
    672.636973092543      1.359595463275      1.359595463275      2.421344197931
    672.660692045511      1.580968577060      1.580968577060      1.736041700249
    672.684410998479      1.413430675018      1.413430675018      1.146753315438
    672.708129951447      0.885930717034      0.885930717034      0.590417310418
```

In the strongest row the mean of xx, yy and zz is 2.95, so before any further broadening σ = 672.6 eV × (2.95/20000) × 512 Å³/(ħc = 1973.3 eV Å) = 2.58 Mb, as 1 Å² is 100 Mb. The table's scale differs from the bands' by a constant, and on theirs that row is at 9.18 eV.

With the PAW file's arbitrary constant, the hole changes the energy by (-527.901) − (-350.858) = -177.043 eV, and the lowest empty level is at 6.034 eV. So on the scale with that constant, which isn't the photon's energy, the transitions begin at -171.008 eV. This site stands for F1.

A hole in Mg1's 1s shell, on a 3×3×3 mesh. The settings with the hole are below, and then the last cycles without it and with it.

```
ENCUT = 450
LREAL = Auto
NBANDS = 140
ISMEAR = 0
SIGMA = 0.03
NELECT = 264.0
METAGGA = R2SCAN
ICORELEVEL = 2
CLNT = 2
CLN = 1
CLL = 0
CLZ = 1

       N       E                     dE             d eps       ncg     rms          rms(c)
DAV:   7    -0.364999981501E+03    0.96994E-04   -0.17466E-04  1940   0.140E-01    0.181E-02
DAV:   8    -0.364999966274E+03    0.15226E-04   -0.20062E-04  2016   0.902E-02
   1 F= -.36499997E+03 E0= -.36499997E+03  d E =-.153308E-11
the core state eigenenergies are
  33-  1s  -1273.2963

       N       E                     dE             d eps       ncg     rms          rms(c)
DAV:  11    -0.697617925692E+03   -0.45651E-04   -0.73560E-04  2556   0.112E-01    0.825E-02
DAV:  12    -0.697617888957E+03    0.36736E-04   -0.32346E-05  1288   0.364E-02
   1 F= -.69761789E+03 E0= -.69761789E+03  d E =-.284038E-37
```

The transitions use 432 bands on a 4×4×4 mesh, and are amplified 60000 times. These are VASP's rows round the strongest, with the energy in eV on its own scale and ε₂ along xx, yy and zz, cut of the off-diagonal columns, which aren't used:

```
   1286.935493086253      0.649505167160      0.649505167160      1.314781218376
   1286.968353101656      1.070144020116      1.070144020116      1.215378604274
   1287.001213117059      1.442682508170      1.442682508170      1.571086383423
   1287.034073132463      1.406179047038      1.406179047038      1.960659938300
   1287.066933147866      1.394860952496      1.394860952496      2.050622618662
   1287.099793163270      1.748365510636      1.748365510636      2.069083995350
   1287.132653178673      2.016051320023      2.016051320023      2.524174248416
   1287.165513194076      1.743790130605      1.743790130605      2.673803119345
   1287.198373209480      1.409861382407      1.409861382407      2.071018015088
   1287.231233224883      1.279581990490      1.279581990490      1.650537758139
   1287.264093240287      1.053057826702      1.053057826702      1.581604910579
   1287.296953255690      1.161068144929      1.161068144929      1.723510939951
   1287.329813271093      1.585272620579      1.585272620579      1.764482861248
```

In the strongest row the mean of xx, yy and zz is 2.19, so before any further broadening σ = 1287.1 eV × (2.19/60000) × 512 Å³/(ħc = 1973.3 eV Å) = 1.22 Mb, as 1 Å² is 100 Mb. The table's scale differs from the bands' by a constant, and on theirs that row is at 14.49 eV.

With the PAW file's arbitrary constant, the hole changes the energy by (-697.618) − (-365.000) = -332.618 eV, and the lowest empty level is at 5.785 eV. So on the scale with that constant, which isn't the photon's energy, the transitions begin at -326.833 eV. This site stands for Mg1.

### The spectra

Each is the mean over directions and sites, broadened by a Gaussian of 0.7 eV and a Lorentzian of 0.4 eV. Energies are counted from where the reference's curve first reaches half its greatest height. Two crystals' maxima need not be the same features. So the reference's whole curve is moved, in steps of 0.01 eV up to 4 either way, and scaled, until it fits the other best by least squares, leaving out the last 4 eV. The misfit is the root mean square of what is left, as a share of the curve's own, and the shift is given only where that is under 15%. Transitions are kept up to 20 eV above the lowest empty level, or until bands run out, so an edge with weak low states ends soon after its main peak. A charged cell's images would raise a tightly bound final state by their energy and lower a free one by as much, so they aren't corrected for. The error bar is the largest of the difference between two crystals' image energies, the fit's own uncertainty, taken as half the range of shifts whose misfit is within a tenth of the best, and the spectra's step of 0.05 eV. In F1-8 these sites' edges stand in for their element's other sites: F1, F2, F4, F6 and F7 (of 7 sites). A hole on Ni closes or all but closes the gap in Cs3MgZnNiF9, CsNiF3, so its charge may spread there.

#### F

The curves' zero, the half height of CsZnF3's, lies at -172.70 eV on the scale with the file's constant. The cross-sections are in Mb per atom.

| Energy (eV) | Cs3MgZnNiF9 (F1) | CsZnF3 | CsNiF3 | Cs7Mg6F19 | MgF2 |
| --- | --- | --- | --- | --- | --- |
| -4.95 | 0.00135 | 0.00195 | 0.00212 | 0 | 0 |
| -4.70 | 0.00161 | 0.0023 | 0.00252 | 0 | 0 |
| -4.45 | 0.00197 | 0.00269 | 0.00311 | 0 | 0 |
| -4.20 | 0.00248 | 0.00312 | 0.00389 | 0 | 0 |
| -3.95 | 0.00314 | 0.00364 | 0.00509 | 0 | 0 |
| -3.70 | 0.00399 | 0.00443 | 0.00679 | 0.000916 | 0 |
| -3.45 | 0.00533 | 0.00532 | 0.00951 | 0.00155 | 0 |
| -3.20 | 0.00753 | 0.00655 | 0.0138 | 0.00226 | 0 |
| -2.95 | 0.011 | 0.00811 | 0.0222 | 0.00294 | 0 |
| -2.70 | 0.0181 | 0.0102 | 0.0416 | 0.00375 | 0 |
| -2.45 | 0.0338 | 0.0127 | 0.0843 | 0.00449 | 0 |
| -2.20 | 0.0625 | 0.0162 | 0.154 | 0.00526 | 0 |
| -1.95 | 0.0921 | 0.0219 | 0.219 | 0.00612 | 0 |
| -1.70 | 0.0969 | 0.0331 | 0.227 | 0.00716 | 0 |
| -1.45 | 0.0761 | 0.0568 | 0.17 | 0.00841 | 0.00108 |
| -1.20 | 0.059 | 0.101 | 0.1 | 0.00998 | 0.00178 |
| -0.95 | 0.0679 | 0.155 | 0.057 | 0.0119 | 0.00264 |
| -0.70 | 0.106 | 0.191 | 0.0415 | 0.0144 | 0.00319 |
| -0.45 | 0.151 | 0.217 | 0.042 | 0.0181 | 0.00381 |
| -0.20 | 0.168 | 0.289 | 0.0519 | 0.0239 | 0.0049 |
| +0.05 | 0.157 | 0.411 | 0.07 | 0.0345 | 0.0059 |
| +0.30 | 0.145 | 0.492 | 0.0935 | 0.0534 | 0.00708 |
| +0.55 | 0.142 | 0.471 | 0.113 | 0.0806 | 0.00855 |
| +0.80 | 0.153 | 0.396 | 0.127 | 0.112 | 0.0102 |
| +1.05 | 0.187 | 0.332 | 0.154 | 0.153 | 0.0123 |
| +1.30 | 0.244 | 0.301 | 0.215 | 0.225 | 0.0148 |
| +1.55 | 0.316 | 0.31 | 0.313 | 0.333 | 0.0182 |
| +1.80 | 0.4 | 0.361 | 0.436 | 0.452 | 0.0229 |
| +2.05 | 0.508 | 0.446 | 0.569 | 0.585 | 0.0288 |
| +2.30 | 0.654 | 0.546 | 0.689 | 0.732 | 0.0363 |
| +2.55 | 0.799 | 0.645 | 0.759 | 0.835 | 0.0479 |
| +2.80 | 0.867 | 0.718 | 0.777 | 0.845 | 0.0708 |
| +3.05 | 0.825 | 0.733 | 0.758 | 0.784 | 0.118 |
| +3.30 | 0.71 | 0.682 | 0.693 | 0.682 | 0.199 |
| +3.55 | 0.585 | 0.608 | 0.59 | 0.574 | 0.303 |
| +3.80 | 0.506 | 0.565 | 0.498 | 0.502 | 0.41 |
| +4.05 | 0.487 | 0.555 | 0.459 | 0.475 | 0.521 |
| +4.30 | 0.498 | 0.541 | 0.469 | 0.471 | 0.66 |
| +4.55 | 0.503 | 0.504 | 0.493 | 0.466 | 0.812 |
| +4.80 | 0.489 | 0.456 | 0.502 | 0.457 | 0.887 |
| +5.05 | 0.464 | 0.417 | 0.492 | 0.453 | 0.854 |
| +5.30 | 0.446 | 0.387 | 0.483 | 0.465 | 0.832 |
| +5.55 | 0.44 | 0.362 | 0.49 | 0.487 | 0.884 |
| +5.80 | 0.443 | 0.338 | 0.503 | 0.511 | 0.935 |
| +6.05 | 0.448 | 0.319 | 0.498 | 0.541 | 0.941 |
| +6.30 | 0.455 | 0.314 | 0.462 | 0.589 | 0.93 |
| +6.55 | 0.466 | 0.325 | 0.407 | 0.644 | 0.899 |
| +6.80 | 0.475 | 0.348 | 0.351 | 0.681 | 0.838 |
| +7.05 | 0.468 | 0.374 | 0.31 | 0.681 | 0.764 |
| +7.30 | 0.443 | 0.393 | 0.298 | 0.637 | 0.71 |
| +7.55 | 0.415 | 0.394 | 0.322 | 0.556 | 0.701 |
| +7.80 | 0.392 | 0.373 | 0.368 | 0.467 | 0.718 |
| +8.05 | 0.377 | 0.336 | 0.409 | 0.4 | 0.73 |
| +8.30 | 0.363 | 0.303 | 0.422 | 0.365 | 0.742 |
| +8.55 | 0.351 | 0.284 | 0.409 | 0.352 | 0.761 |
| +8.80 | 0.341 | 0.279 | 0.382 | 0.349 | 0.774 |
| +9.05 | 0.334 | 0.277 | 0.35 | 0.352 | 0.755 |
| +9.30 | 0.328 | 0.273 | 0.324 | 0.357 | 0.711 |
| +9.55 | 0.32 | 0.268 | 0.308 | 0.357 | 0.662 |
| +9.80 | 0.311 | 0.264 | 0.3 | 0.348 | 0.606 |
| +10.05 | 0.303 | 0.258 | 0.297 | 0.332 | 0.539 |
| +10.30 | 0.293 | 0.251 | 0.294 | 0.316 | 0.477 |
| +10.55 | 0.281 | 0.246 | 0.291 | 0.302 | 0.42 |
| +10.80 | 0.271 | 0.248 | 0.285 | 0.291 | 0.361 |
| +11.05 | 0.264 | 0.254 | 0.277 | 0.282 | 0.312 |
| +11.30 | 0.257 | 0.259 | 0.271 | 0.274 | 0.276 |
| +11.55 | 0.252 | 0.259 | 0.271 | 0.267 | 0.246 |
| +11.80 | 0.25 | 0.256 | 0.278 | 0.26 | 0.224 |
| +12.05 | 0.254 | 0.252 | 0.286 | 0.255 | 0.221 |
| +12.30 | 0.262 | 0.249 | 0.291 | 0.254 | 0.233 |
| +12.55 | 0.269 | 0.25 | 0.295 | 0.259 | 0.247 |
| +12.80 | 0.272 | 0.252 | 0.298 | 0.265 | 0.254 |
| +13.05 | 0.27 | 0.253 | 0.3 | 0.27 | 0.245 |
| +13.30 | 0.263 | 0.255 | 0.304 | 0.268 | 0.223 |
| +13.55 | 0.254 | 0.257 | 0.304 | 0.26 | 0.198 |
| +13.80 | 0.248 | 0.257 | 0.295 | 0.251 | 0.176 |
| +14.05 | 0.25 | 0.257 | 0.281 | 0.245 | 0.159 |
| +14.30 | 0.259 | 0.26 | 0.271 | 0.246 | 0.146 |
| +14.55 | 0.269 | 0.267 | 0.264 | 0.25 | 0.14 |
| +14.80 | 0.274 | 0.267 | 0.256 | 0.255 | 0.142 |
| +15.05 | 0.271 | 0.255 | 0.248 | 0.256 | 0.151 |
| +15.30 | 0.262 | 0.238 | 0.24 | 0.252 | 0.167 |
| +15.55 | 0.248 | 0.226 | 0.231 | 0.25 | 0.189 |
| +15.80 | 0.233 | 0.218 | 0.223 | 0.248 | 0.213 |
| +16.05 | 0.221 | 0.214 | 0.218 | 0.246 | 0.227 |
| +16.30 | 0.212 | 0.211 | 0.215 | 0.243 | 0.22 |
| +16.55 | 0.208 | 0.211 | 0.211 | 0.244 | 0.202 |
| +16.80 | 0.207 | 0.217 | 0.204 | 0.248 | 0.191 |
| +17.05 | 0.21 | 0.224 |  | 0.254 | 0.186 |
| +17.30 |  | 0.226 |  | 0.257 | 0.177 |
| +17.55 |  | 0.222 |  | 0.259 | 0.169 |
| +17.80 |  | 0.22 |  | 0.262 | 0.165 |
| +18.05 |  |  |  | 0.269 | 0.168 |
| +18.30 |  |  |  | 0.28 | 0.177 |
| +18.55 |  |  |  | 0.294 | 0.189 |
| +18.80 |  |  |  | 0.312 | 0.206 |
| +19.05 |  |  |  | 0.328 | 0.237 |
| +19.30 |  |  |  |  | 0.287 |
| +19.55 |  |  |  |  | 0.351 |
| +19.80 |  |  |  |  | 0.411 |
| +20.05 |  |  |  |  | 0.453 |
| +20.30 |  |  |  |  | 0.473 |
| +20.55 |  |  |  |  | 0.474 |

#### Mg

The curves' zero, the half height of Cs7Mg6F19's, lies at -324.75 eV on the scale with the file's constant. The cross-sections are in Mb per atom.

| Energy (eV) | Cs3MgZnNiF9 (F1) | Cs7Mg6F19 | MgF2 |
| --- | --- | --- | --- |
| -5.90 | 0 | 0 | 0 |
| -5.65 | 0 | 0.000843 | 0 |
| -5.40 | 0.00106 | 0.00114 | 0 |
| -5.15 | 0.00138 | 0.00139 | 0 |
| -4.90 | 0.00169 | 0.00166 | 0 |
| -4.65 | 0.00203 | 0.00196 | 0.000811 |
| -4.40 | 0.00245 | 0.00231 | 0.00112 |
| -4.15 | 0.00299 | 0.00274 | 0.00137 |
| -3.90 | 0.00374 | 0.00327 | 0.0018 |
| -3.65 | 0.00493 | 0.00392 | 0.00227 |
| -3.40 | 0.00694 | 0.00477 | 0.00281 |
| -3.15 | 0.0108 | 0.00601 | 0.00335 |
| -2.90 | 0.0177 | 0.00811 | 0.00402 |
| -2.65 | 0.0264 | 0.0117 | 0.00483 |
| -2.40 | 0.0317 | 0.0164 | 0.00575 |
| -2.15 | 0.0315 | 0.0202 | 0.00691 |
| -1.90 | 0.0324 | 0.0221 | 0.00833 |
| -1.65 | 0.0405 | 0.0258 | 0.0101 |
| -1.40 | 0.0529 | 0.0364 | 0.0123 |
| -1.15 | 0.0645 | 0.0588 | 0.0157 |
| -0.90 | 0.0775 | 0.0985 | 0.0214 |
| -0.65 | 0.101 | 0.162 | 0.0328 |
| -0.40 | 0.142 | 0.248 | 0.054 |
| -0.15 | 0.208 | 0.333 | 0.0853 |
| +0.10 | 0.29 | 0.375 | 0.123 |
| +0.35 | 0.349 | 0.361 | 0.169 |
| +0.60 | 0.351 | 0.314 | 0.232 |
| +0.85 | 0.312 | 0.273 | 0.314 |
| +1.10 | 0.272 | 0.253 | 0.387 |
| +1.35 | 0.257 | 0.252 | 0.422 |
| +1.60 | 0.265 | 0.262 | 0.436 |
| +1.85 | 0.287 | 0.277 | 0.461 |
| +2.10 | 0.307 | 0.292 | 0.481 |
| +2.35 | 0.311 | 0.308 | 0.479 |
| +2.60 | 0.302 | 0.33 | 0.463 |
| +2.85 | 0.299 | 0.358 | 0.449 |
| +3.10 | 0.318 | 0.391 | 0.435 |
| +3.35 | 0.364 | 0.429 | 0.415 |
| +3.60 | 0.429 | 0.476 | 0.394 |
| +3.85 | 0.508 | 0.534 | 0.38 |
| +4.10 | 0.603 | 0.604 | 0.369 |
| +4.35 | 0.711 | 0.672 | 0.354 |
| +4.60 | 0.802 | 0.716 | 0.339 |
| +4.85 | 0.826 | 0.714 | 0.329 |
| +5.10 | 0.748 | 0.655 | 0.32 |
| +5.35 | 0.596 | 0.548 | 0.311 |
| +5.60 | 0.45 | 0.426 | 0.314 |
| +5.85 | 0.351 | 0.325 | 0.351 |
| +6.10 | 0.295 | 0.259 | 0.424 |
| +6.35 | 0.258 | 0.22 | 0.507 |
| +6.60 | 0.228 | 0.196 | 0.55 |
| +6.85 | 0.202 | 0.177 | 0.525 |
| +7.10 | 0.179 | 0.163 | 0.468 |
| +7.35 | 0.162 | 0.155 | 0.428 |
| +7.60 | 0.152 | 0.151 | 0.416 |
| +7.85 | 0.148 | 0.152 | 0.413 |
| +8.10 | 0.15 | 0.155 | 0.401 |
| +8.35 | 0.157 | 0.158 | 0.368 |
| +8.60 | 0.167 | 0.162 | 0.319 |
| +8.85 | 0.174 | 0.167 | 0.27 |
| +9.10 | 0.181 | 0.17 | 0.227 |
| +9.35 | 0.188 | 0.171 | 0.189 |
| +9.60 | 0.196 | 0.169 | 0.161 |
| +9.85 | 0.198 | 0.166 | 0.146 |
| +10.10 | 0.19 | 0.163 | 0.143 |
| +10.35 | 0.175 | 0.161 | 0.145 |
| +10.60 | 0.159 | 0.16 | 0.149 |
| +10.85 | 0.149 | 0.159 | 0.145 |
| +11.10 | 0.147 | 0.16 | 0.135 |
| +11.35 | 0.153 | 0.162 | 0.128 |
| +11.60 | 0.163 | 0.168 | 0.128 |
| +11.85 | 0.172 | 0.175 | 0.13 |
| +12.10 | 0.174 | 0.18 | 0.136 |
| +12.35 | 0.169 | 0.184 | 0.147 |
| +12.60 | 0.16 | 0.185 | 0.155 |
| +12.85 | 0.15 | 0.185 | 0.157 |
| +13.10 | 0.143 | 0.186 | 0.16 |
| +13.35 | 0.141 | 0.186 | 0.164 |
| +13.60 | 0.145 | 0.187 | 0.163 |
| +13.85 | 0.154 | 0.19 | 0.154 |
| +14.10 | 0.165 | 0.194 | 0.142 |
| +14.35 | 0.176 | 0.198 | 0.133 |
| +14.60 | 0.185 | 0.199 | 0.129 |
| +14.85 | 0.192 | 0.196 | 0.126 |
| +15.10 | 0.196 | 0.191 | 0.122 |
| +15.35 | 0.193 | 0.188 | 0.12 |
| +15.60 | 0.183 | 0.184 | 0.125 |
| +15.85 | 0.171 | 0.18 | 0.136 |
| +16.10 |  | 0.174 | 0.143 |
| +16.35 |  | 0.17 | 0.137 |
| +16.60 |  | 0.165 | 0.123 |

#### Ni

The curves' zero, the half height of CsNiF3's, lies at -387.57 eV on the scale with the file's constant. The cross-sections are in Mb per atom.

| Energy (eV) | Cs3MgZnNiF9 (F1) | CsNiF3 |
| --- | --- | --- |
| -16.30 | 0 | 0 |
| -16.05 | 0 | 0 |
| -15.80 | 0 | 0 |
| -15.55 | 0 | 0 |
| -15.30 | 0 | 0 |
| -15.05 | 0 | 0 |
| -14.80 | 0 | 0 |
| -14.55 | 0 | 0 |
| -14.30 | 0 | 0 |
| -14.05 | 0 | 0 |
| -13.80 | 0 | 0 |
| -13.55 | 0 | 0 |
| -13.30 | 0 | 0 |
| -13.05 | 0 | 0 |
| -12.80 | 0 | 0 |
| -12.55 | 0 | 0 |
| -12.30 | 0 | 0 |
| -12.05 | 0 | 0 |
| -11.80 | 0 | 0 |
| -11.55 | 0 | 0 |
| -11.30 | 0 | 0 |
| -11.05 | 0 | 0 |
| -10.80 | 0 | 0 |
| -10.55 | 0 | 0 |
| -10.30 | 0 | 0 |
| -10.05 | 0 | 0 |
| -9.80 | 0 | 0.00011 |
| -9.55 | 0.0000946 | 0.000143 |
| -9.30 | 0.000113 | 0.000199 |
| -9.05 | 0.000137 | 0.000299 |
| -8.80 | 0.000164 | 0.000475 |
| -8.55 | 0.000198 | 0.00073 |
| -8.30 | 0.000241 | 0.000969 |
| -8.05 | 0.000301 | 0.00105 |
| -7.80 | 0.00039 | 0.000957 |
| -7.55 | 0.000504 | 0.000846 |
| -7.30 | 0.000634 | 0.00087 |
| -7.05 | 0.000769 | 0.00106 |
| -6.80 | 0.000938 | 0.00138 |
| -6.55 | 0.00119 | 0.0018 |
| -6.30 | 0.0016 | 0.00237 |
| -6.05 | 0.0024 | 0.00322 |
| -5.80 | 0.00404 | 0.00463 |
| -5.55 | 0.00698 | 0.00694 |
| -5.30 | 0.0111 | 0.0102 |
| -5.05 | 0.0154 | 0.0138 |
| -4.80 | 0.0181 | 0.0166 |
| -4.55 | 0.0188 | 0.0177 |
| -4.30 | 0.018 | 0.0173 |
| -4.05 | 0.017 | 0.0163 |
| -3.80 | 0.0165 | 0.0155 |
| -3.55 | 0.0163 | 0.0156 |
| -3.30 | 0.0162 | 0.0166 |
| -3.05 | 0.016 | 0.018 |
| -2.80 | 0.0161 | 0.0188 |
| -2.55 | 0.0168 | 0.0188 |
| -2.30 | 0.0185 | 0.0188 |
| -2.05 | 0.021 | 0.0199 |
| -1.80 | 0.0234 | 0.0216 |
| -1.55 | 0.0248 | 0.0228 |
| -1.30 | 0.0244 | 0.0228 |
| -1.05 | 0.0232 | 0.0227 |
| -0.80 | 0.0233 | 0.0237 |
| -0.55 | 0.0266 | 0.027 |
| -0.30 | 0.0341 | 0.0342 |
| -0.05 | 0.0451 | 0.047 |
| +0.20 | 0.0578 | 0.0644 |
| +0.45 | 0.0696 | 0.0827 |
| +0.70 | 0.0782 | 0.0963 |
| +0.95 | 0.082 | 0.1 |
| +1.20 | 0.0818 | 0.0941 |
| +1.45 | 0.0795 | 0.0839 |
| +1.70 | 0.0754 | 0.0743 |
| +1.95 | 0.0696 | 0.0663 |
| +2.20 | 0.0642 | 0.0607 |
| +2.45 | 0.0614 | 0.0577 |
| +2.70 | 0.0604 | 0.0557 |
| +2.95 | 0.0583 | 0.0526 |
| +3.20 | 0.0534 | 0.0481 |
| +3.45 | 0.0478 | 0.0434 |
| +3.70 | 0.0436 | 0.04 |
| +3.95 | 0.0412 | 0.0386 |
| +4.20 | 0.0401 | 0.0384 |
| +4.45 | 0.0392 | 0.0383 |
| +4.70 | 0.0376 | 0.0375 |
| +4.95 | 0.0351 | 0.0358 |
| +5.20 | 0.0323 | 0.0336 |
| +5.45 | 0.0296 | 0.0315 |
| +5.70 | 0.0277 |  |
| +5.95 | 0.0269 |  |
| +6.20 | 0.0271 |  |
| +6.45 | 0.0282 |  |

#### Zn

The curves' zero, the half height of CsZnF3's, lies at -89.62 eV on the scale with the file's constant. The cross-sections are in Mb per atom.

| Energy (eV) | Cs3MgZnNiF9 (F1) | CsZnF3 |
| --- | --- | --- |
| -6.80 | 0 | 0 |
| -6.55 | 0 | 0 |
| -6.30 | 0 | 0 |
| -6.05 | 0 | 0 |
| -5.80 | 0 | 0 |
| -5.55 | 0.000144 | 0.000158 |
| -5.30 | 0.000231 | 0.000242 |
| -5.05 | 0.00041 | 0.000327 |
| -4.80 | 0.000596 | 0.000437 |
| -4.55 | 0.000881 | 0.000604 |
| -4.30 | 0.00143 | 0.000879 |
| -4.05 | 0.00222 | 0.0013 |
| -3.80 | 0.00278 | 0.00169 |
| -3.55 | 0.00261 | 0.00177 |
| -3.30 | 0.00206 | 0.00161 |
| -3.05 | 0.00173 | 0.0015 |
| -2.80 | 0.00174 | 0.0016 |
| -2.55 | 0.002 | 0.00186 |
| -2.30 | 0.0024 | 0.00232 |
| -2.05 | 0.00287 | 0.00309 |
| -1.80 | 0.00346 | 0.00442 |
| -1.55 | 0.0044 | 0.00658 |
| -1.30 | 0.00621 | 0.00983 |
| -1.05 | 0.00973 | 0.0145 |
| -0.80 | 0.0156 | 0.0209 |
| -0.55 | 0.0237 | 0.0291 |
| -0.30 | 0.0339 | 0.0399 |
| -0.05 | 0.0508 | 0.0562 |
| +0.20 | 0.0791 | 0.0765 |
| +0.45 | 0.113 | 0.091 |
| +0.70 | 0.134 | 0.0937 |
| +0.95 | 0.13 | 0.0891 |
| +1.20 | 0.106 | 0.0818 |
| +1.45 | 0.0804 | 0.0731 |
| +1.70 | 0.0661 | 0.0657 |
| +1.95 | 0.0618 | 0.0636 |
| +2.20 | 0.0638 | 0.0665 |
| +2.45 | 0.0682 | 0.0704 |
| +2.70 | 0.0705 | 0.0718 |
| +2.95 | 0.0683 | 0.0703 |
| +3.20 | 0.0643 | 0.0696 |
| +3.45 | 0.0641 | 0.0739 |
| +3.70 | 0.0708 | 0.0829 |
| +3.95 | 0.0824 | 0.0926 |
| +4.20 | 0.094 | 0.101 |
| +4.45 | 0.103 | 0.108 |
| +4.70 | 0.109 | 0.114 |
| +4.95 | 0.112 | 0.116 |
| +5.20 | 0.108 | 0.11 |
| +5.45 | 0.096 | 0.0938 |
| +5.70 | 0.0782 | 0.0726 |
| +5.95 | 0.0591 | 0.0543 |
| +6.20 | 0.0441 | 0.0428 |
| +6.45 | 0.0352 | 0.0373 |
| +6.70 | 0.0314 | 0.0351 |
| +6.95 | 0.0306 | 0.0343 |
| +7.20 | 0.0304 | 0.0337 |
| +7.45 | 0.0292 | 0.0324 |
| +7.70 | 0.0266 | 0.0302 |
| +7.95 | 0.0238 | 0.0278 |
| +8.20 | 0.0216 | 0.0264 |
| +8.45 | 0.0203 | 0.0255 |
| +8.70 | 0.0199 | 0.0249 |
| +8.95 | 0.0202 | 0.0242 |
| +9.20 | 0.0209 | 0.0237 |
| +9.45 | 0.0217 | 0.0236 |
| +9.70 | 0.0225 | 0.0241 |
| +9.95 | 0.0236 | 0.0246 |
| +10.20 | 0.0247 | 0.0245 |
| +10.45 | 0.0256 | 0.0238 |
| +10.70 | 0.026 | 0.0232 |
| +10.95 | 0.0261 | 0.0234 |
| +11.20 | 0.0262 | 0.0246 |
| +11.45 | 0.0265 | 0.0264 |
| +11.70 | 0.0271 | 0.0285 |
| +11.95 | 0.0281 | 0.0301 |
| +12.20 | 0.0292 | 0.0308 |
| +12.45 | 0.0301 | 0.0303 |
| +12.70 | 0.0302 | 0.0292 |
| +12.95 | 0.0292 | 0.0277 |
| +13.20 | 0.0277 | 0.0261 |
| +13.45 | 0.0265 | 0.0248 |
| +13.70 | 0.0259 | 0.0248 |
| +13.95 | 0.026 | 0.0262 |
| +14.20 | 0.0265 | 0.0279 |
| +14.45 | 0.0275 | 0.0287 |
| +14.70 | 0.0286 | 0.0287 |
| +14.95 | 0.0292 | 0.0284 |

#### Cs

The curves' zero, the half height of CsZnF3's, lies at 588.20 eV on the scale with the file's constant. The cross-sections are in Mb per atom.

| Energy (eV) | Cs3MgZnNiF9 (F1) | CsZnF3 | CsNiF3 | Cs7Mg6F19 |
| --- | --- | --- | --- | --- |
| -7.90 | 0 | 0 | 0 | 0 |
| -7.65 | 0 | 0 | 0 | 0 |
| -7.40 | 0 | 0.0000151 | 0 | 0 |
| -7.15 | 0.0000161 | 0.0000185 | 0.000018 | 0.0000156 |
| -6.90 | 0.000022 | 0.0000231 | 0.0000232 | 0.0000233 |
| -6.65 | 0.0000292 | 0.0000288 | 0.0000294 | 0.0000326 |
| -6.40 | 0.000037 | 0.000036 | 0.0000366 | 0.0000422 |
| -6.15 | 0.0000456 | 0.0000449 | 0.0000447 | 0.000052 |
| -5.90 | 0.0000553 | 0.0000562 | 0.0000552 | 0.0000628 |
| -5.65 | 0.0000673 | 0.0000703 | 0.0000687 | 0.0000756 |
| -5.40 | 0.0000824 | 0.000089 | 0.0000891 | 0.0000914 |
| -5.15 | 0.000103 | 0.000117 | 0.000124 | 0.000112 |
| -4.90 | 0.000133 | 0.000163 | 0.000182 | 0.000144 |
| -4.65 | 0.000184 | 0.000242 | 0.000265 | 0.000199 |
| -4.40 | 0.000279 | 0.000375 | 0.000347 | 0.000309 |
| -4.15 | 0.000438 | 0.000585 | 0.0004 | 0.000512 |
| -3.90 | 0.000662 | 0.000891 | 0.000434 | 0.000776 |
| -3.65 | 0.000926 | 0.00126 | 0.000504 | 0.000987 |
| -3.40 | 0.00119 | 0.00161 | 0.000656 | 0.00109 |
| -3.15 | 0.00142 | 0.0019 | 0.000888 | 0.0011 |
| -2.90 | 0.0016 | 0.00218 | 0.00122 | 0.00107 |
| -2.65 | 0.00176 | 0.00241 | 0.00173 | 0.00111 |
| -2.40 | 0.00197 | 0.00249 | 0.00247 | 0.00143 |
| -2.15 | 0.00228 | 0.0024 | 0.00334 | 0.00222 |
| -1.90 | 0.00288 | 0.00234 | 0.00421 | 0.00361 |
| -1.65 | 0.00398 | 0.00258 | 0.00501 | 0.00544 |
| -1.40 | 0.00547 | 0.00322 | 0.00564 | 0.0074 |
| -1.15 | 0.00678 | 0.0041 | 0.00603 | 0.00908 |
| -0.90 | 0.00748 | 0.00496 | 0.00622 | 0.00997 |
| -0.65 | 0.00758 | 0.00572 | 0.0063 | 0.0098 |
| -0.40 | 0.00733 | 0.00638 | 0.00631 | 0.00892 |
| -0.15 | 0.00703 | 0.00686 | 0.00632 | 0.00795 |
| +0.10 | 0.00692 | 0.00712 | 0.00635 | 0.00722 |
| +0.35 | 0.00701 | 0.00725 | 0.00641 | 0.00676 |
| +0.60 | 0.00716 | 0.00735 | 0.00645 | 0.00652 |
| +0.85 | 0.00726 | 0.00744 | 0.00641 | 0.00643 |
| +1.10 | 0.00719 | 0.00741 | 0.00621 | 0.00631 |
| +1.35 | 0.0068 | 0.00715 | 0.00585 | 0.00595 |
| +1.60 | 0.00618 | 0.00666 | 0.00549 | 0.00545 |
| +1.85 | 0.00566 | 0.00614 | 0.00528 | 0.00509 |
| +2.10 | 0.00547 | 0.00586 | 0.00523 | 0.00509 |
| +2.35 | 0.00563 | 0.00592 | 0.00531 | 0.00538 |
| +2.60 | 0.00598 | 0.00635 | 0.0056 | 0.00581 |
| +2.85 | 0.00644 | 0.00719 | 0.00624 | 0.00629 |
| +3.10 | 0.007 | 0.00834 | 0.0072 | 0.00676 |
| +3.35 | 0.00774 | 0.0094 | 0.00843 | 0.00723 |
| +3.60 | 0.00874 | 0.0101 | 0.00996 | 0.00782 |
| +3.85 | 0.01 | 0.0106 | 0.0116 | 0.00874 |
| +4.10 | 0.0115 | 0.0111 | 0.0129 | 0.0101 |
| +4.35 | 0.0129 | 0.0114 | 0.0137 | 0.0115 |
| +4.60 | 0.0138 | 0.0115 | 0.0139 | 0.0128 |
| +4.85 | 0.0139 | 0.0119 | 0.0133 | 0.0134 |
| +5.10 | 0.0134 | 0.0127 | 0.0124 | 0.0133 |
| +5.35 | 0.0128 | 0.0136 | 0.0118 | 0.0127 |
| +5.60 | 0.0122 | 0.014 | 0.0116 | 0.012 |
| +5.85 | 0.0117 | 0.0135 | 0.0116 | 0.0112 |
| +6.10 | 0.0111 | 0.0123 | 0.0116 | 0.0104 |
| +6.35 | 0.0103 | 0.0111 | 0.0111 | 0.0095 |
| +6.60 | 0.00945 | 0.0101 | 0.0103 | 0.00858 |
| +6.85 | 0.00869 | 0.00935 | 0.00944 | 0.00771 |
| +7.10 | 0.00801 | 0.00858 | 0.00886 | 0.00703 |
| +7.35 | 0.00734 | 0.00774 | 0.00844 | 0.00656 |
| +7.60 | 0.00678 | 0.00696 | 0.00799 | 0.00625 |
| +7.85 | 0.00645 | 0.00644 | 0.00747 | 0.006 |
| +8.10 | 0.00632 | 0.00625 | 0.00697 | 0.00578 |
| +8.35 | 0.00624 | 0.00621 | 0.00662 | 0.00558 |
| +8.60 | 0.0061 | 0.00608 | 0.00651 | 0.00544 |
| +8.85 | 0.00592 | 0.0058 | 0.00649 | 0.0054 |
| +9.10 | 0.00574 | 0.00547 | 0.00634 | 0.00543 |
| +9.35 | 0.00551 | 0.0052 | 0.00594 | 0.00551 |
| +9.60 | 0.00527 | 0.00499 | 0.00543 | 0.00558 |
| +9.85 | 0.00516 | 0.0048 | 0.00499 | 0.0056 |
| +10.10 | 0.00517 | 0.00465 | 0.00475 | 0.00553 |
| +10.35 | 0.00517 | 0.00461 | 0.00467 | 0.00543 |
| +10.60 | 0.00506 | 0.00469 | 0.00465 | 0.00538 |
| +10.85 | 0.00492 | 0.00477 | 0.00465 | 0.00537 |
| +11.10 | 0.00481 | 0.00476 | 0.00468 | 0.00532 |
| +11.35 | 0.00474 | 0.00473 | 0.00468 | 0.00526 |
| +11.60 | 0.00473 | 0.00475 | 0.0046 | 0.00524 |
| +11.85 | 0.00481 | 0.0048 | 0.00449 | 0.00533 |
| +12.10 | 0.00496 | 0.00485 | 0.00443 | 0.0055 |
| +12.35 | 0.0051 | 0.00488 | 0.00442 | 0.00575 |
| +12.60 | 0.00523 | 0.00495 | 0.00443 | 0.00604 |
| +12.85 | 0.00539 | 0.00508 | 0.00452 | 0.00631 |
| +13.10 | 0.0056 | 0.00524 | 0.00473 | 0.00652 |
| +13.35 | 0.00579 | 0.00538 | 0.00501 | 0.00668 |
| +13.60 | 0.00589 | 0.00544 | 0.00522 | 0.00681 |
| +13.85 | 0.0059 | 0.0054 | 0.00531 | 0.00691 |
| +14.10 | 0.00586 |  |  | 0.00695 |
| +14.35 | 0.00583 |  |  | 0.00689 |
| +14.60 | 0.00581 |  |  | 0.00674 |
| +14.85 |  |  |  | 0.00653 |

| Element | Phase | Fitted shift (eV) | The fit's uncertainty (eV) | Difference of image energies (eV) |
| --- | --- | --- | --- | --- |
| Mg | Cs3MgZnNiF9 (F1) | +0.15 | 0.08 | 0.02 |
| Ni | Cs3MgZnNiF9 (F1) | +0.01 | 0.08 | 0.08 |
| Cs | Cs3MgZnNiF9 (F1) | -0.22 | 0.21 | 0.09 |
| Cs | CsNiF3 | -0.08 | 0.32 | 0.01 |

| Element | Phase | Reference | Up to five most prominent maxima, in eV (height in Mb) | Misfit to the reference (%) | Shift that aligns them (eV) |
| --- | --- | --- | --- | --- | --- |
| F | Cs3MgZnNiF9 (F1) | CsZnF3 | -1.8 (0.099), -0.2 (0.168), +2.8 (0.867), +6.8 (0.475), +14.8 (0.274) | 25.5 | shapes differ |
| F | CsZnF3 | CsZnF3 | +0.3 (0.495), +3.0 (0.736), +7.4 (0.397), +14.7 (0.268) | the reference |  |
| F | CsNiF3 | CsZnF3 | -1.8 (0.233), +2.8 (0.777), +5.9 (0.505), +8.3 (0.422), +13.4 (0.305) | 32.8 | shapes differ |
| F | Cs7Mg6F19 | CsZnF3 | +2.7 (0.852), +6.9 (0.686) | 33.7 | shapes differ |
| F | MgF2 | CsZnF3 | +4.8 (0.887), +5.9 (0.942), +8.8 (0.774), +12.8 (0.254), +16.1 (0.227) | 33.1 | shapes differ |
| Mg | Cs3MgZnNiF9 (F1) | Cs7Mg6F19 | +0.5 (0.357), +4.8 (0.829), +9.8 (0.199), +12.0 (0.174), +15.1 (0.196) | 10.1 | +0.15 ± 0.08 |
| Mg | Cs7Mg6F19 | Cs7Mg6F19 | +0.1 (0.377), +4.7 (0.722), +14.5 (0.199) | the reference |  |
| Mg | MgF2 | Cs7Mg6F19 | +2.2 (0.483), +6.6 (0.551), +13.4 (0.165), +16.1 (0.143) | 37.4 | shapes differ |
| Ni | Cs3MgZnNiF9 (F1) | CsNiF3 | -4.6 (0.0188), +1.0 (0.0822) | 8.6 | +0.01 ± 0.08 |
| Ni | CsNiF3 | CsNiF3 | +0.9 (0.1) | the reference |  |
| Zn | Cs3MgZnNiF9 (F1) | CsZnF3 | +0.8 (0.136), +2.7 (0.0705), +4.9 (0.112), +12.6 (0.0303) | 15.1 | shapes differ |
| Zn | CsZnF3 | CsZnF3 | +0.6 (0.0939), +4.9 (0.116), +12.2 (0.0308) | the reference |  |
| Cs | Cs3MgZnNiF9 (F1) | CsZnF3 | -0.8 (0.0076), +4.8 (0.014) | 12.0 | -0.22 ± 0.21 |
| Cs | CsZnF3 | CsZnF3 | +1.0 (0.00744), +5.6 (0.014) | the reference |  |
| Cs | CsNiF3 | CsZnF3 | +0.6 (0.00645), +4.5 (0.0139) | 14.8 | -0.08 ± 0.32 |
| Cs | Cs7Mg6F19 | CsZnF3 | -0.8 (0.01), +4.9 (0.0135), +14.1 (0.00695) | 19.0 | shapes differ |

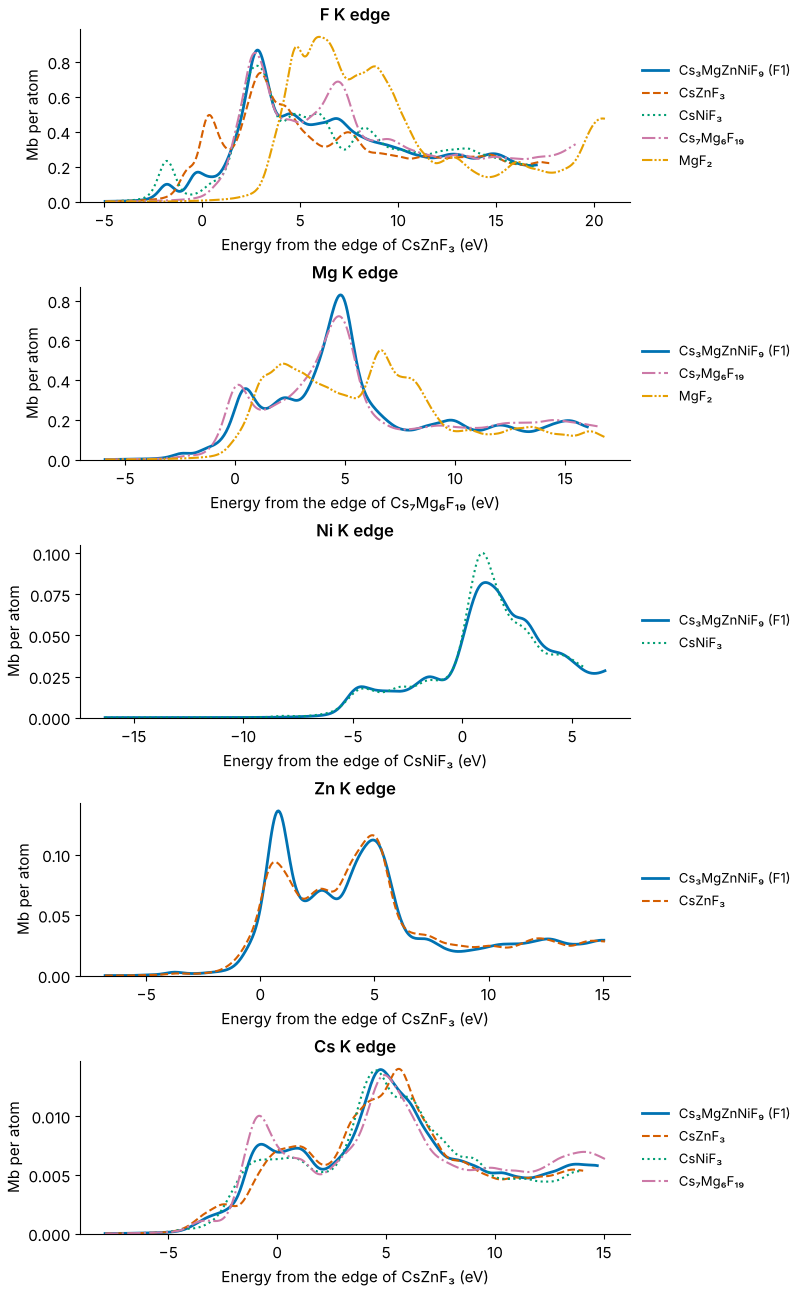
The K edges of a powder of Cs3MgZnNiF9 (F1) and of its competing phases, with a whole core hole, in r²SCAN+U. Lines are broadened by a Gaussian of 0.7 eV and a Lorentzian of 0.4 eV. The hole's lifetime isn't included, and would blur a heavy element's edge much more.

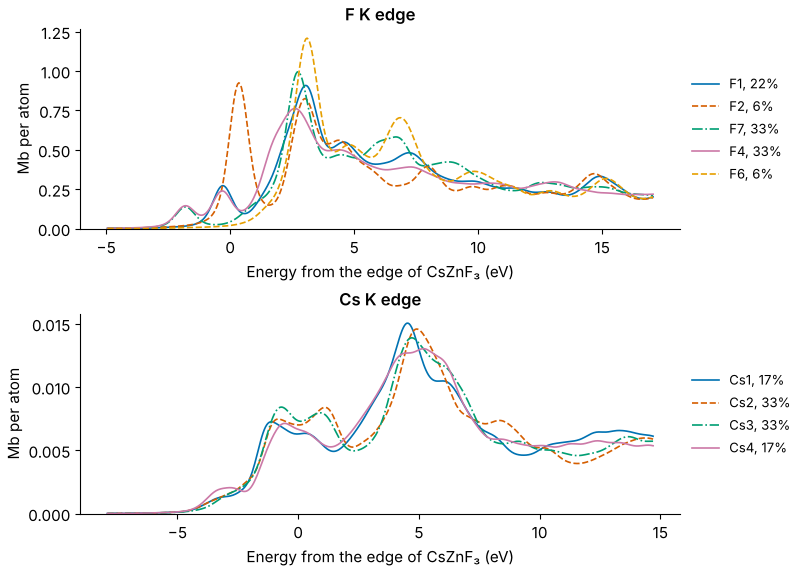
The K edges of single sites of Cs3MgZnNiF9 (F1-8), each with the share of the element's atoms that it stands for.

### Wall times

Each is the whole time from the start to the converged result. Like runs can differ several times over from one machine to another.

```
VASP, r²SCAN+U, ground state, a hole in F1's 1s and its K edge, Cs3MgZnNiF9 (F1-8), 90 atoms, 450 eV, 2×2×2 k-points, then 1200 bands on 3×3×2: 51.9 min on 60 virtual CPU cores (Intel(R) Xeon(R) Processor)
VASP, r²SCAN+U, ground state, a hole in F2's 1s and its K edge, Cs3MgZnNiF9 (F1-8), 90 atoms, 450 eV, 2×2×2 k-points, then 1200 bands on 3×3×2: 57.4 min on 60 virtual CPU cores (Intel(R) Xeon(R) Processor)
VASP, r²SCAN+U, ground state, a hole in F4's 1s and its K edge, Cs3MgZnNiF9 (F1-8), 90 atoms, 450 eV, 2×2×2 k-points, then 1200 bands on 3×3×2: 46.2 min on 60 virtual CPU cores (Intel(R) Xeon(R) Processor)
VASP, r²SCAN+U, ground state, a hole in F6's 1s and its K edge, Cs3MgZnNiF9 (F1-8), 90 atoms, 450 eV, 2×2×2 k-points, then 1200 bands on 3×3×2: 90.1 min on 60 virtual CPU cores (AMD EPYC)
VASP, r²SCAN+U, ground state, a hole in F7's 1s and its K edge, Cs3MgZnNiF9 (F1-8), 90 atoms, 450 eV, 2×2×2 k-points, then 1200 bands on 3×3×2: 56.9 min on 60 virtual CPU cores (Intel(R) Xeon(R) Processor)
VASP, r²SCAN+U, ground state, a hole in Mg1's 1s and its K edge, Cs3MgZnNiF9 (F1-8), 90 atoms, 450 eV, 2×2×2 k-points, then 1200 bands on 3×3×2: 52.3 min on 60 virtual CPU cores (Intel(R) Xeon(R) Processor)
VASP, r²SCAN+U, ground state, a hole in Ni1's 1s and its K edge, Cs3MgZnNiF9 (F1-8), 90 atoms, 450 eV, 2×2×2 k-points, then 1200 bands on 3×3×2: 105.2 min on 60 virtual CPU cores (Intel(R) Xeon(R) Processor)
VASP, r²SCAN+U, ground state, a hole in Zn1's 1s and its K edge, Cs3MgZnNiF9 (F1-8), 90 atoms, 450 eV, 2×2×2 k-points, then 1200 bands on 3×3×2: 102.6 min on 60 virtual CPU cores (AMD EPYC)
VASP, r²SCAN+U, ground state, a hole in Cs1's 1s and its K edge, Cs3MgZnNiF9 (F1-8), 90 atoms, 450 eV, 2×2×2 k-points, then 1200 bands on 3×3×2: 103.8 min on 60 virtual CPU cores (AMD EPYC)
VASP, r²SCAN+U, ground state, a hole in Cs2's 1s and its K edge, Cs3MgZnNiF9 (F1-8), 90 atoms, 450 eV, 2×2×2 k-points, then 1200 bands on 3×3×2: 55.8 min on 60 virtual CPU cores (Intel(R) Xeon(R) Processor)
VASP, r²SCAN+U, ground state, a hole in Cs3's 1s and its K edge, Cs3MgZnNiF9 (F1-8), 90 atoms, 450 eV, 2×2×2 k-points, then 1200 bands on 3×3×2: 104.3 min on 60 virtual CPU cores (AMD EPYC)
VASP, r²SCAN+U, ground state, a hole in Cs4's 1s and its K edge, Cs3MgZnNiF9 (F1-8), 90 atoms, 450 eV, 2×2×2 k-points, then 1200 bands on 3×3×2: 60.6 min on 60 virtual CPU cores (Intel(R) Xeon(R) Processor)
VASP, r²SCAN, ground state, a hole in F1's 1s and its K edge, CsZnF3, 60 atoms, 450 eV, 2×2×2 k-points, then 840 bands on 3×3×3: 5.1 min on 60 virtual CPU cores (Intel(R) Xeon(R) Processor)
VASP, r²SCAN, ground state, a hole in F2's 1s and its K edge, CsZnF3, 60 atoms, 450 eV, 2×2×2 k-points, then 840 bands on 3×3×3: 4.9 min on 60 virtual CPU cores (Intel(R) Xeon(R) Processor)
VASP, r²SCAN, ground state, a hole in Zn1's 1s and its K edge, CsZnF3, 60 atoms, 450 eV, 2×2×2 k-points, then 840 bands on 3×3×3: 10.0 min on 60 virtual CPU cores (AMD EPYC)
VASP, r²SCAN, ground state, a hole in Zn2's 1s and its K edge, CsZnF3, 60 atoms, 450 eV, 2×2×2 k-points, then 840 bands on 3×3×3: 6.6 min on 60 virtual CPU cores (Intel(R) Xeon(R) Processor)
VASP, r²SCAN, ground state, a hole in Cs1's 1s and its K edge, CsZnF3, 60 atoms, 450 eV, 2×2×2 k-points, then 840 bands on 3×3×3: 29.2 min on 60 virtual CPU cores (AMD EPYC)
VASP, r²SCAN, ground state, a hole in Cs2's 1s and its K edge, CsZnF3, 60 atoms, 450 eV, 2×2×2 k-points, then 840 bands on 3×3×3: 13.2 min on 60 virtual CPU cores (Intel(R) Xeon(R) Processor)
VASP, r²SCAN+U, ground state, a hole in F2's 1s and its K edge, CsNiF3, 60 atoms, 450 eV, 2×2×2 k-points, then 840 bands on 3×3×3: 21.7 min on 60 virtual CPU cores (Intel(R) Xeon(R) Processor)
VASP, r²SCAN+U, ground state, a hole in Ni1's 1s and its K edge, CsNiF3, 60 atoms, 450 eV, 2×2×2 k-points, then 840 bands on 3×3×3: 42.2 min on 60 virtual CPU cores (Intel(R) Xeon(R) Processor)
VASP, r²SCAN+U, ground state, a hole in Ni2's 1s and its K edge, CsNiF3, 60 atoms, 450 eV, 2×2×2 k-points, then 840 bands on 3×3×3: 25.1 min on 60 virtual CPU cores (Intel(R) Xeon(R) Processor)
VASP, r²SCAN+U, ground state, a hole in Cs1's 1s and its K edge, CsNiF3, 60 atoms, 450 eV, 2×2×2 k-points, then 840 bands on 3×3×3: 23.7 min on 60 virtual CPU cores (Intel(R) Xeon(R) Processor)
VASP, r²SCAN+U, ground state, a hole in Cs2's 1s and its K edge, CsNiF3, 60 atoms, 450 eV, 2×2×2 k-points, then 840 bands on 3×3×3: 30.9 min on 60 virtual CPU cores (Intel(R) Xeon(R) Processor)
VASP, r²SCAN, ground state, a hole in F3's 1s and its K edge, Cs7Mg6F19, 96 atoms, 450 eV, 2×2×2 k-points, then 1260 bands on 3×3×2: 32.3 min on 60 virtual CPU cores (Intel(R) Xeon(R) Processor)
VASP, r²SCAN, ground state, a hole in F6's 1s and its K edge, Cs7Mg6F19, 96 atoms, 450 eV, 2×2×2 k-points, then 1260 bands on 3×3×2: 28.6 min on 60 virtual CPU cores (AMD EPYC)
VASP, r²SCAN, ground state, a hole in F7's 1s and its K edge, Cs7Mg6F19, 96 atoms, 450 eV, 2×2×2 k-points, then 1260 bands on 3×3×2: 15.4 min on 60 virtual CPU cores (Intel(R) Xeon(R) Processor)
VASP, r²SCAN, ground state, a hole in Mg1's 1s and its K edge, Cs7Mg6F19, 96 atoms, 450 eV, 2×2×2 k-points, then 1260 bands on 3×3×2: 15.0 min on 60 virtual CPU cores (Intel(R) Xeon(R) Processor)
VASP, r²SCAN, ground state, a hole in Mg2's 1s and its K edge, Cs7Mg6F19, 96 atoms, 450 eV, 2×2×2 k-points, then 1260 bands on 3×3×2: 15.5 min on 60 virtual CPU cores (Intel(R) Xeon(R) Processor)
VASP, r²SCAN, ground state, a hole in Mg3's 1s and its K edge, Cs7Mg6F19, 96 atoms, 450 eV, 2×2×2 k-points, then 1260 bands on 3×3×2: 15.6 min on 60 virtual CPU cores (Intel(R) Xeon(R) Processor)
VASP, r²SCAN, ground state, a hole in Cs1's 1s and its K edge, Cs7Mg6F19, 96 atoms, 450 eV, 2×2×2 k-points, then 1260 bands on 3×3×2: 20.5 min on 60 virtual CPU cores (Intel(R) Xeon(R) Processor)
VASP, r²SCAN, ground state, a hole in Cs2's 1s and its K edge, Cs7Mg6F19, 96 atoms, 450 eV, 2×2×2 k-points, then 1260 bands on 3×3×2: 20.4 min on 60 virtual CPU cores (Intel(R) Xeon(R) Processor)
VASP, r²SCAN, ground state, a hole in Cs3's 1s and its K edge, Cs7Mg6F19, 96 atoms, 450 eV, 2×2×2 k-points, then 1260 bands on 3×3×2: 17.3 min on 60 virtual CPU cores (Intel(R) Xeon(R) Processor)
VASP, r²SCAN, ground state, a hole in Cs4's 1s and its K edge, Cs7Mg6F19, 96 atoms, 450 eV, 2×2×2 k-points, then 1260 bands on 3×3×2: 24.2 min on 60 virtual CPU cores (Intel(R) Xeon(R) Processor)
VASP, r²SCAN, ground state, a hole in F1's 1s and its K edge, MgF2, 48 atoms, 450 eV, 3×3×3 k-points, then 432 bands on 4×4×4: 5.5 min on 16 virtual CPU cores (Intel(R) Xeon(R) Processor)
VASP, r²SCAN, ground state, a hole in Mg1's 1s and its K edge, MgF2, 48 atoms, 450 eV, 3×3×3 k-points, then 432 bands on 4×4×4: 8.7 min on 16 virtual CPU cores (Intel(R) Xeon(R) Processor @ 2.80GHz)
```

## Surface energies, cleavage and equilibrium shape of Cs₃MgZnNiF₉, polymorph F1

### Set-up

The slabs are cut from F1-8, the ordering of polymorph F1 that stands for the most weight at 300 K, 67%. Some spins start up and the others down, as in the crystal's lowest order. No other order or filling of the orbitals was tried in the slabs. U is 2.6 eV on Ni, as calculated for this crystal. The crystal's cell and atoms were relaxed without U, and are kept. Miller indices refer to the conventional C2/m cell with a = 15.168, b = 6.105 and c = 10.572 Å, α = 90.0°, β = 103.4° and γ = 90.0°.

A face's energy γ is what it costs to make a unit of its area, found from a slab with two faces: γ = (E_slab − N e_crystal)/2A, where the slab has N atoms and A is the area of one side. It sets which faces a crystal shows, where it cleaves, and how much small particles or thin films pay for their surface.

The many faces and cuts are ranked first in PET-OMat, an open machine-learned potential trained on PBE and PBE+U, with the D3 dispersion correction added. The faces tried are the lattice's densest planes and those whose planes of atoms lie furthest apart. Each is cut between every two planes of atoms, through a plane whose atoms can be shared between the two sides, and along the path that breaks the weakest bonds, which needn't be flat. Every slab has the crystal's own composition. The lowest cuts are relaxed with their middle held, first in their own symmetry and then after a random shake of 0.1 Å.

### The ranking in PET-OMat

| Face | Spacing of lattice planes (Å) | Widest empty space between planes of atoms (Å) | Faces of its kind, with their opposites |
| --- | --- | --- | --- |
| (001) | 10.28 | 1.10 | 2 |
| (100) | 7.38 | 1.35 | 2 |
| (2 0 −1) | 6.79 | 0.81 | 2 |
| (110) | 5.64 | 0.39 | 4 |
| (201) | 5.43 | 0.81 | 2 |
| (1 1 −1) | 5.14 | 1.04 | 4 |
| (1 0 −1) | 4.77 | 1.02 | 2 |
| (111) | 4.77 | 1.03 | 4 |
| (1 1 −2) | 3.98 | 0.27 | 4 |
| (310) | 3.83 | 0.60 | 4 |
| (010) | 3.05 | 1.30 | 2 |
| (1 1 −3) | 3.05 | 1.27 | 4 |

For the cuts that were relaxed the program returned the following, with energies in J/m². Each relaxation has at most 90 steps, and a shake is kept only if it gains over 0.02 J/m² and 4%. A result is rejected if an atom moves over 3 Å, atoms come too close, the slab swells by 2.4 Å or its surface energy falls below −0.03 J/m², which may also drop a real reconstruction. Broken bonds are counted for one surface cell, whose area is given. A bond's cutoff is put in the widest gap among that pair's distances in the crystal, between 1.15 and 1.4 times the shortest, which gives 3.88 Å for Cs–F, 2.55 Å for Mg–F, 2.55 Å for Ni–F and 2.59 Å for Zn–F.

| Face | Atoms | Area (Å²) | Like sides | Broken bonds | Largest move (Å) | As cut | Relaxed | Shaken |
| --- | --- | --- | --- | --- | --- | --- | --- | --- |
| (001) | 60 | 46.3 | no | 1 Zn–F, 12 Cs–F | 0.33 | 0.436 | 0.355 | 0.355 |
| (001) | 120 | 92.6 | yes | 2 Zn–F, 24 Cs–F | 0.41 | 0.438 | 0.357 | 0.357 |
| (001) | 60 | 46.3 | no | 12 Cs–F, 1 Mg–F | 0.33 | 0.483 | 0.396 | 0.396 |
| (001) | 120 | 92.6 | yes | 24 Cs–F, 2 Mg–F | 0.38 | 0.485 | 0.399 | 0.399 |
| (1 1 −1) | 60 | 92.6 | no | 24 Cs–F, 1 Zn–F, 1 Mg–F | 0.32 | 0.460 | 0.402 | 0.402 |
| (1 1 −1) | 60 | 92.6 | no | 26 Cs–F, 2 Zn–F | 0.40 | 0.598 | 0.454 | 0.454 |
| (1 1 −1) | 60 | 92.6 | no | 26 Cs–F, 2 Mg–F | 0.44 | 0.627 | 0.480 | 0.480 |
| (111) | 60 | 99.8 | no | 2 Zn–F, 28 Cs–F, 2 Mg–F | 0.31 | 0.605 | 0.487 | 0.487 |
| (1 0 −1) | 60 | 99.8 | yes | 28 Cs–F, 2 Zn–F, 2 Mg–F | 0.28 | 0.605 | 0.488 | 0.488 |
| (1 1 −2) | 90 | 119.6 | no | 34 Cs–F, 1 Mg–F, 2 Zn–F | 0.47 | 0.662 | 0.490 | 0.490 |
| (110) | 60 | 84.4 | no | 24 Cs–F, 3 Zn–F | 0.62 | 0.675 | 0.499 | 0.499 |
| (1 0 −1) | 60 | 99.8 | yes | 28 Cs–F, 4 Zn–F | 2.42 | 1.035 | 0.601 | 0.504 |
| (010) | 90 | 156.0 | yes | 44 Cs–F, 2 Mg–F, 2 Zn–F | 0.43 | 0.706 | 0.525 | 0.525 |
| (1 1 −3) | 90 | 156.0 | no | 44 Cs–F, 2 Mg–F, 2 Zn–F | 0.41 | 0.706 | 0.526 | 0.526 |
| (111) | 60 | 99.8 | no | 28 Cs–F, 1 Mg–F, 3 Zn–F | 0.66 | 0.773 | 0.557 | 0.557 |
| (1 1 −3) | 90 | 156.0 | no | 3 Zn–F, 44 Cs–F, 1 Mg–F | 0.41 | 0.799 | 0.575 | 0.575 |
| (010) | 90 | 156.0 | no | 44 Cs–F, 1 Mg–F, 3 Zn–F | 0.48 | 0.791 | 0.578 | 0.578 |
| (010) | 90 | 156.0 | yes | 44 Cs–F, 4 Zn–F | 0.32 | 0.815 | 0.579 | 0.579 |
| (110) | 60 | 84.4 | no | 20 Cs–F, 1 Mg–F, 2 Ni–F, 4 Zn–F | 2.69 | 1.083 | 0.580 (cut to 40 steps, as more were rejected) | rejected |
| (111) | 60 | 99.8 | no | 28 Cs–F, 1 Zn–F, 3 Mg–F | 0.67 | 0.796 | 0.583 | 0.583 |
| (1 1 −3) | 90 | 156.0 | no | 44 Cs–F, 1 Zn–F, 3 Mg–F | 0.42 | 0.823 | 0.589 | 0.589 |
| (1 0 −1) | 60 | 99.8 | yes | 28 Cs–F, 4 Mg–F | 2.37 | 1.133 | 0.597 | 0.597 |
| (1 1 −1) | 60 | 92.6 | no | 26 Cs–F, 2 Zn–F | 0.61 | 0.766 | 0.604 | 0.604 |
| (010) | 90 | 156.0 | yes | 44 Cs–F, 4 Mg–F | 0.38 | 0.859 | 0.614 | 0.613 |
| (1 1 −1) | 60 | 92.6 | no | 24 Cs–F, 2 Zn–F, 2 Ni–F, 2 Mg–F | 0.46 | 0.757 | 0.619 | 0.619 |
| (001) | 120 | 92.6 | yes | 28 Cs–F, 2 Zn–F | 0.78 | 0.938 | 0.620 | 0.620 |
| (111) | 60 | 99.8 | no | 28 Cs–F, 2 Zn–F, 2 Mg–F | 0.67 | 0.852 | 0.628 | 0.628 |
| (1 0 −1) | 60 | 99.8 | no | 28 Cs–F, 3 Zn–F, 1 Mg–F | 2.22 | 0.839 | 0.637 | 0.637 |
| (310) | 180 | 248.6 | yes | 60 Cs–F, 6 Zn–F, 8 Ni–F, 4 Mg–F | 2.89 | 1.014 | 0.642 | 0.642 |
| (310) | 90 | 124.3 | no | 3 Zn–F, 30 Cs–F, 4 Ni–F, 2 Mg–F | 0.87 | 0.943 | 0.651 | 0.651 |
| (310) | 180 | 248.6 | yes | 6 Zn–F, 60 Cs–F, 8 Ni–F, 4 Mg–F | 0.83 | 0.941 | 0.652 | 0.652 |
| (1 1 −3) | 90 | 156.0 | no | 44 Cs–F, 2 Zn–F, 2 Mg–F | 0.55 | 0.946 | 0.681 | 0.681 |
| (2 0 −1) | 60 | 70.1 | no | 5 Zn–F, 16 Cs–F, 2 Ni–F | 1.06 | 1.099 | 0.686 | 0.686 |
| (1 1 −2) | 90 | 119.6 | no | 36 Cs–F, 3 Zn–F | 0.88 | 0.913 | 0.690 | 0.690 |
| (110) | 120 | 168.8 | no | 42 Cs–F, 1 Mg–F, 3 Ni–F, 8 Zn–F | 1.65 | 1.026 | 0.695 | 0.695 |
| (2 0 −1) | 120 | 140.3 | yes | 10 Zn–F, 32 Cs–F, 4 Ni–F | 1.02 | 1.096 | 0.704 | 0.705 |
| (201) | 120 | 175.5 | no | 40 Cs–F, 6 Ni–F, 6 Zn–F, 2 Mg–F | 1.30 | 1.034 | 0.742 | 0.742 |
| (201) | 60 | 87.7 | no | 20 Cs–F, 3 Ni–F, 3 Zn–F, 1 Mg–F | 1.30 | 1.034 | 0.742 | 0.742 |
| (1 1 −3) | 90 | 156.0 | no | 48 Cs–F, 4 Zn–F | 1.07 | 0.885 | 0.744 | 0.744 |
| (201) | 120 | 175.5 | yes | 2 Zn–F, 40 Cs–F, 8 Ni–F, 4 Mg–F | 1.04 | 1.095 | 0.756 | 0.756 |
| (110) | 120 | 168.8 | yes | 10 Zn–F, 40 Cs–F, 4 Ni–F | 1.10 | 1.182 | 0.759 | 0.758 |
| (110) | 60 | 84.4 | no | 4 Zn–F, 22 Cs–F, 1 Ni–F | 1.01 | 0.982 | 0.765 | 0.765 |
| (110) | 120 | 168.8 | no | 9 Zn–F, 42 Cs–F, 3 Ni–F | 1.61 | 1.109 | 0.775 (cut to 40 steps, as more were rejected) | rejected |
| (1 0 −1) | 60 | 99.8 | no | 24 Cs–F, 3 Zn–F, 1 Ni–F, 2 Mg–F | 0.99 | 1.063 | 0.808 | 0.808 |
| (1 1 −2) | 90 | 119.6 | no | 32 Cs–F, 2 Zn–F, 2 Ni–F, 3 Mg–F | 2.15 | 1.272 | 0.840 | 0.839 |
| (2 0 −1) | 120 | 140.3 | yes | 36 Cs–F, 10 Zn–F, 4 Ni–F | 1.16 | 1.253 | 0.843 (cut to 15 steps, as more were rejected) | rejected |
| (111) | 60 | 99.8 | no | 34 Cs–F, 4 Zn–F | 0.50 | 0.953 | 0.844 | 0.844 |
| (010) | 90 | 156.0 | yes | 28 Cs–F, 8 Ni–F, 4 Mg–F, 8 Zn–F | 2.56 | 1.854 | 0.844 | 0.844 |
| (1 1 −2) | 180 | 239.2 | no | 62 Cs–F, 4 Zn–F, 4 Ni–F, 6 Mg–F | 2.26 | 1.265 | 0.896 (cut to 40 steps, as more were rejected) | 0.889 |
| (111) | 60 | 99.8 | no | 28 Cs–F, 2 Mg–F, 2 Zn–F | 2.24 | 1.159 | 0.926 | 0.926 |
| (310) | 90 | 124.3 | no | 34 Cs–F, 7 Zn–F, 2 Mg–F | 1.22 | 1.315 | 0.942 | 0.942 |
| (201) | 60 | 87.7 | no | 20 Cs–F, 6 Zn–F, 1 Mg–F | 2.89 | 1.242 | 0.978 (cut to 40 steps, as more were rejected) | rejected |
| (100) | 60 | 64.5 | no | 1 Mg–F, 3 Ni–F, 18 Cs–F, 2 Zn–F | 2.44 | 1.367 | 1.015 | 1.015 |
| (100) | 60 | 64.5 | no | 1 Mg–F, 3 Ni–F, 18 Cs–F, 2 Zn–F | 2.39 | 1.383 | 1.036 | 1.036 |
| (100) | 60 | 64.5 | no | 3 Ni–F, 18 Cs–F, 1 Mg–F, 2 Zn–F | 2.28 | 1.360 | 1.037 | 1.037 |
| (100) | 60 | 64.5 | no | 1 Mg–F, 3 Ni–F, 18 Cs–F, 2 Zn–F | 2.33 | 1.385 | 1.043 | 1.043 |
| (2 0 −1) | 60 | 70.1 | no | 20 Cs–F, 5 Zn–F | 1.76 | 1.498 | 1.216 | 1.216 |
| (100) | 120 | 129.1 | yes | 12 Ni–F, 24 Cs–F | 0.41 | 1.582 | 1.220 (cut to 15 steps, as more were rejected) | rejected |
| (100) | 60 | 64.5 | no | 24 Cs–F, 6 Zn–F | 1.88 | 1.607 | 1.288 (cut to 40 steps, as more were rejected) | rejected |
| (100) | 60 | 64.5 | no | 12 Cs–F, 3 Mg–F, 3 Zn–F | 0.55 | 1.635 | 1.391 | 1.391 |
| (2 0 −1) | 60 | 70.1 | no | 5 Zn–F, 20 Cs–F | 1.26 | 2.057 | 1.675 | 1.675 |

A face's best cut is its lowest, though a tie within 5% goes to one with like sides, and then to the one with fewest atoms. The whole ranking took 9 minutes on a machine with 16 CPU cores.

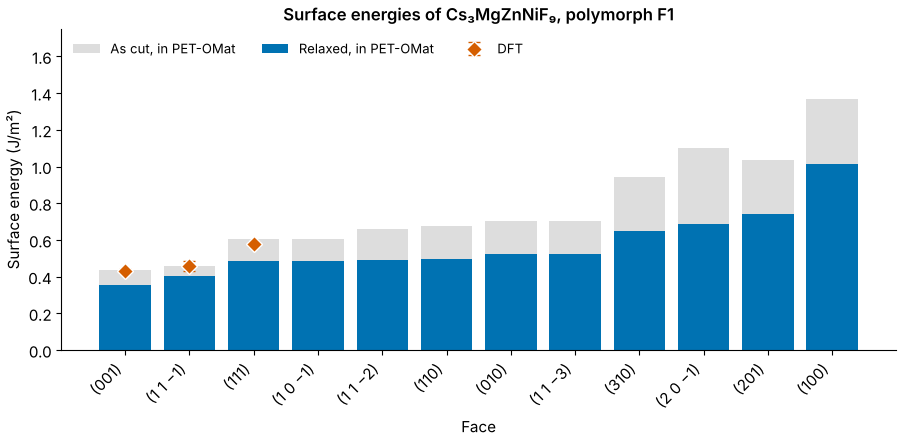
The energy of each face's best cut, before and after relaxing in PET-OMat, and in DFT for the faces that were run there, with their numerical errors where those are larger than the markers.

### The equilibrium shape

By Wulff's construction, the shape of least surface energy for its volume has each face at a distance from the centre in proportion to its γ. A face whose plane lies outside the others' doesn't appear. Where a slab's sides differ, both get their mean energy.

| Face | γ (J/m²) | Share of the area |
| --- | --- | --- |
| (001) | 0.357 | 25% |
| (1 1 −1) | 0.402 | 37% |
| (111) | 0.487 | 15% |
| (1 0 −1) | 0.488 | 9% |
| (1 1 −2) | 0.490 | none |
| (110) | 0.499 | 2% |
| (010) | 0.525 | none |
| (1 1 −3) | 0.526 | none |
| (310) | 0.651 | 9% |
| (2 0 −1) | 0.686 | 1% |
| (201) | 0.742 | 1% |
| (100) | 1.015 | none |

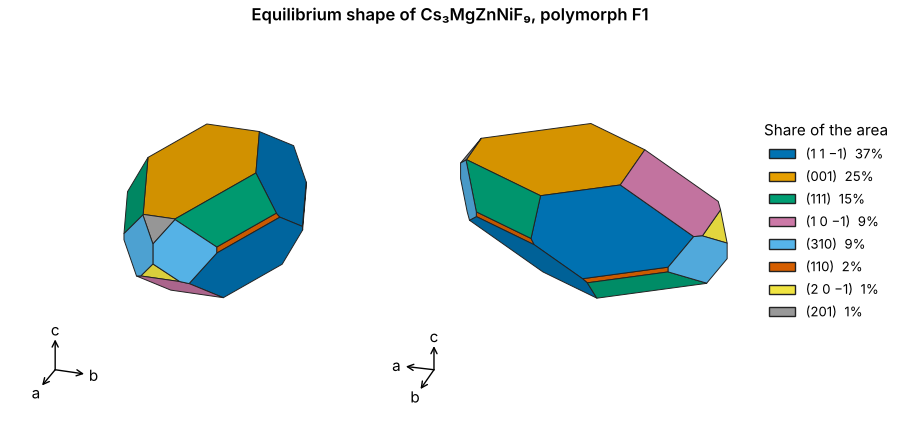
The equilibrium shape by Wulff's construction from PET-OMat's surface energies, seen from two directions. Faces that symmetry makes equal share a colour with their opposites, and the arrows are the cell's edges.

The mean over the area is Σ share × γ = 0.442 J/m², and the faces' spread about it is 21% of that. With the distances in units of γ, the shape has an area of 3.781 and a volume of 0.5575, so its shape factor A/V^(2/3) is 5.58, against (36π)^(1/3) = 4.84 for a sphere. The crystal has 15.87 Å³ an atom, so a particle whose volume is that of a cube of side L has a surface energy per atom of 27.61 meV/Å² × 5.58 × 15.87 Å³/L, which is 49 meV for 5 nm, 12 meV for 20 nm and 2 meV for 100 nm.

### Slabs in DFT

The faces (001), (1 1 −1) and (111) are calculated in r²SCAN+rVV10+U, in VASP with a 600 eV cutoff. Each run starts from PET-OMat's slab. After each DFT point, the next geometry is the least of PET-OMat's energy with its slope corrected to DFT's forces, within 0.2 Å.

#### The (001) face

The slab has 120 atoms in 2 repeats of the crystal, and as cut is 20.6 Å thick between its outermost atoms, with 16.4 Å of vacuum. Its surface cell is 6.105 by 15.168 Å at 90.0°, with an area of 92.60 Å², and its k-mesh is 3×1×1. The cut breaks 2 Zn–F bonds and 24 Cs–F bonds in each surface cell. For speed the projectors are applied in real space, here and in the crystal's run. The cell is twice the face's smallest, so that a plane of atoms can be shared between the two sides. A symmetry turns one side into the other, so the slab has no dipole. The 56 atoms nearest the middle are held.

The crystal itself is calculated first, in a cell with the same surface vectors and a 3×1×2 mesh, so that errors of the mesh cancel. VASP printed:

```
  FREE ENERGIE OF THE ION-ELECTRON SYSTEM (eV)
  ---------------------------------------------------
  free  energy   TOTEN  =      -693.67201760 eV

  energy  without entropy=     -693.67201760  energy(sigma->0) =     -693.67201760

 POSITION                                       TOTAL-FORCE (eV/Angst)
 -----------------------------------------------------------------------------------
      1.55428      4.50230      8.28790        -0.000311     -0.001388     -0.002930
      6.10457      5.12561      5.68868         0.000000      0.000000      0.000000
      4.55029      4.50230      8.28790         0.000311     -0.001388     -0.002930
      4.35075      1.84226      9.30622         0.012391      0.000330      0.006117
      0.00000      3.56757      1.93210        -0.000000      0.005919     -0.019085
      1.75382      1.84226      9.30622        -0.012391      0.000330      0.006117
      1.73646     -0.37447      7.22337        -0.019732      0.003283     -0.009700
      3.05228     -0.90055      9.44525         0.000000     -0.005919      0.019085
      1.29847      0.82475      2.07113         0.012391     -0.000330     -0.006117
      4.55029      5.74891      3.08945         0.000311      0.001388      0.002930
      3.05228      6.35490      0.54778         0.000000      0.000000      0.000000
      1.55428      5.74891      3.08945        -0.000311      0.001388      0.002930
      1.31582      3.04148      4.15399         0.019732     -0.003283      0.009700
      4.80610      0.82475      2.07113        -0.012391     -0.000330     -0.006117
      3.05229      2.36992      7.12282        -0.000000      0.007135     -0.019704
      4.78874      3.04148      4.15399        -0.019732     -0.003283      0.009700
      6.10456      0.29709      4.25453         0.000000     -0.007135      0.019704
      4.36811     -0.37447      7.22337         0.019732      0.003283     -0.009700
      4.60656     12.08650      8.28790        -0.000311     -0.001388     -0.002930
      3.05228     12.70981      5.68868         0.000000     -0.000000      0.000000
      1.49800     12.08650      8.28790         0.000311     -0.001388     -0.002930
      1.29847      9.42646      9.30622         0.012391      0.000330      0.006117
      3.05229     11.15177      1.93210        -0.000000      0.005919     -0.019085
      4.80610      9.42646      9.30622        -0.012391      0.000330      0.006117
      4.78874      7.20973      7.22337        -0.019732      0.003283     -0.009700
      6.10456      6.68365      9.44525         0.000000     -0.005919      0.019085
      4.35075      8.40895      2.07113         0.012391     -0.000330     -0.006117
      1.49800     13.33311      3.08945         0.000311      0.001388      0.002930
      6.10457     13.93910      0.54778         0.000000      0.000000      0.000000
      4.60656     13.33311      3.08945        -0.000311      0.001388      0.002930
      4.36811     10.62568      4.15399         0.019732     -0.003283      0.009700
      1.75382      8.40895      2.07113        -0.012391     -0.000330     -0.006117
      0.00000      9.95412      7.12282        -0.000000      0.007135     -0.019704
      1.73646     10.62568      4.15399        -0.019732     -0.003283      0.009700
      3.05228      7.88129      4.25453         0.000000     -0.007135      0.019704
      1.31582      7.20973      7.22337         0.019732      0.003283     -0.009700
      3.05228      3.33440      8.90946        -0.000000      0.020392      0.005913
      3.05228      6.91681      2.46790         0.000000     -0.020392     -0.005913
      6.10457     10.91860      8.90946        -0.000000      0.020392      0.005913
      6.10457     14.50101      2.46790         0.000000     -0.020392     -0.005913
      6.10457      1.94448      3.11381        -0.000000      0.006815      0.003389
      3.05228      0.72253      8.26355         0.000000     -0.006815     -0.003389
      3.05228      9.52868      3.11381        -0.000000      0.006815      0.003389
      6.10457      8.30673      8.26355         0.000000     -0.006815     -0.003389
      6.10457      5.65190      7.65408         0.000000     -0.006714     -0.006943
      6.10457      4.59932      3.72327        -0.000000      0.006714      0.006943
      3.05228     13.23610      7.65408         0.000000     -0.006714     -0.006943
      3.05228     12.18352      3.72327        -0.000000      0.006714      0.006943
      6.10457      6.35490      0.54778         0.000000      0.000000      0.000000
      3.05228      0.55099      4.60417         0.000000     -0.010020     -0.001574
      0.00000      2.11603      6.77319        -0.000000      0.010020      0.001574
      6.10456     -0.65266      9.73401         0.000000     -0.011498     -0.003951
      3.05229      3.31967      1.64335        -0.000000      0.011498      0.003951
      3.05228      5.12561      5.68868         0.000000      0.000000      0.000000
      3.05228     13.93910      0.54778         0.000000     -0.000000      0.000000
      6.10456      8.13519      4.60417         0.000000     -0.010020     -0.001574
      3.05229      9.70023      6.77319        -0.000000      0.010020      0.001574
      3.05228      6.93154      9.73401         0.000000     -0.011498     -0.003951
      0.00000     10.90387      1.64335        -0.000000      0.011498      0.003951
      6.10457     12.70981      5.68868         0.000000      0.000000      0.000000
 -----------------------------------------------------------------------------------
    total drift:                                0.008372     -0.003189     -0.002523
```

Its 60 atoms have −693.6720 eV, or −11.56120 eV each, and its largest force is 0.022 eV/Å. Those leftover forces are taken off the slab's, and the work that they do is added back to its energy, so that only the face moves the atoms.

The slab's point 1:

```
       N       E                     dE             d eps       ncg     rms          rms(c)
DAV:   1    -0.138219600475E+04   -0.13822E+04   -0.23975E+01  9000   0.252E+01    0.589E+00
DAV:   2    -0.138232145278E+04   -0.12545E+00   -0.28156E+00  9765   0.126E+01    0.637E+00
DAV:   3    -0.138230748540E+04    0.13967E-01   -0.35943E-01  9615   0.382E+00    0.680E+00
DAV:   4    -0.138231821360E+04   -0.10728E-01   -0.77504E-02  9840   0.176E+00    0.687E+00
DAV:   5    -0.138232237441E+04   -0.41608E-02   -0.22439E-02  9315   0.147E+00    0.748E+00
DAV:   6    -0.138217586539E+04    0.14651E+00   -0.19114E+00  9150   0.102E+01    0.154E+01
DAV:   7    -0.138219063706E+04   -0.14772E-01   -0.75541E-01  9120   0.923E+00    0.963E+00
DAV:   8    -0.138214780400E+04    0.42833E-01   -0.17935E-01  9720   0.265E+00    0.579E+00
DAV:   9    -0.138210132666E+04    0.46477E-01   -0.30194E-01  9105   0.371E+00    0.756E-01
DAV:  10    -0.138210590214E+04   -0.45755E-02   -0.85717E-02  9390   0.230E+00    0.156E+00
DAV:  11    -0.138210713183E+04   -0.12297E-02   -0.11317E-02  9705   0.635E-01    0.108E+00
DAV:  12    -0.138210759968E+04   -0.46785E-03   -0.19757E-03  9390   0.335E-01    0.605E-01
DAV:  13    -0.138210821526E+04   -0.61558E-03   -0.19993E-03  9480   0.394E-01    0.219E-01
DAV:  14    -0.138210802165E+04    0.19361E-03   -0.68164E-04  8385   0.226E-01    0.880E-02
DAV:  15    -0.138210801998E+04    0.16793E-05   -0.37052E-05  4065   0.143E-01
   1 F= -.13821080E+04 E0= -.13821080E+04  d E =-.742124E-56  mag=     0.0000

  FREE ENERGIE OF THE ION-ELECTRON SYSTEM (eV)
  ---------------------------------------------------
  free  energy   TOTEN  =     -1382.10801998 eV

  energy  without entropy=    -1382.10801998  energy(sigma->0) =    -1382.10801998

 POSITION                                       TOTAL-FORCE (eV/Angst)
 -----------------------------------------------------------------------------------
      3.05228     12.30920      8.21571        -0.000000      0.172600      0.396023
      3.05228      2.40007      9.44701         0.000000     -0.035254      0.074882
      6.10457     10.00057      9.45223         0.000000     -0.035195      0.063656
      1.71154     14.78716      9.49568         0.022865      0.003487      0.041353
      4.39303     14.78716      9.49568        -0.022865      0.003487      0.041353
      4.82117      7.12728      9.62416         0.033803     -0.007963      0.050798
      1.28340      7.12728      9.62416        -0.033803     -0.007963      0.050798
      1.48900      4.46714     10.68363        -0.055010      0.059205      0.019231
      4.61556      4.46714     10.68363         0.055010      0.059205      0.019231
      4.65090     12.13157     10.73637         0.012915     -0.048901     -0.043810
      1.45367     12.13157     10.73637        -0.012915     -0.048901     -0.043810
      4.35161      1.82717     11.63121        -0.000768      0.002148     -0.031361
      1.75295      1.82717     11.63121         0.000768      0.002148     -0.031361
      1.30906      9.43481     11.64474        -0.022194     -0.021852     -0.027819
      4.79551      9.43481     11.64474         0.022194     -0.021852     -0.027819
      3.05228     14.28421     11.74378        -0.000000      0.012315     -0.065671
      6.10457      6.79667     11.94602         0.000000     -0.028350     -0.047274
      3.05228      3.88783     13.25716        -0.000000      0.008765     -0.008519
      6.10457     11.44776     13.30594         0.000000     -0.001865     -0.001629
      6.10457      1.10897     14.71521        -0.000000      0.018814     -0.060755
      3.05228      8.69317     14.71521         0.000000     -0.017645     -0.069971
      1.29846     13.53456     14.85425         0.012894      0.013600     -0.044502
      4.80610     13.53456     14.85425        -0.012894      0.013600     -0.044502
      4.35075      5.95036     14.85425         0.007712     -0.044313     -0.060819
      1.75382      5.95036     14.85425        -0.007712     -0.044313     -0.060819
      4.55029      3.29032     15.87256        -0.013258      0.003791     -0.052730
      1.55428      3.29032     15.87256         0.013258      0.003791     -0.052730
      1.49800     10.87452     15.87256         0.019351     -0.001194     -0.014204
      4.60656     10.87452     15.87256        -0.019351     -0.001194     -0.014204
      1.31582      0.58289     16.93710         0.026880      0.012617     -0.004918
      4.78874      0.58289     16.93710        -0.026880      0.012617     -0.004918
      4.36811      8.16709     16.93710         0.025534     -0.014044      0.012684
      1.73646      8.16709     16.93710        -0.025534     -0.014044      0.012684
      6.10457     13.00690     17.03765        -0.000000      0.004995      0.027761
      3.05228      5.42270     17.03765         0.000000     -0.015268      0.014852
      6.10457      2.66701     18.47179        -0.000000      0.001390     -0.027826
      3.05228     10.25121     18.47179         0.000000     -0.001304      0.029195
      3.05228     15.07972     19.90594         0.000000     -0.003070     -0.026923
      6.10457      7.49552     19.90594        -0.000000      0.016587     -0.013749
      1.73646     12.33534     20.00648        -0.025866     -0.011932      0.005278
      4.36811     12.33534     20.00648         0.025866     -0.011932      0.005278
      4.78874      4.75114     20.00648        -0.024185      0.014435     -0.012277
      1.31582      4.75114     20.00648         0.024185      0.014435     -0.012277
      1.55428      2.04371     21.07102        -0.019283     -0.000405      0.014232
      4.55029      2.04371     21.07102         0.019283     -0.000405      0.014232
      4.60656      9.62791     21.07102         0.013704     -0.006069      0.053644
      1.49800      9.62791     21.07102        -0.013704     -0.006069      0.053644
      4.35075     14.55207     22.08934         0.012336     -0.011316      0.044760
      1.75382     14.55207     22.08934        -0.012336     -0.011316      0.044760
      1.29847      6.96787     22.08934         0.007053      0.046571      0.061487
      4.80610      6.96787     22.08934        -0.007053      0.046571      0.061487
      3.05228     11.80925     22.22837         0.000000     -0.019997      0.060295
      6.10457      4.22505     22.22837        -0.000000      0.016773      0.069104
      3.05228      1.47084     23.63774        -0.000000      0.001041     -0.002831
      6.10457      9.03080     23.68758         0.000000     -0.009038      0.004212
      6.10457     13.80223     25.20137         0.000000     -0.015716      0.064223
      3.05228      6.12179     24.99841        -0.000000      0.031458      0.050990
      1.29879     11.09186     25.31609         0.002610     -0.005048      0.025329
      4.80578     11.09186     25.31609        -0.002610     -0.005048      0.025329
      4.36152      3.48392     25.29919        -0.021738      0.019492      0.021515
      1.74305      3.48392     25.29919         0.021738      0.019492      0.021515
      4.50475      0.78637     26.20718        -0.008280      0.051029      0.036121
      1.59982      0.78637     26.20718         0.008280      0.051029      0.036121
      1.56398      8.45349     26.26166         0.056791     -0.066845     -0.018888
      4.54058      8.45349     26.26166        -0.056791     -0.066845     -0.018888
      1.34012     13.30221     27.45081        -0.023321     -0.010883     -0.047976
      4.76444     13.30221     27.45081         0.023321     -0.010883     -0.047976
      4.33483      5.79067     27.32119        -0.031869      0.011481     -0.059169
      1.76973      5.79067     27.32119         0.031869      0.011481     -0.059169
      6.10457     10.51946     27.50133        -0.000000      0.030071     -0.086404
      3.05228      2.91711     27.49120        -0.000000      0.036436     -0.064786
      6.10457      0.61284     28.72774         0.000000     -0.175431     -0.404568
      3.05228      3.32927     11.24764         0.000000     -0.043792     -0.025596
      6.10457     10.92738     11.32742        -0.000000      0.089370     -0.012056
      3.05228      4.45822     15.25101         0.000000     -0.017411     -0.229511
      6.10457     12.04242     15.25101         0.000000     -0.085536     -0.171422
      3.05228      0.87581     21.69257        -0.000000      0.086602      0.170457
      6.10457      8.46001     21.69257        -0.000000      0.021138      0.229774
      3.05228      1.99121     25.61529         0.000000     -0.089868      0.020971
      6.10457      9.58959     25.69764        -0.000000      0.048025      0.037883
      3.05228      0.71542     10.52463         0.000000     -0.012035      0.044480
      6.10457      8.33968     10.58725        -0.000000      0.024510      0.041050
      6.10457     14.65429     15.89692         0.000000     -0.055686     -0.045404
      3.05228      7.07009     15.89692        -0.000000      0.010856     -0.040265
      3.05228     13.43234     21.04666        -0.000000      0.054456      0.042442
      6.10457      5.84814     21.04666         0.000000     -0.011815      0.036477
      6.10457     12.20272     26.42259        -0.000000      0.033274     -0.036489
      3.05228      4.57781     26.35683         0.000000     -0.008115     -0.029283
      6.10457      5.70356     10.26192        -0.000000      0.014435      0.191060
      3.05228     13.20556      9.96176         0.000000     -0.064644     -0.065947
      6.10457      2.14072     16.50639        -0.000000      0.006086      0.035558
      3.05228      9.72492     16.50639        -0.000000      0.067480     -0.069057
      6.10457      3.19330     20.43720         0.000000     -0.067174      0.066299
      3.05228     10.77750     20.43720         0.000000     -0.006306     -0.036840
      6.10457     14.88376     26.98074        -0.000000      0.062682      0.086133
      3.05228      7.21520     26.68307         0.000000     -0.013983     -0.191319
      6.10457     12.74727      8.11198        -0.000000      0.012392      0.073388
      6.10457      2.14800      9.11266         0.000000     -0.107984      0.128605
      3.05228      9.50577      9.02613        -0.000000      0.064421      0.138612
      6.10457     14.51012     12.15874        -0.000000      0.009210     -0.030189
      3.05228      6.92339     12.16836        -0.000000      0.012715      0.015498
      6.10457      3.84380     13.29518         0.000000     -0.010746     -0.000815
      3.05228     11.48955     13.25034        -0.000000      0.019667     -0.003421
      3.05228      0.86108     14.42646         0.000000     -0.010386     -0.273310
      6.10457      8.44528     14.42646        -0.000000      0.085669     -0.107101
      3.05228     13.26079     17.38728         0.000000     -0.026270     -0.016639
      6.10457      5.67659     17.38728         0.000000     -0.006242     -0.002825
      3.05228      2.66701     18.47179         0.000000     -0.001698      0.023430
      6.10457     10.25121     18.47179        -0.000000      0.002120     -0.024561
      6.10457     14.82583     19.55630        -0.000000      0.025923      0.014329
      3.05228      7.24163     19.55630        -0.000000      0.006498      0.000512
      6.10457     12.05715     22.51712        -0.000000      0.009025      0.276931
      3.05228      4.47295     22.51712         0.000000     -0.086466      0.108707
      6.10457      1.42811     23.69209         0.000000     -0.019340      0.009085
      3.05228      9.07376     23.64934        -0.000000      0.013831      0.002805
      3.05228     13.57549     24.78327         0.000000     -0.007519      0.039456
      6.10457      5.99479     24.77151         0.000000     -0.011767     -0.001671
      3.05228     10.77686     27.83504        -0.000000      0.100057     -0.129121
      6.10457      3.41662     27.91691         0.000000     -0.070452     -0.132925
      3.05228      0.17309     28.83044         0.000000     -0.012503     -0.068374
 -----------------------------------------------------------------------------------
    total drift:                                0.075018      0.004113      0.003609
```

The slab's point 2:

```
       N       E                     dE             d eps       ncg     rms          rms(c)
DAV:   1    -0.129743659613E+04   -0.12974E+04   -0.40882E+03  8520   0.461E+02    0.749E+01
DAV:   2    -0.137370520158E+04   -0.76269E+02   -0.77263E+02  9825   0.137E+02    0.712E+00
DAV:   3    -0.138126449062E+04   -0.75593E+01   -0.75895E+01  9720   0.456E+01    0.118E+01
DAV:   4    -0.138230449878E+04   -0.10400E+01   -0.11452E+01  9825   0.182E+01    0.117E+01
DAV:   5    -0.138235780014E+04   -0.53301E-01   -0.20445E+00  9750   0.759E+00    0.908E+00
DAV:   6    -0.138228808027E+04    0.69720E-01   -0.66265E-01  9495   0.539E+00    0.318E+00
DAV:   7    -0.138233181982E+04   -0.43740E-01   -0.40227E-01  9705   0.288E+00    0.104E+00
DAV:   8    -0.138233652697E+04   -0.47071E-02   -0.69133E-02  9840   0.156E+00    0.694E-01
DAV:   9    -0.138233662241E+04   -0.95444E-04   -0.24110E-02  9780   0.982E-01    0.299E-01
DAV:  10    -0.138233654393E+04    0.78483E-04   -0.11955E-02  9810   0.948E-01    0.223E-01
DAV:  11    -0.138233622338E+04    0.32055E-03   -0.28297E-03  9765   0.435E-01    0.980E-02
DAV:  12    -0.138233614966E+04    0.73724E-04   -0.16020E-03  9570   0.279E-01    0.522E-02
DAV:  13    -0.138233620082E+04   -0.51159E-04   -0.61308E-04  8760   0.165E-01    0.441E-02
DAV:  14    -0.138233622834E+04   -0.27525E-04   -0.80103E-05  4485   0.214E-01
   1 F= -.13823362E+04 E0= -.13823362E+04  d E =-.410523E-44  mag=     0.0000

  FREE ENERGIE OF THE ION-ELECTRON SYSTEM (eV)
  ---------------------------------------------------
  free  energy   TOTEN  =     -1382.33622834 eV

  energy  without entropy=    -1382.33622834  energy(sigma->0) =    -1382.33622834
```

The slab's point 3, which is its lowest:

```
       N       E                     dE             d eps       ncg     rms          rms(c)
DAV:   1    -0.134609100189E+04   -0.13461E+04   -0.21069E+03  8940   0.376E+02    0.179E+01
DAV:   2    -0.137854849923E+04   -0.32457E+02   -0.33508E+02  9765   0.828E+01    0.533E+00
DAV:   3    -0.138185333901E+04   -0.33048E+01   -0.33431E+01  9765   0.320E+01    0.374E+00
DAV:   4    -0.138231942950E+04   -0.46609E+00   -0.49350E+00  9840   0.121E+01    0.362E+00
DAV:   5    -0.138235372475E+04   -0.34295E-01   -0.94065E-01  9450   0.574E+00    0.231E+00
DAV:   6    -0.138235207235E+04    0.16524E-02   -0.30426E-01  9645   0.341E+00    0.714E-01
DAV:   7    -0.138236766654E+04   -0.15594E-01   -0.16051E-01  9810   0.230E+00    0.442E-01
DAV:   8    -0.138236917766E+04   -0.15111E-02   -0.29653E-02  9840   0.910E-01    0.373E-01
DAV:   9    -0.138236744912E+04    0.17285E-02   -0.85851E-03  9750   0.709E-01    0.182E-01
DAV:  10    -0.138236671458E+04    0.73454E-03   -0.55326E-03  9840   0.763E-01    0.856E-02
DAV:  11    -0.138236638039E+04    0.33419E-03   -0.19552E-03  9750   0.273E-01    0.557E-02
DAV:  12    -0.138236612525E+04    0.25515E-03   -0.45592E-04  8385   0.204E-01    0.391E-02
DAV:  13    -0.138236603251E+04    0.92739E-04   -0.35956E-04  7410   0.172E-01    0.311E-02
DAV:  14    -0.138236602081E+04    0.11696E-04   -0.23674E-04  6375   0.425E-01
   1 F= -.13823660E+04 E0= -.13823660E+04  d E =-.322197E-58  mag=     0.0000

  FREE ENERGIE OF THE ION-ELECTRON SYSTEM (eV)
  ---------------------------------------------------
  free  energy   TOTEN  =     -1382.36602081 eV

  energy  without entropy=    -1382.36602081  energy(sigma->0) =    -1382.36602081

 POSITION                                       TOTAL-FORCE (eV/Angst)
 -----------------------------------------------------------------------------------
      3.05228     12.35520      8.42008        -0.000000      0.006056      0.023727
      3.05228      2.37755      9.57796        -0.000000      0.002516     -0.002217
      6.10457      9.97983      9.60081        -0.000000      0.005431     -0.005811
      1.70544     14.79039      9.66834        -0.014390      0.001750      0.003853
      4.39912     14.79039      9.66834         0.014390      0.001750      0.003853
      4.82192      7.11990      9.78082        -0.019074      0.002283     -0.011037
      1.28264      7.11990      9.78082         0.019074      0.002283     -0.011037
      1.48846      4.46172     10.79067        -0.005121      0.001616      0.003165
      4.61610      4.46172     10.79067         0.005121      0.001616      0.003165
      4.65311     12.10962     10.85113         0.003026     -0.009423      0.015243
      1.45146     12.10962     10.85113        -0.003026     -0.009423      0.015243
      4.35384      1.82967     11.75138         0.011350     -0.001626      0.020751
      1.75073      1.82967     11.75138        -0.011350     -0.001626      0.020751
      1.30664      9.42334     11.77625         0.018188     -0.006225      0.023803
      4.79792      9.42334     11.77625        -0.018188     -0.006225      0.023803
      3.05228     14.27622     11.88726         0.000000     -0.001540      0.036731
      6.10457      6.76690     12.07908         0.000000     -0.007956      0.037596
      3.05228      3.89321     13.30283         0.000000     -0.007528      0.015677
      6.10457     11.44656     13.35792        -0.000000      0.003035      0.017692
      6.10457      1.10897     14.71521        -0.000000      0.008375     -0.003181
      3.05228      8.69317     14.71521         0.000000     -0.005202     -0.010521
      1.29846     13.53456     14.85425         0.012664      0.018761      0.006659
      4.80610     13.53456     14.85425        -0.012664      0.018761      0.006659
      4.35075      5.95036     14.85425         0.008733     -0.043626      0.001726
      1.75382      5.95036     14.85425        -0.008733     -0.043626      0.001726
      4.55029      3.29032     15.87256        -0.015719     -0.008967      0.002776
      1.55428      3.29032     15.87256         0.015719     -0.008967      0.002776
      1.49800     10.87452     15.87256         0.022343      0.003950      0.038551
      4.60656     10.87452     15.87256        -0.022343      0.003950      0.038551
      1.31582      0.58289     16.93710         0.017109      0.005035     -0.001854
      4.78874      0.58289     16.93710        -0.017109      0.005035     -0.001854
      4.36811      8.16709     16.93710         0.015215     -0.009939      0.020182
      1.73646      8.16709     16.93710        -0.015215     -0.009939      0.020182
      6.10457     13.00690     17.03765        -0.000000      0.010269      0.019788
      3.05228      5.42270     17.03765         0.000000     -0.018257      0.012272
      6.10457      2.66701     18.47179         0.000000     -0.005163     -0.029032
      3.05228     10.25121     18.47179        -0.000000      0.004861      0.029447
      3.05228     15.07972     19.90594         0.000000     -0.008559     -0.019563
      6.10457      7.49552     19.90594        -0.000000      0.019662     -0.012329
      1.73646     12.33534     20.00648        -0.016102     -0.004562      0.001927
      4.36811     12.33534     20.00648         0.016102     -0.004562      0.001927
      4.78874      4.75114     20.00648        -0.014212      0.010051     -0.020160
      1.31582      4.75114     20.00648         0.014212      0.010051     -0.020160
      1.55428      2.04371     21.07102        -0.022516     -0.005848     -0.038454
      4.55029      2.04371     21.07102         0.022516     -0.005848     -0.038454
      4.60656      9.62791     21.07102         0.015653      0.006929     -0.002313
      1.49800      9.62791     21.07102        -0.015653      0.006929     -0.002313
      4.35075     14.55207     22.08934         0.012400     -0.016946     -0.006325
      1.75382     14.55207     22.08934        -0.012400     -0.016946     -0.006325
      1.29847      6.96787     22.08934         0.008370      0.044720     -0.001273
      4.80610      6.96787     22.08934        -0.008370      0.044720     -0.001273
      3.05228     11.80925     22.22837         0.000000     -0.009009      0.002977
      6.10457      4.22505     22.22837        -0.000000      0.004650      0.010329
      3.05228      1.47130     23.58525        -0.000000      0.001242     -0.014413
      6.10457      9.02443     23.64100        -0.000000      0.008230     -0.015239
      6.10457     13.81209     25.05524         0.000000     -0.000069     -0.034495
      3.05228      6.15064     24.86436        -0.000000      0.007389     -0.038692
      1.30162     11.08828     25.19144         0.010811      0.002817     -0.019037
      4.80294     11.08828     25.19144        -0.010811      0.002817     -0.019037
      4.35934      3.49515     25.16665         0.015349      0.003592     -0.022847
      1.74522      3.49515     25.16665        -0.015349      0.003592     -0.022847
      4.50341      0.81143     26.09319         0.004287      0.002028     -0.016617
      1.60115      0.81143     26.09319        -0.004287      0.002028     -0.016617
      1.56413      8.45662     26.15346         0.003750     -0.001210     -0.005598
      4.54043      8.45662     26.15346        -0.003750     -0.001210     -0.005598
      1.34677     13.29746     27.27309         0.017371     -0.002033     -0.002350
      4.75780     13.29746     27.27309        -0.017371     -0.002033     -0.002350
      4.33471      5.79738     27.16212         0.021216     -0.000913      0.013071
      1.76985      5.79738     27.16212        -0.021216     -0.000913      0.013071
      6.10457     10.54209     27.36506         0.000000     -0.005681      0.001621
      3.05228      2.93856     27.34312         0.000000     -0.005801      0.006221
      6.10457      0.56311     28.52357         0.000000     -0.005022     -0.022281
      3.05228      3.32959     11.33692        -0.000000      0.030805      0.019624
      6.10457     10.91685     11.42731        -0.000000      0.019738      0.024535
      3.05228      4.45822     15.25101         0.000000     -0.003194     -0.109223
      6.10457     12.04242     15.25101         0.000000     -0.077837      0.020436
      3.05228      0.87581     21.69257        -0.000000      0.078022     -0.022811
      6.10457      8.46001     21.69257        -0.000000      0.003732      0.109698
      3.05228      2.00226     25.51546         0.000000     -0.019256     -0.021955
      6.10457      9.58853     25.60690         0.000000     -0.026839     -0.021069
      3.05228      0.71314     10.67290        -0.000000      0.004210      0.014680
      6.10457      8.31884     10.73499        -0.000000      0.047286     -0.015933
      6.10457     14.65429     15.89692         0.000000     -0.040338     -0.007605
      3.05228      7.07009     15.89692        -0.000000      0.020146     -0.017656
      3.05228     13.43234     21.04666        -0.000000      0.039088      0.007511
      6.10457      5.84814     21.04666         0.000000     -0.021084      0.017770
      6.10457     12.20592     26.26927         0.000000     -0.006740     -0.015753
      3.05228      4.59794     26.20852         0.000000     -0.029361      0.013204
      6.10457      5.69213     10.40339         0.000000     -0.003382      0.013096
      3.05228     13.21340     10.13427         0.000000     -0.010128      0.005486
      6.10457      2.14072     16.50639         0.000000     -0.003928      0.061284
      3.05228      9.72492     16.50639        -0.000000      0.031810     -0.046669
      6.10457      3.19330     20.43720         0.000000     -0.031588      0.046887
      3.05228     10.77750     20.43720        -0.000000      0.003947     -0.060731
      6.10457     14.87464     26.80867        -0.000000      0.008432     -0.006257
      3.05228      7.22535     26.53991        -0.000000      0.001639     -0.013864
      6.10457     12.76624      8.27645         0.000000     -0.004316      0.014676
      6.10457      2.09079      9.29402        -0.000000      0.010200      0.014172
      3.05228      9.56460      9.27500        -0.000000      0.005514      0.012090
      6.10457     14.50558     12.23653         0.000000     -0.009516      0.014990
      3.05228      6.91343     12.24493         0.000000     -0.012954      0.014190
      6.10457      3.84164     13.35866        -0.000000      0.000642      0.014528
      3.05228     11.48890     13.32752         0.000000     -0.002298      0.016480
      3.05228      0.86108     14.42646         0.000000     -0.001259     -0.115865
      6.10457      8.44528     14.42646        -0.000000      0.109067      0.113718
      3.05228     13.26079     17.38728         0.000000     -0.020287     -0.008992
      6.10457      5.67659     17.38728        -0.000000      0.002801      0.000460
      3.05228      2.66701     18.47179        -0.000000      0.002526      0.026678
      6.10457     10.25121     18.47179         0.000000     -0.002202     -0.025880
      6.10457     14.82583     19.55630        -0.000000      0.020134      0.008845
      3.05228      7.24163     19.55630         0.000000     -0.003122     -0.000625
      6.10457     12.05715     22.51712        -0.000000      0.000287      0.115928
      3.05228      4.47295     22.51712         0.000000     -0.109699     -0.113990
      6.10457      1.42969     23.61634        -0.000000      0.002061     -0.018350
      3.05228      9.07611     23.58551        -0.000000      0.001059     -0.017325
      3.05228     13.58135     24.70618        -0.000000      0.011114     -0.012920
      6.10457      6.00466     24.69857        -0.000000      0.012679     -0.014712
      3.05228     10.82775     27.64910         0.000000     -0.008620     -0.015171
      6.10457      3.35473     27.67069         0.000000     -0.007687     -0.016402
      3.05228      0.15402     28.66712        -0.000000      0.002336     -0.015194
 -----------------------------------------------------------------------------------
    total drift:                                0.074890      0.012633     -0.015928

 magnetization (x)

# of ion       s       p       d       f       tot
--------------------------------------------------
    1       -0.000  -0.000   0.000   0.000  -0.000
    2        0.002   0.031   0.000   0.000   0.033
    3        0.002   0.030   0.000   0.000   0.032
    4        0.002   0.029   0.000   0.000   0.032
    5        0.002   0.029   0.000   0.000   0.032
    6        0.002   0.031   0.000   0.000   0.033
    7        0.002   0.031   0.000   0.000   0.033
    8       -0.000   0.000   0.000   0.000   0.000
    9       -0.000   0.000   0.000   0.000   0.000
   10       -0.000   0.000   0.000   0.000   0.000
   11       -0.000   0.000   0.000   0.000   0.000
   12        0.002   0.029   0.000   0.000   0.032
   13        0.002   0.029   0.000   0.000   0.032
   14        0.002   0.030   0.000   0.000   0.033
   15        0.002   0.030   0.000   0.000   0.033
   16        0.002   0.028   0.000   0.000   0.031
   17        0.002   0.028   0.000   0.000   0.031
   18        0.000  -0.000  -0.000   0.000  -0.000
   19       -0.000  -0.000  -0.000   0.000  -0.000
   20       -0.002  -0.029  -0.000   0.000  -0.032
   21       -0.002  -0.030  -0.000   0.000  -0.032
   22       -0.002  -0.030  -0.000   0.000  -0.033
   23       -0.002  -0.030  -0.000   0.000  -0.033
   24       -0.002  -0.030  -0.000   0.000  -0.033
   25       -0.002  -0.030  -0.000   0.000  -0.033
   26        0.000  -0.000  -0.000   0.000  -0.000
   27        0.000  -0.000  -0.000   0.000  -0.000
   28        0.000  -0.000  -0.000   0.000  -0.000
   29        0.000  -0.000  -0.000   0.000  -0.000
   30       -0.002  -0.030  -0.000   0.000  -0.032
   31       -0.002  -0.030  -0.000   0.000  -0.032
   32       -0.002  -0.030  -0.000   0.000  -0.032
   33       -0.002  -0.030  -0.000   0.000  -0.032
   34       -0.002  -0.030  -0.000   0.000  -0.033
   35       -0.002  -0.030  -0.000   0.000  -0.033
   36       -0.000  -0.000   0.000   0.000  -0.000
   37        0.000  -0.000  -0.000   0.000   0.000
   38        0.002   0.030   0.000   0.000   0.033
   39        0.002   0.030   0.000   0.000   0.033
   40        0.002   0.030   0.000   0.000   0.032
   41        0.002   0.030   0.000   0.000   0.032
   42        0.002   0.030   0.000   0.000   0.032
   43        0.002   0.030   0.000   0.000   0.032
   44       -0.000   0.000   0.000   0.000   0.000
   45       -0.000   0.000   0.000   0.000   0.000
   46       -0.000   0.000   0.000   0.000   0.000
   47       -0.000   0.000   0.000   0.000   0.000
   48        0.002   0.030   0.000   0.000   0.033
   49        0.002   0.030   0.000   0.000   0.033
   50        0.002   0.030   0.000   0.000   0.033
   51        0.002   0.030   0.000   0.000   0.033
   52        0.002   0.029   0.000   0.000   0.032
   53        0.002   0.030   0.000   0.000   0.032
   54        0.000   0.000   0.000   0.000   0.000
   55       -0.000   0.000   0.000   0.000   0.000
   56       -0.002  -0.028  -0.000   0.000  -0.031
   57       -0.002  -0.028  -0.000   0.000  -0.031
   58       -0.002  -0.029  -0.000   0.000  -0.032
   59       -0.002  -0.029  -0.000   0.000  -0.032
   60       -0.002  -0.030  -0.000   0.000  -0.033
   61       -0.002  -0.030  -0.000   0.000  -0.033
   62        0.000  -0.000  -0.000   0.000  -0.000
   63        0.000  -0.000  -0.000   0.000  -0.000
   64        0.000  -0.000  -0.000   0.000  -0.000
   65        0.000  -0.000  -0.000   0.000  -0.000
   66       -0.002  -0.029  -0.000   0.000  -0.032
   67       -0.002  -0.029  -0.000   0.000  -0.032
   68       -0.002  -0.031  -0.000   0.000  -0.033
   69       -0.002  -0.031  -0.000   0.000  -0.033
   70       -0.002  -0.031  -0.000   0.000  -0.033
   71       -0.002  -0.030  -0.000   0.000  -0.033
   72        0.000   0.000  -0.000   0.000   0.000
   73       -0.000  -0.000  -0.000   0.000  -0.000
   74       -0.000  -0.000  -0.000   0.000  -0.000
   75        0.000   0.000   0.000   0.000   0.000
   76        0.000   0.000   0.000   0.000   0.000
   77       -0.000  -0.000  -0.000   0.000  -0.000
   78       -0.000  -0.000  -0.000   0.000  -0.000
   79        0.000   0.000   0.000   0.000   0.000
   80        0.000   0.000   0.000   0.000   0.000
   81        0.004   0.004   1.789  -0.000   1.797
   82        0.004   0.004   1.787  -0.000   1.794
   83       -0.004  -0.004  -1.786   0.000  -1.794
   84       -0.004  -0.004  -1.786   0.000  -1.794
   85        0.004   0.004   1.786  -0.000   1.794
   86        0.004   0.004   1.786  -0.000   1.794
   87       -0.004  -0.004  -1.789   0.000  -1.797
   88       -0.004  -0.004  -1.787   0.000  -1.794
   89       -0.001  -0.001  -0.000   0.000  -0.001
   90       -0.000  -0.000  -0.000   0.000  -0.001
   91        0.000   0.000   0.000   0.000   0.001
   92        0.000   0.000   0.000   0.000   0.001
   93       -0.000  -0.000  -0.000   0.000  -0.001
   94       -0.000  -0.000  -0.000   0.000  -0.001
   95        0.000   0.000   0.000   0.000   0.001
   96        0.001   0.001   0.000   0.000   0.001
   97        0.001   0.001   0.001   0.000   0.003
   98       -0.000  -0.000  -0.000  -0.000  -0.001
   99       -0.000  -0.000  -0.000  -0.000  -0.001
  100       -0.000  -0.000  -0.000  -0.000  -0.000
  101       -0.000  -0.000  -0.000  -0.000  -0.000
  102       -0.000  -0.000  -0.000  -0.000  -0.000
  103       -0.000  -0.000  -0.000  -0.000  -0.000
  104        0.000   0.000   0.000   0.000   0.000
  105        0.000   0.000   0.000   0.000   0.000
  106        0.000   0.000   0.000   0.000   0.000
  107        0.000   0.000   0.000   0.000   0.000
  108        0.000  -0.000   0.000   0.000   0.000
  109       -0.000   0.000  -0.000  -0.000  -0.000
  110       -0.000  -0.000  -0.000  -0.000  -0.000
  111       -0.000  -0.000  -0.000  -0.000  -0.000
  112       -0.000  -0.000  -0.000  -0.000  -0.000
  113       -0.000  -0.000  -0.000  -0.000  -0.000
  114        0.000   0.000   0.000   0.000   0.000
  115        0.000   0.000   0.000   0.000   0.000
  116        0.000   0.000   0.000   0.000   0.000
  117        0.000   0.000   0.000   0.000   0.000
  118        0.000   0.000   0.000   0.000   0.001
  119        0.000   0.000   0.000   0.000   0.001
  120       -0.001  -0.001  -0.001  -0.000  -0.003
--------------------------------------------------
tot         -0.000   0.000   0.000   0.000   0.000
```

The whole job in r²SCAN+rVV10+U, with the crystal's run, took 117 minutes on a machine with 60 CPU cores. For each point the relaxation's driver returned the following. Its force is the largest on a free atom, after the crystal's are taken off.

| Point | Energy (eV) | Work added back (eV) | Largest force (eV/Å) | Surface energy (J/m²) | Expected further fall (J/m²) | Electronic cycles |
| --- | --- | --- | --- | --- | --- | --- |
| 1 | −1382.1080 | 0.0077 | 0.441 | 0.4537 | 0.0134 | 15 |
| 2 | −1382.3362 | 0.0002 | 0.066 | 0.4333 | 0.0044 | 14 |
| 3 | −1382.3660 | −0.0044 | 0.056 | 0.4303 | 0.0010 | 14 |

At the lowest point, γ = (E_slab + W − N e_crystal)/2A = (−1382.3660 + (−0.0044) − 120 × (−11.56120))/(2 × 92.60) = 0.02686 eV/Å², or 0.430 J/m². PET-OMat gave 0.357. The largest force on a held atom is 0.16 eV/Å. The relaxation ends here, since a further step is expected to gain under 0.004 J/m².

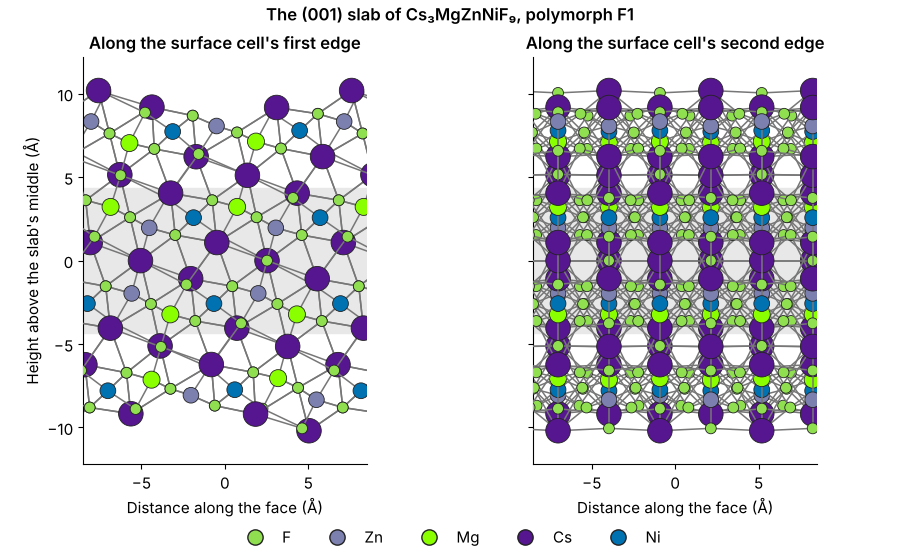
The (001) slab at its lowest point in DFT, seen edge on from two directions, with vacuum above and below. The grey band spans the atoms that were held where the crystal has them.

To test the thickness, the same cut is relaxed in PET-OMat with more repeats and a deeper skin of free atoms, in the cut's own symmetry. It returned:

| Atoms | Thickness (Å) | Energy (eV) | Crystal's energy per atom (eV) | γ (J/m²) |
| --- | --- | --- | --- | --- |
| 120 | 20.56 | −531.4671 | −4.463260 | 0.3568 |
| 180 | 30.85 | −799.3665 | −4.463260 | 0.3478 |

Once relaxed it has Cs and F outermost. The atom that moved most is F 72, by 0.42 Å. The atoms are numbered in the order of VASP's output. In the table x and y lie in the face and z is the height above the slab's middle, all in Å. The move is from the atom's place in the crystal, and a positive outward move is away from the middle. Neighbours are counted out to the bonds' cutoffs.

| Atom | x | y | z | Move | Outward | Neighbours in the crystal, as cut and relaxed |
| --- | --- | --- | --- | --- | --- | --- |
| F 1 | 3.052 | 12.355 | −10.052 | 0.423 | −0.230 | 6, 4, 4 |
| F 2 | 3.052 | 2.378 | −8.894 | 0.047 | +0.046 | 6, 4, 4 |
| F 3 | 0.000 | 9.980 | −8.871 | 0.035 | +0.023 | 6, 5, 5 |
| F 4 | 1.705 | 14.790 | −8.803 | 0.064 | +0.056 | 6, 5, 5 |
| F 5 | 4.399 | 14.790 | −8.803 | 0.064 | +0.056 | 6, 5, 5 |
| F 6 | 4.822 | 7.120 | −8.691 | 0.111 | −0.056 | 6, 4, 4 |
| F 7 | 1.283 | 7.120 | −8.691 | 0.111 | −0.056 | 6, 4, 4 |
| F 8 | 1.488 | 4.462 | −7.681 | 0.077 | −0.001 | 6, 5, 5 |
| F 9 | 4.616 | 4.462 | −7.681 | 0.077 | −0.001 | 6, 5, 5 |
| F 10 | 4.653 | 12.110 | −7.621 | 0.081 | −0.062 | 6, 6, 6 |
| F 11 | 1.451 | 12.110 | −7.621 | 0.081 | −0.062 | 6, 6, 6 |
| F 12 | 4.354 | 1.830 | −6.720 | 0.058 | +0.056 | 6, 6, 6 |
| F 13 | 1.751 | 1.830 | −6.720 | 0.058 | +0.056 | 6, 6, 6 |
| F 14 | 1.307 | 9.423 | −6.696 | 0.032 | +0.031 | 6, 6, 6 |
| F 15 | 4.798 | 9.423 | −6.696 | 0.032 | +0.031 | 6, 6, 6 |
| F 16 | 3.052 | 14.276 | −6.585 | 0.060 | +0.059 | 6, 6, 6 |
| F 17 | 0.000 | 6.767 | −6.393 | 0.156 | −0.133 | 6, 6, 6 |
| F 18 | 3.052 | 3.893 | −5.169 | 0.028 | +0.028 | 6, 6, 6 |
| F 19 | 0.000 | 11.447 | −5.114 | 0.043 | −0.027 | 6, 6, 6 |
| F 20 | 0.000 | 1.109 | −3.757 | held |  | 6, 6, 6 |
| F 21 | 3.052 | 8.693 | −3.757 | held |  | 6, 6, 6 |
| F 22 | 1.298 | 13.535 | −3.618 | held |  | 6, 6, 6 |
| F 23 | 4.806 | 13.535 | −3.618 | held |  | 6, 6, 6 |
| F 24 | 4.351 | 5.950 | −3.618 | held |  | 6, 6, 6 |
| F 25 | 1.754 | 5.950 | −3.618 | held |  | 6, 6, 6 |
| F 26 | 4.550 | 3.290 | −2.599 | held |  | 6, 6, 6 |
| F 27 | 1.554 | 3.290 | −2.599 | held |  | 6, 6, 6 |
| F 28 | 1.498 | 10.875 | −2.599 | held |  | 6, 6, 6 |
| F 29 | 4.607 | 10.875 | −2.599 | held |  | 6, 6, 6 |
| F 30 | 1.316 | 0.583 | −1.535 | held |  | 6, 6, 6 |
| F 31 | 4.789 | 0.583 | −1.535 | held |  | 6, 6, 6 |
| F 32 | 4.368 | 8.167 | −1.535 | held |  | 6, 6, 6 |
| F 33 | 1.736 | 8.167 | −1.535 | held |  | 6, 6, 6 |
| F 34 | 0.000 | 13.007 | −1.434 | held |  | 6, 6, 6 |
| F 35 | 3.052 | 5.423 | −1.434 | held |  | 6, 6, 6 |
| F 36 | 0.000 | 2.667 | 0.000 | held |  | 6, 6, 6 |
| F 37 | 3.052 | 10.251 | 0.000 | held |  | 6, 6, 6 |
| F 38 | 3.052 | 15.080 | 1.434 | held |  | 6, 6, 6 |
| F 39 | 0.000 | 7.496 | 1.434 | held |  | 6, 6, 6 |
| F 40 | 1.736 | 12.335 | 1.535 | held |  | 6, 6, 6 |
| F 41 | 4.368 | 12.335 | 1.535 | held |  | 6, 6, 6 |
| F 42 | 4.789 | 4.751 | 1.535 | held |  | 6, 6, 6 |
| F 43 | 1.316 | 4.751 | 1.535 | held |  | 6, 6, 6 |
| F 44 | 1.554 | 2.044 | 2.599 | held |  | 6, 6, 6 |
| F 45 | 4.550 | 2.044 | 2.599 | held |  | 6, 6, 6 |
| F 46 | 4.607 | 9.628 | 2.599 | held |  | 6, 6, 6 |
| F 47 | 1.498 | 9.628 | 2.599 | held |  | 6, 6, 6 |
| F 48 | 4.351 | 14.552 | 3.618 | held |  | 6, 6, 6 |
| F 49 | 1.754 | 14.552 | 3.618 | held |  | 6, 6, 6 |
| F 50 | 1.298 | 6.968 | 3.618 | held |  | 6, 6, 6 |
| F 51 | 4.806 | 6.968 | 3.618 | held |  | 6, 6, 6 |
| F 52 | 3.052 | 11.809 | 3.757 | held |  | 6, 6, 6 |
| F 53 | 0.000 | 4.225 | 3.757 | held |  | 6, 6, 6 |
| F 54 | 3.052 | 1.471 | 5.113 | 0.043 | −0.027 | 6, 6, 6 |
| F 55 | 0.000 | 9.024 | 5.169 | 0.028 | +0.028 | 6, 6, 6 |
| F 56 | 0.000 | 13.812 | 6.583 | 0.059 | +0.058 | 6, 6, 6 |
| F 57 | 3.052 | 6.151 | 6.393 | 0.157 | −0.133 | 6, 6, 6 |
| F 58 | 1.302 | 11.088 | 6.720 | 0.057 | +0.055 | 6, 6, 6 |
| F 59 | 4.803 | 11.088 | 6.720 | 0.057 | +0.055 | 6, 6, 6 |
| F 60 | 4.359 | 3.495 | 6.695 | 0.032 | +0.031 | 6, 6, 6 |
| F 61 | 1.745 | 3.495 | 6.695 | 0.032 | +0.031 | 6, 6, 6 |
| F 62 | 4.503 | 0.811 | 7.621 | 0.080 | −0.061 | 6, 6, 6 |
| F 63 | 1.601 | 0.811 | 7.621 | 0.080 | −0.061 | 6, 6, 6 |
| F 64 | 1.564 | 8.457 | 7.682 | 0.078 | −0.001 | 6, 5, 5 |
| F 65 | 4.540 | 8.457 | 7.682 | 0.078 | −0.001 | 6, 5, 5 |
| F 66 | 1.347 | 13.297 | 8.801 | 0.063 | +0.054 | 6, 5, 5 |
| F 67 | 4.758 | 13.297 | 8.801 | 0.063 | +0.054 | 6, 5, 5 |
| F 68 | 4.335 | 5.797 | 8.690 | 0.111 | −0.057 | 6, 4, 4 |
| F 69 | 1.770 | 5.797 | 8.690 | 0.111 | −0.057 | 6, 4, 4 |
| F 70 | 0.000 | 10.542 | 8.893 | 0.046 | +0.046 | 6, 4, 4 |
| F 71 | 3.052 | 2.939 | 8.871 | 0.035 | +0.024 | 6, 5, 5 |
| F 72 | 0.000 | 0.563 | 10.052 | 0.423 | −0.230 | 6, 4, 4 |
| Mg 73 | 3.052 | 3.330 | −7.135 | 0.074 | +0.074 | 6, 6, 6 |
| Mg 74 | 0.000 | 10.917 | −7.044 | 0.017 | −0.017 | 6, 6, 6 |
| Mg 75 | 3.052 | 4.458 | −3.221 | held |  | 6, 6, 6 |
| Mg 76 | 0.000 | 12.042 | −3.221 | held |  | 6, 6, 6 |
| Mg 77 | 3.052 | 0.876 | 3.221 | held |  | 6, 6, 6 |
| Mg 78 | 0.000 | 8.460 | 3.221 | held |  | 6, 6, 6 |
| Mg 79 | 3.052 | 2.002 | 7.044 | 0.018 | −0.017 | 6, 6, 6 |
| Mg 80 | 0.000 | 9.589 | 7.135 | 0.074 | +0.074 | 6, 6, 6 |
| Ni 81 | 3.052 | 0.713 | −7.799 | 0.092 | +0.092 | 6, 6, 6 |
| Ni 82 | 0.000 | 8.319 | −7.737 | 0.032 | +0.030 | 6, 6, 6 |
| Ni 83 | 0.000 | 14.654 | −2.575 | held |  | 6, 6, 6 |
| Ni 84 | 3.052 | 7.070 | −2.575 | held |  | 6, 6, 6 |
| Ni 85 | 3.052 | 13.432 | 2.575 | held |  | 6, 6, 6 |
| Ni 86 | 0.000 | 5.848 | 2.575 | held |  | 6, 6, 6 |
| Ni 87 | 0.000 | 12.206 | 7.797 | 0.091 | +0.091 | 6, 6, 6 |
| Ni 88 | 3.052 | 4.598 | 7.737 | 0.033 | +0.030 | 6, 6, 6 |
| Zn 89 | 0.000 | 5.692 | −8.068 | 0.251 | −0.248 | 6, 5, 5 |
| Zn 90 | 3.052 | 13.213 | −8.338 | 0.031 | +0.021 | 6, 6, 6 |
| Zn 91 | 0.000 | 2.141 | −1.965 | held |  | 6, 6, 6 |
| Zn 92 | 3.052 | 9.725 | −1.965 | held |  | 6, 6, 6 |
| Zn 93 | 0.000 | 3.193 | 1.965 | held |  | 6, 6, 6 |
| Zn 94 | 3.052 | 10.777 | 1.965 | held |  | 6, 6, 6 |
| Zn 95 | 0.000 | 14.875 | 8.337 | 0.032 | +0.020 | 6, 6, 6 |
| Zn 96 | 3.052 | 7.225 | 8.068 | 0.252 | −0.248 | 6, 5, 5 |
| Cs 97 | 0.000 | 12.766 | −10.195 | 0.103 | −0.086 | 12, 7, 7 |
| Cs 98 | 0.000 | 2.091 | −9.178 | 0.032 | −0.020 | 12, 8, 8 |
| Cs 99 | 3.052 | 9.565 | −9.197 | 0.136 | 0.000 | 12, 9, 9 |
| Cs 100 | 0.000 | 14.506 | −6.235 | 0.010 | −0.001 | 12, 12, 12 |
| Cs 101 | 3.052 | 6.913 | −6.227 | 0.021 | −0.010 | 12, 12, 12 |
| Cs 102 | 0.000 | 3.842 | −5.113 | 0.061 | −0.028 | 12, 12, 12 |
| Cs 103 | 3.052 | 11.489 | −5.144 | 0.009 | +0.003 | 12, 12, 12 |
| Cs 104 | 3.052 | 0.861 | −4.045 | held |  | 12, 12, 12 |
| Cs 105 | 0.000 | 8.445 | −4.045 | held |  | 12, 12, 12 |
| Cs 106 | 3.052 | 13.261 | −1.085 | held |  | 12, 12, 12 |
| Cs 107 | 0.000 | 5.677 | −1.085 | held |  | 12, 12, 12 |
| Cs 108 | 3.052 | 2.667 | 0.000 | held |  | 12, 12, 12 |
| Cs 109 | 0.000 | 10.251 | 0.000 | held |  | 12, 12, 12 |
| Cs 110 | 0.000 | 14.826 | 1.085 | held |  | 12, 12, 12 |
| Cs 111 | 3.052 | 7.242 | 1.085 | held |  | 12, 12, 12 |
| Cs 112 | 0.000 | 12.057 | 4.045 | held |  | 12, 12, 12 |
| Cs 113 | 3.052 | 4.473 | 4.045 | held |  | 12, 12, 12 |
| Cs 114 | 0.000 | 1.430 | 5.145 | 0.009 | +0.004 | 12, 12, 12 |
| Cs 115 | 3.052 | 9.076 | 5.114 | 0.061 | −0.027 | 12, 12, 12 |
| Cs 116 | 3.052 | 13.581 | 6.234 | 0.011 | −0.002 | 12, 12, 12 |
| Cs 117 | 0.000 | 6.005 | 6.227 | 0.020 | −0.010 | 12, 12, 12 |
| Cs 118 | 3.052 | 10.828 | 9.177 | 0.032 | −0.020 | 12, 8, 8 |
| Cs 119 | 0.000 | 3.355 | 9.199 | 0.137 | +0.002 | 12, 9, 9 |
| Cs 120 | 3.052 | 0.154 | 10.195 | 0.102 | −0.086 | 12, 7, 7 |

These are the cut slab's bonds that have an atom within 2 Å of the outermost ones, with the same pairs of atoms after relaxing.

| Bond | Count | Mean and range as cut (Å) | Relaxed (Å) |
| --- | --- | --- | --- |
| Cs–F | 56 | 3.104 (3.05 to 3.23) | 3.082 (2.92 to 3.39) |
| Mg–F | 4 | 2.030 (2.03) | 2.027 (2.00 to 2.05) |
| Ni–F | 12 | 2.004 (2.00) | 2.001 (1.99 to 2.01) |
| Zn–F | 16 | 2.063 (2.03 to 2.08) | 2.050 (1.92 to 2.13) |

The surface stress f is the face's pull on the crystal along it. VASP printed these stresses for the slab's lowest point and then for the crystal, where a negative one is tension. x and y are those of the coordinates above, in which the surface cell's edges are (6.105, 0.000) and (0.000, 15.168) Å.

```
  Direction    XX          YY          ZZ          XY          YZ          ZX
  in kB      -4.82262    -2.10839    -1.44902     0.00000    -0.30747     0.00000

  Direction    XX          YY          ZZ          XY          YZ          ZX
  in kB      -3.19200    -3.55385    -3.35070     0.00000     0.03865     0.00000
```

With the slab's cell of 3420.8 Å³, and the 1904.1 Å³ that its atoms fill in the crystal, f = −0.01 (σ_slab V_slab − σ_crystal V_crystal)/2A in N/m. So f_xx = −0.01 × (−4.823 × 3420.8 − (−3.192) × 1904.1)/(2 × 92.60) = 0.56 N/m, and likewise f_yy = 0.02 and f_xy = 0.00. Its principal values are 0.02 and 0.56 N/m. A positive value means that the face would shrink, and each is the mean of the slab's two sides.

At point 2, one step from the lowest, the slab's stress was:

```
  Direction    XX          YY          ZZ          XY          YZ          ZX
  in kB      -5.75453    -3.04154    -4.31686     0.00000    -0.29171     0.00000
```

That step changes a principal value by at most 0.17 N/m.

The error bar of this face's principal stresses, in N/m, is 0.172 for the last step. It leaves out the mesh, the thickness and the held atoms.

By Tersoff and Hamann's rule, an STM's current follows the density of the states between the Fermi level and the bias, at the tip. The tip is set to follow the density that those states have on average 2.5 Å above the outermost atom, or 8 times their largest near 5 Å if that is more. From VASP's partial densities the program returned:

| States | Window on the slab's zero (eV) | Levels in it | Density followed (e/Å³) | Lowest and highest tip (Å) | Corrugation (Å) |
| --- | --- | --- | --- | --- | --- |
| filled | −2.52 to −2.01 | 76 | 5.21e−05 | −1.00 and 1.92 | at least 2.92 |
| empty | 2.99 to 3.50 | 32 | 9.73e−04 | 0.41 and 2.82 | at least 2.41 |

The tip is kept between −2.0 and 5 Å. An image that rests on few levels depends on the k-mesh. Narrow numerical spikes, at 3 grid points, were replaced by the median around them. A crystal with a gap would have to be doped, or be a thin film on a conductor, to be imaged.

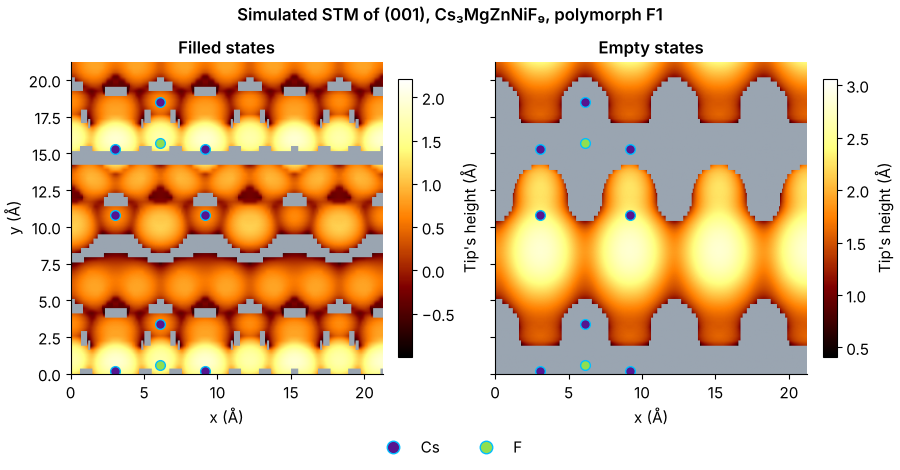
The (001) slab's upper side in a simulated constant-current STM, from its filled and empty states within 0.5 eV of the gap. Heights are from the outermost atom, and the atoms within 1.2 Å of that are marked in the left half. In the grey areas the tip came within 1.5 Å of an atom, or within 0.15 Å of its lowest allowed height, before it reached that current, and gaps of under about 1 Å between such areas are grey too.

#### The (1 1 −1) face

The slab has 60 atoms in 2 repeats of the crystal, and as cut is 9.2 Å thick between its outermost atoms, with 16.4 Å of vacuum. Its surface cell is 8.175 by 11.887 Å at 72.3°, with an area of 92.58 Å², and its k-mesh is 2×2×1. The cut breaks 24 Cs–F bonds, 1 Zn–F bond and 1 Mg–F bond in each surface cell. For speed the projectors are applied in real space, here and in the crystal's run. Its two sides differ, so a dipole correction is applied, and the energy is the mean of the two. The 28 atoms nearest the middle are held.

The crystal itself is calculated first, in a cell with the same surface vectors and a 2×2×3 mesh, so that errors of the mesh cancel. VASP printed:

```
  FREE ENERGIE OF THE ION-ELECTRON SYSTEM (eV)
  ---------------------------------------------------
  free  energy   TOTEN  =      -346.83792669 eV

  energy  without entropy=     -346.83792669  energy(sigma->0) =     -346.83792669

 POSITION                                       TOTAL-FORCE (eV/Angst)
 -----------------------------------------------------------------------------------
      5.87726      4.05326      2.01885        -0.000851     -0.002908      0.001029
      7.03579      1.18655      2.01014        -0.000000     -0.000000     -0.000000
      4.75869      5.21793      4.54242        -0.000811     -0.002950      0.000938
      2.36550      5.64880      3.04590        -0.004953      0.012642      0.009647
      1.03044      8.85592      3.05615         0.004564     -0.017836      0.010255
      3.33507      4.63926      0.85847         0.006164      0.001066     -0.015436
      1.28511      2.39454      0.96521         0.011047     -0.018352     -0.012096
      8.48117      4.84115      0.96414        -0.004564      0.017836     -0.010255
      6.17654      9.05781      3.16181        -0.006164     -0.001066      0.015436
      3.63435      9.64382      2.00144         0.000851      0.002908     -0.001029
      4.75580      6.84854      2.01014        -0.000000     -0.000000      0.000000
      2.47377     10.85224      4.61981         0.000811      0.002950     -0.000938
      8.22650     11.30253      3.05508        -0.011047      0.018352      0.012096
      7.14611      8.04828      0.97438         0.004953     -0.012642     -0.009647
      3.33979      3.24413      3.04600         0.006824     -0.017641      0.011166
      9.20903     10.27950      0.83841         0.004968      0.001677     -0.024035
      6.17182     10.45294      0.97429        -0.006824      0.017641     -0.011166
      0.30258      3.41757      3.18187        -0.004968     -0.001677      0.024035
      4.23453      5.01723      2.62427         0.019219      0.010536      0.003656
      5.27708      8.67985      1.39601        -0.019219     -0.010536     -0.003656
      7.70009      9.67494      2.01075         0.011798     -0.004295      0.007212
      1.81152      4.02213      2.00953        -0.011798      0.004295     -0.007212
      7.52402      3.05341      1.36496        -0.011459     -0.019610      0.003971
      1.98759     10.64366      2.65532         0.011459      0.019610     -0.003971
      3.61623      8.03509      4.58111        -0.000000     -0.000000     -0.000000
      5.26778     11.99667      3.48482        -0.009432     -0.003158     -0.002723
      4.24383      1.70040      0.53547         0.009432      0.003158      0.002723
      7.57156      6.32866      3.49814        -0.011041     -0.005536     -0.002339
     10.11541      7.36841      0.52214         0.011041      0.005536      0.002339
      5.89621      2.37310      4.58111        -0.000000     -0.000000      0.000000
 -----------------------------------------------------------------------------------
    total drift:                               -0.000911     -0.000997     -0.000467
```

Its 30 atoms have −346.8379 eV, or −11.56126 eV each, and its largest force is 0.025 eV/Å. Those leftover forces are taken off the slab's, and the work that they do is added back to its energy, so that only the face moves the atoms.

The slab's point 1:

```
       N       E                     dE             d eps       ncg     rms          rms(c)
DAV:   1    -0.688357456152E+03   -0.68836E+03   -0.12619E+01  8505   0.236E+01    0.429E+00
DAV:   2    -0.688396433491E+03   -0.38977E-01   -0.13924E+00 10065   0.115E+01    0.481E+00
DAV:   3    -0.688384246349E+03    0.12187E-01   -0.98223E-02  9705   0.194E+00    0.494E+00
DAV:   4    -0.688348634033E+03    0.35612E-01   -0.23377E-02  9780   0.202E+00    0.376E+00
DAV:   5    -0.688300595795E+03    0.48038E-01   -0.64767E-01  9165   0.513E+00    0.374E+00
DAV:   6    -0.688304207024E+03   -0.36112E-02   -0.13863E-01  9945   0.307E+00    0.255E+00
DAV:   7    -0.688291246184E+03    0.12961E-01   -0.34422E-02  9720   0.123E+00    0.131E+00
DAV:   8    -0.688289705139E+03    0.15410E-02   -0.26216E-02  9810   0.144E+00    0.533E-01
DAV:   9    -0.688289554403E+03    0.15074E-03   -0.57628E-03  9645   0.879E-01    0.576E-01
DAV:  10    -0.688289570063E+03   -0.15660E-04   -0.10255E-03  9630   0.397E-01    0.187E-01
DAV:  11    -0.688289707014E+03   -0.13695E-03   -0.70303E-04  9255   0.163E-01    0.677E-02
DAV:  12    -0.688289676015E+03    0.30999E-04   -0.13758E-04  7050   0.114E-01    0.571E-02
DAV:  13    -0.688289786138E+03   -0.11012E-03   -0.12183E-04  5955   0.110E-01    0.511E-02
DAV:  14    -0.688289827823E+03   -0.41686E-04   -0.29687E-05  4530   0.567E-02    0.482E-02
DAV:  15    -0.688289942745E+03   -0.11492E-03   -0.58379E-05  4320   0.105E-01    0.914E-03
DAV:  16    -0.688290078878E+03   -0.13613E-03   -0.14183E-04  5895   0.734E-02    0.132E-02
DAV:  17    -0.688290127887E+03   -0.49010E-04   -0.23915E-05  4335   0.591E-02    0.148E-02
DAV:  18    -0.688290239061E+03   -0.11117E-03   -0.37235E-05  4350   0.841E-02    0.140E-02
DAV:  19    -0.688290285483E+03   -0.46423E-04   -0.17091E-05  4320   0.627E-02    0.614E-03
DAV:  20    -0.688290327570E+03   -0.42087E-04   -0.74167E-05  5310   0.513E-02    0.638E-03
DAV:  21    -0.688290345880E+03   -0.18310E-04   -0.13266E-05  4365   0.511E-02    0.499E-03
DAV:  22    -0.688290352825E+03   -0.69453E-05   -0.11141E-05  4125   0.452E-02
   1 F= -.68829035E+03 E0= -.68829035E+03  d E =-.153154E-88  mag=    -0.0000

  FREE ENERGIE OF THE ION-ELECTRON SYSTEM (eV)
  ---------------------------------------------------
  free  energy   TOTEN  =      -688.29035283 eV

  energy  without entropy=     -688.29035283  energy(sigma->0) =     -688.29035283

 dipolmoment           0.000000      0.000000     -0.340523 electrons x Angstroem

 POSITION                                       TOTAL-FORCE (eV/Angst)
 -----------------------------------------------------------------------------------
      9.17917     10.26142      8.45667        -0.029705     -0.013971      0.072969
      3.28710      4.62947      8.47439        -0.021584     -0.021615      0.065253
      8.41725      4.78728      8.59520         0.015588     -0.026147      0.063031
      1.19447      2.38907      8.60287        -0.002388      0.033854      0.058275
      6.11619     10.40288      8.61059         0.024534     -0.019334      0.074116
      7.07646      8.03836      8.61190         0.011617      0.036696      0.074545
      3.57903      9.55555      9.55245         0.040695      0.005784      0.072225
      4.67377      6.87197      9.57403         0.021712      0.033879      0.070972
      6.91417      1.21692      9.54414         0.046090      0.051737      0.056683
      5.82765      3.97359      9.56528         0.069081     -0.027724      0.057293
      2.36550      5.64880     10.71376        -0.057038     -0.087097     -0.265043
      3.33979      3.24413     10.71386        -0.100771      0.027495     -0.279855
      8.22650     11.30253     10.72294        -0.027839     -0.093794     -0.260302
      9.20580      8.85592     10.72401        -0.075512      0.039845     -0.252561
      6.17654      9.05781     10.82967         0.140169      0.062162      0.372355
      8.47794      3.41757     10.84973         0.138850      0.054407      0.331698
      4.75869      5.21793     12.21028         0.021999      0.005872     -0.286269
     10.64913     10.85224     12.28767         0.012771      0.006740     -0.325421
      3.31448      1.32862     13.64822        -0.030095     -0.010215      0.167026
      9.23128      7.01236     13.66828        -0.028206     -0.012054      0.146688
      6.20202      7.21425     13.77394        -0.001664      0.054360      0.057773
      7.18132      4.76764     13.77501         0.042846     -0.039509      0.048591
      8.45264      1.50207     13.78409         0.002868      0.048650      0.054251
      4.86696     10.42137     13.78419         0.030794     -0.034522      0.059245
      5.91516      0.69294     14.81124         0.075076     -0.150280     -0.007211
      4.75664      3.55965     14.81995        -0.046655      0.166486     -0.024319
     10.65202      9.22163     14.81995        -0.048293      0.134460     -0.012687
      3.59811      6.42635     14.82865         0.060770     -0.125755     -0.020623
      8.25439      8.03337     15.87499         0.007698      0.001906     -0.036287
      9.23938      5.60527     15.87288         0.009829     -0.000795     -0.030713
      2.31695      2.36040     15.89013         0.015360     -0.000871     -0.028060
      6.92154     11.21086     15.89048         0.010687      0.008605     -0.026285
      0.25995      0.09509     15.99128        -0.006986      0.001662     -0.064991
      6.17659      5.78449     16.01509        -0.004604     -0.001507     -0.072623
      2.71332      7.69000     17.26592        -0.128058     -0.056362     -0.385822
      5.03068      2.01270     17.31588        -0.156578     -0.064233     -0.382333
      5.28811      8.68138      9.17594         0.035982      0.012527      0.109316
      4.23420      5.01864     10.20047         0.005137      0.011044     -0.017568
     11.17329     11.05294     14.20582        -0.102556     -0.034780     -0.036955
     10.13418      7.39365     15.48491         0.080391      0.034265      0.080516
      1.80594      4.01960      9.62479        -0.045869      0.005951      0.019121
      7.69818      9.67324      9.62355        -0.020592     -0.011656      0.027817
      7.70774      6.39523     14.81934         0.064051      0.055892      0.409454
      1.80554      0.72406     14.82056         0.071701      0.012309      0.409366
      7.52800      3.05673      9.13109         0.028267      0.016677      0.218104
     10.16632     10.64358     10.23080        -0.028431     -0.007103     -0.013525
      5.24487      5.42651     14.17477        -0.063842     -0.062753     -0.038516
      4.26175      1.68838     15.52427         0.109503      0.055824      0.063894
      9.94766      7.30277      8.04405        -0.028233     -0.008621      0.165808
      4.08655      1.63442      8.06171        -0.033820     -0.015209      0.175137
      1.65238      0.67270     11.15268        -0.041518     -0.016996     -0.090458
      7.57156      6.32866     11.16600        -0.029619     -0.015878     -0.081365
      3.61623      8.03508     12.24898        -0.112683     -0.037925      0.000712
      5.89621      2.37310     12.24898        -0.104031     -0.049623     -0.002846
      7.83626      9.74151     13.33195         0.078262      0.033158     -0.060914
      1.96468      4.07350     13.34528         0.078564      0.028065     -0.075485
      7.56064      3.05159     16.29802         0.002126      0.002663     -0.093642
      5.28804      8.69992     16.33379         0.002971     -0.002755     -0.094472
      9.43502     10.36936     17.38985         0.007988     -0.001444     -0.102788
      3.53439      4.71961     17.36382         0.013195      0.007553     -0.112299
 -----------------------------------------------------------------------------------
    total drift:                               -0.016819      0.015132      0.014526
```

The slab's point 2, which is its lowest:

```
       N       E                     dE             d eps       ncg     rms          rms(c)
DAV:   1    -0.678658361381E+03   -0.67866E+03   -0.50430E+02  6510   0.134E+02    0.251E+01
DAV:   2    -0.688038944381E+03   -0.93806E+01   -0.91400E+01  9945   0.643E+01    0.263E+00
DAV:   3    -0.688355409900E+03   -0.31647E+00   -0.36210E+00  9255   0.116E+01    0.371E+00
DAV:   4    -0.688402447184E+03   -0.47037E-01   -0.72609E-01  9945   0.492E+00    0.377E+00
DAV:   5    -0.688385752822E+03    0.16694E-01   -0.69796E-02  9660   0.161E+00    0.288E+00
DAV:   6    -0.688369065582E+03    0.16687E-01   -0.81012E-02  9150   0.219E+00    0.717E-01
DAV:   7    -0.688372791358E+03   -0.37258E-02   -0.25947E-02  9840   0.594E-01    0.544E-01
DAV:   8    -0.688373058914E+03   -0.26756E-03   -0.22076E-03 10005   0.333E-01    0.501E-01
DAV:   9    -0.688373468437E+03   -0.40952E-03   -0.10919E-03  9120   0.310E-01    0.199E-01
DAV:  10    -0.688373528856E+03   -0.60419E-04   -0.31445E-04  8895   0.148E-01    0.127E-01
DAV:  11    -0.688373585004E+03   -0.56148E-04   -0.12590E-04  6570   0.104E-01    0.623E-02
DAV:  12    -0.688373631569E+03   -0.46565E-04   -0.12392E-04  6765   0.798E-02    0.307E-02
DAV:  13    -0.688373665364E+03   -0.33795E-04   -0.23063E-05  4545   0.652E-02    0.162E-02
DAV:  14    -0.688373745410E+03   -0.80046E-04   -0.61017E-05  5115   0.119E-01    0.168E-02
DAV:  15    -0.688373816060E+03   -0.70650E-04   -0.14915E-04  6765   0.726E-02    0.238E-02
DAV:  16    -0.688373844886E+03   -0.28825E-04   -0.19958E-05  4260   0.471E-02    0.202E-02
DAV:  17    -0.688373980020E+03   -0.13513E-03   -0.11132E-05  3780   0.665E-02    0.106E-02
DAV:  18    -0.688374060465E+03   -0.80444E-04   -0.37423E-05  4800   0.444E-02    0.688E-03
DAV:  19    -0.688374066843E+03   -0.63781E-05   -0.12941E-05  4320   0.504E-02
   1 F= -.68837407E+03 E0= -.68837407E+03  d E =-.174895E-84  mag=    -0.0000

  FREE ENERGIE OF THE ION-ELECTRON SYSTEM (eV)
  ---------------------------------------------------
  free  energy   TOTEN  =      -688.37406684 eV

  energy  without entropy=     -688.37406684  energy(sigma->0) =     -688.37406684

 dipolmoment           0.000000      0.000000     -0.357566 electrons x Angstroem

 POSITION                                       TOTAL-FORCE (eV/Angst)
 -----------------------------------------------------------------------------------
      9.18371     10.26357      8.48720         0.011238      0.006964     -0.020696
      3.29447      4.62906      8.49965         0.009310      0.001137     -0.013811
      8.41227      4.78932      8.62685        -0.002261      0.013841     -0.004643
      1.18921      2.39482      8.62765         0.011957     -0.016667     -0.010621
      6.11483     10.40203      8.63851        -0.005896      0.014570     -0.012252
      7.07727      8.03832      8.64100         0.003119     -0.008607     -0.010550
      3.59614      9.56150      9.60865        -0.000587      0.005192     -0.002941
      4.68403      6.87843      9.62322         0.000974     -0.002883     -0.005717
      6.94002      1.22140      9.60747        -0.002592     -0.002187     -0.000167
      5.84050      3.97847      9.62276        -0.001750     -0.003035     -0.005648
      2.36550      5.64880     10.71376        -0.068166     -0.047582     -0.176382
      3.33979      3.24413     10.71386        -0.093813      0.000113     -0.190213
      8.22650     11.30253     10.72294        -0.056399     -0.048835     -0.158348
      9.20580      8.85592     10.72401        -0.069500     -0.011487     -0.153566
      6.17654      9.05781     10.82967         0.192320      0.081987      0.627909
      8.47794      3.41757     10.84973         0.215592      0.088789      0.620387
      4.75869      5.21793     12.21028         0.012636      0.004037     -0.238422
     10.64913     10.85224     12.28767         0.006721      0.004677     -0.269384
      3.31448      1.32862     13.64822        -0.013781     -0.004037      0.033069
      9.23128      7.01236     13.66828        -0.022249     -0.010536      0.006671
      6.20202      7.21425     13.77394        -0.006681      0.064673      0.007963
      7.18132      4.76764     13.77501         0.046554     -0.051007     -0.002606
      8.45264      1.50207     13.78409        -0.008938      0.055587      0.001969
      4.86696     10.42137     13.78419         0.025400     -0.043914      0.009296
      5.91516      0.69294     14.81124         0.157778     -0.215134     -0.129488
      4.75664      3.55965     14.81995        -0.033847      0.256786     -0.141963
     10.65202      9.22163     14.81995        -0.047982      0.195488     -0.126749
      3.59811      6.42635     14.82865         0.098686     -0.165208     -0.136116
      8.24893      8.03633     15.85039        -0.008958      0.009999      0.006026
      9.23717      5.59872     15.84936         0.001661     -0.018547      0.007340
      2.30745      2.36399     15.86518        -0.020270      0.016924      0.006674
      6.91716     11.20039     15.86558        -0.003735     -0.020740      0.005648
      0.25657      0.09512     15.97794        -0.009031     -0.001142      0.012385
      6.17424      5.78269     15.99862        -0.009566     -0.004809      0.016748
      2.69497      7.68060     17.18800        -0.009197     -0.003948     -0.008992
      4.99942      1.99809     17.23756        -0.012917     -0.004144     -0.025614
      5.29001      8.68143      9.19775        -0.005266     -0.003338      0.010226
      4.23684      5.02102     10.21722         0.017976      0.008874      0.010639
     11.17329     11.05294     14.20582        -0.104130     -0.035582     -0.080568
     10.12863      7.39096     15.45151         0.026590      0.015700      0.016401
      1.80405      4.02171      9.63604        -0.003533     -0.005033     -0.012555
      7.69561      9.67309      9.63865         0.016719     -0.006905      0.010174
      7.70774      6.39523     14.81934         0.006687      0.028724      0.327835
      1.80554      0.72406     14.82056        -0.015175     -0.021504      0.357572
      7.52527      3.05930      9.16697         0.004177     -0.016489      0.042506
     10.16890     10.64254     10.24895         0.010834      0.018517     -0.010944
      5.24487      5.42651     14.17477        -0.074657     -0.066872     -0.086291
      4.25523      1.68448     15.48189         0.031978      0.019823      0.031385
      9.94167      7.30031      8.15598         0.010982      0.006805      0.003206
      4.07435      1.63093      8.18006         0.010757      0.004859     -0.000659
      1.65238      0.67270     11.15268        -0.077179     -0.029998     -0.044603
      7.57156      6.32866     11.16600        -0.062511     -0.022181     -0.025065
      3.61623      8.03508     12.24898        -0.103014     -0.035834      0.052629
      5.89621      2.37310     12.24898        -0.099194     -0.045592      0.053404
      7.83626      9.74151     13.33195         0.073012      0.028305     -0.074722
      1.96468      4.07350     13.34528         0.072130      0.028297     -0.086875
      7.55080      3.04640     16.24874        -0.005631     -0.001731     -0.005542
      5.28116      8.69733     16.27987        -0.012508     -0.004367     -0.002083
      9.42627     10.36296     17.33541        -0.003534      0.000498     -0.001221
      3.52954      4.71801     17.30586        -0.001340     -0.001289     -0.002047
 -----------------------------------------------------------------------------------
    total drift:                                0.002783     -0.018057      0.069312

 magnetization (x)

# of ion       s       p       d       f       tot
--------------------------------------------------
    1       -0.002  -0.032  -0.000   0.000  -0.035
    2        0.002   0.032   0.000   0.000   0.035
    3        0.002   0.031   0.000   0.000   0.034
    4        0.002   0.031   0.000   0.000   0.034
    5       -0.002  -0.032  -0.000   0.000  -0.034
    6       -0.002  -0.032  -0.000   0.000  -0.034
    7        0.000  -0.000  -0.000   0.000  -0.000
    8       -0.000  -0.000  -0.000   0.000  -0.000
    9        0.000  -0.000  -0.000   0.000  -0.000
   10       -0.000   0.000   0.000   0.000   0.000
   11        0.002   0.030   0.000   0.000   0.032
   12        0.002   0.030   0.000   0.000   0.033
   13       -0.002  -0.029  -0.000   0.000  -0.032
   14       -0.002  -0.029  -0.000   0.000  -0.032
   15       -0.002  -0.027  -0.000   0.000  -0.030
   16        0.002   0.027   0.000   0.000   0.029
   17       -0.000   0.000   0.000   0.000   0.000
   18        0.000  -0.000  -0.000   0.000  -0.000
   19       -0.002  -0.030  -0.000   0.000  -0.033
   20        0.002   0.031   0.000   0.000   0.033
   21        0.002   0.029   0.000   0.000   0.032
   22        0.002   0.029   0.000   0.000   0.032
   23       -0.002  -0.030  -0.000   0.000  -0.032
   24       -0.002  -0.029  -0.000   0.000  -0.032
   25        0.000  -0.000  -0.000   0.000  -0.000
   26        0.000   0.000   0.000   0.000   0.000
   27       -0.000  -0.000  -0.000   0.000  -0.000
   28       -0.000   0.000   0.000   0.000   0.000
   29        0.002   0.029   0.000   0.000   0.032
   30        0.002   0.029   0.000   0.000   0.032
   31       -0.002  -0.029  -0.000   0.000  -0.032
   32       -0.002  -0.029  -0.000   0.000  -0.031
   33       -0.002  -0.028  -0.000   0.000  -0.031
   34        0.002   0.028   0.000   0.000   0.031
   35       -0.000   0.000   0.000   0.000   0.000
   36        0.000   0.000   0.000   0.000   0.000
   37        0.000   0.000   0.000   0.000   0.001
   38       -0.000  -0.000  -0.000   0.000  -0.000
   39        0.000   0.000   0.000   0.000   0.000
   40       -0.000  -0.000  -0.000   0.000  -0.000
   41        0.004   0.004   1.786  -0.000   1.794
   42       -0.004  -0.004  -1.786   0.000  -1.794
   43        0.004   0.004   1.789  -0.000   1.797
   44       -0.004  -0.004  -1.789   0.000  -1.797
   45       -0.001  -0.001  -0.000   0.000  -0.001
   46        0.000   0.000   0.000   0.000   0.001
   47       -0.000  -0.000  -0.000   0.000  -0.001
   48        0.000   0.000   0.000   0.000   0.001
   49        0.000   0.000   0.000   0.000   0.000
   50        0.000   0.000   0.000   0.000   0.000
   51        0.000   0.000   0.000   0.000   0.000
   52       -0.000  -0.000  -0.000  -0.000  -0.000
   53        0.000   0.000   0.000   0.000   0.000
   54       -0.000  -0.000  -0.000  -0.000  -0.000
   55        0.000   0.000   0.000   0.000   0.000
   56       -0.000  -0.000  -0.000  -0.000  -0.000
   57        0.000  -0.000  -0.000  -0.000  -0.000
   58       -0.000  -0.000  -0.000  -0.000  -0.000
   59       -0.000  -0.000  -0.000  -0.000  -0.001
   60        0.000   0.000   0.000   0.000   0.001
--------------------------------------------------
tot         -0.000   0.000   0.000   0.000   0.000
```

The whole job in r²SCAN+rVV10+U, with the crystal's run, took 94 minutes on a machine with 60 CPU cores. For each point the relaxation's driver returned the following. Its force is the largest on a free atom, after the crystal's are taken off.

| Point | Energy (eV) | Work added back (eV) | Largest force (eV/Å) | Surface energy (J/m²) | Expected further fall (J/m²) | Electronic cycles |
| --- | --- | --- | --- | --- | --- | --- |
| 1 | −688.2904 | −0.0010 | 0.418 | 0.4659 | 0.0076 | 22 |
| 2 | −688.3741 | −0.0039 | 0.042 | 0.4584 | 0.0000 | 19 |

At the lowest point, γ = (E_slab + W − N e_crystal)/2A = (−688.3741 + (−0.0039) − 60 × (−11.56126))/(2 × 92.58) = 0.02861 eV/Å², or 0.458 J/m². PET-OMat gave 0.402. The largest force on a held atom is 0.66 eV/Å. The relaxation ends here, since a further step is expected to gain under 0.004 J/m².

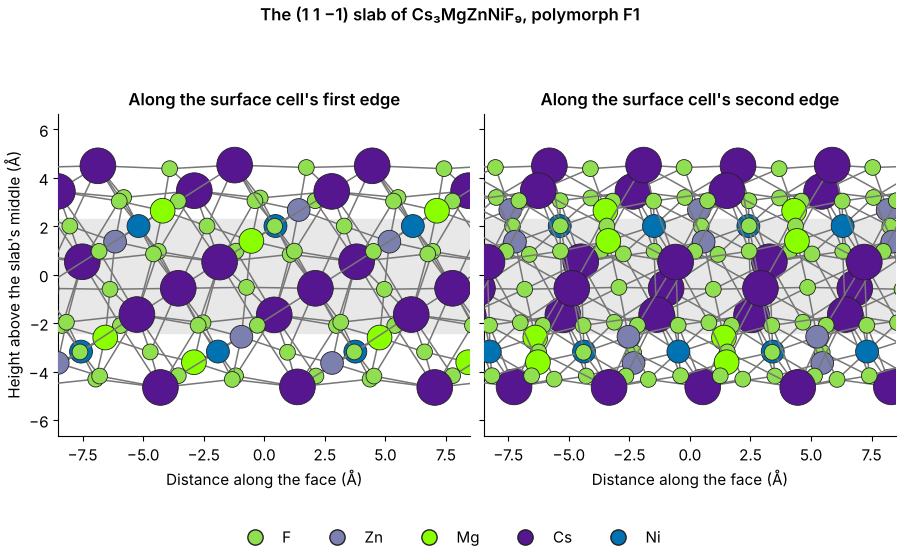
The (1 1 −1) slab at its lowest point in DFT, seen edge on from two directions, with vacuum above and below. The grey band spans the atoms that were held where the crystal has them.

To test the thickness, the same cut is relaxed in PET-OMat with more repeats and a deeper skin of free atoms, in the cut's own symmetry. It returned:

| Atoms | Thickness (Å) | Energy (eV) | Crystal's energy per atom (eV) | γ (J/m²) |
| --- | --- | --- | --- | --- |
| 60 | 9.24 | −263.1609 | −4.463429 | 0.4019 |
| 90 | 14.38 | −397.2871 | −4.463429 | 0.3826 |
| 120 | 19.52 | −531.2595 | −4.463429 | 0.3766 |

To test the mesh, the first point is run again on 3×3×1, with the crystal on 3×3×4. The crystal's energy and then the slab's:

```
  FREE ENERGIE OF THE ION-ELECTRON SYSTEM (eV)
  ---------------------------------------------------
  free  energy   TOTEN  =      -346.83859233 eV

  energy  without entropy=     -346.83859233  energy(sigma->0) =     -346.83859233

  FREE ENERGIE OF THE ION-ELECTRON SYSTEM (eV)
  ---------------------------------------------------
  free  energy   TOTEN  =      -688.28987876 eV

  energy  without entropy=     -688.28987876  energy(sigma->0) =     -688.28987876
```

With −0.0010 eV of work added back, they give 0.4661 J/m² against 0.4659, a change of +0.0002.

Once relaxed it has Cs and F outermost. The atom that moved most is F 36, by 0.33 Å. The atoms are numbered in the order of VASP's output. In the table x and y lie in the face and z is the height above the slab's middle, all in Å. The move is from the atom's place in the crystal, and a positive outward move is away from the middle. Neighbours are counted out to the bonds' cutoffs.

| Atom | x | y | z | Move | Outward | Neighbours in the crystal, as cut and relaxed |
| --- | --- | --- | --- | --- | --- | --- |
| F 1 | 9.184 | 10.264 | −4.323 | 0.035 | +0.019 | 6, 4, 4 |
| F 2 | 3.294 | 4.629 | −4.310 | 0.050 | +0.027 | 6, 4, 4 |
| F 3 | 8.412 | 4.789 | −4.183 | 0.086 | +0.005 | 6, 4, 4 |
| F 4 | 1.189 | 2.395 | −4.182 | 0.096 | +0.005 | 6, 4, 4 |
| F 5 | 6.115 | 10.402 | −4.171 | 0.077 | +0.004 | 6, 4, 4 |
| F 6 | 7.077 | 8.038 | −4.169 | 0.070 | +0.001 | 6, 4, 4 |
| F 7 | 3.596 | 9.562 | −3.201 | 0.109 | +0.061 | 6, 5, 5 |
| F 8 | 4.684 | 6.878 | −3.187 | 0.095 | +0.055 | 6, 5, 5 |
| F 9 | 6.940 | 1.221 | −3.202 | 0.124 | +0.071 | 6, 5, 5 |
| F 10 | 5.840 | 3.978 | −3.187 | 0.105 | +0.064 | 6, 5, 5 |
| F 11 | 2.365 | 5.649 | −2.096 | held |  | 6, 6, 6 |
| F 12 | 3.340 | 3.244 | −2.096 | held |  | 6, 6, 6 |
| F 13 | 8.226 | 11.303 | −2.087 | held |  | 6, 6, 6 |
| F 14 | 9.206 | 8.856 | −2.086 | held |  | 6, 6, 6 |
| F 15 | 6.177 | 9.058 | −1.980 | held |  | 6, 6, 6 |
| F 16 | 8.478 | 3.418 | −1.960 | held |  | 6, 6, 6 |
| F 17 | 4.759 | 5.218 | −0.600 | held |  | 6, 6, 6 |
| F 18 | 10.649 | 10.852 | −0.522 | held |  | 6, 6, 6 |
| F 19 | 3.314 | 1.329 | 0.838 | held |  | 6, 6, 6 |
| F 20 | 9.231 | 7.012 | 0.858 | held |  | 6, 6, 6 |
| F 21 | 6.202 | 7.214 | 0.964 | held |  | 6, 6, 6 |
| F 22 | 7.181 | 4.768 | 0.965 | held |  | 6, 6, 6 |
| F 23 | 8.453 | 1.502 | 0.974 | held |  | 6, 6, 6 |
| F 24 | 4.867 | 10.421 | 0.974 | held |  | 6, 6, 6 |
| F 25 | 5.915 | 0.693 | 2.001 | held |  | 6, 6, 6 |
| F 26 | 4.757 | 3.560 | 2.010 | held |  | 6, 6, 6 |
| F 27 | 10.652 | 9.222 | 2.010 | held |  | 6, 6, 6 |
| F 28 | 3.598 | 6.426 | 2.019 | held |  | 6, 6, 6 |
| F 29 | 8.249 | 8.036 | 3.041 | 0.020 | −0.005 | 6, 5, 5 |
| F 30 | 9.237 | 5.599 | 3.040 | 0.020 | −0.006 | 6, 5, 5 |
| F 31 | 2.307 | 2.364 | 3.055 | 0.027 | 0.000 | 6, 5, 5 |
| F 32 | 6.917 | 11.200 | 3.056 | 0.030 | 0.000 | 6, 5, 5 |
| F 33 | 0.257 | 0.095 | 3.168 | 0.029 | +0.006 | 6, 5, 5 |
| F 34 | 6.174 | 5.783 | 3.189 | 0.027 | +0.007 | 6, 5, 5 |
| F 35 | 2.695 | 7.681 | 4.378 | 0.285 | −0.164 | 6, 4, 4 |
| F 36 | 4.999 | 1.998 | 4.428 | 0.326 | −0.192 | 6, 4, 4 |
| Mg 37 | 5.290 | 8.681 | −3.612 | 0.135 | −0.134 | 6, 5, 5 |
| Mg 38 | 4.237 | 5.021 | −2.593 | 0.075 | +0.075 | 6, 6, 6 |
| Mg 39 | 11.173 | 11.053 | 1.396 | held |  | 6, 6, 6 |
| Mg 40 | 10.129 | 7.391 | 2.642 | 0.018 | +0.017 | 6, 6, 6 |
| Ni 41 | 1.804 | 4.022 | −3.174 | 0.042 | +0.041 | 6, 6, 6 |
| Ni 42 | 7.696 | 9.673 | −3.171 | 0.040 | +0.040 | 6, 6, 6 |
| Ni 43 | 7.708 | 6.395 | 2.010 | held |  | 6, 6, 6 |
| Ni 44 | 1.806 | 0.724 | 2.011 | held |  | 6, 6, 6 |
| Zn 45 | 7.525 | 3.059 | −3.643 | 0.134 | −0.134 | 6, 5, 5 |
| Zn 46 | 10.169 | 10.643 | −2.561 | 0.074 | +0.074 | 6, 6, 6 |
| Zn 47 | 5.245 | 5.427 | 1.365 | held |  | 6, 6, 6 |
| Zn 48 | 4.255 | 1.684 | 2.672 | 0.023 | +0.017 | 6, 6, 6 |
| Cs 49 | 9.942 | 7.300 | −4.654 | 0.190 | +0.034 | 12, 8, 8 |
| Cs 50 | 4.074 | 1.631 | −4.630 | 0.185 | +0.023 | 12, 8, 8 |
| Cs 51 | 1.652 | 0.673 | −1.657 | held |  | 12, 12, 12 |
| Cs 52 | 7.572 | 6.329 | −1.644 | held |  | 12, 12, 12 |
| Cs 53 | 3.616 | 8.035 | −0.561 | held |  | 12, 12, 12 |
| Cs 54 | 5.896 | 2.373 | −0.561 | held |  | 12, 12, 12 |
| Cs 55 | 7.836 | 9.742 | 0.522 | held |  | 12, 12, 12 |
| Cs 56 | 1.965 | 4.074 | 0.535 | held |  | 12, 12, 12 |
| Cs 57 | 7.551 | 3.046 | 3.439 | 0.046 | −0.046 | 12, 9, 9 |
| Cs 58 | 5.281 | 8.697 | 3.470 | 0.031 | −0.028 | 12, 9, 9 |
| Cs 59 | 9.426 | 10.363 | 4.526 | 0.112 | −0.056 | 12, 7, 7 |
| Cs 60 | 3.530 | 4.718 | 4.496 | 0.125 | −0.085 | 12, 7, 7 |

These are the cut slab's bonds that have an atom within 2 Å of the outermost ones, with the same pairs of atoms after relaxing.

| Bond | Count | Mean and range as cut (Å) | Relaxed (Å) |
| --- | --- | --- | --- |
| Cs–F | 64 | 3.105 (3.04 to 3.23) | 3.093 (2.92 to 3.33) |
| Mg–F | 15 | 2.011 (2.00 to 2.03) | 1.987 (1.89 to 2.04) |
| Ni–F | 18 | 2.006 (2.00 to 2.01) | 2.015 (1.97 to 2.03) |
| Zn–F | 15 | 2.059 (2.03 to 2.08) | 2.032 (1.93 to 2.10) |

No surface stress is taken from this slab, since a held atom is under more than 0.5 eV/Å or has lost a neighbour.

By Tersoff and Hamann's rule, an STM's current follows the density of the states between the Fermi level and the bias, at the tip. The tip is set to follow the density that those states have on average 2.5 Å above the outermost atom, or 8 times their largest near 5 Å if that is more. From VASP's partial densities the program returned:

| States | Window on the slab's zero (eV) | Levels in it | Density followed (e/Å³) | Lowest and highest tip (Å) | Corrugation (Å) |
| --- | --- | --- | --- | --- | --- |
| filled | −3.68 to −3.17 | 84 | 3.80e−05 | −0.44 and 2.59 | at least 3.03 |

The tip is kept between −2.0 and 5 Å. An image that rests on few levels depends on the k-mesh. A crystal with a gap would have to be doped, or be a thin film on a conductor, to be imaged.

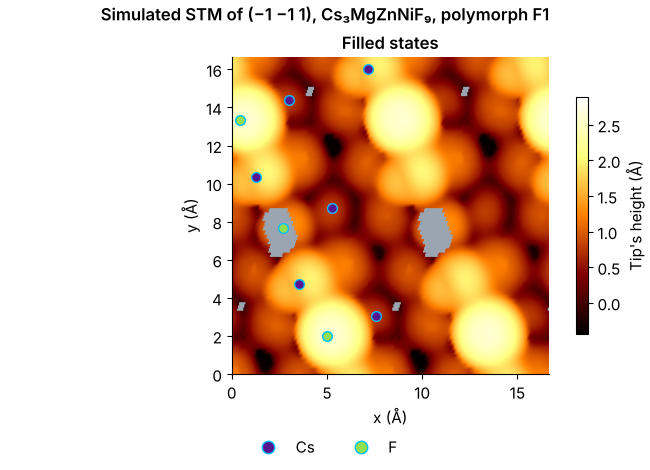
The (1 1 −1) slab's upper side, which is (−1 −1 1), in a simulated constant-current STM, from its filled states within 0.5 eV of the gap. Heights are from the outermost atom, and the atoms within 1.2 Å of that are marked in the left half. In the grey areas the tip came within 1.5 Å of an atom, or within 0.15 Å of its lowest allowed height, before it reached that current, and gaps of under about 1 Å between such areas are grey too.

#### The (111) face

The slab has 60 atoms in 2 repeats of the crystal, and as cut is 9.5 Å thick between its outermost atoms, with 16.4 Å of vacuum. Its surface cell is 8.175 by 12.208 Å at 90.0°, with an area of 99.80 Å², and its k-mesh is 2×1×1. The cut breaks 2 Zn–F bonds, 28 Cs–F bonds and 2 Mg–F bonds in each surface cell. For speed the projectors are applied in real space, here and in the crystal's run. Its two sides differ, so a dipole correction is applied, and the energy is the mean of the two. The 16 atoms nearest the middle are held.

The crystal itself is calculated first, in a cell with the same surface vectors and a 2×1×3 mesh, so that errors of the mesh cancel. VASP printed:

```
  FREE ENERGIE OF THE ION-ELECTRON SYSTEM (eV)
  ---------------------------------------------------
  free  energy   TOTEN  =      -346.82458377 eV

  energy  without entropy=     -346.82458377  energy(sigma->0) =     -346.82458377

 POSITION                                       TOTAL-FORCE (eV/Angst)
 -----------------------------------------------------------------------------------
      5.87726      0.01084      0.67980        -0.000099     -0.003756     -0.003411
      4.75497      7.62814      3.02990        -0.000000     -0.000000     -0.000000
      4.75869     -1.48751      3.02071        -0.000659     -0.004506     -0.002239
      2.36550      0.00535      2.57731        -0.002943     -0.002058      0.013859
      3.30959      4.77777      0.51482         0.004662     -0.017033     -0.008675
      3.33507      1.30411      0.54822         0.006732      0.010901     -0.006388
     -0.99570      9.15931      3.48450         0.009634     -0.000530     -0.021493
      0.30581      1.32388      0.77523        -0.004662      0.017033      0.008675
      0.28033      4.79755      0.74183        -0.006732     -0.010901      0.006388
      5.91350      6.09082      0.61025         0.000099      0.003756      0.003411
      4.75580      1.52434      3.02990        -0.000000     -0.000000     -0.000000
      4.75291      4.53619      3.03909         0.000659      0.004506      0.002239
      2.33029      6.09697      2.57530        -0.009634      0.000530      0.021493
     -1.02925      3.04333      3.48249         0.002943      0.002058     -0.013859
      3.33812     10.91717      0.55163         0.007649     -0.019130     -0.008589
      3.31282      7.41309      0.51909         0.005394      0.020659     -0.009956
      0.27561      7.39209      0.73842        -0.007649      0.019130      0.008589
      0.30092     10.89617      0.77096        -0.005394     -0.020659      0.009956
      4.23453      0.02023      1.81808         0.021083      0.001069      0.010758
      5.27708      3.02845      4.24172        -0.021083     -0.001069     -0.010758
      1.80387      6.09974      0.64148         0.012713     -0.003812      0.003635
      1.81152      0.00191      0.64856        -0.012713      0.003812     -0.003635
      5.24321      9.17757      4.25494        -0.009524     -0.005719     -0.008212
      4.26674      6.07872      1.80487         0.009524      0.005719      0.008212
      5.89538      3.05083      0.64502        -0.000000     -0.000000     -0.000000
     -0.62843      6.10897      3.39161        -0.007481      0.000082     -0.003522
      1.96301      9.14731      2.66819         0.007481     -0.000082      0.003522
     -0.60380     -0.00930      3.39372        -0.008635     -0.001888     -0.005334
      1.94005      3.05798      2.66608         0.008635      0.001888      0.005334
      5.89455      9.15463      0.64502        -0.000000     -0.000000     -0.000000
 -----------------------------------------------------------------------------------
    total drift:                               -0.002791      0.001922      0.000058
```

Its 30 atoms have −346.8246 eV, or −11.56082 eV each, and its largest force is 0.024 eV/Å. Those leftover forces are taken off the slab's, and the work that they do is added back to its energy, so that only the face moves the atoms.

The slab's point 1:

```
       N       E                     dE             d eps       ncg     rms          rms(c)
DAV:   1    -0.686355063089E+03   -0.68636E+03   -0.12688E+01  4320   0.232E+01    0.430E+00
DAV:   2    -0.686378427328E+03   -0.23364E-01   -0.13321E+00  5040   0.116E+01    0.474E+00
DAV:   3    -0.686365990769E+03    0.12437E-01   -0.10055E-01  4950   0.195E+00    0.495E+00
DAV:   4    -0.686360445990E+03    0.55448E-02   -0.11828E-02  5025   0.168E+00    0.457E+00
DAV:   5    -0.686274856496E+03    0.85589E-01   -0.56608E-01  4560   0.689E+00    0.655E+00
DAV:   6    -0.686289050876E+03   -0.14194E-01   -0.24151E-01  4980   0.838E+00    0.432E+00
DAV:   7    -0.686276666849E+03    0.12384E-01   -0.51332E-02  4740   0.209E+00    0.202E+00
DAV:   8    -0.686274064089E+03    0.26028E-02   -0.63131E-02  4875   0.192E+00    0.306E-01
DAV:   9    -0.686273299198E+03    0.76489E-03   -0.14665E-02  4845   0.968E-01    0.667E-01
DAV:  10    -0.686273720040E+03   -0.42084E-03   -0.24812E-03  4905   0.341E-01    0.570E-01
DAV:  11    -0.686273570380E+03    0.14966E-03   -0.20043E-03  4620   0.343E-01    0.307E-02
DAV:  12    -0.686273655191E+03   -0.84811E-04   -0.39167E-04  4200   0.104E-01    0.312E-02
DAV:  13    -0.686273662186E+03   -0.69947E-05   -0.15812E-05  1980   0.931E-02
   1 F= -.68627366E+03 E0= -.68627366E+03  d E =-.299113E-11  mag=     0.0000

  FREE ENERGIE OF THE ION-ELECTRON SYSTEM (eV)
  ---------------------------------------------------
  free  energy   TOTEN  =      -686.27366219 eV

  energy  without entropy=     -686.27366219  energy(sigma->0) =     -686.27366219

 dipolmoment           0.000000      0.000000      0.005655 electrons x Angstroem

 POSITION                                       TOTAL-FORCE (eV/Angst)
 -----------------------------------------------------------------------------------
      4.59319      7.63767      8.19981         0.209908      0.312709      0.380000
      4.66053      1.51307      8.25920         0.158159      0.210033      0.319086
      7.03930      3.07212      8.58808         0.035675     -0.042493      0.107985
      7.08267      9.17024      8.57805         0.028725     -0.050399      0.110343
      1.04269      1.75218     10.40120        -0.050580     -0.000375      0.038837
      1.01774      4.42043     10.42953        -0.027890     -0.005332     -0.002137
      1.02550     10.50472     10.46804        -0.034357     -0.018351      0.001972
      1.06682      7.87899     10.45172        -0.054349     -0.001359      0.026717
      3.67104      3.04453     10.59947        -0.013573     -0.023461      0.051796
      3.62927      9.16558     10.66960         0.002131     -0.038606      0.032327
      6.09911      4.32520     10.52141         0.011957     -0.016470      0.048168
      6.29371      1.66654     10.69870        -0.019572      0.040736     -0.001223
      6.31009      7.74370     10.69680        -0.030511      0.017928      0.012974
      6.09845     10.42954     10.52535         0.014071     -0.046858      0.015466
      0.05114      3.04399     12.50516         0.029898      0.068791     -0.311848
      0.08469      9.15998     12.50717        -0.043118      0.042836     -0.282358
      2.47788      7.66712     12.95056         0.004517     -0.048915      0.026526
      2.47582      4.57517     12.95975        -0.013314     -0.029443      0.012427
      2.47499     10.67897     12.95975        -0.011741     -0.034370      0.030279
      2.47377      1.48321     12.96895         0.020120     -0.014851     -0.061818
      4.86530     12.19796     13.41234         0.050710      0.045723      0.287533
      4.90051      6.10634     13.41435        -0.028744      0.080830      0.301363
      6.82373     10.80251     15.22685         0.023975      0.010527     -0.013914
      7.02497      1.28181     15.39419        -0.010337     -0.048729     -0.014328
      7.03372      7.36898     15.40982        -0.015306     -0.024038     -0.048513
      6.83068      4.71218     15.21155         0.028975      0.049608      0.015998
      1.31817     12.20441     15.24300         0.005681     -0.037062     -0.031659
      1.28464      6.10245     15.33340         0.012959     -0.026033     -0.056228
      3.91737      1.33215     15.44697         0.032591     -0.017275     -0.007334
      3.89147     10.91178     15.47217         0.044755     -0.000593     -0.026226
      3.90491      4.81654     15.51008         0.046327      0.009571     -0.041980
      3.94037      7.48222     15.49573         0.024117     -0.000742     -0.002992
      6.03165      0.01703     17.33802        -0.013577     -0.042217     -0.103644
      6.08952      6.10806     17.33337        -0.024219     -0.038469     -0.104249
      0.28060      4.52044     17.65786        -0.176518      0.261250     -0.361806
      0.35924     10.73008     17.73399        -0.189054      0.283088     -0.365754
      5.27413      2.79251      9.48949         0.010747     -0.188367     -0.049328
      1.95372      9.17486     11.74794        -0.111639      0.040339     -0.128257
      2.99627     12.18308     14.17157         0.105525      0.008558      0.096214
      7.85526      5.82149     16.43469        -0.018338     -0.182784      0.053137
      7.73584      3.08327     10.50233        -0.077667     -0.050232     -0.017428
      7.72904      9.17466     10.50579        -0.100880     -0.027146     -0.014660
      5.39691      0.01727     15.41106         0.093645     -0.044716     -0.013575
      5.39410      6.13435     15.41848         0.069687     -0.049476     -0.002796
      5.21741      8.91285      9.45011         0.032895     -0.236250     -0.003139
      1.98759      3.02574     11.73472        -0.116153     -0.008102     -0.115150
      2.96406      6.12459     14.18479         0.114119      0.010736      0.173162
      7.90512     11.98403     16.47116        -0.031967     -0.257185      0.000533
      7.49773      6.15274      8.38161        -0.008988      0.035921      0.132109
      7.45768      0.03031      8.36877        -0.025433      0.046614      0.119667
      3.51902      6.07956     10.46982         0.027355      0.029349      0.065971
      3.50515     12.16673     10.41913         0.026711      0.022837      0.057372
      7.83626      0.00500     12.59593         0.000822     -0.032177      0.034808
      7.85923      6.09433     12.59804         0.009234     -0.011809      0.030053
      5.26778      3.05600     13.32147        -0.012090     -0.032047     -0.004550
      5.29075      9.14533     13.32358         0.001853     -0.009003     -0.047155
      1.41653      9.13430     15.47450        -0.022454      0.028823     -0.053117
      1.45491      3.00764     15.47337        -0.019666      0.019065     -0.058022
      5.62005      9.21400     17.53133         0.015811      0.026478     -0.121894
      5.67979      3.08057     17.55702         0.008380      0.033381     -0.115740
 -----------------------------------------------------------------------------------
    total drift:                               -0.005975     -0.001187     -0.060102
```

The slab's point 2, which is its lowest:

```
       N       E                     dE             d eps       ncg     rms          rms(c)
DAV:   1    -0.648254858139E+03   -0.64825E+03   -0.27182E+03  4320   0.505E+02    0.401E+01
DAV:   2    -0.684217185706E+03   -0.35962E+02   -0.36028E+02  4860   0.110E+02    0.519E+00
DAV:   3    -0.686475158294E+03   -0.22580E+01   -0.22798E+01  5010   0.296E+01    0.725E+00
DAV:   4    -0.686528621464E+03   -0.53463E-01   -0.17439E+00  4980   0.906E+00    0.619E+00
DAV:   5    -0.686439955178E+03    0.88666E-01   -0.50812E-01  4695   0.510E+00    0.316E+00
DAV:   6    -0.686452424262E+03   -0.12469E-01   -0.14246E-01  5040   0.198E+00    0.229E+00
DAV:   7    -0.686452764951E+03   -0.34069E-03   -0.36126E-02  4905   0.185E+00    0.108E+00
DAV:   8    -0.686456447079E+03   -0.36821E-02   -0.23836E-02  4995   0.927E-01    0.273E-01
DAV:   9    -0.686456989110E+03   -0.54203E-03   -0.60940E-03  4965   0.688E-01    0.232E-01
DAV:  10    -0.686457172018E+03   -0.18291E-03   -0.15965E-03  4920   0.423E-01    0.106E-01
DAV:  11    -0.686457367172E+03   -0.19515E-03   -0.96440E-04  4425   0.262E-01    0.560E-02
DAV:  12    -0.686457697768E+03   -0.33060E-03   -0.55012E-04  3465   0.233E-01    0.394E-02
DAV:  13    -0.686458275538E+03   -0.57777E-03   -0.82007E-04  3255   0.280E-01    0.389E-02
DAV:  14    -0.686458863742E+03   -0.58820E-03   -0.77174E-04  4275   0.189E-01    0.383E-02
DAV:  15    -0.686459397611E+03   -0.53387E-03   -0.26784E-04  2685   0.138E-01    0.247E-02
DAV:  16    -0.686460071346E+03   -0.67373E-03   -0.62304E-04  3840   0.188E-01    0.189E-02
DAV:  17    -0.686460213735E+03   -0.14239E-03   -0.90469E-05  2910   0.600E-02    0.165E-02
DAV:  18    -0.686460428145E+03   -0.21441E-03   -0.21915E-05  2025   0.618E-02    0.108E-02
DAV:  19    -0.686460892201E+03   -0.46406E-03   -0.16882E-04  2790   0.971E-02    0.146E-02
DAV:  20    -0.686460903999E+03   -0.11798E-04   -0.16533E-05  2160   0.549E-02
   1 F= -.68646090E+03 E0= -.68646090E+03  d E =-.698658E-94  mag=     0.0000

  FREE ENERGIE OF THE ION-ELECTRON SYSTEM (eV)
  ---------------------------------------------------
  free  energy   TOTEN  =      -686.46090400 eV

  energy  without entropy=     -686.46090400  energy(sigma->0) =     -686.46090400

 dipolmoment           0.000000      0.000000      0.002270 electrons x Angstroem

 POSITION                                       TOTAL-FORCE (eV/Angst)
 -----------------------------------------------------------------------------------
      4.67589      7.64898      8.33107        -0.010841      0.018215      0.023623
      4.72152      1.49312      8.38395         0.009664      0.009944      0.002698
      7.05106      3.06182      8.65599         0.003350      0.003444     -0.019663
      7.10973      9.16141      8.65460         0.019296      0.003657     -0.034109
      1.03140      1.73624     10.43005         0.014162     -0.016267     -0.014190
      1.02499      4.40898     10.43684         0.012056      0.021010     -0.005134
      1.03262     10.49704     10.47726         0.012166      0.009953     -0.000482
      1.06103      7.86575     10.47733         0.023580     -0.016949     -0.006257
      3.67794      3.04476     10.64185        -0.002184      0.004951      0.007855
      3.63503      9.16560     10.72101        -0.002237     -0.004510      0.004538
      6.10820      4.32910     10.58541        -0.012240      0.015347      0.009753
      6.29101      1.67868     10.78272        -0.006114     -0.012114      0.003904
      6.31222      7.75078     10.79466        -0.007222     -0.021759      0.006302
      6.11393     10.43873     10.59588        -0.012743      0.006878      0.006291
      0.05114      3.04399     12.50516         0.063214      0.086121     -0.111798
      0.08469      9.15998     12.50717         0.014400      0.060886     -0.077785
      2.47788      7.66712     12.95056         0.005138     -0.042513      0.018561
      2.47582      4.57517     12.95975        -0.015009     -0.032352      0.012834
      2.47499     10.67897     12.95975        -0.019885     -0.033283      0.034380
      2.47377      1.48321     12.96895         0.033320     -0.024270     -0.059710
      4.86530     12.19796     13.41234        -0.005759      0.055577      0.067172
      4.90051      6.10634     13.41435        -0.071026      0.093581      0.095394
      6.81970     10.79683     15.12910         0.007103     -0.017288     -0.004664
      7.01547      1.27618     15.32066         0.009338      0.015595     -0.013491
      7.02053      7.38040     15.33496         0.009933      0.004219     -0.007303
      6.82977      4.72960     15.13180         0.009177     -0.015179     -0.008657
      1.31624     12.19712     15.19859        -0.000061      0.002892     -0.001982
      1.27430      6.10890     15.28100         0.002265     -0.004416     -0.009906
      3.91367      1.32095     15.43762        -0.011806      0.017843     -0.001006
      3.89700     10.89713     15.44749        -0.016827     -0.010316      0.000800
      3.91232      4.80607     15.48455        -0.014571     -0.019922      0.012932
      3.93253      7.47656     15.48608        -0.009023      0.015641      0.005514
      6.01836      0.00437     17.26300        -0.015741     -0.002859      0.029006
      6.07767      6.11325     17.26281        -0.002535     -0.002433      0.021342
      0.22300      4.52716     17.52336         0.006336      0.012854     -0.013885
      0.27685     10.70463     17.60170        -0.002343      0.019545     -0.021587
      5.29335      2.79520      9.56480        -0.015874     -0.008284      0.004968
      1.95372      9.17486     11.74794        -0.083431      0.034262     -0.037747
      2.99627     12.18308     14.17157         0.088888     -0.006522      0.017312
      7.83293      5.84105     16.35162         0.013167     -0.009096     -0.001681
      7.73633      3.07868     10.54061         0.017127     -0.004963      0.003761
      7.73426      9.17127     10.54997         0.001573      0.002772     -0.028548
      5.39513      0.00698     15.36536         0.000761     -0.001348      0.022927
      5.39092      6.13452     15.37727        -0.020765      0.004292      0.029444
      5.24868      8.92670      9.55164        -0.030728     -0.021712     -0.012137
      1.98759      3.02574     11.73472        -0.094963     -0.005792     -0.061143
      2.96406      6.12459     14.18479         0.078937      0.018653      0.097049
      7.87859     11.97272     16.37126         0.026208      0.009468      0.010548
      7.52128      6.17301      8.50581        -0.004504     -0.002650      0.009084
      7.47352      0.04650      8.48389        -0.006663     -0.004702      0.008117
      3.54615      6.08679     10.53554        -0.000038     -0.000539      0.006590
      3.52377     12.16914     10.48705         0.001728     -0.000817      0.003339
      7.83626      0.00500     12.59593         0.047610     -0.054517      0.010726
      7.85923      6.09433     12.59804         0.060403     -0.043732      0.022386
      5.26778      3.05600     13.32147        -0.051054     -0.048755      0.006966
      5.29075      9.14533     13.32358        -0.055469     -0.048672     -0.039503
      1.40177      9.13603     15.41071         0.000957     -0.002734     -0.004298
      1.43118      3.01112     15.40692        -0.000228     -0.001226     -0.005458
      5.60749      9.22337     17.41981         0.005830     -0.001342     -0.004211
      5.65350      3.09309     17.42925         0.004194     -0.003768     -0.009778
 -----------------------------------------------------------------------------------
    total drift:                               -0.004299     -0.004577     -0.045911

 magnetization (x)

# of ion       s       p       d       f       tot
--------------------------------------------------
    1        0.000   0.000   0.000   0.000   0.000
    2        0.000  -0.000  -0.000   0.000  -0.000
    3       -0.002  -0.030  -0.000   0.000  -0.033
    4        0.002   0.031   0.000   0.000   0.033
    5       -0.002  -0.032  -0.000   0.000  -0.035
    6       -0.002  -0.030  -0.000   0.000  -0.033
    7        0.002   0.030   0.000   0.000   0.033
    8        0.002   0.033   0.000   0.000   0.036
    9        0.000  -0.000  -0.000   0.000  -0.000
   10       -0.000   0.000   0.000   0.000   0.000
   11       -0.002  -0.027  -0.000   0.000  -0.030
   12       -0.002  -0.028  -0.000   0.000  -0.031
   13        0.002   0.028   0.000   0.000   0.030
   14        0.002   0.027   0.000   0.000   0.029
   15       -0.002  -0.030  -0.000   0.000  -0.032
   16        0.002   0.030   0.000   0.000   0.032
   17       -0.000   0.000   0.000   0.000   0.000
   18       -0.000  -0.000  -0.000   0.000  -0.000
   19       -0.000  -0.000   0.000   0.000  -0.000
   20        0.000  -0.000  -0.000   0.000  -0.000
   21       -0.002  -0.030  -0.000   0.000  -0.032
   22        0.002   0.030   0.000   0.000   0.032
   23       -0.002  -0.027  -0.000   0.000  -0.030
   24       -0.002  -0.027  -0.000   0.000  -0.029
   25        0.002   0.027   0.000   0.000   0.030
   26        0.002   0.028   0.000   0.000   0.031
   27        0.000  -0.000  -0.000   0.000  -0.000
   28       -0.000   0.000   0.000   0.000   0.000
   29       -0.002  -0.031  -0.000   0.000  -0.033
   30       -0.002  -0.033  -0.000   0.000  -0.035
   31        0.002   0.032   0.000   0.000   0.035
   32        0.002   0.030   0.000   0.000   0.032
   33       -0.002  -0.031  -0.000   0.000  -0.033
   34        0.002   0.030   0.000   0.000   0.033
   35        0.000   0.000   0.000   0.000   0.000
   36        0.000  -0.000  -0.000   0.000  -0.000
   37        0.000   0.000   0.000   0.000   0.001
   38       -0.000  -0.000  -0.000   0.000  -0.000
   39        0.000   0.000   0.000   0.000   0.000
   40       -0.000  -0.000  -0.000   0.000  -0.001
   41       -0.004  -0.004  -1.788  -0.000  -1.796
   42        0.004   0.004   1.787   0.000   1.795
   43       -0.004  -0.004  -1.787  -0.000  -1.795
   44        0.004   0.004   1.788   0.000   1.796
   45       -0.000  -0.001  -0.000   0.000  -0.001
   46        0.000   0.000   0.000   0.000   0.001
   47       -0.000  -0.000  -0.000   0.000  -0.001
   48        0.000   0.000   0.000   0.000   0.001
   49       -0.000   0.000  -0.000  -0.000  -0.000
   50       -0.000  -0.000   0.000   0.000  -0.000
   51        0.000   0.000   0.000   0.000   0.000
   52       -0.000  -0.000  -0.000  -0.000  -0.000
   53        0.000   0.000   0.000   0.000   0.000
   54       -0.000  -0.000  -0.000  -0.000  -0.000
   55        0.000   0.000   0.000   0.000   0.000
   56       -0.000  -0.000  -0.000  -0.000  -0.000
   57        0.000   0.000   0.000   0.000   0.001
   58       -0.000  -0.000  -0.000  -0.000  -0.001
   59       -0.000   0.000   0.000   0.000   0.000
   60       -0.000   0.000  -0.000  -0.000  -0.000
--------------------------------------------------
tot         -0.000   0.000   0.000   0.000   0.000
```

The whole job in r²SCAN+rVV10+U, with the crystal's run, took 29 minutes on a machine with 60 CPU cores. For each point the relaxation's driver returned the following. Its force is the largest on a free atom, after the crystal's are taken off.

| Point | Energy (eV) | Work added back (eV) | Largest force (eV/Å) | Surface energy (J/m²) | Expected further fall (J/m²) | Electronic cycles |
| --- | --- | --- | --- | --- | --- | --- |
| 1 | −686.2737 | 0.0092 | 0.535 | 0.5928 | 0.0150 | 13 |
| 2 | −686.4609 | 0.0012 | 0.034 | 0.5771 | 0.0001 | 20 |

At the lowest point, γ = (E_slab + W − N e_crystal)/2A = (−686.4609 + (0.0012) − 60 × (−11.56082))/(2 × 99.80) = 0.03602 eV/Å², or 0.577 J/m². PET-OMat gave 0.487. The largest force on a held atom is 0.15 eV/Å. The relaxation ends here, since the forces on free atoms are under 0.04 eV/Å.

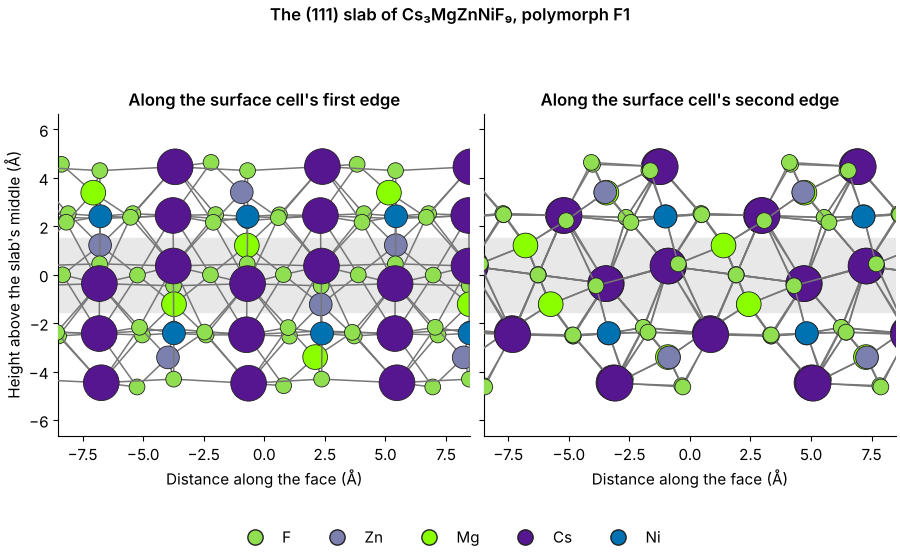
The (111) slab at its lowest point in DFT, seen edge on from two directions, with vacuum above and below. The grey band spans the atoms that were held where the crystal has them.

To test the thickness, the same cut is relaxed in PET-OMat with more repeats and a deeper skin of free atoms, in the cut's own symmetry. It returned:

| Atoms | Thickness (Å) | Energy (eV) | Crystal's energy per atom (eV) | γ (J/m²) |
| --- | --- | --- | --- | --- |
| 60 | 9.55 | −261.7510 | −4.463634 | 0.4870 |
| 90 | 14.32 | −395.6483 | −4.463634 | 0.4879 |
| 120 | 19.09 | −529.7250 | −4.463634 | 0.4745 |

Once relaxed it has F and Cs outermost. The atom that moved most is Mg 40, by 0.33 Å. The atoms are numbered in the order of VASP's output. In the table x and y lie in the face and z is the height above the slab's middle, all in Å. The move is from the atom's place in the crystal, and a positive outward move is away from the middle. Neighbours are counted out to the bonds' cutoffs.

| Atom | x | y | z | Move | Outward | Neighbours in the crystal, as cut and relaxed |
| --- | --- | --- | --- | --- | --- | --- |
| F 1 | 4.676 | 7.649 | −4.633 | 0.163 | −0.141 | 6, 3, 3 |
| F 2 | 4.722 | 1.493 | −4.580 | 0.199 | −0.194 | 6, 3, 3 |
| F 3 | 7.051 | 3.062 | −4.308 | 0.098 | −0.013 | 6, 4, 4 |
| F 4 | 7.110 | 9.161 | −4.310 | 0.071 | −0.010 | 6, 4, 4 |
| F 5 | 1.031 | 1.736 | −2.534 | 0.019 | +0.015 | 6, 5, 5 |
| F 6 | 1.025 | 4.409 | −2.528 | 0.051 | +0.012 | 6, 5, 5 |
| F 7 | 1.033 | 10.497 | −2.487 | 0.044 | +0.001 | 6, 5, 5 |
| F 8 | 1.061 | 7.866 | −2.487 | 0.005 | +0.004 | 6, 5, 5 |
| F 9 | 3.678 | 3.045 | −2.322 | 0.111 | −0.102 | 6, 5, 5 |
| F 10 | 3.635 | 9.166 | −2.243 | 0.118 | −0.111 | 6, 5, 5 |
| F 11 | 6.108 | 4.329 | −2.379 | 0.105 | +0.083 | 6, 6, 6 |
| F 12 | 6.291 | 1.679 | −2.182 | 0.173 | −0.111 | 6, 6, 6 |
| F 13 | 6.312 | 7.751 | −2.170 | 0.175 | −0.094 | 6, 6, 6 |
| F 14 | 6.114 | 10.439 | −2.368 | 0.145 | +0.109 | 6, 6, 6 |
| F 15 | 0.051 | 3.044 | −0.459 | held |  | 6, 6, 6 |
| F 16 | 0.085 | 9.160 | −0.457 | held |  | 6, 6, 6 |
| F 17 | 2.478 | 7.667 | −0.014 | held |  | 6, 6, 6 |
| F 18 | 2.476 | 4.575 | −0.005 | held |  | 6, 6, 6 |
| F 19 | 2.475 | 10.679 | −0.005 | held |  | 6, 6, 6 |
| F 20 | 2.474 | 1.483 | 0.005 | held |  | 6, 6, 6 |
| F 21 | 4.865 | 12.198 | 0.448 | held |  | 6, 6, 6 |
| F 22 | 4.901 | 6.106 | 0.450 | held |  | 6, 6, 6 |
| F 23 | 6.820 | 10.797 | 2.165 | 0.159 | −0.085 | 6, 6, 6 |
| F 24 | 7.015 | 1.276 | 2.356 | 0.137 | +0.102 | 6, 6, 6 |
| F 25 | 7.021 | 7.380 | 2.371 | 0.115 | +0.087 | 6, 6, 6 |
| F 26 | 6.830 | 4.730 | 2.167 | 0.191 | −0.119 | 6, 6, 6 |
| F 27 | 1.316 | 12.197 | 2.234 | 0.117 | −0.111 | 6, 5, 5 |
| F 28 | 1.274 | 6.109 | 2.317 | 0.107 | −0.098 | 6, 5, 5 |
| F 29 | 3.914 | 1.321 | 2.473 | 0.041 | 0.000 | 6, 5, 5 |
| F 30 | 3.897 | 10.897 | 2.483 | 0.007 | +0.006 | 6, 5, 5 |
| F 31 | 3.912 | 4.806 | 2.520 | 0.022 | +0.014 | 6, 5, 5 |
| F 32 | 3.933 | 7.477 | 2.522 | 0.053 | +0.011 | 6, 5, 5 |
| F 33 | 6.017 | 12.212 | 4.299 | 0.073 | −0.012 | 6, 4, 4 |
| F 34 | 6.078 | 6.113 | 4.298 | 0.098 | −0.014 | 6, 4, 4 |
| F 35 | 0.223 | 4.527 | 4.559 | 0.217 | −0.197 | 6, 3, 3 |
| F 36 | 0.277 | 10.705 | 4.637 | 0.174 | −0.137 | 6, 3, 3 |
| Mg 37 | 5.293 | 2.795 | −3.400 | 0.285 | −0.163 | 6, 5, 5 |
| Mg 38 | 1.954 | 9.175 | −1.216 | held |  | 6, 6, 6 |
| Mg 39 | 2.996 | 12.183 | 1.207 | held |  | 6, 6, 6 |
| Mg 40 | 7.833 | 5.841 | 3.387 | 0.327 | −0.166 | 6, 5, 5 |
| Ni 41 | 7.736 | 3.079 | −2.424 | 0.057 | +0.031 | 6, 6, 6 |
| Ni 42 | 7.734 | 9.171 | −2.414 | 0.043 | +0.028 | 6, 6, 6 |
| Ni 43 | 5.393 | 12.215 | 2.401 | 0.038 | +0.024 | 6, 6, 6 |
| Ni 44 | 5.391 | 6.135 | 2.413 | 0.056 | +0.029 | 6, 6, 6 |
| Zn 45 | 5.249 | 8.927 | −3.413 | 0.286 | −0.137 | 6, 5, 5 |
| Zn 46 | 1.988 | 3.026 | −1.230 | held |  | 6, 6, 6 |
| Zn 47 | 2.964 | 6.125 | 1.220 | held |  | 6, 6, 6 |
| Zn 48 | 7.879 | 11.973 | 3.407 | 0.247 | −0.133 | 6, 5, 5 |
| Cs 49 | 7.521 | 6.173 | −4.459 | 0.083 | +0.046 | 12, 7, 7 |
| Cs 50 | 7.472 | 12.254 | −4.480 | 0.133 | +0.070 | 12, 7, 7 |
| Cs 51 | 3.546 | 6.087 | −2.429 | 0.081 | +0.039 | 12, 10, 10 |
| Cs 52 | 3.524 | 12.169 | −2.477 | 0.131 | +0.088 | 12, 10, 10 |
| Cs 53 | 7.836 | 0.005 | −0.368 | held |  | 12, 12, 12 |
| Cs 54 | 7.859 | 6.094 | −0.366 | held |  | 12, 12, 12 |
| Cs 55 | 5.268 | 3.056 | 0.357 | held |  | 12, 12, 12 |
| Cs 56 | 5.291 | 9.145 | 0.359 | held |  | 12, 12, 12 |
| Cs 57 | 1.402 | 9.136 | 2.446 | 0.095 | +0.066 | 12, 10, 10 |
| Cs 58 | 1.431 | 3.011 | 2.443 | 0.120 | +0.062 | 12, 10, 10 |
| Cs 59 | 5.607 | 9.223 | 4.455 | 0.098 | +0.054 | 12, 7, 7 |
| Cs 60 | 5.654 | 3.093 | 4.465 | 0.109 | +0.061 | 12, 7, 7 |

These are the cut slab's bonds that have an atom within 2 Å of the outermost ones, with the same pairs of atoms after relaxing.

| Bond | Count | Mean and range as cut (Å) | Relaxed (Å) |
| --- | --- | --- | --- |
| Cs–F | 32 | 3.091 (3.04 to 3.23) | 3.078 (2.86 to 3.21) |
| Mg–F | 10 | 2.013 (2.00 to 2.03) | 1.950 (1.85 to 2.02) |
| Ni–F | 4 | 2.005 (2.00 to 2.01) | 2.001 (2.00 to 2.01) |
| Zn–F | 10 | 2.061 (2.03 to 2.08) | 1.998 (1.86 to 2.08) |

The surface stress f is the face's pull on the crystal along it. VASP printed these stresses for the slab's lowest point and then for the crystal, where a negative one is tension. x and y are those of the coordinates above, in which the surface cell's edges are (8.175, 0.000) and (−0.002, 12.208) Å.

```
  Direction    XX          YY          ZZ          XY          YZ          ZX
  in kB      -2.73709    -2.41228    -1.63163     0.00079     0.03083     0.09468

  Direction    XX          YY          ZZ          XY          YZ          ZX
  in kB      -3.26101    -2.87030    -2.97880    -0.00136     0.04300    -0.15191
```

With the slab's cell of 2587.7 Å³, and the 952.1 Å³ that its atoms fill in the crystal, f = −0.01 (σ_slab V_slab − σ_crystal V_crystal)/2A in N/m. So f_xx = −0.01 × (−2.737 × 2587.7 − (−3.261) × 952.1)/(2 × 99.80) = 0.20 N/m, and likewise f_yy = 0.18 and f_xy = 0.00. Its principal values are 0.18 and 0.20 N/m. A positive value means that the face would shrink, and each is the mean of the slab's two sides.

At point 1, one step from the lowest, the slab's stress was:

```
  Direction    XX          YY          ZZ          XY          YZ          ZX
  in kB      -6.71131    -5.45275    -8.21612     0.02699     0.00165    -1.24967
```

That step changes a principal value by at most 0.52 N/m.

The error bar of this face's principal stresses, in N/m, is 0.515 for the last step. It leaves out the mesh, the thickness and the held atoms.

By Tersoff and Hamann's rule, an STM's current follows the density of the states between the Fermi level and the bias, at the tip. The tip is set to follow the density that those states have on average 2.5 Å above the outermost atom, or 8 times their largest near 5 Å if that is more. From VASP's partial densities the program returned:

| States | Window on the slab's zero (eV) | Levels in it | Density followed (e/Å³) | Lowest and highest tip (Å) | Corrugation (Å) |
| --- | --- | --- | --- | --- | --- |
| filled | −4.27 to −3.76 | 44 | 5.04e−05 | −1.62 and 2.45 | at least 4.07 |
| empty | 1.45 to 1.96 | 24 | 8.56e−04 | −1.54 and 3.10 | at least 4.64 |

The tip is kept between −2.0 and 5 Å. An image that rests on few levels depends on the k-mesh. Narrow numerical spikes, at 2 grid points, were replaced by the median around them. A crystal with a gap would have to be doped, or be a thin film on a conductor, to be imaged.

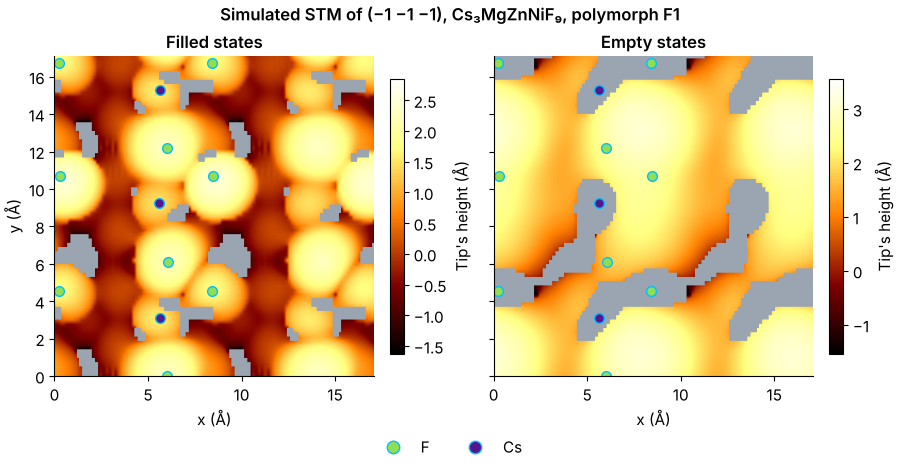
The (111) slab's upper side, which is (−1 −1 −1), in a simulated constant-current STM, from its filled and empty states within 0.5 eV of the gap. Heights are from the outermost atom, and the atoms within 1.2 Å of that are marked in the left half. In the grey areas the tip came within 1.5 Å of an atom, or within 0.15 Å of its lowest allowed height, before it reached that current, and gaps of under about 1 Å between such areas are grey too.

### What the slabs give

| Face | DFT (J/m²) | PET-OMat (J/m²) | Ratio | 2γ in DFT (meV/Å²) |
| --- | --- | --- | --- | --- |
| (001) | 0.430 | 0.357 | 1.21 | 53.7 |
| (1 1 −1) | 0.458 | 0.402 | 1.14 | 57.2 |
| (111) | 0.577 | 0.487 | 1.18 | 72.0 |

The errors of (001) in J/m² are 0.001 for further relaxation, 0.009 for the thickness and 0.000 for the mesh, which combine as √(0.001² + 0.009² + 0.000²) = 0.009. The errors of (1 1 −1) in J/m² are 0.000 for further relaxation, 0.025 for the thickness and 0.000 for the mesh, which combine as √(0.000² + 0.025² + 0.000²) = 0.025. The errors of (111) in J/m² are 0.000 for further relaxation, 0.013 for the thickness and 0.000 for the mesh, which combine as √(0.000² + 0.013² + 0.000²) = 0.013. The mesh's was found on (1 1 −1), and is taken for every face. The error bars cover further relaxation, the thickness and the mesh. They don't cover any difference between the slab's and the crystal's filling of the orbitals or the functional's own error.

The least work that parts the crystal along (001) is that of making two faces, 2γ = 0.861 J/m². A real crack takes more.

### Other orderings of this polymorph

Each of these is ranked in the same way, and the faces below are calculated in DFT. Its indices refer to its own conventional cell, so they needn't name the same plane.

#### S5

It stands for 17% of the weight, and its P2_1/m cell has a = 8.177, b = 6.107 and c = 10.205 Å, α = 90.0°, β = 110.8° and γ = 90.0°. In PET-OMat its faces have (101) 0.392, (011) 0.401, (100) 0.430, (001) 0.431, (110) 0.487, (010) 0.507, (112) 0.524, (1 1 −1) 0.534, (1 0 −2) 0.701, (2 0 −1) 0.760 and (1 0 −1) 1.019 J/m².

##### The (101) face of S5

The slab has 60 atoms in 2 repeats of the crystal, and as cut is 10.3 Å thick between its outermost atoms, with 16.4 Å of vacuum. Its surface cell is 6.107 by 15.171 Å at 90.0°, with an area of 92.65 Å², and its k-mesh is 3×1×1. The cut breaks 24 Cs–F bonds and 2 Zn–F bonds in each surface cell. For speed the projectors are applied in real space, here and in the crystal's run. A symmetry turns one side into the other, so the slab has no dipole. The 22 atoms nearest the middle are held.

The crystal itself is calculated first, in a cell with the same surface vectors and a 3×1×3 mesh, so that errors of the mesh cancel. VASP printed:

```
  FREE ENERGIE OF THE ION-ELECTRON SYSTEM (eV)
  ---------------------------------------------------
  free  energy   TOTEN  =      -346.83497804 eV

  energy  without entropy=     -346.83497804  energy(sigma->0) =     -346.83497804

 POSITION                                       TOTAL-FORCE (eV/Angst)
 -----------------------------------------------------------------------------------
      1.52673     10.16905      0.52061         0.000000     -0.003224      0.002263
      0.00000      9.53594      3.14018         0.000000     -0.000000      0.000000
      3.05346      9.53594      3.14018         0.000000     -0.000000      0.000000
      4.58019      7.35333      1.97511         0.000000      0.005377     -0.025931
      0.23084     14.46582      4.17217        -0.016989      0.001285      0.013415
      2.82262     14.46582      4.17217         0.016989      0.001285      0.013415
      1.52673     11.71856      4.30524         0.000000     -0.005377      0.025931
      2.84623     12.24797      2.09064         0.017461     -0.000009     -0.009298
      3.28430      4.60607      2.10819        -0.016989     -0.001285     -0.013415
      3.26069      6.82392      4.18972        -0.017461      0.000009      0.009298
      5.89969      6.82392      4.18972         0.017461      0.000009      0.009298
      5.87608      4.60607      2.10819         0.016989     -0.001285     -0.013415
      0.20723     12.24797      2.09064        -0.017461     -0.000009     -0.009298
      4.58019      2.54554      0.61627         0.000000      0.003224     -0.002263
      3.05346     17.12163      3.14018         0.000000     -0.000000      0.000000
      0.00000     17.12163      3.14018         0.000000     -0.000000      0.000000
      1.52673     14.98862      1.98283         0.000000      0.003174     -0.022007
      4.58019     19.25465      4.29752         0.000000     -0.003174      0.022007
      1.52673     15.96950      3.74332         0.000000      0.020512      0.002215
      4.58019     18.27376      2.53704         0.000000     -0.020512     -0.002215
      1.52673     13.34528      3.13373         0.000000     -0.007716      0.017880
      4.58019      5.72661      3.14662         0.000000      0.007716     -0.017880
      4.58019      8.36842      3.79823         0.000000      0.016724      0.007829
      1.52673     10.70346      2.48213         0.000000     -0.016724     -0.007829
      4.58019     10.13683      0.58206         0.000000     -0.000914     -0.000615
      4.58019     11.94325      4.62152         0.000000     -0.012762     -0.004221
      1.52673      7.12864      1.65883         0.000000      0.012762      0.004221
      1.52673      2.57776      0.55482         0.000000      0.000914      0.000615
      1.52673     19.53220      4.62285         0.000000     -0.012677     -0.005470
      4.58019     14.71107      1.65750         0.000000      0.012677      0.005470
 -----------------------------------------------------------------------------------
    total drift:                                0.000000      0.000726     -0.000650
```

Its 30 atoms have −346.8350 eV, or −11.56117 eV each, and its largest force is 0.026 eV/Å. Those leftover forces are taken off the slab's, and the work that they do is added back to its energy, so that only the face moves the atoms.

The slab's point 1:

```
       N       E                     dE             d eps       ncg     rms          rms(c)
DAV:   1    -0.688365779665E+03   -0.68837E+03   -0.12417E+01  4305   0.241E+01    0.422E+00
DAV:   2    -0.688411461139E+03   -0.45681E-01   -0.13313E+00  4980   0.117E+01    0.476E+00
DAV:   3    -0.688406372145E+03    0.50890E-02   -0.11159E-01  4845   0.195E+00    0.490E+00
DAV:   4    -0.688378331639E+03    0.28041E-01   -0.19638E-02  4725   0.231E+00    0.389E+00
DAV:   5    -0.688335940348E+03    0.42391E-01   -0.56722E-01  4410   0.482E+00    0.374E+00
DAV:   6    -0.688335644481E+03    0.29587E-03   -0.14867E-01  4740   0.484E+00    0.247E+00
DAV:   7    -0.688323712055E+03    0.11932E-01   -0.55834E-02  4770   0.183E+00    0.943E-01
DAV:   8    -0.688323114557E+03    0.59750E-03   -0.19315E-02  4890   0.887E-01    0.399E-01
DAV:   9    -0.688323245088E+03   -0.13053E-03   -0.33184E-03  4755   0.721E-01    0.524E-01
DAV:  10    -0.688323118752E+03    0.12634E-03   -0.18200E-03  4710   0.482E-01    0.471E-02
DAV:  11    -0.688323200593E+03   -0.81842E-04   -0.73210E-04  4725   0.226E-01    0.401E-02
DAV:  12    -0.688323204368E+03   -0.37745E-05   -0.87831E-05  3030   0.105E-01
   1 F= -.68832320E+03 E0= -.68832320E+03  d E =-.514326E-35  mag=     0.0000

  FREE ENERGIE OF THE ION-ELECTRON SYSTEM (eV)
  ---------------------------------------------------
  free  energy   TOTEN  =      -688.32320437 eV

  energy  without entropy=     -688.32320437  energy(sigma->0) =     -688.32320437

 POSITION                                       TOTAL-FORCE (eV/Angst)
 -----------------------------------------------------------------------------------
      4.58019      2.23326      8.36132        -0.000000      0.121441      0.397787
      4.58019      7.33927      9.61032         0.000000     -0.020256      0.038910
      1.52673     15.01909      9.57756        -0.000000     -0.047588      0.062060
      2.81039     12.18673      9.68628        -0.034219     -0.003511      0.059102
      0.24307     12.18673      9.68628         0.034219     -0.003511      0.059102
      3.26783      4.58255      9.70491        -0.006775      0.011073      0.040263
      5.89255      4.58255      9.70491         0.006775      0.011073      0.040263
      0.05225      9.47092     10.67707         0.062322      0.073553      0.059332
      3.00121      9.47092     10.67707        -0.062322      0.073553      0.059332
      3.02415      1.96282     10.79446        -0.022833     -0.044416      0.005417
      0.02931      1.96282     10.79446         0.022833     -0.044416      0.005417
      0.23084     14.46582     11.80734         0.062247     -0.131676     -0.236667
      2.82262     14.46582     11.80734        -0.062247     -0.131676     -0.236667
      3.26069      6.82392     11.82489        -0.018299     -0.033577     -0.105279
      5.89969      6.82392     11.82489         0.018299     -0.033577     -0.105279
      4.58019      4.08327     11.93270         0.000000      0.006993     -0.254178
      1.52673     11.71856     11.94042         0.000000      0.295331      0.324410
      1.52673      1.35497     13.29926        -0.000000     -0.079968      0.207495
      4.58019      8.90284     13.39492         0.000000      0.076876     -0.210427
      4.58019     13.71062     14.75376        -0.000000     -0.298914     -0.312182
      1.52673      6.17454     14.76147        -0.000000     -0.001837      0.249082
      2.84623      3.43389     14.86928         0.016884      0.032663      0.106688
      0.20723      3.43389     14.86928        -0.016884      0.032663      0.106688
      3.28430     10.96336     14.88683         0.059673      0.129355      0.231569
      5.87608     10.96336     14.88683        -0.059673      0.129355      0.231569
      6.05425      0.78821     16.01961        -0.062919     -0.079656     -0.062669
      3.10613      0.78821     16.01961         0.062919     -0.079656     -0.062669
      3.08340      8.29783     15.90094         0.013443      0.036724     -0.011809
      6.07698      8.29783     15.90094        -0.013443      0.036724     -0.011809
      0.21461      5.67740     16.98847        -0.006659     -0.020089     -0.043171
      2.83885      5.67740     16.98847         0.006659     -0.020089     -0.043171
      3.29781     13.24038     17.00985         0.029477      0.007795     -0.066514
      5.86257     13.24038     17.00985        -0.029477      0.007795     -0.066514
      4.58019     10.40864     17.11720         0.000000      0.048732     -0.061020
      1.52673      2.91951     17.08504        -0.000000      0.015194     -0.040506
      1.52673      8.02370     18.33408         0.000000     -0.117499     -0.411802
      4.58019      3.06822     10.12800        -0.000000     -0.079934     -0.097063
      1.52673      0.79593     11.37741        -0.000000      0.080296     -0.025047
      4.58019      9.46229     15.31524        -0.000000     -0.084772      0.035179
      1.52673      7.19098     16.56448        -0.000000      0.078715      0.118856
      1.52673     13.35457     10.70654        -0.000000      0.022135      0.027571
      4.58019      5.70913     10.74086         0.000000      0.012990      0.004086
      1.52673      4.54806     15.95365        -0.000000      0.004252      0.006185
      4.58019     12.07154     15.98841        -0.000000      0.031201     -0.036090
      1.52673     10.71962     10.22367         0.000000      0.026219      0.237889
      4.58019      8.36842     11.43340        -0.000000     -0.074980     -0.489112
      1.52673      1.88938     15.26077        -0.000000      0.098797      0.496308
      4.58019     14.70880     16.47093         0.000000     -0.051353     -0.236198
      1.52673      2.64769      8.20527        -0.000000     -0.018288      0.071382
      4.58019     14.57590      9.14412        -0.000000      0.082560      0.117002
      1.52673      7.11441      9.27233        -0.000000     -0.095375      0.136141
      4.58019     11.94325     12.25670         0.000000     -0.059024     -0.117771
      1.52673      4.36082     12.25803        -0.000000     -0.014273      0.051343
      1.52673      8.93506     13.33347        -0.000000     -0.114929      0.087943
      4.58019      1.32275     13.36071        -0.000000      0.114441     -0.084734
      4.58019      5.89699     14.43615         0.000000      0.012838     -0.048604
      1.52673     13.48593     14.43748         0.000000      0.060185      0.120192
      4.58019      3.14649     17.42477        -0.000000      0.092810     -0.139296
      1.52673     10.85621     17.55237        -0.000000     -0.091387     -0.115912
      4.58019      7.61565     18.48597        -0.000000      0.011895     -0.062397
 -----------------------------------------------------------------------------------
    total drift:                                0.000000      0.014005      0.007023
```

The slab's point 2, which is its lowest:

```
       N       E                     dE             d eps       ncg     rms          rms(c)
DAV:   1    -0.671834701342E+03   -0.67183E+03   -0.62875E+02  3165   0.172E+02    0.308E+01
DAV:   2    -0.687906969497E+03   -0.16072E+02   -0.15889E+02  4935   0.763E+01    0.355E+00
DAV:   3    -0.688444293681E+03   -0.53732E+00   -0.63693E+00  4830   0.147E+01    0.485E+00
DAV:   4    -0.688479934662E+03   -0.35641E-01   -0.82833E-01  4935   0.543E+00    0.464E+00
DAV:   5    -0.688454203096E+03    0.25732E-01   -0.10147E-01  4890   0.190E+00    0.363E+00
DAV:   6    -0.688420590729E+03    0.33612E-01   -0.11642E-01  4575   0.235E+00    0.111E+00
DAV:   7    -0.688424703086E+03   -0.41124E-02   -0.42278E-02  5025   0.750E-01    0.772E-01
DAV:   8    -0.688424938439E+03   -0.23535E-03   -0.35249E-03  4995   0.376E-01    0.671E-01
DAV:   9    -0.688424649983E+03    0.28846E-03   -0.38556E-03  4740   0.371E-01    0.183E-01
DAV:  10    -0.688424392370E+03    0.25761E-03   -0.10776E-03  4620   0.224E-01    0.128E-01
DAV:  11    -0.688424260501E+03    0.13187E-03   -0.31610E-04  3990   0.104E-01    0.670E-02
DAV:  12    -0.688424252282E+03    0.82187E-05   -0.13978E-04  3435   0.892E-02
   1 F= -.68842425E+03 E0= -.68842425E+03  d E =-.204610E-49  mag=    -0.0000

  FREE ENERGIE OF THE ION-ELECTRON SYSTEM (eV)
  ---------------------------------------------------
  free  energy   TOTEN  =      -688.42425228 eV

  energy  without entropy=     -688.42425228  energy(sigma->0) =     -688.42425228

 POSITION                                       TOTAL-FORCE (eV/Angst)
 -----------------------------------------------------------------------------------
      4.58019      2.24407      8.46350        -0.000000      0.007440      0.043318
      4.58019      7.34258      9.62488        -0.000000      0.018711      0.007272
      1.52673     15.02363      9.59915        -0.000000     -0.004581     -0.014768
      2.81002     12.18597      9.71384         0.015980     -0.004195     -0.011817
      0.24344     12.18597      9.71384        -0.015980     -0.004195     -0.011817
      3.26307      4.58559      9.73877        -0.017552      0.003238     -0.009070
      5.89731      4.58559      9.73877         0.017552      0.003238     -0.009070
      0.05596      9.48510     10.73095         0.000789      0.003300     -0.018949
      2.99750      9.48510     10.73095        -0.000789      0.003300     -0.018949
      3.01964      1.96040     10.82895        -0.004029     -0.009076      0.022262
      0.03382      1.96040     10.82895         0.004029     -0.009076      0.022262
      0.23084     14.46582     11.80734         0.029206     -0.127491     -0.145771
      2.82262     14.46582     11.80734        -0.029206     -0.127491     -0.145771
      3.26069      6.82392     11.82489        -0.048338     -0.042912     -0.021583
      5.89969      6.82392     11.82489         0.048338     -0.042912     -0.021583
      4.58019      4.08327     11.93270        -0.000000      0.016629     -0.034717
      1.52673     11.71856     11.94042        -0.000000      0.393287      0.615705
      1.52673      1.35497     13.29926        -0.000000     -0.064347      0.256925
      4.58019      8.90284     13.39492        -0.000000      0.061767     -0.256201
      4.58019     13.71062     14.75376        -0.000000     -0.392708     -0.619285
      1.52673      6.17454     14.76147        -0.000000     -0.020985      0.040408
      2.84623      3.43389     14.86928         0.046511      0.040148      0.024362
      0.20723      3.43389     14.86928        -0.046511      0.040148      0.024362
      3.28430     10.96336     14.88683         0.028453      0.124160      0.140325
      5.87608     10.96336     14.88683        -0.028453      0.124160      0.140325
      6.05066      0.77093     15.96225         0.002305     -0.002775      0.020494
      3.10972      0.77093     15.96225        -0.002305     -0.002775      0.020494
      3.08752      8.29647     15.86542         0.003075      0.009043     -0.022170
      6.07286      8.29647     15.86542        -0.003075      0.009043     -0.022170
      0.20979      5.67096     16.95621        -0.018856     -0.003842      0.007901
      2.84367      5.67096     16.95621         0.018856     -0.003842      0.007901
      3.29636     13.24223     16.98066        -0.013356      0.002440      0.011444
      5.86402     13.24223     16.98066         0.013356      0.002440      0.011444
      4.58019     10.40613     17.09466        -0.000000      0.006118      0.010535
      1.52673      2.91355     17.06983        -0.000000     -0.016114     -0.010301
      1.52673      8.01364     18.23053        -0.000000     -0.008993     -0.043214
      4.58019      3.07348     10.17934        -0.000000     -0.016137     -0.022414
      1.52673      0.79645     11.39419        -0.000000      0.033434     -0.001863
      4.58019      9.46095     15.30026        -0.000000     -0.033726      0.005660
      1.52673      7.18325     16.51535        -0.000000      0.021231      0.022218
      1.52673     13.35687     10.71455        -0.000000     -0.006838      0.015828
      4.58019      5.71365     10.75291        -0.000000      0.008941     -0.035139
      1.52673      4.54336     15.94211        -0.000000      0.014950      0.022458
      4.58019     12.07315     15.97792        -0.000000     -0.007121     -0.009311
      1.52673     10.72048     10.25806        -0.000000     -0.005782      0.026519
      4.58019      8.36842     11.43340        -0.000000      0.007240     -0.407673
      1.52673      1.88938     15.26077        -0.000000      0.008869      0.410510
      4.58019     14.70626     16.43740        -0.000000      0.003932     -0.029599
      1.52673      2.63460      8.26311        -0.000000     -0.002559     -0.002641
      4.58019     14.61741      9.25065        -0.000000      0.009273      0.009042
      1.52673      7.06983      9.35070        -0.000000      0.012454      0.000960
      4.58019     11.94325     12.25670        -0.000000     -0.070822     -0.100003
      1.52673      4.36082     12.25803        -0.000000     -0.040502      0.111591
      1.52673      8.93506     13.33347        -0.000000     -0.097784      0.090129
      4.58019      1.32275     13.36071        -0.000000      0.094123     -0.088178
      4.58019      5.89699     14.43615        -0.000000      0.037316     -0.109397
      1.52673     13.48593     14.43748        -0.000000      0.070532      0.099801
      4.58019      3.18555     17.34275        -0.000000     -0.011787      0.000986
      1.52673     10.81061     17.44106        -0.000000     -0.010364     -0.004544
      4.58019      7.62382     18.43135        -0.000000      0.000829      0.004530
 -----------------------------------------------------------------------------------
    total drift:                                0.000000      0.055640     -0.027419

 magnetization (x)

# of ion       s       p       d       f       tot
--------------------------------------------------
    1        0.000   0.000   0.000   0.000   0.000
    2        0.002   0.031   0.000   0.000   0.034
    3       -0.002  -0.030  -0.000   0.000  -0.032
    4       -0.002  -0.031  -0.000   0.000  -0.034
    5       -0.002  -0.031  -0.000   0.000  -0.034
    6        0.002   0.030   0.000   0.000   0.032
    7        0.002   0.030   0.000   0.000   0.032
    8        0.000   0.000   0.000   0.000   0.000
    9        0.000   0.000   0.000   0.000   0.000
   10       -0.000  -0.000   0.000   0.000  -0.000
   11       -0.000  -0.000   0.000   0.000  -0.000
   12       -0.002  -0.029  -0.000   0.000  -0.032
   13       -0.002  -0.029  -0.000   0.000  -0.032
   14        0.002   0.029   0.000   0.000   0.031
   15        0.002   0.029   0.000   0.000   0.031
   16        0.002   0.029   0.000   0.000   0.031
   17       -0.002  -0.028  -0.000   0.000  -0.030
   18        0.000  -0.000  -0.000   0.000  -0.000
   19       -0.000   0.000   0.000   0.000   0.000
   20        0.002   0.028   0.000   0.000   0.030
   21       -0.002  -0.029  -0.000   0.000  -0.031
   22       -0.002  -0.029  -0.000   0.000  -0.031
   23       -0.002  -0.029  -0.000   0.000  -0.031
   24        0.002   0.029   0.000   0.000   0.032
   25        0.002   0.029   0.000   0.000   0.032
   26       -0.000  -0.000  -0.000   0.000  -0.000
   27       -0.000  -0.000  -0.000   0.000  -0.000
   28       -0.000   0.000  -0.000   0.000   0.000
   29       -0.000   0.000  -0.000   0.000   0.000
   30       -0.002  -0.030  -0.000   0.000  -0.032
   31       -0.002  -0.030  -0.000   0.000  -0.032
   32        0.002   0.031   0.000   0.000   0.034
   33        0.002   0.031   0.000   0.000   0.034
   34        0.002   0.030   0.000   0.000   0.032
   35       -0.002  -0.031  -0.000   0.000  -0.034
   36       -0.000  -0.000  -0.000   0.000  -0.000
   37       -0.000  -0.000  -0.000   0.000  -0.000
   38        0.000   0.000   0.000   0.000   0.000
   39       -0.000  -0.000  -0.000   0.000  -0.000
   40        0.000   0.000   0.000   0.000   0.000
   41       -0.004  -0.004  -1.788   0.000  -1.796
   42        0.004   0.004   1.788  -0.000   1.796
   43       -0.004  -0.004  -1.788   0.000  -1.796
   44        0.004   0.004   1.788  -0.000   1.796
   45        0.001   0.001   0.000   0.000   0.001
   46       -0.000  -0.000  -0.000   0.000  -0.001
   47        0.000   0.000   0.000   0.000   0.001
   48       -0.001  -0.001  -0.000   0.000  -0.001
   49        0.000   0.000   0.000   0.000   0.001
   50        0.000   0.000   0.000   0.000   0.001
   51       -0.000  -0.000  -0.000  -0.000  -0.001
   52        0.000   0.000   0.000   0.000   0.000
   53       -0.000  -0.000  -0.000  -0.000  -0.000
   54        0.000   0.001   0.000   0.000   0.001
   55       -0.000  -0.001  -0.000  -0.000  -0.001
   56        0.000   0.000   0.000   0.000   0.000
   57       -0.000  -0.000  -0.000  -0.000  -0.000
   58        0.000   0.000   0.000   0.000   0.001
   59       -0.000  -0.000  -0.000  -0.000  -0.001
   60       -0.000  -0.000  -0.000  -0.000  -0.001
--------------------------------------------------
tot         -0.000  -0.000  -0.000  -0.000  -0.000
```

The whole job in r²SCAN+rVV10+U, with the crystal's run, took 40 minutes on a machine with 60 CPU cores. For each point the relaxation's driver returned the following. Its force is the largest on a free atom, after the crystal's are taken off.

| Point | Energy (eV) | Work added back (eV) | Largest force (eV/Å) | Surface energy (J/m²) | Expected further fall (J/m²) | Electronic cycles |
| --- | --- | --- | --- | --- | --- | --- |
| 1 | −688.3232 | −0.0049 | 0.429 | 0.4619 | 0.0090 | 12 |
| 2 | −688.4243 | −0.0086 | 0.045 | 0.4528 | 0.0001 | 12 |

At the lowest point, γ = (E_slab + W − N e_crystal)/2A = (−688.4243 + (−0.0086) − 60 × (−11.56117))/(2 × 92.65) = 0.02826 eV/Å², or 0.453 J/m². PET-OMat gave 0.392. The largest force on a held atom is 0.73 eV/Å. The relaxation ends here, since a further step is expected to gain under 0.004 J/m².

To test the thickness, the same cut is relaxed in PET-OMat with more repeats and a deeper skin of free atoms, in the cut's own symmetry. It returned:

| Atoms | Thickness (Å) | Energy (eV) | Crystal's energy per atom (eV) | γ (J/m²) |
| --- | --- | --- | --- | --- |
| 60 | 10.31 | −263.2708 | −4.463410 | 0.3920 |
| 90 | 15.46 | −397.3933 | −4.463410 | 0.3730 |
| 120 | 20.60 | −531.3905 | −4.463410 | 0.3648 |

Once relaxed it has Cs and F outermost. The atom that moved most is F 36, by 0.37 Å. The atoms are numbered in the order of VASP's output. In the table x and y lie in the face and z is the height above the slab's middle, all in Å. The move is from the atom's place in the crystal, and a positive outward move is away from the middle. Neighbours are counted out to the bonds' cutoffs.

| Atom | x | y | z | Move | Outward | Neighbours in the crystal, as cut and relaxed |
| --- | --- | --- | --- | --- | --- | --- |
| F 1 | 4.580 | 2.244 | −4.884 | 0.369 | −0.212 | 6, 4, 4 |
| F 2 | 4.580 | 7.343 | −3.722 | 0.018 | −0.015 | 6, 4, 4 |
| F 3 | 1.527 | 15.024 | −3.748 | 0.040 | +0.019 | 6, 5, 5 |
| F 4 | 2.810 | 12.186 | −3.633 | 0.073 | +0.012 | 6, 4, 4 |
| F 5 | 0.243 | 12.186 | −3.633 | 0.073 | +0.012 | 6, 4, 4 |
| F 6 | 3.263 | 4.586 | −3.608 | 0.030 | +0.005 | 6, 5, 5 |
| F 7 | 5.897 | 4.586 | −3.608 | 0.030 | +0.005 | 6, 5, 5 |
| F 8 | 0.056 | 9.485 | −2.616 | 0.088 | +0.044 | 6, 5, 5 |
| F 9 | 2.998 | 9.485 | −2.616 | 0.088 | +0.044 | 6, 5, 5 |
| F 10 | 3.020 | 1.960 | −2.518 | 0.064 | −0.054 | 6, 6, 6 |
| F 11 | 0.034 | 1.960 | −2.518 | 0.064 | −0.054 | 6, 6, 6 |
| F 12 | 0.231 | 14.466 | −1.540 | held |  | 6, 6, 6 |
| F 13 | 2.823 | 14.466 | −1.540 | held |  | 6, 6, 6 |
| F 14 | 3.261 | 6.824 | −1.522 | held |  | 6, 6, 6 |
| F 15 | 5.900 | 6.824 | −1.522 | held |  | 6, 6, 6 |
| F 16 | 4.580 | 4.083 | −1.414 | held |  | 6, 6, 6 |
| F 17 | 1.527 | 11.719 | −1.407 | held |  | 6, 6, 6 |
| F 18 | 1.527 | 1.355 | −0.048 | held |  | 6, 6, 6 |
| F 19 | 4.580 | 8.903 | 0.048 | held |  | 6, 6, 6 |
| F 20 | 4.580 | 13.711 | 1.407 | held |  | 6, 6, 6 |
| F 21 | 1.527 | 6.175 | 1.414 | held |  | 6, 6, 6 |
| F 22 | 2.846 | 3.434 | 1.522 | held |  | 6, 6, 6 |
| F 23 | 0.207 | 3.434 | 1.522 | held |  | 6, 6, 6 |
| F 24 | 3.284 | 10.963 | 1.540 | held |  | 6, 6, 6 |
| F 25 | 5.876 | 10.963 | 1.540 | held |  | 6, 6, 6 |
| F 26 | −0.056 | 0.771 | 2.615 | 0.086 | +0.043 | 6, 5, 5 |
| F 27 | 3.110 | 0.771 | 2.615 | 0.086 | +0.043 | 6, 5, 5 |
| F 28 | 3.088 | 8.296 | 2.518 | 0.064 | −0.053 | 6, 6, 6 |
| F 29 | −0.034 | 8.296 | 2.518 | 0.064 | −0.053 | 6, 6, 6 |
| F 30 | 0.210 | 5.671 | 3.609 | 0.029 | +0.005 | 6, 5, 5 |
| F 31 | 2.844 | 5.671 | 3.609 | 0.029 | +0.005 | 6, 5, 5 |
| F 32 | 3.296 | 13.242 | 3.634 | 0.072 | +0.012 | 6, 4, 4 |
| F 33 | 5.864 | 13.242 | 3.634 | 0.072 | +0.012 | 6, 4, 4 |
| F 34 | 4.580 | 10.406 | 3.748 | 0.039 | +0.018 | 6, 5, 5 |
| F 35 | 1.527 | 2.914 | 3.723 | 0.017 | −0.014 | 6, 4, 4 |
| F 36 | 1.527 | 8.014 | 4.883 | 0.369 | −0.212 | 6, 4, 4 |
| Mg 37 | 4.580 | 3.073 | −3.168 | 0.030 | −0.007 | 6, 6, 6 |
| Mg 38 | 1.527 | 0.796 | −1.953 | 0.016 | −0.016 | 6, 6, 6 |
| Mg 39 | 4.580 | 9.461 | 1.953 | 0.015 | −0.015 | 6, 6, 6 |
| Mg 40 | 1.527 | 7.183 | 3.168 | 0.029 | −0.007 | 6, 6, 6 |
| Ni 41 | 1.527 | 13.357 | −2.633 | 0.056 | +0.054 | 6, 6, 6 |
| Ni 42 | 4.580 | 5.714 | −2.594 | 0.032 | +0.029 | 6, 6, 6 |
| Ni 43 | 1.527 | 4.543 | 2.595 | 0.032 | +0.030 | 6, 6, 6 |
| Ni 44 | 4.580 | 12.073 | 2.631 | 0.054 | +0.053 | 6, 6, 6 |
| Zn 45 | 1.527 | 10.720 | −3.089 | 0.142 | −0.141 | 6, 5, 5 |
| Zn 46 | 4.580 | 8.368 | −1.914 | held |  | 6, 6, 6 |
| Zn 47 | 1.527 | 1.889 | 1.914 | held |  | 6, 6, 6 |
| Zn 48 | 4.580 | 14.706 | 3.090 | 0.141 | −0.139 | 6, 5, 5 |
| Cs 49 | 1.527 | 2.635 | −5.084 | 0.093 | −0.073 | 12, 7, 7 |
| Cs 50 | 4.580 | 14.617 | −4.096 | 0.103 | +0.042 | 12, 9, 9 |
| Cs 51 | 1.527 | 7.070 | −3.996 | 0.082 | −0.057 | 12, 8, 8 |
| Cs 52 | 4.580 | 11.943 | −1.090 | held |  | 12, 12, 12 |
| Cs 53 | 1.527 | 4.361 | −1.089 | held |  | 12, 12, 12 |
| Cs 54 | 1.527 | 8.935 | −0.014 | held |  | 12, 12, 12 |
| Cs 55 | 4.580 | 1.323 | 0.014 | held |  | 12, 12, 12 |
| Cs 56 | 4.580 | 5.897 | 1.089 | held |  | 12, 12, 12 |
| Cs 57 | 1.527 | 13.486 | 1.090 | held |  | 12, 12, 12 |
| Cs 58 | 4.580 | 3.186 | 3.996 | 0.080 | −0.057 | 12, 8, 8 |
| Cs 59 | 1.527 | 10.811 | 4.094 | 0.101 | +0.040 | 12, 9, 9 |
| Cs 60 | 4.580 | 7.624 | 5.084 | 0.092 | −0.073 | 12, 7, 7 |

These are the cut slab's bonds that have an atom within 2 Å of the outermost ones, with the same pairs of atoms after relaxing.

| Bond | Count | Mean and range as cut (Å) | Relaxed (Å) |
| --- | --- | --- | --- |
| Cs–F | 56 | 3.102 (3.04 to 3.22) | 3.087 (2.91 to 3.35) |
| Mg–F | 14 | 2.015 (2.00 to 2.03) | 2.016 (1.91 to 2.05) |
| Ni–F | 12 | 2.006 (2.00 to 2.01) | 2.003 (1.98 to 2.01) |
| Zn–F | 12 | 2.062 (2.03 to 2.09) | 2.006 (1.96 to 2.08) |

#### F1-200

It stands for 12% of the weight, and its P1 cell has a = 8.173, b = 10.568 and c = 11.885 Å, α = 81.5°, β = 72.2° and γ = 77.6°. In PET-OMat its faces have (010) 0.388, (012) 0.395, (011) 0.466, (1 0 −3) 0.518, (110) 0.536, (1 3 −1) 0.538, (032) 0.547, (0 1 −1) 0.558, (100) 0.571, (1 −1 0) 0.580, (1 0 −1) 0.599, (001) 0.661, (111) 0.703 and (101) 1.332 J/m².

##### The (010) face of F1-200

The slab has 60 atoms in 1 repeat of the crystal, and as cut is 9.2 Å thick between its outermost atoms, with 16.4 Å of vacuum. Its surface cell is 8.173 by 11.885 Å at 107.8°, with an area of 92.51 Å², and its k-mesh is 2×2×1. The cut breaks 24 Cs–F bonds and 2 Zn–F bonds in each surface cell. For speed the projectors are applied in real space, here and in the crystal's run. Its two sides differ, so a dipole correction is applied, and the energy is the mean of the two. The 28 atoms nearest the middle are held.

The crystal itself is calculated first, in a cell with the same surface vectors and a 2×2×2 mesh, so that errors of the mesh cancel. VASP printed:

```
  FREE ENERGIE OF THE ION-ELECTRON SYSTEM (eV)
  ---------------------------------------------------
  free  energy   TOTEN  =      -693.57776223 eV

  energy  without entropy=     -693.57776223  energy(sigma->0) =     -693.57776223

 POSITION                                       TOTAL-FORCE (eV/Angst)
 -----------------------------------------------------------------------------------
      0.44277      4.71505      8.27374         0.001333      0.001184     -0.000687
      1.60594      7.61019      8.27558         0.000440     -0.010184     -0.000890
     -0.67637      6.84845      0.60419         0.000569     -0.003855      0.000923
     -0.78021      8.78958      7.24434        -0.000263     -0.020921     -0.013344
      6.07997      5.51750      7.24458         0.011818      0.007844     -0.010813
      3.82101      1.74857      4.28768        -0.021006      0.011928      0.021073
      1.70662      0.71221      9.30540         0.001769      0.020587      0.012672
      3.04148      3.93237      9.32275        -0.007375     -0.010567      0.012108
      3.03957      8.62808      1.96513        -0.007590      0.000189     -0.012171
      0.43984      8.00910      3.13524         0.002465     -0.004563      0.000798
      1.60182     10.86537      3.11759         0.004770     -0.009560      0.003864
      1.60696      9.21766      5.74933         0.000145     -0.003753     -0.007451
      2.82209      0.72445      2.06865        -0.030278     -0.000786      0.000941
     -2.10355      8.81881      2.10279         0.010788      0.005938     -0.007535
      6.07093      4.12162      9.43017         0.011208     -0.004193      0.015951
      1.74871      4.02187      4.19617        -0.003342     -0.000672     -0.002218
      3.04325      7.20907      4.18603        -0.005355     -0.015994      0.007960
      8.92393     -0.30008      7.11921        -0.010452      0.003812     -0.019969
      2.73677     10.41321      8.27094        -0.000601      0.000074      0.000075
      7.49066      1.90727      8.26982        -0.000051      0.005199     -0.001483
      5.21425      1.18831      0.52574         0.004293      0.000182     -0.000817
      5.10287      3.11515      7.24032        -0.000828     -0.011336     -0.010956
      3.80288     -0.12164      7.23984         0.007762      0.013412     -0.012112
      6.07233      7.41779      4.28970         0.010811     -0.008725      0.010233
      4.02855      6.37297      9.32131         0.002645      0.010895      0.012360
      5.29343      9.62370      9.30332        -0.010271     -0.014785      0.011935
      0.74992      2.99553      1.95596        -0.001956      0.001119      0.007300
      6.35619      2.36840      3.11998         0.010263      0.005521      0.004227
     -0.67551      5.23826      3.13617         0.001542     -0.001136      0.000682
      7.50065      3.55457      5.74952        -0.000206      0.002238     -0.006000
      5.10587      6.40668      2.10090         0.001499     -0.015974     -0.005785
      3.81112      3.17885      2.06918        -0.020481      0.027641      0.001699
      0.17497      9.80314      9.43004         0.007577     -0.003786      0.017454
      4.02470      9.65492      4.18375         0.001555      0.015855      0.009430
      0.75276      1.55628      4.19299         0.000882      0.007125      0.000926
      3.04153      5.35083      7.10536        -0.006842      0.001168     -0.016770
      1.09315      9.44702      7.66761         0.016182     -0.005434     -0.001279
      8.00212      0.06816      8.88118        -0.016792      0.005292      0.004434
      6.97406      3.74396      7.66796         0.015188     -0.007452     -0.003896
     -1.20262      7.05975      2.51704         0.016564     -0.004414     -0.004944
      4.68305      1.40233      2.48077         0.036455     -0.026428     -0.005816
      4.54826      4.74205      8.27839        -0.005664      0.010957      0.011872
      4.54549      8.02794      3.13940        -0.008425      0.017130      0.010773
     -1.35072     10.41064      8.27562        -0.007015     -0.000620     -0.007806
      2.08868      9.00754      3.78352        -0.022208     -0.001902     -0.002105
      2.26630      2.37407      3.13429         0.000209     -0.005623     -0.006744
      2.08706      5.73500      8.91760        -0.014586      0.013192     -0.009556
     -0.18566      3.37748      3.78458         0.014759      0.009150     -0.009712
      6.98230      7.06059      9.75316         0.009015     -0.006664     -0.000516
      6.36214      0.72586      5.67050         0.003182      0.000792      0.008563
      2.13526      2.43040      6.80659        -0.008661      0.005911     -0.010554
     -1.18911     10.33302      4.61962         0.005941      0.004638     -0.006053
      6.36854      4.00406      0.57525         0.003409      0.011127     -0.003161
      2.13251      5.72947      1.64963        -0.008528     -0.007602      0.008898
      4.69018      1.39474      9.74563         0.006306      0.001267      0.007886
      0.47400      6.38613      5.72141        -0.000361     -0.002403     -0.001810
      4.41758      8.08297      6.79778        -0.010106      0.000319     -0.000248
      4.72028      4.68035      4.62004         0.000222     -0.006897     -0.005496
      0.47801      9.67761      0.57583        -0.003887     -0.010651     -0.003658
      7.98329      0.06190      1.65493         0.011565      0.005192      0.007316
 -----------------------------------------------------------------------------------
    total drift:                                0.000415      0.021224     -0.005635
```

Its 60 atoms have −693.5778 eV, or −11.55963 eV each, and its largest force is 0.045 eV/Å. Those leftover forces are taken off the slab's, and the work that they do is added back to its energy, so that only the face moves the atoms.

The slab's point 1:

```
       N       E                     dE             d eps       ncg     rms          rms(c)
DAV:   1    -0.688313814278E+03   -0.68831E+03   -0.12653E+01  8730   0.234E+01    0.429E+00
DAV:   2    -0.688338939583E+03   -0.25125E-01   -0.13292E+00 10035   0.110E+01    0.468E+00
DAV:   3    -0.688327613218E+03    0.11326E-01   -0.10413E-01 10035   0.207E+00    0.489E+00
DAV:   4    -0.688324830839E+03    0.27824E-02   -0.11898E-02  9945   0.173E+00    0.461E+00
DAV:   5    -0.688254714528E+03    0.70116E-01   -0.15490E-01  8940   0.555E+00    0.450E+00
DAV:   6    -0.688242338462E+03    0.12376E-01   -0.36624E-01  9795   0.908E+00    0.394E+00
DAV:   7    -0.688238446844E+03    0.38916E-02   -0.94004E-02  9705   0.273E+00    0.173E+00
DAV:   8    -0.688234679520E+03    0.37673E-02   -0.53651E-02  9435   0.140E+00    0.473E-01
DAV:   9    -0.688234022379E+03    0.65714E-03   -0.92385E-03  9765   0.868E-01    0.463E-01
DAV:  10    -0.688234295217E+03   -0.27284E-03   -0.25528E-03  9825   0.390E-01    0.475E-01
DAV:  11    -0.688234084624E+03    0.21059E-03   -0.16691E-03  9330   0.339E-01    0.380E-02
DAV:  12    -0.688234179752E+03   -0.95128E-04   -0.26725E-04  8355   0.111E-01    0.599E-02
DAV:  13    -0.688234323093E+03   -0.14334E-03   -0.51974E-05  4890   0.112E-01    0.172E-02
DAV:  14    -0.688234461869E+03   -0.13878E-03   -0.18134E-04  7005   0.780E-02    0.579E-02
DAV:  15    -0.688234521679E+03   -0.59810E-04   -0.22232E-05  4350   0.643E-02    0.579E-02
DAV:  16    -0.688234816458E+03   -0.29478E-03   -0.17633E-04  6450   0.166E-01    0.279E-02
DAV:  17    -0.688234919823E+03   -0.10336E-03   -0.16656E-04  6690   0.757E-02    0.512E-02
DAV:  18    -0.688234909476E+03    0.10347E-04   -0.20741E-05  4350   0.568E-02
   1 F= -.68823491E+03 E0= -.68823491E+03  d E =-.217470E-85  mag=     8.0000

  FREE ENERGIE OF THE ION-ELECTRON SYSTEM (eV)
  ---------------------------------------------------
  free  energy   TOTEN  =      -688.23490948 eV

  energy  without entropy=     -688.23490948  energy(sigma->0) =     -688.23490948

 dipolmoment           0.000000      0.000000      0.330775 electrons x Angstroem

 POSITION                                       TOTAL-FORCE (eV/Angst)
 -----------------------------------------------------------------------------------
      1.85482      9.12973      8.35769        -0.134679      0.053757      0.369909
     -0.43063      3.44971      8.35495        -0.141631      0.049640      0.373957
      3.01792      5.36179      9.59959        -0.002076      0.001234      0.095255
     -2.89986     11.02979      9.61822        -0.002655     -0.002775      0.077542
      0.17909     11.20988      9.73681         0.006235     -0.008050      0.041933
      5.09617      3.10510      9.73764         0.008624      0.000450      0.039751
     -0.78779      8.77941      9.74221         0.008479     -0.004037      0.038156
      6.08115      5.53006      9.74175         0.010493     -0.005337      0.043638
      7.49066      1.90727     10.78933        -0.054799     -0.142718      0.018637
      2.73677     10.41321     10.79045         0.061461      0.139996      0.021440
      0.44277      4.71505     10.79324         0.072046      0.145367      0.023276
      1.60594      7.61019     10.79508        -0.045357     -0.150526      0.023993
     -2.87950      9.62370     11.82282        -0.008777     -0.044316     -0.058130
      1.70662      0.71221     11.82491         0.020179      0.029739     -0.061114
      4.02855      6.37297     11.84082         0.026930      0.041849     -0.055396
      3.04148      3.93237     11.84226        -0.005759     -0.036830     -0.060409
      0.17497      9.80314     11.94955        -0.031139      0.007917     -0.154247
      6.07093      4.12162     11.94967        -0.023785      0.015428     -0.158228
      7.49084      0.27272     13.32415         0.015554     -0.008642      0.287981
      1.60022      5.93286     13.40260         0.021741     -0.003637      0.293266
      3.02651      2.07993     14.75436         0.190819     -0.084232     -0.245902
      5.31616      7.71248     14.76353         0.140322     -0.043303     -0.319573
      1.47391     11.12781     14.86706        -0.065593      0.104218      0.274481
      6.08771      2.26325     14.86759        -0.127250     -0.036371      0.272866
     -0.79047      5.49109     14.89931        -0.052679      0.087612      0.265930
      0.17304      7.90321     14.90120        -0.093668     -0.025444      0.266289
      3.76768      9.92384     16.04693         0.048849     -0.055381     -0.040672
      0.39142      1.55144     16.04677         0.067616      0.005095     -0.038360
      2.66581      7.18000     16.04826         0.077758      0.025315     -0.045652
      1.50456      4.29760     16.04893         0.025477     -0.062711     -0.049634
     -1.95597      8.74189     17.01897        -0.018672     -0.021089     -0.063305
      5.25372      6.34950     17.01790         0.019634      0.032790     -0.061503
      2.95151      0.69964     17.02859         0.018340      0.033273     -0.068991
      3.92726      3.11174     17.03704        -0.016163     -0.036807     -0.079486
      6.06174      0.84734     17.13702        -0.055923      0.017512     -0.079914
      0.13091      6.51946     17.13594        -0.012959      0.006780     -0.056662
      1.09606      9.44569     10.13193         0.082822     -0.028596     -0.088961
     -1.19539      3.74305     10.13166         0.084330     -0.027423     -0.085634
      8.00212      0.06816     11.40069        -0.076916      0.037931      0.031230
      1.07422      6.14408     15.39921        -0.000926     -0.000328      0.023393
     -1.35072     10.41064     10.79513         0.085283     -0.038633     -0.437173
      4.54826      4.74205     10.79789         0.066896     -0.037267     -0.430218
      6.95254      0.48920     15.35495         0.012242     -0.011670     -0.022138
     -1.35750      7.11478     15.98775        -0.047685      0.009579     -0.006401
      2.08706      5.73500     11.43711        -0.057421      0.032228      0.001811
      4.54153      1.45840     16.01450        -0.020721      0.025094      0.031321
      4.37322      8.09273     16.48400         0.033746     -0.031992     -0.226117
      2.09071      2.45613     16.47985         0.079023     -0.024769     -0.230560
      6.28559      0.76415      8.20697        -0.001285     -0.008744      0.108385
      0.39774      6.41526      8.24963         0.000740     -0.000831      0.098323
      4.41372      8.08499      9.29591         0.010658     -0.002768      0.088491
      2.13111      2.43254      9.29763         0.018967     -0.006847      0.083036
      4.69018      1.39474     12.26513         0.058473     -0.021924      0.067394
     -1.19063      7.06059     12.27267         0.067350     -0.027287      0.046053
      0.47220      3.08847     13.37366        -0.099703      0.042336     -0.015118
      2.75459      8.76201     13.37424        -0.101564      0.041160     -0.008844
      4.40910      4.81388     14.44803        -0.029660     -0.014985      0.090129
     -1.53783     10.46527     14.45334        -0.030664      0.034860      0.106901
      0.93954      9.45624     17.56139        -0.037278      0.025730     -0.178147
      6.85892      3.83838     17.57035        -0.043697      0.009378     -0.178278
 -----------------------------------------------------------------------------------
    total drift:                               -0.023221     -0.009920      0.026291
```

The slab's point 2, which is its lowest:

```
       N       E                     dE             d eps       ncg     rms          rms(c)
DAV:   1    -0.678157620059E+03   -0.67816E+03   -0.47848E+02  7125   0.147E+02    0.246E+01
DAV:   2    -0.687972655189E+03   -0.98150E+01   -0.95950E+01  9735   0.622E+01    0.283E+00
DAV:   3    -0.688315001332E+03   -0.34235E+00   -0.38496E+00  9465   0.117E+01    0.389E+00
DAV:   4    -0.688344366942E+03   -0.29366E-01   -0.56997E-01  9915   0.458E+00    0.353E+00
DAV:   5    -0.688334851044E+03    0.95159E-02   -0.60822E-02  9600   0.134E+00    0.295E+00
DAV:   6    -0.688317025214E+03    0.17826E-01   -0.78685E-02  8940   0.171E+00    0.679E-01
DAV:   7    -0.688320807345E+03   -0.37821E-02   -0.26125E-02  9885   0.621E-01    0.454E-01
DAV:   8    -0.688321092632E+03   -0.28529E-03   -0.21330E-03  9855   0.318E-01    0.395E-01
DAV:   9    -0.688321519999E+03   -0.42737E-03   -0.15378E-03  9240   0.301E-01    0.133E-01
DAV:  10    -0.688321584004E+03   -0.64005E-04   -0.42596E-04  9075   0.142E-01    0.814E-02
DAV:  11    -0.688321644000E+03   -0.59996E-04   -0.88534E-05  5940   0.780E-02    0.486E-02
DAV:  12    -0.688321755262E+03   -0.11126E-03   -0.46496E-05  4920   0.811E-02    0.257E-02
DAV:  13    -0.688321837180E+03   -0.81918E-04   -0.10929E-04  6390   0.887E-02    0.159E-02
DAV:  14    -0.688321939750E+03   -0.10257E-03   -0.92716E-05  5700   0.789E-02    0.185E-02
DAV:  15    -0.688322024131E+03   -0.84380E-04   -0.46009E-05  4860   0.849E-02    0.188E-02
DAV:  16    -0.688322092831E+03   -0.68701E-04   -0.42865E-05  4770   0.668E-02    0.185E-02
DAV:  17    -0.688322168844E+03   -0.76012E-04   -0.15361E-05  4065   0.589E-02    0.123E-02
DAV:  18    -0.688322280960E+03   -0.11212E-03   -0.21343E-05  4395   0.650E-02    0.494E-03
DAV:  19    -0.688322325427E+03   -0.44467E-04   -0.23566E-05  4560   0.485E-02    0.517E-03
DAV:  20    -0.688322358473E+03   -0.33046E-04   -0.15817E-05  4260   0.454E-02    0.545E-03
DAV:  21    -0.688322394389E+03   -0.35916E-04   -0.96135E-06  4050   0.446E-02    0.373E-03
DAV:  22    -0.688322415016E+03   -0.20626E-04   -0.16209E-05  4335   0.378E-02    0.324E-03
DAV:  23    -0.688322424553E+03   -0.95376E-05   -0.74854E-06  4185   0.378E-02
   1 F= -.68832242E+03 E0= -.68832242E+03  d E =-.949721E-73  mag=     8.0000

  FREE ENERGIE OF THE ION-ELECTRON SYSTEM (eV)
  ---------------------------------------------------
  free  energy   TOTEN  =      -688.32242455 eV

  energy  without entropy=     -688.32242455  energy(sigma->0) =     -688.32242455

 dipolmoment           0.000000      0.000000      0.377727 electrons x Angstroem

 POSITION                                       TOTAL-FORCE (eV/Angst)
 -----------------------------------------------------------------------------------
      1.83096      9.13913      8.43180        -0.009288      0.001790      0.019640
     -0.45624      3.45613      8.42972        -0.010599      0.005664      0.018530
      3.01556      5.36337      9.61791        -0.011610      0.004125     -0.006995
     -2.90112     11.02921      9.63329        -0.013989      0.005304     -0.014938
      0.17701     11.21599      9.76254         0.006687      0.013945     -0.003981
      5.08929      3.10219      9.76294        -0.002247     -0.010118     -0.002271
     -0.79470      8.77644      9.76736        -0.001589     -0.019419     -0.006568
      6.07921      5.53829      9.76846         0.010503      0.009897     -0.005216
      7.49066      1.90727     10.78933        -0.054129     -0.203441      0.134107
      2.73677     10.41321     10.79045         0.102296      0.180856      0.133955
      0.44277      4.71505     10.79324         0.104222      0.178697      0.130758
      1.60594      7.61019     10.79508        -0.046414     -0.195425      0.131916
     -2.87950      9.62370     11.82282        -0.022921     -0.051750     -0.005254
      1.70662      0.71221     11.82491         0.014961      0.044690     -0.010155
      4.02855      6.37297     11.84082         0.032688      0.057466     -0.001130
      3.04148      3.93237     11.84226        -0.012589     -0.052400     -0.007233
      0.17497      9.80314     11.94955        -0.019838      0.003149     -0.018273
      6.07093      4.12162     11.94967        -0.013478      0.010026     -0.018530
      7.49084      0.27272     13.32415         0.019019     -0.010140      0.204929
      1.60022      5.93286     13.40260         0.014293     -0.001245      0.248329
      3.02651      2.07993     14.75436         0.281222     -0.120727     -0.523436
      5.31616      7.71248     14.76353         0.216983     -0.081926     -0.610538
      1.47391     11.12781     14.86706        -0.105729      0.081627      0.191064
      6.08771      2.26325     14.86759        -0.133592      0.013154      0.192512
     -0.79047      5.49109     14.89931        -0.064202      0.056782      0.178730
      0.17304      7.90321     14.90120        -0.080672     -0.004172      0.178915
      3.79128      9.92251     15.98970         0.002409     -0.009548     -0.000780
      0.40708      1.53296     15.99163         0.008708      0.002803     -0.002681
      2.68041      7.17663     15.99698         0.000721     -0.004684     -0.005124
      1.51033      4.28853     15.99758         0.000871      0.002320     -0.005393
     -1.95892      8.74386     16.98877         0.001907      0.014158     -0.004342
      5.25138      6.35332     16.99124        -0.001645     -0.014560     -0.009628
      2.94903      0.69976     17.00114         0.007871      0.007615     -0.020159
      3.91931      3.11773     17.00545         0.003385     -0.009734     -0.018862
      6.07032      0.84153     17.10889        -0.023591      0.014142      0.014858
      0.13792      6.51819     17.11379         0.013707     -0.008831      0.001598
      1.09037      9.44789     10.16476         0.025321     -0.009343     -0.008404
      6.97201      3.74558     10.16454         0.024475     -0.012515     -0.011446
      8.00212      0.06816     11.40069        -0.078182      0.039225      0.076399
      1.07729      6.14298     15.38635         0.015556     -0.003702     -0.004130
     -1.35072     10.41064     10.79513         0.017900     -0.014384     -0.344689
      4.54826      4.74205     10.79789         0.007754     -0.010196     -0.331073
      6.95400      0.48701     15.33009         0.040979     -0.029832     -0.014712
     -1.35851      7.11380     15.97826        -0.009044      0.021506      0.024767
      2.08706      5.73500     11.43711        -0.069867      0.038257      0.057746
      4.54297      1.46244     16.01541        -0.003183     -0.009667     -0.006383
      4.37350      8.09487     16.44782        -0.012695     -0.008068     -0.038144
      2.08715      2.45182     16.44106         0.024102      0.008034     -0.043157
      6.27017      0.76593      8.26137         0.001685      0.000469      0.014402
      0.38470      6.42088      8.30410        -0.001433     -0.001562      0.003032
      4.40726      8.08892      9.34650        -0.008435      0.000619      0.002646
      2.12509      2.43411      9.34860        -0.004659      0.004751     -0.005873
      4.69018      1.39474     12.26513         0.052547     -0.019714      0.097637
     -1.19063      7.06059     12.27267         0.064483     -0.025372      0.070091
      0.47220      3.08847     13.37366        -0.095989      0.044759     -0.068899
      2.75459      8.76201     13.37424        -0.101596      0.035422     -0.060355
      4.40910      4.81388     14.44803        -0.061697     -0.003460      0.044937
     -1.53783     10.46527     14.45334        -0.052409      0.046978      0.067623
      0.92898      9.46614     17.44091         0.006351      0.004528     -0.000831
      6.84582      3.84050     17.44857         0.003702     -0.006823      0.000462
 -----------------------------------------------------------------------------------
    total drift:                               -0.020058     -0.009214      0.023640

 magnetization (x)

# of ion       s       p       d       f       tot
--------------------------------------------------
    1       -0.000   0.000   0.000   0.000   0.000
    2       -0.000   0.000   0.000   0.000   0.000
    3        0.002   0.028   0.000   0.000   0.030
    4        0.002   0.028   0.000   0.000   0.031
    5        0.002   0.029   0.000   0.000   0.032
    6        0.002   0.029   0.000   0.000   0.032
    7        0.002   0.029   0.000   0.000   0.032
    8        0.002   0.029   0.000   0.000   0.032
    9        0.000   0.000   0.000   0.000   0.000
   10        0.000   0.000   0.000   0.000   0.000
   11       -0.000   0.000   0.000   0.000   0.000
   12       -0.000   0.000   0.000   0.000   0.000
   13        0.002   0.030   0.000   0.000   0.032
   14        0.002   0.030   0.000   0.000   0.032
   15        0.002   0.029   0.000   0.000   0.032
   16        0.002   0.029   0.000   0.000   0.032
   17        0.002   0.031   0.000   0.000   0.033
   18        0.002   0.031   0.000   0.000   0.033
   19        0.002   0.019   0.000   0.000   0.022
   20       -0.000   0.000   0.000   0.000   0.000
   21        0.000   0.000   0.000   0.000   0.000
   22        0.002   0.027   0.000   0.000   0.030
   23        0.002   0.030   0.000   0.000   0.033
   24        0.002   0.030   0.000   0.000   0.033
   25        0.002   0.030   0.000   0.000   0.032
   26        0.002   0.030   0.000   0.000   0.033
   27        0.002   0.016   0.001   0.000   0.019
   28        0.002   0.016   0.001   0.000   0.019
   29        0.000   0.001   0.000   0.000   0.001
   30        0.000   0.001   0.000   0.000   0.001
   31        0.002   0.032   0.000   0.000   0.035
   32        0.002   0.031   0.000   0.000   0.034
   33        0.000   0.001   0.000   0.000   0.001
   34       -0.000  -0.000  -0.000   0.000  -0.000
   35        0.002   0.032   0.000   0.000   0.034
   36        0.002   0.032   0.000   0.000   0.035
   37       -0.000  -0.000  -0.000   0.000  -0.000
   38       -0.000  -0.000  -0.000   0.000  -0.000
   39        0.000   0.000   0.000   0.000   0.001
   40       -0.000  -0.000  -0.000   0.000  -0.000
   41        0.004   0.004   1.788  -0.000   1.796
   42        0.004   0.004   1.789  -0.000   1.797
   43        0.004   0.004   1.804   0.000   1.813
   44        0.004   0.004   1.786  -0.000   1.793
   45       -0.000  -0.000  -0.000   0.000  -0.001
   46       -0.000  -0.000  -0.000   0.000  -0.001
   47        0.001   0.001   0.000   0.000   0.003
   48        0.002   0.001   0.000   0.000   0.004
   49        0.001   0.001   0.001   0.000   0.002
   50        0.001   0.001   0.001   0.000   0.003
   51       -0.000  -0.000  -0.000  -0.000  -0.000
   52       -0.000  -0.000  -0.000  -0.000  -0.000
   53       -0.000  -0.000  -0.000  -0.000  -0.001
   54       -0.000  -0.000  -0.000  -0.000  -0.001
   55        0.001   0.001   0.001   0.000   0.003
   56        0.001   0.002   0.001   0.000   0.003
   57        0.000   0.000   0.000  -0.000   0.000
   58        0.000   0.000  -0.000  -0.000  -0.000
   59       -0.000  -0.000  -0.000  -0.000  -0.000
   60       -0.000  -0.000  -0.000  -0.000  -0.000
--------------------------------------------------
tot          0.073   0.701   7.180   0.000   7.954
```

The whole job in r²SCAN+rVV10+U, with the crystal's run, took 67 minutes on a machine with 60 CPU cores. For each point the relaxation's driver returned the following. Its force is the largest on a free atom, after the crystal's are taken off.

| Point | Energy (eV) | Work added back (eV) | Largest force (eV/Å) | Surface energy (J/m²) | Expected further fall (J/m²) | Electronic cycles |
| --- | --- | --- | --- | --- | --- | --- |
| 1 | −688.2349 | 0.0025 | 0.407 | 0.4629 | 0.0076 | 18 |
| 2 | −688.3224 | −0.0004 | 0.038 | 0.4551 | 0.0001 | 23 |

At the lowest point, γ = (E_slab + W − N e_crystal)/2A = (−688.3224 + (−0.0004) − 60 × (−11.55963))/(2 × 92.51) = 0.02840 eV/Å², or 0.455 J/m². PET-OMat gave 0.388. The largest force on a held atom is 0.65 eV/Å. The relaxation ends here, since the forces on free atoms are under 0.04 eV/Å.

To test the thickness, the same cut is relaxed in PET-OMat with more repeats and a deeper skin of free atoms, in the cut's own symmetry. It returned:

| Atoms | Thickness (Å) | Energy (eV) | Crystal's energy per atom (eV) | γ (J/m²) |
| --- | --- | --- | --- | --- |
| 60 | 9.23 | −263.2086 | −4.461473 | 0.3879 |
| 120 | 19.51 | −531.2060 | −4.461473 | 0.3612 |
| 180 | 29.79 | −799.0839 | −4.461473 | 0.3448 |

Once relaxed it has Cs and F outermost. The atom that moved most is F 1, by 0.29 Å. The atoms are numbered in the order of VASP's output. In the table x and y lie in the face and z is the height above the slab's middle, all in Å. The move is from the atom's place in the crystal, and a positive outward move is away from the middle. Neighbours are counted out to the bonds' cutoffs.

| Atom | x | y | z | Move | Outward | Neighbours in the crystal, as cut and relaxed |
| --- | --- | --- | --- | --- | --- | --- |
| F 1 | 1.831 | 9.139 | −4.372 | 0.288 | −0.163 | 6, 4, 4 |
| F 2 | −0.456 | 3.456 | −4.375 | 0.287 | −0.161 | 6, 4, 4 |
| F 3 | 3.016 | 5.363 | −3.186 | 0.030 | +0.007 | 6, 5, 5 |
| F 4 | −2.901 | 11.029 | −3.171 | 0.030 | +0.005 | 6, 5, 5 |
| F 5 | 0.177 | 11.216 | −3.042 | 0.019 | −0.003 | 6, 5, 5 |
| F 6 | 5.089 | 3.102 | −3.041 | 0.019 | −0.003 | 6, 5, 5 |
| F 7 | −0.795 | 8.776 | −3.037 | 0.020 | −0.004 | 6, 5, 5 |
| F 8 | 6.079 | 5.538 | −3.036 | 0.021 | −0.004 | 6, 5, 5 |
| F 9 | 7.491 | 1.907 | −2.015 | held |  | 6, 6, 6 |
| F 10 | 2.737 | 10.413 | −2.014 | held |  | 6, 6, 6 |
| F 11 | 0.443 | 4.715 | −2.011 | held |  | 6, 6, 6 |
| F 12 | 1.606 | 7.610 | −2.009 | held |  | 6, 6, 6 |
| F 13 | −2.880 | 9.624 | −0.981 | held |  | 6, 6, 6 |
| F 14 | 1.707 | 0.712 | −0.979 | held |  | 6, 6, 6 |
| F 15 | 4.029 | 6.373 | −0.963 | held |  | 6, 6, 6 |
| F 16 | 3.041 | 3.932 | −0.962 | held |  | 6, 6, 6 |
| F 17 | 0.175 | 9.803 | −0.855 | held |  | 6, 6, 6 |
| F 18 | 6.071 | 4.122 | −0.855 | held |  | 6, 6, 6 |
| F 19 | 7.491 | 0.273 | 0.520 | held |  | 6, 6, 6 |
| F 20 | 1.600 | 5.933 | 0.598 | held |  | 6, 6, 6 |
| F 21 | 3.027 | 2.080 | 1.950 | held |  | 6, 6, 6 |
| F 22 | 5.316 | 7.712 | 1.959 | held |  | 6, 6, 6 |
| F 23 | 1.474 | 11.128 | 2.063 | held |  | 6, 6, 6 |
| F 24 | 6.088 | 2.263 | 2.063 | held |  | 6, 6, 6 |
| F 25 | −0.790 | 5.491 | 2.095 | held |  | 6, 6, 6 |
| F 26 | 0.173 | 7.903 | 2.097 | held |  | 6, 6, 6 |
| F 27 | 3.791 | 9.923 | 3.185 | 0.117 | +0.074 | 6, 5, 5 |
| F 28 | 0.407 | 1.533 | 3.187 | 0.121 | +0.073 | 6, 5, 5 |
| F 29 | 2.680 | 7.177 | 3.193 | 0.111 | +0.063 | 6, 5, 5 |
| F 30 | 1.510 | 4.289 | 3.193 | 0.116 | +0.063 | 6, 5, 5 |
| F 31 | −1.959 | 8.744 | 4.185 | 0.088 | +0.007 | 6, 4, 4 |
| F 32 | 5.251 | 6.353 | 4.187 | 0.091 | +0.007 | 6, 4, 4 |
| F 33 | 2.949 | 0.700 | 4.197 | 0.100 | +0.010 | 6, 4, 4 |
| F 34 | 3.919 | 3.118 | 4.201 | 0.107 | +0.011 | 6, 4, 4 |
| F 35 | 6.070 | 0.842 | 4.305 | 0.037 | +0.023 | 6, 4, 4 |
| F 36 | 0.138 | 6.518 | 4.310 | 0.049 | +0.026 | 6, 4, 4 |
| Mg 37 | 1.090 | 9.448 | −2.639 | 0.023 | +0.022 | 6, 6, 6 |
| Mg 38 | −1.201 | 3.746 | −2.640 | 0.023 | +0.023 | 6, 6, 6 |
| Mg 39 | 8.002 | 0.068 | −1.404 | held |  | 6, 6, 6 |
| Mg 40 | 1.077 | 6.143 | 2.582 | 0.071 | +0.071 | 6, 6, 6 |
| Ni 41 | −1.351 | 10.411 | −2.009 | held |  | 6, 6, 6 |
| Ni 42 | 4.548 | 4.742 | −2.006 | held |  | 6, 6, 6 |
| Ni 43 | 6.954 | 0.487 | 2.526 | 0.051 | +0.051 | 6, 6, 6 |
| Ni 44 | −1.359 | 7.114 | 3.174 | 0.041 | +0.040 | 6, 6, 6 |
| Zn 45 | 2.087 | 5.735 | −1.367 | held |  | 6, 6, 6 |
| Zn 46 | 4.543 | 1.462 | 3.211 | 0.083 | +0.083 | 6, 6, 6 |
| Zn 47 | 4.373 | 8.095 | 3.644 | 0.134 | −0.134 | 6, 5, 5 |
| Zn 48 | 2.087 | 2.452 | 3.637 | 0.142 | −0.142 | 6, 5, 5 |
| Cs 49 | 6.270 | 0.766 | −4.543 | 0.123 | −0.071 | 12, 7, 7 |
| Cs 50 | 0.385 | 6.421 | −4.500 | 0.115 | −0.063 | 12, 7, 7 |
| Cs 51 | 4.407 | 8.089 | −3.458 | 0.032 | −0.029 | 12, 9, 9 |
| Cs 52 | 2.125 | 2.434 | −3.456 | 0.025 | −0.023 | 12, 9, 9 |
| Cs 53 | 4.690 | 1.395 | −0.539 | held |  | 12, 12, 12 |
| Cs 54 | −1.191 | 7.061 | −0.532 | held |  | 12, 12, 12 |
| Cs 55 | 0.472 | 3.088 | 0.569 | held |  | 12, 12, 12 |
| Cs 56 | 2.755 | 8.762 | 0.570 | held |  | 12, 12, 12 |
| Cs 57 | 4.409 | 4.814 | 1.644 | held |  | 12, 12, 12 |
| Cs 58 | −1.538 | 10.465 | 1.649 | held |  | 12, 12, 12 |
| Cs 59 | 0.929 | 9.466 | 4.637 | 0.167 | +0.023 | 12, 8, 8 |
| Cs 60 | −1.327 | 3.841 | 4.644 | 0.172 | +0.030 | 12, 8, 8 |

These are the cut slab's bonds that have an atom within 2 Å of the outermost ones, with the same pairs of atoms after relaxing.

| Bond | Count | Mean and range as cut (Å) | Relaxed (Å) |
| --- | --- | --- | --- |
| Cs–F | 64 | 3.103 (3.02 to 3.23) | 3.094 (2.92 to 3.33) |
| Mg–F | 16 | 2.011 (1.99 to 2.03) | 2.006 (1.91 to 2.04) |
| Ni–F | 15 | 2.011 (2.00 to 2.04) | 2.019 (1.97 to 2.05) |
| Zn–F | 17 | 2.053 (2.02 to 2.09) | 2.017 (1.97 to 2.09) |

Over the orderings F1-8, S5 and F1-200, which stand for 96% of the weight at 300 K, the lowest face in DFT averages 0.44 J/m², with a spread of 0.01. The weighted mean is (0.671 × 0.430 + 0.170 × 0.453 + 0.120 × 0.455)/0.961 = 0.437 J/m².

### Result

Of the 3 faces calculated in r²SCAN+rVV10+U, the lowest is (001) at 0.43 ± 0.01 J/m², with Cs and F outermost. Its cut breaks 2 Zn–F bonds and 24 Cs–F bonds in each surface cell. Making two such faces takes 2γ = 0.86 J/m², or 54 meV/Å². Next come (1 1 −1) at 0.46 ± 0.03 and (111) at 0.58 ± 0.01 J/m². PET-OMat gives 0.36, 0.40 and 0.49 for these. The error bars cover further relaxation, the thickness and the mesh. They don't cover any difference between the slab's and the crystal's filling of the orbitals or the functional's own error. In PET-OMat the 12 faces run from 0.36 to 1.02 J/m².

By PET-OMat's energies the equilibrium crystal has the most area on (1 1 −1) (37% of its area), (001) (25%) and (111) (15%), with a mean of 0.44 J/m².

### Limits

The faces are clean, in vacuum and at 0 K, and have the crystal's own composition. A rearrangement that one shake missed, a reconstruction in a larger cell, another termination or adsorbed molecules could lower them. The two sides of (1 1 −1) differ, so its energy is their mean. The two sides of (111) differ, so its energy is their mean. In PET-OMat an atom moves over 2 Å on (100), which may be a reaction. DFT didn't check that, and the ranking depends on it.

The orderings also differ in spin order: the spins start opposed in F1-8 and S5, and parallel in F1-200. Their differences, and any mean or spread, include that effect.

## Band edges against the vacuum of Cs₃MgZnNiF₉, polymorph F1

### Set-up

The slabs are cut from F1-8, the ordering of polymorph F1 that stands for the most weight at 300 K, 67%. Some spins start up and the others down, as in the crystal's lowest order. No other order or filling of the orbitals was tried in the slabs. U is 2.6 eV on Ni, as calculated for this crystal. The crystal's cell and atoms were relaxed without U, and are kept. The slabs are those of the surface energies, with the same indices.

A crystal's levels have no zero of their own, so a slab ties them to the vacuum. A thin slab's own levels are moved by its faces and by confinement, so the crystal's edges are carried into it instead, by the potential at the cores of the atoms in its middle. The ionisation energy runs from the valence top to the vacuum, and the electron affinity from the conduction bottom. Both depend on the face, through its dipole.

### The crystal

In r²SCAN+rVV10+U on a 4×3×3 mesh, VASP printed the potential at each atom's core, and the levels at the k-points of the two edges:

```
 average (electrostatic) potential at core
       1-119.2180       2-119.3439       3-119.2180       4-118.8615       5-119.0059
       6-118.8615       7-118.9700       8-119.0059       9-118.8615      10-119.2180
      11-119.0592      12-119.2180      13-118.9700      14-118.8615      15-118.8441
      16-118.9700      17-118.8441      18-118.9700      19 -40.2470      20 -40.2470
      21 -90.6389      22 -90.6389      23 -69.8724      24 -69.8724      25 -74.0657
      26 -74.2055      27 -74.2055      28 -74.1485      29 -74.1485      30 -74.0907

 spin component 1
 k-point     4 :       0.0000    0.3333    0.0000
  band No.  band energies     occupation 
    120       0.6329      1.00000
    121       0.7725      1.00000
    122       0.7938      1.00000
    123       6.4030      0.00000
    124       6.4254      0.00000
    125       6.7841      0.00000

 spin component 1
 k-point     1 :       0.0000    0.0000    0.0000
  band No.  band energies     occupation 
    120       0.6144      1.00000
    121       0.7607      1.00000
    122       0.7667      1.00000
    123       6.3405      0.00000
    124       6.4057      0.00000
    125       6.4197      0.00000
```

The highest filled level is 0.794 eV and the lowest empty one 6.340, on the crystal's own zero. The gap on this mesh is 5.546 eV.

### The (001) face

The slab has 120 atoms in 2 repeats of the crystal, and as cut is 20.6 Å thick. No thicker one was run in DFT.

This is VASP's electrostatic energy of an electron, averaged over planes, on the slab's own zero. Each pair is a height above the slab's middle in Å and the energy in eV.

```
−17.97 3.662; −17.47 3.663; −16.97 3.665; −16.47 3.668; −15.97 3.672; −15.47 3.675; −14.97 3.680; −14.47 3.684; −13.97 3.688; −13.47 3.691; −12.97 3.693; −12.47 3.692; −11.97 3.676; −11.47 3.569; −10.97 2.986; −10.47 1.644; −9.97 0.008; −9.47 −0.597; −8.97 −4.751; −8.47 −3.430; −7.97 −3.049; −7.47 −3.568; −6.97 −2.930; −6.47 −4.931; −5.97 −1.505; −5.47 −2.010; −4.97 −2.564; −4.47 −1.407; −3.97 −3.938; −3.47 −4.570; −2.97 −1.874; −2.47 −3.997; −1.97 −2.064; −1.47 −6.058; −0.97 −1.807; −0.47 −1.656; 0.03 −2.862; 0.53 −1.520; 1.03 −2.197; 1.53 −6.025; 2.03 −1.785; 2.53 −4.167; 3.03 −1.549; 3.53 −5.102; 4.03 −3.334; 4.53 −1.421; 5.03 −2.682; 5.53 −1.816; 6.03 −1.658; 6.53 −5.240; 7.03 −2.388; 7.53 −3.952; 8.03 −2.619; 8.53 −4.000; 9.03 −4.205; 9.53 −0.475; 10.03 0.125; 10.53 1.844; 11.03 3.096; 11.53 3.591; 12.03 3.679; 12.53 3.692; 13.03 3.693; 13.53 3.690; 14.03 3.687; 14.53 3.683; 15.03 3.679; 15.53 3.675; 16.03 3.671; 16.53 3.668; 17.03 3.665; 17.53 3.663; 18.03 3.662
```

The vacuum level, read 1.5 Å from the cell's edge, is 3.666 eV. It changes by 0.003 eV over the next 0.7 Å inward.

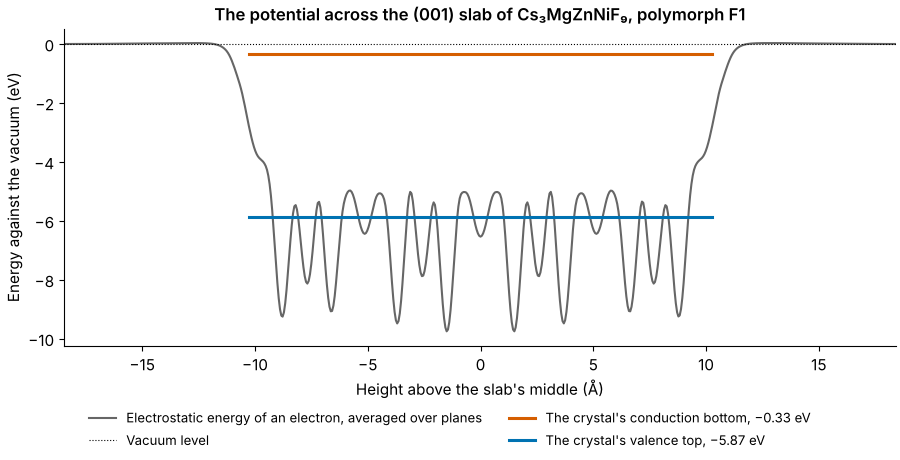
The potential across the (001) slab in r²SCAN+rVV10+U, with the crystal's band edges placed on it.

VASP printed the potential at each atom's core, and the levels at the k-points of the slab's highest filled one and its lowest empty one:

```
 average (electrostatic) potential at core
       1-121.2078       2-121.5048       3-121.7329       4-121.7350       5-121.7350
       6-121.8815       7-121.8815       8-122.3478       9-122.3478      10-121.9439
      11-121.9439      12-121.7637      13-121.7637      14-121.8701      15-121.8701
      16-121.8932      17-122.2049      18-121.9677      19-121.9839      20-122.0696
      21-121.9693      22-121.8648      23-121.8649      24-121.8573      25-121.8573
      26-122.2778      27-122.2778      28-122.1670      29-122.1670      30-121.9949
      31-121.9949      32-121.9506      33-121.9506      34-121.8449      35-121.8499
      36-122.3480      37-122.3479      38-121.8447      39-121.8496      40-121.9947
      41-121.9947      42-121.9505      43-121.9505      44-122.1666      45-122.1666
      46-122.2772      47-122.2772      48-121.8645      49-121.8645      50-121.8566
      51-121.8566      52-122.0690      53-121.9689      54-121.9851      55-121.9666
      56-121.8924      57-122.2028      58-121.7629      59-121.7629      60-121.8709
      61-121.8709      62-121.9425      63-121.9425      64-122.3479      65-122.3479
      66-121.7341      67-121.7341      68-121.8818      69-121.8818      70-121.5053
      71-121.7340      72-121.2076      73 -43.2572      74 -43.0300      75 -43.3099
      76 -43.1867      77 -43.1858      78 -43.3094      79 -43.0274      80 -43.2582
      81 -93.4549      82 -93.6631      83 -93.6592      84 -93.6273      85 -93.6590
      86 -93.6269      87 -93.4552      88 -93.6611      89 -73.1701      90 -72.4472
      91 -72.9205      92 -72.8451      93 -72.8449      94 -72.9200      95 -72.4473
      96 -73.1692      97 -77.8978      98 -77.8406      99 -77.5602     100 -77.0782
     101 -77.1543     102 -77.1374     103 -77.0023     104 -77.2044     105 -77.0522
     106 -77.2124     107 -77.2099     108 -77.0956     109 -77.0955     110 -77.2122
     111 -77.2097     112 -77.2040     113 -77.0516     114 -77.0015     115 -77.1368
     116 -77.0781     117 -77.1532     118 -77.8406     119 -77.5618     120 -77.8972

 spin component 2
 k-point     1 :       0.0000    0.0000    0.0000
  band No.  band energies     occupation 
    486      -2.1833      1.00000
    487      -2.0461      1.00000
    488      -2.0248      1.00000
    489       2.9971      0.00000
    490       3.0196      0.00000
    491       3.3007      0.00000
```

The potential at each atom's core, in eV, is compared with that at the same site of the crystal. The atoms marked as inner give the shift between the two zeros, and the others show how far the face's influence reaches.

| Atom | Height (Å) | In the slab | In the crystal | Shift | Inner |
| --- | --- | --- | --- | --- | --- |
| Cs 97 | −10.20 | −77.898 | −74.091 | −3.807 |  |
| F 1 | −10.05 | −121.208 | −119.344 | −1.864 |  |
| Cs 99 | −9.20 | −77.560 | −74.206 | −3.355 |  |
| Cs 98 | −9.18 | −77.841 | −74.206 | −3.635 |  |
| F 2 | −8.89 | −121.505 | −118.844 | −2.661 |  |
| F 3 | −8.87 | −121.733 | −118.844 | −2.889 |  |
| F 4 | −8.80 | −121.735 | −118.970 | −2.765 |  |
| F 5 | −8.80 | −121.735 | −118.970 | −2.765 |  |
| F 6 | −8.69 | −121.882 | −118.970 | −2.912 |  |
| F 7 | −8.69 | −121.882 | −118.970 | −2.912 |  |
| Zn 90 | −8.34 | −72.447 | −69.872 | −2.575 |  |
| Zn 89 | −8.07 | −73.170 | −69.872 | −3.298 |  |
| Ni 81 | −7.80 | −93.455 | −90.639 | −2.816 |  |
| Ni 82 | −7.74 | −93.663 | −90.639 | −3.024 |  |
| F 8 | −7.68 | −122.348 | −119.218 | −3.130 |  |
| F 9 | −7.68 | −122.348 | −119.218 | −3.130 |  |
| F 10 | −7.62 | −121.944 | −119.218 | −2.726 |  |
| F 11 | −7.62 | −121.944 | −119.218 | −2.726 |  |
| Mg 73 | −7.13 | −43.257 | −40.247 | −3.010 |  |
| Mg 74 | −7.04 | −43.030 | −40.247 | −2.783 |  |
| F 12 | −6.72 | −121.764 | −118.862 | −2.902 |  |
| F 13 | −6.72 | −121.764 | −118.862 | −2.902 |  |
| F 14 | −6.70 | −121.870 | −118.862 | −3.009 |  |
| F 15 | −6.70 | −121.870 | −118.862 | −3.009 |  |
| F 16 | −6.58 | −121.893 | −119.006 | −2.887 |  |
| F 17 | −6.39 | −122.205 | −119.006 | −3.199 |  |
| Cs 100 | −6.24 | −77.078 | −74.148 | −2.930 |  |
| Cs 101 | −6.23 | −77.154 | −74.148 | −3.006 |  |
| F 18 | −5.17 | −121.968 | −119.059 | −2.908 |  |
| Cs 103 | −5.14 | −77.002 | −74.066 | −2.937 |  |
| F 19 | −5.11 | −121.984 | −119.059 | −2.925 |  |
| Cs 102 | −5.11 | −77.137 | −74.066 | −3.072 |  |
| Cs 104 | −4.05 | −77.204 | −74.148 | −3.056 | yes |
| Cs 105 | −4.05 | −77.052 | −74.148 | −2.904 | yes |
| F 20 | −3.76 | −122.070 | −119.006 | −3.064 | yes |
| F 21 | −3.76 | −121.969 | −119.006 | −2.963 | yes |
| F 22 | −3.62 | −121.865 | −118.862 | −3.003 | yes |
| F 23 | −3.62 | −121.865 | −118.862 | −3.003 | yes |
| F 24 | −3.62 | −121.857 | −118.862 | −2.996 | yes |
| F 25 | −3.62 | −121.857 | −118.862 | −2.996 | yes |
| Mg 75 | −3.22 | −43.310 | −40.247 | −3.063 | yes |
| Mg 76 | −3.22 | −43.187 | −40.247 | −2.940 | yes |
| F 26 | −2.60 | −122.278 | −119.218 | −3.060 | yes |
| F 27 | −2.60 | −122.278 | −119.218 | −3.060 | yes |
| F 28 | −2.60 | −122.167 | −119.218 | −2.949 | yes |
| F 29 | −2.60 | −122.167 | −119.218 | −2.949 | yes |
| Ni 83 | −2.57 | −93.659 | −90.639 | −3.020 | yes |
| Ni 84 | −2.57 | −93.627 | −90.639 | −2.988 | yes |
| Zn 91 | −1.97 | −72.921 | −69.872 | −3.048 | yes |
| Zn 92 | −1.97 | −72.845 | −69.872 | −2.973 | yes |
| F 30 | −1.53 | −121.995 | −118.970 | −3.025 | yes |
| F 31 | −1.53 | −121.995 | −118.970 | −3.025 | yes |
| F 32 | −1.53 | −121.951 | −118.970 | −2.981 | yes |
| F 33 | −1.53 | −121.951 | −118.970 | −2.981 | yes |
| F 34 | −1.43 | −121.845 | −118.844 | −3.001 | yes |
| F 35 | −1.43 | −121.850 | −118.844 | −3.006 | yes |
| Cs 106 | −1.08 | −77.212 | −74.206 | −3.007 | yes |
| Cs 107 | −1.08 | −77.210 | −74.206 | −3.004 | yes |
| F 36 | 0.00 | −122.348 | −119.344 | −3.004 | yes |
| Cs 108 | 0.00 | −77.096 | −74.091 | −3.005 | yes |
| F 37 | 0.00 | −122.348 | −119.344 | −3.004 | yes |
| Cs 109 | 0.00 | −77.096 | −74.091 | −3.005 | yes |
| Cs 110 | 1.08 | −77.212 | −74.206 | −3.007 | yes |
| Cs 111 | 1.08 | −77.210 | −74.206 | −3.004 | yes |
| F 38 | 1.43 | −121.845 | −118.844 | −3.001 | yes |
| F 39 | 1.43 | −121.850 | −118.844 | −3.005 | yes |
| F 40 | 1.53 | −121.995 | −118.970 | −3.025 | yes |
| F 41 | 1.53 | −121.995 | −118.970 | −3.025 | yes |
| F 42 | 1.53 | −121.951 | −118.970 | −2.981 | yes |
| F 43 | 1.53 | −121.951 | −118.970 | −2.981 | yes |
| Zn 93 | 1.97 | −72.845 | −69.872 | −2.972 | yes |
| Zn 94 | 1.97 | −72.920 | −69.872 | −3.048 | yes |
| Ni 85 | 2.57 | −93.659 | −90.639 | −3.020 | yes |
| Ni 86 | 2.57 | −93.627 | −90.639 | −2.988 | yes |
| F 44 | 2.60 | −122.167 | −119.218 | −2.949 | yes |
| F 45 | 2.60 | −122.167 | −119.218 | −2.949 | yes |
| F 46 | 2.60 | −122.277 | −119.218 | −3.059 | yes |
| F 47 | 2.60 | −122.277 | −119.218 | −3.059 | yes |
| Mg 77 | 3.22 | −43.186 | −40.247 | −2.939 | yes |
| Mg 78 | 3.22 | −43.309 | −40.247 | −3.062 | yes |
| F 48 | 3.62 | −121.865 | −118.862 | −3.003 | yes |
| F 49 | 3.62 | −121.865 | −118.862 | −3.003 | yes |
| F 50 | 3.62 | −121.857 | −118.862 | −2.995 | yes |
| F 51 | 3.62 | −121.857 | −118.862 | −2.995 | yes |
| F 52 | 3.76 | −122.069 | −119.006 | −3.063 | yes |
| F 53 | 3.76 | −121.969 | −119.006 | −2.963 | yes |
| Cs 112 | 4.05 | −77.204 | −74.148 | −3.055 | yes |
| Cs 113 | 4.05 | −77.052 | −74.148 | −2.903 | yes |
| F 54 | 5.11 | −121.985 | −119.059 | −2.926 |  |
| Cs 115 | 5.11 | −77.137 | −74.066 | −3.071 |  |
| Cs 114 | 5.14 | −77.001 | −74.066 | −2.936 |  |
| F 55 | 5.17 | −121.967 | −119.059 | −2.907 |  |
| Cs 117 | 6.23 | −77.153 | −74.148 | −3.005 |  |
| Cs 116 | 6.23 | −77.078 | −74.148 | −2.930 |  |
| F 57 | 6.39 | −122.203 | −119.006 | −3.197 |  |
| F 56 | 6.58 | −121.892 | −119.006 | −2.886 |  |
| F 60 | 6.69 | −121.871 | −118.862 | −3.009 |  |
| F 61 | 6.69 | −121.871 | −118.862 | −3.009 |  |
| F 58 | 6.72 | −121.763 | −118.862 | −2.901 |  |
| F 59 | 6.72 | −121.763 | −118.862 | −2.901 |  |
| Mg 79 | 7.04 | −43.027 | −40.247 | −2.780 |  |
| Mg 80 | 7.14 | −43.258 | −40.247 | −3.011 |  |
| F 62 | 7.62 | −121.942 | −119.218 | −2.724 |  |
| F 63 | 7.62 | −121.942 | −119.218 | −2.724 |  |
| F 64 | 7.68 | −122.348 | −119.218 | −3.130 |  |
| F 65 | 7.68 | −122.348 | −119.218 | −3.130 |  |
| Ni 88 | 7.74 | −93.661 | −90.639 | −3.022 |  |
| Ni 87 | 7.80 | −93.455 | −90.639 | −2.816 |  |
| Zn 96 | 8.07 | −73.169 | −69.872 | −3.297 |  |
| Zn 95 | 8.34 | −72.447 | −69.872 | −2.575 |  |
| F 68 | 8.69 | −121.882 | −118.970 | −2.912 |  |
| F 69 | 8.69 | −121.882 | −118.970 | −2.912 |  |
| F 66 | 8.80 | −121.734 | −118.970 | −2.764 |  |
| F 67 | 8.80 | −121.734 | −118.970 | −2.764 |  |
| F 71 | 8.87 | −121.734 | −118.844 | −2.890 |  |
| F 70 | 8.89 | −121.505 | −118.844 | −2.661 |  |
| Cs 118 | 9.18 | −77.841 | −74.206 | −3.635 |  |
| Cs 119 | 9.20 | −77.562 | −74.206 | −3.356 |  |
| F 72 | 10.05 | −121.208 | −119.344 | −1.864 |  |
| Cs 120 | 10.20 | −77.897 | −74.091 | −3.806 |  |

The 56 inner atoms' mean shift is −3.002 eV, with a scatter of 0.039.

So the crystal's valence top lies at 0.794 + (−3.002) = −2.208 eV on the slab's zero. The ionisation energy is 3.666 − (−2.208) = 5.874 eV. The electron affinity is that less the gap, 5.874 − 5.546 = 0.328 eV.

At each point of the relaxation the driver returned the mean vacuum level and the held cores' mean potential, in eV.

| Point | Vacuum | Cores | Difference |
| --- | --- | --- | --- |
| 1 | 3.650 | −102.835 | 106.485 |
| 2 | 3.689 | −102.897 | 106.586 |
| 3 | 3.666 | −102.844 | 106.510 |

For both energies the error in eV is 0.039 for the inner cores' scatter, 0.076 for the last step of the relaxation and 0.007 for the mesh, which combine as √(0.039² + 0.076² + 0.007²) = 0.086, with the mesh's taken from (1 1 −1). The slab's highest filled level lies 0.18 eV above the crystal's valence top. Within the atoms' spheres it is 79% Ni d and 19% F p, with 92% on the 23% of the atoms that lie within 2.5 Å of the outermost. The slab's lowest empty level lies 0.34 eV below the crystal's conduction bottom. Within the atoms' spheres it is 37% Zn s, 18% F p and 16% Cs s, with 69% on the 23% of the atoms that lie within 2.5 Å of the outermost.

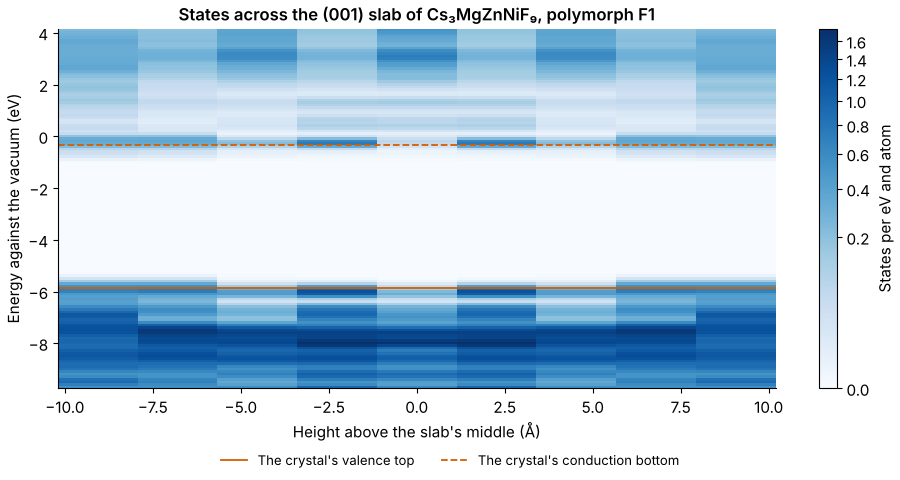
The density of states in slices across the (001) slab in r²SCAN+rVV10+U, counting only what lies within the atoms' spheres, with each atom shared between its two nearest slices. It comes from a 3×1×1 mesh with each level broadened by a Gaussian of 0.1 eV, so edges are blurred and a wide band can show false dips. The colour scale is stretched at its low end, so that faint states show.

These are the states per eV and atom near the edges, by slices of height in Å, for the upper half of the slab. Energies are in eV from the crystal's valence top.

| Energy | −1.1 to 1.1 | 1.1 to 3.4 | 3.4 to 5.7 | 5.7 to 7.9 | 7.9 to 10.2 |
| --- | --- | --- | --- | --- | --- |
| −2.42 | 0.732 | 1.027 | 0.958 | 1.135 | 1.046 |
| −2.22 | 1.383 | 1.605 | 1.216 | 1.139 | 0.897 |
| −2.02 | 1.559 | 1.604 | 1.379 | 1.376 | 0.970 |
| −1.82 | 1.369 | 1.428 | 1.370 | 1.439 | 1.054 |
| −1.62 | 1.231 | 1.299 | 1.381 | 1.578 | 1.257 |
| −1.42 | 0.540 | 0.687 | 0.711 | 1.039 | 1.178 |
| −1.22 | 0.463 | 0.656 | 0.201 | 0.309 | 0.989 |
| −1.02 | 0.491 | 0.959 | 0.277 | 0.450 | 1.153 |
| −0.82 | 0.352 | 0.818 | 0.280 | 0.577 | 0.763 |
| −0.62 | 0.111 | 0.235 | 0.087 | 0.318 | 0.430 |
| −0.42 | 0.047 | 0.127 | 0.076 | 0.277 | 0.440 |
| −0.22 | 0.303 | 1.092 | 0.456 | 0.492 | 0.479 |
| −0.02 | 0.137 | 0.959 | 0.314 | 0.753 | 0.712 |
| 0.18 | 0.012 | 0.092 | 0.032 | 0.345 | 0.341 |
| 0.38 | 0.000 | 0.000 | 0.000 | 0.025 | 0.025 |
| 0.58 | 0.000 | 0.000 | 0.000 | 0.000 | 0.000 |
| 0.78 | 0.000 | 0.000 | 0.000 | 0.000 | 0.000 |
| 0.98 | 0.000 | 0.000 | 0.000 | 0.000 | 0.000 |
| 4.18 | 0.000 | 0.000 | 0.000 | 0.000 | 0.000 |
| 4.38 | 0.000 | 0.000 | 0.000 | 0.000 | 0.000 |
| 4.58 | 0.000 | 0.000 | 0.000 | 0.000 | 0.000 |
| 4.78 | 0.000 | 0.000 | 0.000 | 0.000 | 0.000 |
| 4.98 | 0.000 | 0.000 | 0.000 | 0.002 | 0.003 |
| 5.18 | 0.001 | 0.002 | 0.003 | 0.024 | 0.039 |
| 5.38 | 0.004 | 0.059 | 0.019 | 0.082 | 0.084 |
| 5.58 | 0.064 | 0.753 | 0.213 | 0.337 | 0.328 |
| 5.78 | 0.043 | 0.226 | 0.067 | 0.337 | 0.320 |
| 5.98 | 0.005 | 0.006 | 0.002 | 0.051 | 0.056 |
| 6.18 | 0.073 | 0.079 | 0.017 | 0.017 | 0.054 |
| 6.38 | 0.076 | 0.086 | 0.018 | 0.008 | 0.022 |
| 6.58 | 0.069 | 0.083 | 0.019 | 0.013 | 0.043 |
| 6.78 | 0.019 | 0.020 | 0.011 | 0.017 | 0.054 |
| 6.98 | 0.062 | 0.060 | 0.030 | 0.040 | 0.082 |
| 7.18 | 0.135 | 0.127 | 0.051 | 0.060 | 0.134 |
| 7.38 | 0.048 | 0.044 | 0.022 | 0.041 | 0.130 |
| 7.58 | 0.013 | 0.011 | 0.019 | 0.038 | 0.148 |
| 7.78 | 0.062 | 0.044 | 0.057 | 0.055 | 0.185 |
| 7.98 | 0.149 | 0.076 | 0.103 | 0.065 | 0.151 |

### The (1 1 −1) face

The slab has 60 atoms in 2 repeats of the crystal, and as cut is 9.2 Å thick. No thicker one was run in DFT.

This is VASP's electrostatic energy of an electron, averaged over planes, on the slab's own zero. Each pair is a height above the slab's middle in Å and the energy in eV.

```
−12.31 3.005; −11.81 3.005; −11.31 3.006; −10.81 3.007; −10.31 3.009; −9.81 3.010; −9.31 3.012; −8.81 3.014; −8.31 3.016; −7.81 3.017; −7.31 3.017; −6.81 3.011; −6.31 2.966; −5.81 2.677; −5.31 1.271; −4.81 −1.121; −4.31 −5.996; −3.81 −3.249; −3.31 −5.300; −2.81 −3.290; −2.31 −5.001; −1.81 −5.577; −1.31 −2.365; −0.81 −3.375; −0.31 −3.371; 0.19 −2.385; 0.69 −5.703; 1.19 −5.014; 1.69 −3.521; 2.19 −4.598; 2.69 −3.639; 3.19 −6.963; 3.69 −2.798; 4.19 −3.473; 4.69 −2.352; 5.19 0.497; 5.69 1.956; 6.19 2.254; 6.69 2.303; 7.19 2.311; 7.69 2.312; 8.19 2.312; 8.69 2.311; 9.19 2.311; 9.69 2.310; 10.19 2.309; 10.69 2.308; 11.19 2.307; 11.69 2.306; 12.19 2.306
```

The vacuum level, read 1.5 Å from the cell's edge, is 3.006 eV below the slab and 2.307 above it. It changes by 0.002 eV over the next 0.7 Å inward.

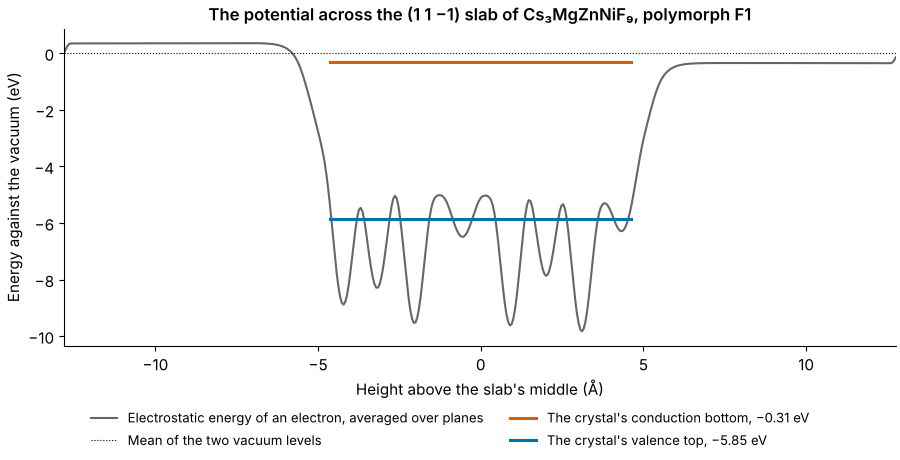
The potential across the (1 1 −1) slab in r²SCAN+rVV10+U, with the crystal's band edges placed on it. The step at the cell's edge is the dipole correction.

VASP printed the potential at each atom's core, and the levels at the k-points of the slab's highest filled one and its lowest empty one:

```
 average (electrostatic) potential at core
       1-122.7308       2-122.5911       3-122.8710       4-122.8279       5-122.6355
       6-122.6632       7-123.2100       8-123.0632       9-123.3551      10-123.2693
      11-122.7954      12-122.7705      13-122.8861      14-122.9239      15-123.1117
      16-123.2431      17-123.0875      18-123.0445      19-122.9429      20-122.8050
      21-123.0593      22-123.0294      23-122.9058      24-122.9159      25-123.0799
      26-123.2242      27-122.9702      28-123.1476      29-122.7632      30-122.7512
      31-122.8637      32-122.8951      33-122.7694      34-122.9042      35-121.8002
      36-122.2283      37 -44.5455      38 -44.2977      39 -44.1806      40 -43.8006
      41 -94.6300      42 -94.6117      43 -94.6325      44 -94.6283      45 -74.1481
      46 -73.8701      47 -73.8270      48 -73.5003      49 -78.8563      50 -78.8596
      51 -78.3094      52 -78.2489      53 -78.0821      54 -78.1088      55 -78.1348
      56 -78.2080      57 -78.5949      58 -78.5590      59 -79.0489      60 -79.0542

 spin component 1
 k-point     4 :       0.5000    0.5000    0.0000
  band No.  band energies     occupation 
    242      -3.2052      1.00000
    243      -3.1880      1.00000
    244      -3.1756      1.00000
    245       2.1697      0.00000
    246       2.3849      0.00000
    247       2.3982      0.00000

 spin component 1
 k-point     1 :       0.0000    0.0000    0.0000
  band No.  band energies     occupation 
    242      -3.2077      1.00000
    243      -3.1974      1.00000
    244      -3.1895      1.00000
    245       1.8284      0.00000
    246       2.1268      0.00000
    247       2.3900      0.00000
```

The potential at each atom's core, in eV, is compared with that at the same site of the crystal. The atoms marked as inner give the shift between the two zeros, and the others show how far the face's influence reaches.

| Atom | Height (Å) | In the slab | In the crystal | Shift | Inner |
| --- | --- | --- | --- | --- | --- |
| Cs 49 | −4.65 | −78.856 | −74.148 | −4.708 |  |
| Cs 50 | −4.63 | −78.860 | −74.206 | −4.654 |  |
| F 1 | −4.32 | −122.731 | −118.970 | −3.761 |  |
| F 2 | −4.31 | −122.591 | −118.862 | −3.730 |  |
| F 3 | −4.18 | −122.871 | −119.006 | −3.865 |  |
| F 4 | −4.18 | −122.828 | −118.970 | −3.858 |  |
| F 5 | −4.17 | −122.635 | −118.844 | −3.791 |  |
| F 6 | −4.17 | −122.663 | −118.862 | −3.802 |  |
| Zn 45 | −3.64 | −74.148 | −69.872 | −4.276 |  |
| Mg 37 | −3.61 | −44.545 | −40.247 | −4.298 |  |
| F 9 | −3.20 | −123.355 | −119.344 | −4.011 |  |
| F 7 | −3.20 | −123.210 | −119.218 | −3.992 |  |
| F 10 | −3.19 | −123.269 | −119.218 | −4.051 |  |
| F 8 | −3.19 | −123.063 | −119.059 | −4.004 |  |
| Ni 41 | −3.17 | −94.630 | −90.639 | −3.991 |  |
| Ni 42 | −3.17 | −94.612 | −90.639 | −3.973 |  |
| Mg 38 | −2.59 | −44.298 | −40.247 | −4.051 |  |
| Zn 46 | −2.56 | −73.870 | −69.872 | −3.998 |  |
| F 11 | −2.10 | −122.795 | −118.862 | −3.934 | yes |
| F 12 | −2.10 | −122.770 | −118.844 | −3.926 | yes |
| F 13 | −2.09 | −122.886 | −118.970 | −3.916 | yes |
| F 14 | −2.09 | −122.924 | −119.006 | −3.918 | yes |
| F 15 | −1.98 | −123.112 | −118.862 | −4.250 | yes |
| F 16 | −1.96 | −123.243 | −118.970 | −4.273 | yes |
| Cs 51 | −1.66 | −78.309 | −74.206 | −4.104 | yes |
| Cs 52 | −1.64 | −78.249 | −74.148 | −4.100 | yes |
| F 17 | −0.60 | −123.088 | −119.218 | −3.870 | yes |
| Cs 53 | −0.56 | −78.082 | −74.066 | −4.016 | yes |
| Cs 54 | −0.56 | −78.109 | −74.091 | −4.018 | yes |
| F 18 | −0.52 | −123.044 | −119.218 | −3.826 | yes |
| Cs 55 | 0.52 | −78.135 | −74.148 | −3.986 | yes |
| Cs 56 | 0.54 | −78.208 | −74.206 | −4.002 | yes |
| F 19 | 0.84 | −122.943 | −118.970 | −3.973 | yes |
| F 20 | 0.86 | −122.805 | −118.862 | −3.944 | yes |
| F 21 | 0.96 | −123.059 | −119.006 | −4.053 | yes |
| F 22 | 0.97 | −123.029 | −118.970 | −4.059 | yes |
| F 23 | 0.97 | −122.906 | −118.844 | −4.062 | yes |
| F 24 | 0.97 | −122.916 | −118.862 | −4.054 | yes |
| Zn 47 | 1.36 | −73.827 | −69.872 | −3.955 | yes |
| Mg 39 | 1.40 | −44.181 | −40.247 | −3.934 | yes |
| F 25 | 2.00 | −123.080 | −119.218 | −3.862 | yes |
| Ni 43 | 2.01 | −94.632 | −90.639 | −3.994 | yes |
| F 26 | 2.01 | −123.224 | −119.344 | −3.880 | yes |
| F 27 | 2.01 | −122.970 | −119.059 | −3.911 | yes |
| Ni 44 | 2.01 | −94.628 | −90.639 | −3.989 | yes |
| F 28 | 2.02 | −123.148 | −119.218 | −3.930 | yes |
| Mg 40 | 2.64 | −43.801 | −40.247 | −3.554 |  |
| Zn 48 | 2.67 | −73.500 | −69.872 | −3.628 |  |
| F 30 | 3.04 | −122.751 | −118.844 | −3.907 |  |
| F 29 | 3.04 | −122.763 | −118.862 | −3.902 |  |
| F 31 | 3.06 | −122.864 | −118.970 | −3.894 |  |
| F 32 | 3.06 | −122.895 | −119.006 | −3.889 |  |
| F 33 | 3.17 | −122.769 | −118.862 | −3.908 |  |
| F 34 | 3.19 | −122.904 | −118.970 | −3.934 |  |
| Cs 57 | 3.44 | −78.595 | −74.206 | −4.389 |  |
| Cs 58 | 3.47 | −78.559 | −74.148 | −4.410 |  |
| F 35 | 4.38 | −121.800 | −119.218 | −2.582 |  |
| F 36 | 4.43 | −122.228 | −119.218 | −3.010 |  |
| Cs 60 | 4.50 | −79.054 | −74.091 | −4.963 |  |
| Cs 59 | 4.53 | −79.049 | −74.066 | −4.983 |  |

The 28 inner atoms' mean shift is −3.991 eV, with a scatter of 0.097 about a slope that, if it went on, would drop 0.10 eV from the middle to a side.

So the crystal's valence top lies at 0.794 + (−3.991) = −3.197 eV on the slab's zero. The ionisation energy is 2.656 − (−3.197) = 5.853 eV, as the mean of 6.20 below and 5.50 above. The electron affinity is that less the gap, 5.853 − 5.546 = 0.308 eV.

To test the mesh, the slab's starting geometry is run on 2×2×1 and on 3×3×1. The cores' potentials and the planar averages, on each in turn:

```
 average (electrostatic) potential at core
       1-122.6630       2-122.5331       3-122.8198       4-122.7819       5-122.5669
       6-122.5933       7-123.1315       8-122.9728       9-123.2808      10-123.1695
      11-122.6894      12-122.6762      13-122.7906      14-122.8281      15-123.0441
      16-123.1433      17-123.0172      18-122.9652      19-122.8128      20-122.7155
      21-123.0149      22-122.9857      23-122.8596      24-122.8694      25-123.0323
      26-123.1803      27-122.9283      28-123.1060      29-122.7303      30-122.7233
      31-122.8625      32-122.8924      33-122.7270      34-122.8395      35-121.8070
      36-122.2087      37 -44.5139      38 -44.2773      39 -44.1438      40 -43.9157
      41 -94.5957      42 -94.5841      43 -94.6202      44 -94.6196      45 -74.1244
      46 -73.8557      47 -73.7883      48 -73.5800      49 -78.8972      50 -78.9074
      51 -78.2591      52 -78.1984      53 -78.0308      54 -78.0501      55 -78.0739
      56 -78.1477      57 -78.6156      58 -78.5928      59 -79.1071      60 -79.1164

−11.31 2.958; −9.81 2.957; −8.31 2.955; −6.81 2.941; −5.31 0.802; −3.81 −2.727; −2.31 −4.855; −0.81 −3.305; 0.69 −5.633; 2.19 −4.405; 3.69 −2.796; 5.19 0.201; 6.69 2.276; 8.19 2.290; 9.69 2.291; 11.19 2.292

 average (electrostatic) potential at core
       1-122.6663       2-122.5357       3-122.8234       4-122.7857       5-122.5700
       6-122.5965       7-123.1349       8-122.9757       9-123.2847      10-123.1729
      11-122.6928      12-122.6797      13-122.7946      14-122.8318      15-123.0480
      16-123.1469      17-123.0207      18-122.9686      19-122.8168      20-122.7192
      21-123.0190      22-122.9901      23-122.8634      24-122.8731      25-123.0352
      26-123.1841      27-122.9306      28-123.1092      29-122.7336      30-122.7268
      31-122.8664      32-122.8960      33-122.7305      34-122.8438      35-121.8087
      36-122.2117      37 -44.5177      38 -44.2810      39 -44.1476      40 -43.9190
      41 -94.5980      42 -94.5867      43 -94.6233      44 -94.6227      45 -74.1283
      46 -73.8597      47 -73.7925      48 -73.5833      49 -78.9004      50 -78.9108
      51 -78.2633      52 -78.2024      53 -78.0350      54 -78.0549      55 -78.0779
      56 -78.1519      57 -78.6198      58 -78.5965      59 -79.1097      60 -79.1196

−11.31 2.961; −9.81 2.960; −8.31 2.958; −6.81 2.942; −5.31 0.800; −3.81 −2.730; −2.31 −4.859; −0.81 −3.308; 0.69 −5.636; 2.19 −4.408; 3.69 −2.798; 5.19 0.200; 6.69 2.277; 8.19 2.292; 9.69 2.294; 11.19 2.295
```

The vacuum level less the inner cores' mean is 2.624 − (−106.735) = 109.359 eV on the first, and 2.627 − (−106.739) = 109.366 on the second.

At each point of the relaxation the driver returned the mean vacuum level and the held cores' mean potential, in eV.

| Point | Vacuum | Cores | Difference |
| --- | --- | --- | --- |
| 1 | 2.625 | −106.735 | 109.360 |
| 2 | 2.656 | −106.797 | 109.453 |

For both energies the error in eV is 0.097 for the inner cores' scatter, 0.101 for the field inside, 0.093 for the last step of the relaxation and 0.007 for the mesh, which combine as √(0.097² + 0.101² + 0.093² + 0.007²) = 0.168. The slab's highest filled level lies 0.02 eV above the crystal's valence top. Within the atoms' spheres it is 79% Ni d and 19% F p, with 80% on the 53% of the atoms that lie within 2.5 Å of the outermost. The slab's lowest empty level lies 0.52 eV below the crystal's conduction bottom. Within the atoms' spheres it is 42% Zn s, 16% F p and 13% Cs s, with 86% on the 53% of the atoms that lie within 2.5 Å of the outermost.

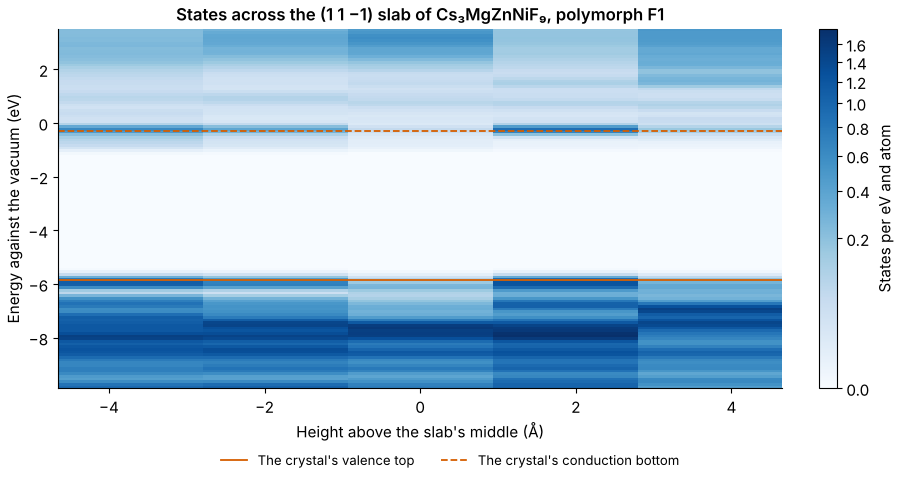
The density of states in slices across the (1 1 −1) slab in r²SCAN+rVV10+U, counting only what lies within the atoms' spheres, with each atom shared between its two nearest slices. It comes from a 2×2×1 mesh with each level broadened by a Gaussian of 0.1 eV, so edges are blurred and a wide band can show false dips. The colour scale is stretched at its low end, so that faint states show.

These are the states per eV and atom near the edges, by slices of height in Å. Energies are in eV from the crystal's valence top.

| Energy | −4.7 to −2.8 | −2.8 to −0.9 | −0.9 to 0.9 | 0.9 to 2.8 | 2.8 to 4.7 |
| --- | --- | --- | --- | --- | --- |
| −2.38 | 1.066 | 0.986 | 0.763 | 0.978 | 0.549 |
| −2.18 | 1.473 | 1.391 | 1.283 | 1.589 | 0.652 |
| −1.98 | 1.313 | 1.323 | 1.536 | 1.737 | 0.810 |
| −1.78 | 1.171 | 1.306 | 1.630 | 1.587 | 1.175 |
| −1.58 | 1.104 | 1.429 | 1.164 | 1.179 | 1.433 |
| −1.38 | 1.100 | 0.772 | 0.461 | 0.565 | 1.002 |
| −1.18 | 0.603 | 0.546 | 0.290 | 0.514 | 1.419 |
| −0.98 | 0.778 | 0.535 | 0.313 | 1.055 | 1.269 |
| −0.78 | 0.732 | 0.413 | 0.187 | 0.796 | 0.452 |
| −0.58 | 0.265 | 0.129 | 0.092 | 0.311 | 0.260 |
| −0.38 | 0.148 | 0.106 | 0.157 | 0.471 | 0.293 |
| −0.18 | 1.074 | 0.718 | 0.255 | 1.218 | 0.359 |
| 0.02 | 0.775 | 0.469 | 0.094 | 0.912 | 0.191 |
| 0.22 | 0.055 | 0.032 | 0.005 | 0.053 | 0.011 |
| 0.42 | 0.000 | 0.000 | 0.000 | 0.000 | 0.000 |
| 0.62 | 0.000 | 0.000 | 0.000 | 0.000 | 0.000 |
| 0.82 | 0.000 | 0.000 | 0.000 | 0.000 | 0.000 |
| 4.22 | 0.000 | 0.000 | 0.000 | 0.000 | 0.000 |
| 4.42 | 0.000 | 0.000 | 0.000 | 0.000 | 0.000 |
| 4.62 | 0.000 | 0.000 | 0.000 | 0.000 | 0.000 |
| 4.82 | 0.005 | 0.002 | 0.001 | 0.000 | 0.000 |
| 5.02 | 0.056 | 0.021 | 0.006 | 0.002 | 0.002 |
| 5.22 | 0.089 | 0.029 | 0.007 | 0.005 | 0.009 |
| 5.42 | 0.213 | 0.107 | 0.018 | 0.200 | 0.044 |
| 5.62 | 0.625 | 0.383 | 0.058 | 0.887 | 0.165 |
| 5.82 | 0.097 | 0.060 | 0.014 | 0.099 | 0.037 |
| 6.02 | 0.032 | 0.016 | 0.019 | 0.028 | 0.054 |
| 6.22 | 0.050 | 0.025 | 0.022 | 0.022 | 0.025 |
| 6.42 | 0.030 | 0.029 | 0.043 | 0.054 | 0.083 |
| 6.62 | 0.058 | 0.071 | 0.081 | 0.090 | 0.090 |
| 6.82 | 0.081 | 0.096 | 0.059 | 0.049 | 0.039 |
| 7.02 | 0.055 | 0.045 | 0.041 | 0.043 | 0.044 |
| 7.22 | 0.045 | 0.026 | 0.045 | 0.078 | 0.150 |
| 7.42 | 0.055 | 0.032 | 0.057 | 0.104 | 0.284 |
| 7.62 | 0.072 | 0.040 | 0.049 | 0.057 | 0.241 |
| 7.82 | 0.097 | 0.070 | 0.087 | 0.056 | 0.190 |
| 8.02 | 0.156 | 0.118 | 0.141 | 0.079 | 0.321 |

### The (111) face

The slab has 60 atoms in 2 repeats of the crystal, and as cut is 9.5 Å thick. No thicker one was run in DFT.

This is VASP's electrostatic energy of an electron, averaged over planes, on the slab's own zero. Each pair is a height above the slab's middle in Å and the energy in eV.

```
−12.46 2.662; −11.96 2.662; −11.46 2.663; −10.96 2.664; −10.46 2.665; −9.96 2.666; −9.46 2.666; −8.96 2.667; −8.46 2.667; −7.96 2.667; −7.46 2.666; −6.96 2.663; −6.46 2.647; −5.96 2.548; −5.46 1.934; −4.96 −0.741; −4.46 −4.164; −3.96 −2.281; −3.46 −1.137; −2.96 −3.760; −2.46 −10.840; −1.96 −5.496; −1.46 −1.044; −0.96 −2.102; −0.46 −5.491; 0.04 −7.800; 0.54 −4.860; 1.04 −1.732; 1.54 −1.217; 2.04 −6.965; 2.54 −10.131; 3.04 −2.929; 3.54 −1.104; 4.04 −2.721; 4.54 −3.940; 5.04 −0.111; 5.54 2.121; 6.04 2.582; 6.54 2.655; 7.04 2.668; 7.54 2.670; 8.04 2.671; 8.54 2.671; 9.04 2.671; 9.54 2.670; 10.04 2.669; 10.54 2.668; 11.04 2.668; 11.54 2.667; 12.04 2.666; 12.54 2.666
```

The vacuum level, read 1.5 Å from the cell's edge, is 2.663 eV below the slab and 2.667 above it. It changes by 0.001 eV over the next 0.7 Å inward.

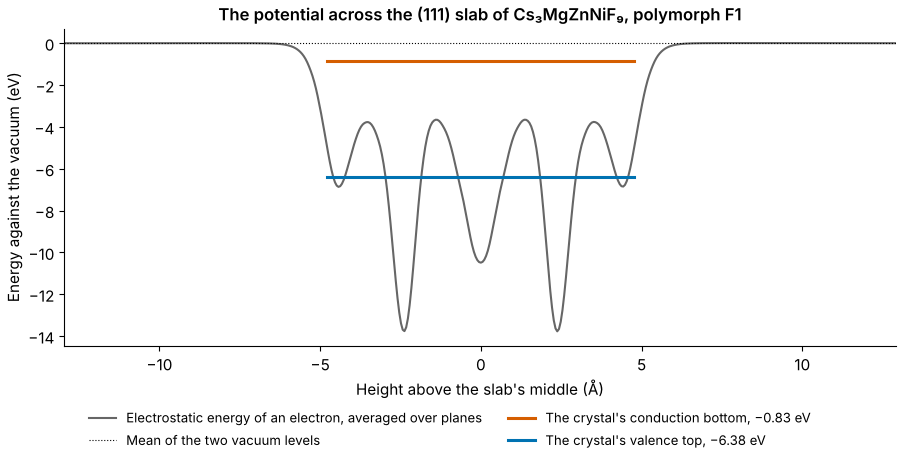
The potential across the (111) slab in r²SCAN+rVV10+U, with the crystal's band edges placed on it.

VASP printed the potential at each atom's core, and the levels at the k-points of the slab's highest filled one and its lowest empty one:

```
 average (electrostatic) potential at core
       1-122.7542       2-122.1717       3-123.2633       4-123.3383       5-123.4367
       6-123.4423       7-123.3388       8-123.2795       9-123.8500      10-123.7762
      11-123.5885      12-123.7275      13-123.8157      14-123.8139      15-123.4689
      16-123.3554      17-123.7361      18-123.8581      19-123.5342      20-123.6960
      21-123.3461      22-123.4902      23-123.8167      24-123.8045      25-123.5803
      26-123.7334      27-123.7718      28-123.8521      29-123.3124      30-123.2887
      31-123.4025      32-123.4790      33-123.3299      34-123.2587      35-122.1718
      36-122.7540      37 -44.7685      38 -44.7377      39 -44.7238      40 -44.7726
      41 -95.2610      42 -95.2458      43 -95.2416      44 -95.2611      45 -74.5104
      46 -74.3831      47 -74.3965      48 -74.5026      49 -79.6057      50 -79.5423
      51 -78.9541      52 -78.8665      53 -78.6814      54 -78.7223      55 -78.7309
      56 -78.6720      57 -78.9500      58 -78.8665      59 -79.5983      60 -79.5373

 spin component 1
 k-point     2 :       0.5000    0.0000    0.0000
  band No.  band energies     occupation 
    242      -3.8397      1.00000
    243      -3.8137      1.00000
    244      -3.7706      1.00000
    245       1.7310      0.00000
    246       1.7361      0.00000
    247       1.7752      0.00000

 spin component 1
 k-point     1 :       0.0000    0.0000    0.0000
  band No.  band energies     occupation 
    242      -3.8492      1.00000
    243      -3.8176      1.00000
    244      -3.7771      1.00000
    245       1.4636      0.00000
    246       1.6829      0.00000
    247       1.7412      0.00000
```

The potential at each atom's core, in eV, is compared with that at the same site of the crystal. The atoms marked as inner give the shift between the two zeros, and the others show how far the face's influence reaches.

| Atom | Height (Å) | In the slab | In the crystal | Shift | Inner |
| --- | --- | --- | --- | --- | --- |
| F 1 | −4.63 | −122.754 | −119.344 | −3.410 |  |
| F 2 | −4.58 | −122.172 | −119.059 | −3.112 |  |
| Cs 50 | −4.48 | −79.542 | −74.148 | −5.394 |  |
| Cs 49 | −4.46 | −79.606 | −74.206 | −5.400 |  |
| F 4 | −4.31 | −123.338 | −118.970 | −4.368 |  |
| F 3 | −4.31 | −123.263 | −118.862 | −4.402 |  |
| Zn 45 | −3.41 | −74.510 | −69.872 | −4.638 |  |
| Mg 37 | −3.40 | −44.769 | −40.247 | −4.522 |  |
| F 5 | −2.53 | −123.437 | −119.006 | −4.431 |  |
| F 6 | −2.53 | −123.442 | −118.970 | −4.472 |  |
| F 7 | −2.49 | −123.339 | −118.862 | −4.477 |  |
| F 8 | −2.49 | −123.279 | −118.844 | −4.435 |  |
| Cs 52 | −2.48 | −78.867 | −74.066 | −4.801 |  |
| Cs 51 | −2.43 | −78.954 | −74.091 | −4.863 |  |
| Ni 41 | −2.42 | −95.261 | −90.639 | −4.622 |  |
| Ni 42 | −2.41 | −95.246 | −90.639 | −4.607 |  |
| F 11 | −2.38 | −123.588 | −118.844 | −4.744 |  |
| F 14 | −2.37 | −123.814 | −119.006 | −4.808 |  |
| F 9 | −2.32 | −123.850 | −119.218 | −4.632 |  |
| F 10 | −2.24 | −123.776 | −119.218 | −4.558 |  |
| F 12 | −2.18 | −123.728 | −118.862 | −4.866 |  |
| F 13 | −2.17 | −123.816 | −118.970 | −4.846 |  |
| Zn 46 | −1.23 | −74.383 | −69.872 | −4.511 | yes |
| Mg 38 | −1.22 | −44.738 | −40.247 | −4.491 | yes |
| F 15 | −0.46 | −123.469 | −118.970 | −4.499 | yes |
| F 16 | −0.46 | −123.355 | −118.862 | −4.494 | yes |
| Cs 53 | −0.37 | −78.681 | −74.148 | −4.533 | yes |
| Cs 54 | −0.37 | −78.722 | −74.206 | −4.517 | yes |
| F 17 | −0.01 | −123.736 | −119.218 | −4.518 | yes |
| F 18 | 0.00 | −123.858 | −119.344 | −4.514 | yes |
| F 19 | 0.00 | −123.534 | −119.059 | −4.475 | yes |
| F 20 | 0.00 | −123.696 | −119.218 | −4.478 | yes |
| Cs 55 | 0.36 | −78.731 | −74.206 | −4.525 | yes |
| Cs 56 | 0.36 | −78.672 | −74.148 | −4.523 | yes |
| F 21 | 0.45 | −123.346 | −118.862 | −4.485 | yes |
| F 22 | 0.45 | −123.490 | −118.970 | −4.520 | yes |
| Mg 39 | 1.21 | −44.724 | −40.247 | −4.477 | yes |
| Zn 47 | 1.22 | −74.397 | −69.872 | −4.524 | yes |
| F 23 | 2.16 | −123.817 | −119.006 | −4.811 |  |
| F 26 | 2.17 | −123.733 | −118.844 | −4.889 |  |
| F 27 | 2.23 | −123.772 | −119.218 | −4.554 |  |
| F 28 | 2.32 | −123.852 | −119.218 | −4.634 |  |
| F 24 | 2.36 | −123.805 | −118.970 | −4.835 |  |
| F 25 | 2.37 | −123.580 | −118.862 | −4.719 |  |
| Ni 43 | 2.40 | −95.242 | −90.639 | −4.603 |  |
| Ni 44 | 2.41 | −95.261 | −90.639 | −4.622 |  |
| Cs 58 | 2.44 | −78.867 | −74.091 | −4.776 |  |
| Cs 57 | 2.45 | −78.950 | −74.066 | −4.884 |  |
| F 29 | 2.47 | −123.312 | −118.844 | −4.468 |  |
| F 30 | 2.48 | −123.289 | −118.862 | −4.427 |  |
| F 31 | 2.52 | −123.403 | −118.970 | −4.433 |  |
| F 32 | 2.52 | −123.479 | −119.006 | −4.473 |  |
| Mg 40 | 3.39 | −44.773 | −40.247 | −4.526 |  |
| Zn 48 | 3.41 | −74.503 | −69.872 | −4.630 |  |
| F 34 | 4.30 | −123.259 | −118.862 | −4.397 |  |
| F 33 | 4.30 | −123.330 | −118.970 | −4.360 |  |
| Cs 59 | 4.46 | −79.598 | −74.148 | −5.450 |  |
| Cs 60 | 4.46 | −79.537 | −74.206 | −5.332 |  |
| F 35 | 4.56 | −122.172 | −119.218 | −2.954 |  |
| F 36 | 4.64 | −122.754 | −119.218 | −3.536 |  |

The 16 inner atoms' mean shift is −4.505 eV, with a scatter of 0.019 about a slope that, if it went on, would drop 0.00 eV from the middle to a side.

So the crystal's valence top lies at 0.794 + (−4.505) = −3.711 eV on the slab's zero. The ionisation energy is 2.665 − (−3.711) = 6.376 eV, as the mean of 6.37 below and 6.38 above. The electron affinity is that less the gap, 6.376 − 5.546 = 0.830 eV.

At each point of the relaxation the driver returned the mean vacuum level and the held cores' mean potential, in eV.

| Point | Vacuum | Cores | Difference |
| --- | --- | --- | --- |
| 1 | 2.660 | −96.343 | 99.003 |
| 2 | 2.665 | −96.346 | 99.011 |

For both energies the error in eV is 0.019 for the inner cores' scatter, 0.003 for the field inside, 0.008 for the last step of the relaxation and 0.007 for the mesh, which combine as √(0.019² + 0.003² + 0.008² + 0.007²) = 0.022, with the mesh's taken from (1 1 −1). The slab's highest filled level lies 0.06 eV below the crystal's valence top. Within the atoms' spheres it is 74% Ni d, 22% F p and 3% Zn d, with 97% on the 73% of the atoms that lie within 2.5 Å of the outermost. The slab's lowest empty level lies 0.37 eV below the crystal's conduction bottom. Within the atoms' spheres it is 32% Zn s, 22% Cs s and 14% F p, with 78% on the 73% of the atoms that lie within 2.5 Å of the outermost.

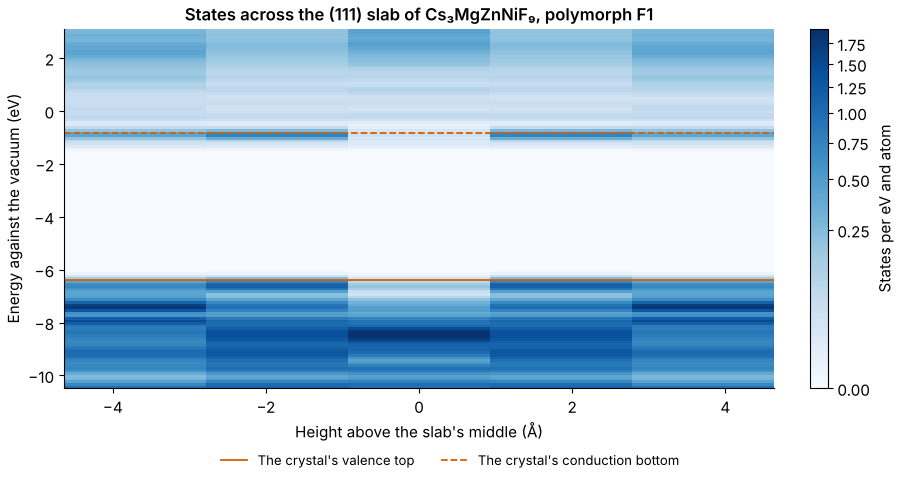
The density of states in slices across the (111) slab in r²SCAN+rVV10+U, counting only what lies within the atoms' spheres, with each atom shared between its two nearest slices. It comes from a 2×1×1 mesh with each level broadened by a Gaussian of 0.1 eV, so edges are blurred and a wide band can show false dips. The colour scale is stretched at its low end, so that faint states show.

These are the states per eV and atom near the edges, by slices of height in Å. Energies are in eV from the crystal's valence top.

| Energy | −4.6 to −2.8 | −2.8 to −0.9 | −0.9 to 0.9 | 0.9 to 2.8 | 2.8 to 4.6 |
| --- | --- | --- | --- | --- | --- |
| −2.46 | 0.722 | 1.075 | 1.120 | 1.092 | 0.723 |
| −2.26 | 0.714 | 1.300 | 1.703 | 1.303 | 0.728 |
| −2.06 | 0.867 | 1.421 | 1.944 | 1.403 | 0.854 |
| −1.86 | 0.813 | 1.184 | 1.465 | 1.173 | 0.798 |
| −1.66 | 1.193 | 1.028 | 0.934 | 1.024 | 1.185 |
| −1.46 | 1.161 | 0.836 | 0.757 | 0.869 | 1.196 |
| −1.26 | 0.603 | 0.469 | 0.370 | 0.426 | 0.586 |
| −1.06 | 1.813 | 0.946 | 0.470 | 0.992 | 1.837 |
| −0.86 | 1.126 | 0.693 | 0.314 | 0.688 | 1.134 |
| −0.66 | 0.465 | 0.238 | 0.086 | 0.231 | 0.455 |
| −0.46 | 0.426 | 0.463 | 0.053 | 0.460 | 0.428 |
| −0.26 | 0.695 | 1.141 | 0.195 | 1.144 | 0.688 |
| −0.06 | 0.416 | 0.729 | 0.077 | 0.741 | 0.416 |
| 0.14 | 0.023 | 0.038 | 0.004 | 0.041 | 0.024 |
| 0.34 | 0.000 | 0.000 | 0.000 | 0.000 | 0.000 |
| 0.54 | 0.000 | 0.000 | 0.000 | 0.000 | 0.000 |
| 0.74 | 0.000 | 0.000 | 0.000 | 0.000 | 0.000 |
| 0.94 | 0.000 | 0.000 | 0.000 | 0.000 | 0.000 |
| 4.14 | 0.000 | 0.000 | 0.000 | 0.000 | 0.000 |
| 4.34 | 0.000 | 0.000 | 0.000 | 0.000 | 0.000 |
| 4.54 | 0.000 | 0.000 | 0.000 | 0.000 | 0.000 |
| 4.74 | 0.000 | 0.000 | 0.000 | 0.000 | 0.000 |
| 4.94 | 0.002 | 0.001 | 0.001 | 0.001 | 0.002 |
| 5.14 | 0.035 | 0.027 | 0.015 | 0.026 | 0.034 |
| 5.34 | 0.207 | 0.358 | 0.020 | 0.352 | 0.201 |
| 5.54 | 0.397 | 0.664 | 0.037 | 0.672 | 0.392 |
| 5.74 | 0.065 | 0.059 | 0.007 | 0.064 | 0.070 |
| 5.94 | 0.015 | 0.011 | 0.009 | 0.011 | 0.012 |
| 6.14 | 0.071 | 0.066 | 0.067 | 0.069 | 0.075 |
| 6.34 | 0.050 | 0.043 | 0.044 | 0.046 | 0.053 |
| 6.54 | 0.063 | 0.040 | 0.031 | 0.039 | 0.067 |
| 6.74 | 0.044 | 0.047 | 0.053 | 0.044 | 0.034 |
| 6.94 | 0.050 | 0.039 | 0.043 | 0.037 | 0.050 |
| 7.14 | 0.081 | 0.080 | 0.103 | 0.084 | 0.087 |
| 7.34 | 0.113 | 0.057 | 0.053 | 0.055 | 0.113 |
| 7.54 | 0.165 | 0.074 | 0.066 | 0.076 | 0.165 |
| 7.74 | 0.176 | 0.093 | 0.090 | 0.089 | 0.172 |
| 7.94 | 0.185 | 0.096 | 0.102 | 0.093 | 0.173 |

### The hybrid's correction

A semilocal functional usually puts a crystal's filled levels too high and its gap too narrow. The effect of the hybrid HSE06 is found on a thin slab of 30 atoms cut on (001) and relaxed in PET-OMat, and on the crystal. Each is run in both functionals at one geometry, cutoff (500 eV) and mesh, so that those errors cancel. The slab gives the move of the valence top against the vacuum, and the crystal the change of the gap. The hybrid has no U.

The thin slab in r²SCAN+rVV10+U, with its cycles, its levels at the two edges and its planar average:

```
       N       E                     dE             d eps       ncg     rms          rms(c)
DAV:   1    -0.344414213012E+03   -0.34441E+03   -0.65480E+00  3825   0.214E+01    0.333E+00
DAV:   2    -0.344406638210E+03    0.75748E-02   -0.54828E-01  4770   0.986E+00    0.354E+00
DAV:   3    -0.344397152907E+03    0.94853E-02   -0.25827E-02  4230   0.119E+00    0.351E+00
DAV:   4    -0.344372459730E+03    0.24693E-01   -0.30138E-02  4530   0.158E+00    0.216E+00
DAV:   5    -0.344358567646E+03    0.13892E-01   -0.12522E-01  4305   0.384E+00    0.817E-01
DAV:   6    -0.344358902683E+03   -0.33504E-03   -0.22568E-02  4305   0.184E+00    0.332E-01
DAV:   7    -0.344358608660E+03    0.29402E-03   -0.37946E-03  4425   0.112E+00    0.153E-01
DAV:   8    -0.344358537553E+03    0.71107E-04   -0.32787E-04  4710   0.157E-01    0.111E-01
DAV:   9    -0.344358515587E+03    0.21967E-04   -0.15852E-04  3975   0.330E-01    0.240E-02
DAV:  10    -0.344358536882E+03   -0.21295E-04   -0.54664E-05  3000   0.665E-02    0.192E-02
DAV:  11    -0.344358577307E+03   -0.40425E-04   -0.18987E-05  2010   0.682E-02    0.112E-02
DAV:  12    -0.344358630357E+03   -0.53051E-04   -0.42170E-05  2670   0.632E-02    0.881E-03
DAV:  13    -0.344358654881E+03   -0.24524E-04   -0.41399E-05  2445   0.464E-02    0.724E-03
DAV:  14    -0.344358716295E+03   -0.61414E-04   -0.74262E-06  1845   0.389E-02    0.741E-03
DAV:  15    -0.344358844286E+03   -0.12799E-03   -0.51720E-05  2835   0.518E-02    0.107E-02
DAV:  16    -0.344358829504E+03    0.14782E-04   -0.12434E-05  2025   0.338E-02    0.445E-03
DAV:  17    -0.344358823587E+03    0.59166E-05   -0.52584E-06  1755   0.377E-02
   1 F= -.34435882E+03 E0= -.34435882E+03  d E =-.455130E-15  mag=    -0.0000

 spin component 1
 k-point     3 :       0.0000    0.5000    0.0000
  band No.  band energies     occupation 
    120      -3.2720      1.00000
    121      -3.1473      1.00000
    122      -3.0910      1.00000
    123       2.3245      0.00000
    124       2.5187      0.00000
    125       2.5244      0.00000

 spin component 2
 k-point     1 :       0.0000    0.0000    0.0000
  band No.  band energies     occupation 
    120      -3.2974      1.00000
    121      -3.2303      1.00000
    122      -3.2269      1.00000
    123       1.8971      0.00000
    124       2.0916      0.00000
    125       2.3847      0.00000

−12.29 2.293; −11.79 2.292; −11.29 2.292; −10.79 2.292; −10.29 2.292; −9.79 2.292; −9.29 2.291; −8.79 2.291; −8.29 2.290; −7.79 2.289; −7.29 2.287; −6.79 2.277; −6.29 2.227; −5.79 1.921; −5.29 0.437; −4.79 −2.471; −4.29 −3.454; −3.79 −2.976; −3.29 −7.493; −2.79 −3.514; −2.29 −3.637; −1.79 −3.672; −1.29 −4.597; −0.79 −5.236; −0.29 −2.304; 0.21 −2.852; 0.71 −3.912; 1.21 −2.490; 1.71 −4.115; 2.21 −5.411; 2.71 −2.316; 3.21 −5.735; 3.71 −2.740; 4.21 −5.511; 4.71 −2.033; 5.21 0.364; 5.71 2.201; 6.21 2.867; 6.71 2.978; 7.21 2.995; 7.71 2.999; 8.21 3.000; 8.71 3.001; 9.21 3.002; 9.71 3.002; 10.21 3.003; 10.71 3.003; 11.21 3.003; 11.71 3.003; 12.21 3.003
```

The crystal in r²SCAN+rVV10+U:

```
       N       E                     dE             d eps       ncg     rms          rms(c)
DAV:   1    -0.346933285087E+03   -0.34693E+03   -0.66368E+00  3030   0.245E+01    0.355E+00
DAV:   2    -0.346913030607E+03    0.20254E-01   -0.56904E-01  3525   0.117E+01    0.355E+00
DAV:   3    -0.346889583684E+03    0.23447E-01   -0.44738E-02  3315   0.300E+00    0.329E+00
DAV:   4    -0.346855335247E+03    0.34248E-01   -0.61583E-02  3480   0.298E+00    0.149E+00
DAV:   5    -0.346849500075E+03    0.58352E-02   -0.74300E-02  3420   0.421E+00    0.461E-01
DAV:   6    -0.346849353573E+03    0.14650E-03   -0.11634E-02  3285   0.158E+00    0.224E-01
DAV:   7    -0.346849000832E+03    0.35274E-03   -0.15844E-03  3345   0.541E-01    0.123E-01
DAV:   8    -0.346848929324E+03    0.71507E-04   -0.46505E-04  3525   0.475E-01    0.577E-02
DAV:   9    -0.346848931789E+03   -0.24645E-05   -0.81472E-05  2775   0.145E-01
   1 F= -.34684893E+03 E0= -.34684893E+03  d E =-.406061E-29  mag=    -0.0000

 spin component 1
 k-point     3 :       0.0000    0.5000    0.0000
  band No.  band energies     occupation 
    120       0.6377      1.00000
    121       0.7767      1.00000
    122       0.8022      1.00000
    123       6.4077      0.00000
    124       6.4324      0.00000
    125       6.9708      0.00000

 spin component 1
 k-point     1 :       0.0000    0.0000    0.0000
  band No.  band energies     occupation 
    120       0.6135      1.00000
    121       0.7603      1.00000
    122       0.7666      1.00000
    123       6.3411      0.00000
    124       6.4108      0.00000
    125       6.4245      0.00000
```

The thin slab in HSE06, with its cycles, its levels at the two edges and its planar average:

```
       N       E                     dE             d eps       ncg     rms          rms(c)
DAV:   1    -0.177036420918E+03   -0.17704E+03   -0.84959E+00  4420   0.551E+01    0.275E+01
DAV:   2    -0.177211964858E+03   -0.17554E+00   -0.13068E+00  5020   0.144E+01    0.285E+01
DAV:   3    -0.177981191947E+03   -0.76923E+00   -0.18154E+00  4140   0.270E+01    0.586E+01
DAV:   4    -0.176995648036E+03    0.98554E+00   -0.29761E+00  4100   0.369E+01    0.455E+00
DAV:   5    -0.177131175320E+03   -0.13553E+00   -0.82618E-01  4920   0.454E+00    0.205E+00
DAV:   6    -0.177137447475E+03   -0.62722E-02   -0.33421E-02  5100   0.204E+00    0.178E+00
DAV:   7    -0.177116840800E+03    0.20607E-01   -0.33173E-02  4720   0.317E+00    0.103E+00
DAV:   8    -0.177115377302E+03    0.14635E-02   -0.32665E-02  4960   0.191E+00    0.907E-01
DAV:   9    -0.177116036917E+03   -0.65962E-03   -0.22545E-03  4520   0.118E+00    0.608E-01
DAV:  10    -0.177116420294E+03   -0.38338E-03   -0.25941E-03  4700   0.835E-01    0.366E-01
DAV:  11    -0.177116280426E+03    0.13987E-03   -0.47809E-03  4820   0.123E+00    0.168E-01
DAV:  12    -0.177116470790E+03   -0.19036E-03   -0.94573E-04  4680   0.180E-01    0.136E-01
DAV:  13    -0.177116226461E+03    0.24433E-03   -0.41719E-04  4860   0.353E-01    0.619E-02
DAV:  14    -0.177116264498E+03   -0.38037E-04   -0.50893E-04  4640   0.269E-01    0.142E-02
DAV:  15    -0.177116330892E+03   -0.66394E-04   -0.12770E-04  4980   0.105E-01    0.409E-02
DAV:  16    -0.177116330711E+03    0.18151E-06   -0.81687E-05  4260   0.169E-01    0.101E-02
DAV:  17    -0.177116428358E+03   -0.97647E-04   -0.24817E-04  4740   0.191E-01    0.446E-02
DAV:  18    -0.177116426096E+03    0.22617E-05   -0.41390E-05  4600   0.128E-01    0.219E-02
DAV:  19    -0.177116453495E+03   -0.27399E-04   -0.39086E-05  4400   0.614E-02    0.719E-03
DAV:  20    -0.177116476695E+03   -0.23199E-04   -0.21321E-06  2120   0.272E-02    0.819E-03
DAV:  21    -0.177116483533E+03   -0.68383E-05   -0.16558E-06  2160   0.245E-02    0.892E-03
DAV:  22    -0.177116490270E+03   -0.67369E-05   -0.15873E-06  1920   0.320E-02    0.649E-03
DAV:  23    -0.177116491842E+03   -0.15720E-05   -0.44151E-06  2260   0.308E-02
   1 F= -.17711649E+03 E0= -.17711649E+03  d E =-.441443E-74  mag=     0.0000

 spin component 1
 k-point     3 :       0.0000    0.5000    0.0000
  band No.  band energies     occupation 
    120      -4.0620      1.00000
    121      -3.9474      1.00000
    122      -3.9050      1.00000
    123       2.4646      0.00000
    124       2.5192      0.00000
    125       2.5492      0.00000

 spin component 1
 k-point     1 :       0.0000    0.0000    0.0000
  band No.  band energies     occupation 
    120      -4.0856      1.00000
    121      -3.9567      1.00000
    122      -3.9421      1.00000
    123       1.8252      0.00000
    124       2.0910      0.00000
    125       2.6089      0.00000

−12.29 2.288; −11.79 2.288; −11.29 2.287; −10.79 2.287; −10.29 2.287; −9.79 2.287; −9.29 2.287; −8.79 2.287; −8.29 2.287; −7.79 2.286; −7.29 2.285; −6.79 2.277; −6.29 2.226; −5.79 1.924; −5.29 0.449; −4.79 −2.451; −4.29 −3.423; −3.79 −2.950; −3.29 −7.452; −2.79 −3.499; −2.29 −3.633; −1.79 −3.658; −1.29 −4.570; −0.79 −5.213; −0.29 −2.296; 0.21 −2.853; 0.71 −3.909; 1.21 −2.481; 1.71 −4.101; 2.21 −5.388; 2.71 −2.312; 3.21 −5.713; 3.71 −2.723; 4.21 −5.484; 4.71 −2.027; 5.21 0.362; 5.71 2.188; 6.21 2.849; 6.71 2.959; 7.21 2.976; 7.71 2.979; 8.21 2.980; 8.71 2.980; 9.21 2.981; 9.71 2.981; 10.21 2.981; 10.71 2.981; 11.21 2.982; 11.71 2.982; 12.21 2.982
```

The crystal in HSE06:

```
       N       E                     dE             d eps       ncg     rms          rms(c)
DAV:   1    -0.178256447813E+03   -0.17826E+03   -0.71306E+00  3020   0.585E+01    0.277E+01
DAV:   2    -0.178437450329E+03   -0.18100E+00   -0.13703E+00  3840   0.145E+01    0.288E+01
DAV:   3    -0.179392749101E+03   -0.95530E+00   -0.20512E+00  3280   0.323E+01    0.660E+01
DAV:   4    -0.178225345373E+03    0.11674E+01   -0.28546E+00  3280   0.378E+01    0.608E+00
DAV:   5    -0.178365853792E+03   -0.14051E+00   -0.88920E-01  3720   0.579E+00    0.165E+00
DAV:   6    -0.178378241597E+03   -0.12388E-01   -0.37380E-02  3840   0.166E+00    0.134E+00
DAV:   7    -0.178351595648E+03    0.26646E-01   -0.38990E-02  3480   0.389E+00    0.661E-01
DAV:   8    -0.178350916920E+03    0.67873E-03   -0.30328E-02  3720   0.176E+00    0.539E-01
DAV:   9    -0.178351591300E+03   -0.67438E-03   -0.18942E-03  3720   0.738E-01    0.365E-01
DAV:  10    -0.178351625944E+03   -0.34644E-04   -0.18673E-03  3520   0.101E+00    0.195E-01
DAV:  11    -0.178351370112E+03    0.25583E-03   -0.11797E-03  3560   0.696E-01    0.752E-02
DAV:  12    -0.178351475188E+03   -0.10508E-03   -0.60042E-04  3840   0.219E-01    0.899E-02
DAV:  13    -0.178351448543E+03    0.26645E-04   -0.20283E-05  3120   0.622E-02    0.660E-02
DAV:  14    -0.178351396692E+03    0.51851E-04   -0.11670E-04  3640   0.195E-01    0.282E-02
DAV:  15    -0.178351406088E+03   -0.93961E-05   -0.12803E-04  3720   0.133E-01    0.247E-02
DAV:  16    -0.178351403893E+03    0.21949E-05   -0.19372E-06  1320   0.420E-02
   1 F= -.17835140E+03 E0= -.17835140E+03  d E =-.138285E-23  mag=     0.0000

 spin component 1
 k-point     3 :       0.0000    0.5000    0.0000
  band No.  band energies     occupation 
    120      -0.1549      1.00000
    121      -0.0295      1.00000
    122      -0.0075      1.00000
    123       6.6657      0.00000
    124       6.6946      0.00000
    125       7.4172      0.00000

 spin component 1
 k-point     2 :       0.5000    0.0000    0.0000
  band No.  band energies     occupation 
    120      -0.1593      1.00000
    121      -0.0486      1.00000
    122      -0.0265      1.00000
    123       6.6599      0.00000
    124       6.6839      0.00000
    125       7.8407      0.00000
```

| eV | r²SCAN+rVV10+U | HSE06 |
| --- | --- | --- |
| Slab (3×2×1): vacuum level | 2.647 | 2.634 |
| Slab: highest filled level | −3.091 | −3.905 |
| Slab: their difference | 5.738 | 6.539 |
| Crystal (2×2×1): highest filled level | 0.802 | −0.007 |
| Crystal: lowest empty level | 6.341 | 6.660 |
| Crystal: gap on that mesh | 5.539 | 6.667 |

HSE06 changes the ionisation energy by 6.539 − 5.738 = +0.801 eV, and the gap by +1.128 eV, to 6.67. The electron affinity therefore changes by −0.327 eV. These changes are applied to every face, which assumes that the thin slab's levels respond as the crystal's do. As a test, the thin slab's own gap goes from 4.988 to 5.730 eV, a change that differs from the crystal's by 0.386 eV. That is taken as the error of the shift, though it tests the gap and not the valence top alone.

### The alignment

| Face | Ionisation energy, r²SCAN+rVV10+U (eV) | Electron affinity (eV) | Ionisation energy, shifted by HSE06 (eV) | Electron affinity (eV) |
| --- | --- | --- | --- | --- |
| (001) | 5.87 | 0.33 | 6.67 | 0.00 |
| (1 1 −1) | 5.85 | 0.31 | 6.65 | −0.02 |
| (111) | 6.38 | 0.83 | 7.18 | 0.50 |

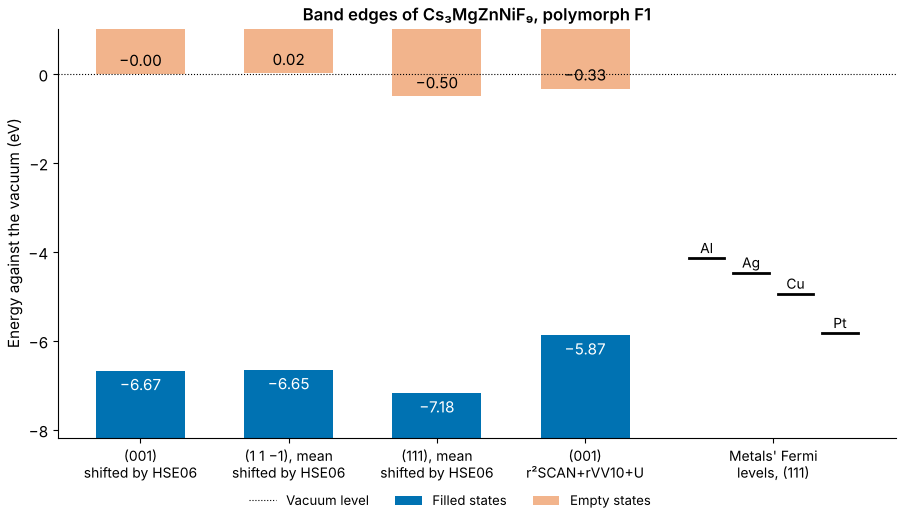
The band edges against the vacuum, face by face, beside the Fermi levels of metals as calculated in r²SCAN+rVV10. A mean is that of a slab's two unlike sides.

In r²SCAN+rVV10+U the (001) slab has a filled level 0.18 eV above the valence top, with 92% of it on the outer 23% of the atoms and an empty level 0.34 eV below the conduction bottom, with 69% of it on the outer 23% of the atoms.

By the Schottky–Mott rule a metal of work function Φ has a barrier of Φ less the affinity for electrons, and of the ionisation energy less Φ for holes. A negative barrier means that carriers spill in. Real interfaces have states of their own, which draw the barriers toward a common value. The metals' work functions come from (111) slabs, calculated in r²SCAN+rVV10 by the same method. For each, the Fermi level and the planar average were:

```
Al, 9 layers, 20×20×1 mesh

 E-fermi :   4.0038     XC(G=0):  -7.6679     alpha+bet : -9.9940

−14.64 8.146; −13.14 8.146; −11.64 8.032; −10.14 3.371; −8.64 −3.695; −7.14 −11.490; −5.64 3.044; −4.14 −6.661; −2.64 −9.401; −1.14 3.188; 0.36 −9.142; 1.86 −6.858; 3.36 3.047; 4.86 −11.383; 6.36 −4.547; 7.86 2.814; 9.36 −13.411; 10.86 7.278; 12.36 8.130; 13.86 8.147; 15.36 8.145
```

So Al has 8.146 − (4.004) = 4.14 eV.

```
Ag, 9 layers, 20×20×1 mesh

 E-fermi :   3.0705     XC(G=0):  -8.9833     alpha+bet : -6.3007

−15.12 7.538; −13.62 7.537; −12.12 7.489; −10.62 5.384; −9.12 −10.134; −7.62 −4.396; −6.12 2.654; −4.62 −13.264; −3.12 0.235; −1.62 −0.237; −0.12 −13.071; 1.38 2.918; 2.88 −5.026; 4.38 −9.917; 5.88 3.656; 7.38 −9.875; 8.88 −4.741; 10.38 3.585; 11.88 7.450; 13.38 7.536; 14.88 7.538
```

So Ag has 7.538 − (3.070) = 4.47 eV.

```
Cu, 10 layers, 22×22×1 mesh

 E-fermi :   1.7365     XC(G=0):  -9.4817     alpha+bet : -7.3724

−14.81 6.679; −13.31 6.674; −11.81 6.627; −10.31 4.255; −8.81 −5.879; −7.31 −8.695; −5.81 −1.137; −4.31 0.255; −2.81 −7.567; −1.31 −7.301; 0.19 0.661; 1.69 −1.623; 3.19 −9.003; 4.69 −5.147; 6.19 1.355; 7.69 −3.765; 9.19 −9.046; 10.69 5.743; 12.19 6.656; 13.69 6.675; 15.19 6.680
```

So Cu has 6.679 − (1.736) = 4.94 eV.

```
Pt, 9 layers, 20×20×1 mesh

 E-fermi :   4.3449     XC(G=0): -10.1580     alpha+bet : -9.2344

−14.69 10.172; −13.19 10.170; −11.69 10.127; −10.19 6.765; −8.69 −10.223; −7.19 −10.721; −5.69 3.965; −4.19 −12.144; −2.69 −10.215; −1.19 3.995; 0.31 −12.902; 1.81 −9.117; 3.31 3.831; 4.81 −13.684; 6.31 −8.427; 7.81 4.113; 9.31 −14.334; 10.81 9.616; 12.31 10.164; 13.81 10.171; 15.31 10.172
```

So Pt has 10.172 − (4.345) = 5.83 eV.

The barriers are those on (001) in the HSE06-shifted levels, whose ionisation energy is 6.67 eV and affinity 0.00 eV. Another face's differ as its edges do.

| Metal | Φ on (111) (eV) | Barrier for electrons (eV) | Barrier for holes (eV) |
| --- | --- | --- | --- |
| Al | 4.14 | 4.14 | 2.53 |
| Ag | 4.47 | 4.47 | 2.21 |
| Cu | 4.94 | 4.94 | 1.73 |
| Pt | 5.83 | 5.83 | 0.85 |

### Other orderings of this polymorph

#### S5

It stands for 17% of the weight at 300 K. For its crystal VASP printed:

```
 average (electrostatic) potential at core
       1-119.2253       2-119.3734       3-119.3734       4-118.9748       5-118.8393
       6-118.8393       7-118.9748       8-119.0158       9-118.8393      10-119.0158
      11-119.0158      12-118.8393      13-119.0158      14-119.2253      15-119.0383
      16-119.0383      17-118.8637      18-118.8637      19 -40.2532      20 -40.2532
      21 -90.6452      22 -90.6452      23 -69.8895      24 -69.8895      25 -74.0908
      26 -74.2275      27 -74.2275      28 -74.0908      29 -74.1516      30 -74.1516

 spin component 1
 k-point    13 :       0.0000   -0.3333    0.3333
  band No.  band energies     occupation 
    120       0.6259      1.00000
    121       0.7680      1.00000
    122       0.7838      1.00000
    123       6.4098      0.00000
    124       6.4230      0.00000
    125       6.6194      0.00000

 spin component 1
 k-point     1 :       0.0000    0.0000    0.0000
  band No.  band energies     occupation 
    120       0.6117      1.00000
    121       0.7491      1.00000
    122       0.7812      1.00000
    123       6.2333      0.00000
    124       6.3569      0.00000
    125       6.3778      0.00000
```

On this mesh its valence top is 0.784 eV, and its gap is 5.449 eV.

##### The (101) face of S5

The slab has 60 atoms in 2 repeats of the crystal, and as cut is 10.3 Å thick. No thicker one was run in DFT.

This is VASP's electrostatic energy of an electron, averaged over planes, on the slab's own zero. Each pair is a height above the slab's middle in Å and the energy in eV.

```
−12.85 2.512; −12.35 2.513; −11.85 2.514; −11.35 2.515; −10.85 2.517; −10.35 2.520; −9.85 2.522; −9.35 2.525; −8.85 2.529; −8.35 2.532; −7.85 2.534; −7.35 2.533; −6.85 2.517; −6.35 2.407; −5.85 1.815; −5.35 0.564; −4.85 −1.092; −4.35 −1.682; −3.85 −5.861; −3.35 −4.503; −2.85 −4.149; −2.35 −4.478; −1.85 −4.026; −1.35 −6.680; −0.85 −2.635; −0.35 −3.204; 0.15 −3.803; 0.65 −2.550; 1.15 −4.784; 1.65 −6.208; 2.15 −2.987; 2.65 −5.309; 3.15 −2.875; 3.65 −6.757; 4.15 −2.603; 4.65 −1.354; 5.15 −0.140; 5.65 1.390; 6.15 2.280; 6.65 2.499; 7.15 2.534; 7.65 2.538; 8.15 2.536; 8.65 2.533; 9.15 2.529; 9.65 2.526; 10.15 2.523; 10.65 2.520; 11.15 2.517; 11.65 2.515; 12.15 2.514; 12.65 2.513
```

The vacuum level, read 1.5 Å from the cell's edge, is 2.514 eV. It changes by 0.003 eV over the next 0.7 Å inward.

VASP printed the potential at each atom's core, and the levels at the k-points of the slab's highest filled one and its lowest empty one:

```
 average (electrostatic) potential at core
       1-121.8480       2-122.7072       3-123.0136       4-123.0451       5-123.0451
       6-122.8039       7-122.8039       8-123.5129       9-123.5129      10-123.0120
      11-123.0120      12-123.0450      13-123.0450      14-123.0704      15-123.0704
      16-122.8430      17-123.4249      18-123.3899      19-123.3904      20-123.4283
      21-122.8401      22-123.0712      23-123.0712      24-123.0456      25-123.0456
      26-123.5077      27-123.5077      28-123.0107      29-123.0107      30-122.8024
      31-122.8024      32-123.0467      33-123.0467      34-123.0079      35-122.7082
      36-121.8450      37 -43.9017      38 -44.2300      39 -44.2304      40 -43.9005
      41 -94.9271      42 -94.6316      43 -94.6321      44 -94.9261      45 -74.3456
      46 -73.9979      47 -73.9982      48 -74.3449      49 -79.0636      50 -78.7132
      51 -78.9975      52 -78.5065      53 -78.1775      54 -78.2517      55 -78.2499
      56 -78.1766      57 -78.5053      58 -78.9956      59 -78.7068      60 -79.0604

 spin component 2
 k-point     1 :       0.0000    0.0000    0.0000
  band No.  band energies     occupation 
    242      -3.3655      1.00000
    243      -3.2339      1.00000
    244      -3.1844      1.00000
    245       1.4367      0.00000
    246       1.5620      0.00000
    247       2.0629      0.00000

 spin component 1
 k-point     1 :       0.0000    0.0000    0.0000
  band No.  band energies     occupation 
    242      -3.3631      1.00000
    243      -3.2333      1.00000
    244      -3.1857      1.00000
    245       1.4366      0.00000
    246       1.5619      0.00000
    247       2.0600      0.00000
```

The potential at each atom's core, in eV, is compared with that at the same site of the crystal. The atoms marked as inner give the shift between the two zeros, and the others show how far the face's influence reaches.

| Atom | Height (Å) | In the slab | In the crystal | Shift | Inner |
| --- | --- | --- | --- | --- | --- |
| Cs 49 | −5.08 | −79.064 | −74.091 | −4.973 |  |
| F 1 | −4.88 | −121.848 | −119.225 | −2.623 |  |
| Cs 50 | −4.10 | −78.713 | −74.152 | −4.562 |  |
| Cs 51 | −4.00 | −78.998 | −74.228 | −4.770 |  |
| F 3 | −3.75 | −123.014 | −118.864 | −4.150 |  |
| F 2 | −3.72 | −122.707 | −118.975 | −3.732 |  |
| F 4 | −3.63 | −123.045 | −119.016 | −4.029 |  |
| F 5 | −3.63 | −123.045 | −119.016 | −4.029 |  |
| F 6 | −3.61 | −122.804 | −118.839 | −3.965 |  |
| F 7 | −3.61 | −122.804 | −118.839 | −3.965 |  |
| Mg 37 | −3.17 | −43.902 | −40.253 | −3.648 |  |
| Zn 45 | −3.09 | −74.346 | −69.889 | −4.456 |  |
| Ni 41 | −2.63 | −94.927 | −90.645 | −4.282 |  |
| F 8 | −2.62 | −123.513 | −119.373 | −4.139 |  |
| F 9 | −2.62 | −123.513 | −119.373 | −4.139 |  |
| Ni 42 | −2.59 | −94.632 | −90.645 | −3.986 |  |
| F 10 | −2.52 | −123.012 | −119.038 | −3.974 |  |
| F 11 | −2.52 | −123.012 | −119.038 | −3.974 |  |
| Mg 38 | −1.95 | −44.230 | −40.253 | −3.977 |  |
| Zn 46 | −1.91 | −73.998 | −69.889 | −4.108 | yes |
| F 12 | −1.54 | −123.045 | −118.839 | −4.206 | yes |
| F 13 | −1.54 | −123.045 | −118.839 | −4.206 | yes |
| F 14 | −1.52 | −123.070 | −119.016 | −4.055 | yes |
| F 15 | −1.52 | −123.070 | −119.016 | −4.055 | yes |
| F 16 | −1.41 | −122.843 | −118.864 | −3.979 | yes |
| F 17 | −1.41 | −123.425 | −118.975 | −4.450 | yes |
| Cs 52 | −1.09 | −78.507 | −74.228 | −4.279 | yes |
| Cs 53 | −1.09 | −78.177 | −74.152 | −4.026 | yes |
| F 18 | −0.05 | −123.390 | −119.225 | −4.165 | yes |
| Cs 54 | −0.01 | −78.252 | −74.091 | −4.161 | yes |
| Cs 55 | 0.01 | −78.250 | −74.091 | −4.159 | yes |
| F 19 | 0.05 | −123.390 | −119.225 | −4.165 | yes |
| Cs 56 | 1.09 | −78.177 | −74.152 | −4.025 | yes |
| Cs 57 | 1.09 | −78.505 | −74.228 | −4.278 | yes |
| F 20 | 1.41 | −123.428 | −118.975 | −4.453 | yes |
| F 21 | 1.41 | −122.840 | −118.864 | −3.976 | yes |
| F 22 | 1.52 | −123.071 | −119.016 | −4.055 | yes |
| F 23 | 1.52 | −123.071 | −119.016 | −4.055 | yes |
| F 24 | 1.54 | −123.046 | −118.839 | −4.206 | yes |
| F 25 | 1.54 | −123.046 | −118.839 | −4.206 | yes |
| Zn 47 | 1.91 | −73.998 | −69.889 | −4.109 | yes |
| Mg 39 | 1.95 | −44.230 | −40.253 | −3.977 |  |
| F 28 | 2.52 | −123.011 | −119.038 | −3.972 |  |
| F 29 | 2.52 | −123.011 | −119.038 | −3.972 |  |
| Ni 43 | 2.60 | −94.632 | −90.645 | −3.987 |  |
| F 26 | 2.62 | −123.508 | −119.373 | −4.134 |  |
| F 27 | 2.62 | −123.508 | −119.373 | −4.134 |  |
| Ni 44 | 2.63 | −94.926 | −90.645 | −4.281 |  |
| Zn 48 | 3.09 | −74.345 | −69.889 | −4.455 |  |
| Mg 40 | 3.17 | −43.901 | −40.253 | −3.647 |  |
| F 30 | 3.61 | −122.802 | −118.839 | −3.963 |  |
| F 31 | 3.61 | −122.802 | −118.839 | −3.963 |  |
| F 32 | 3.63 | −123.047 | −119.016 | −4.031 |  |
| F 33 | 3.63 | −123.047 | −119.016 | −4.031 |  |
| F 35 | 3.72 | −122.708 | −118.975 | −3.733 |  |
| F 34 | 3.75 | −123.008 | −118.864 | −4.144 |  |
| Cs 58 | 4.00 | −78.996 | −74.228 | −4.768 |  |
| Cs 59 | 4.09 | −78.707 | −74.152 | −4.555 |  |
| F 36 | 4.88 | −121.845 | −119.225 | −2.620 |  |
| Cs 60 | 5.08 | −79.060 | −74.091 | −4.970 |  |

The 22 inner atoms' mean shift is −4.154 eV, with a scatter of 0.128.

So the crystal's valence top lies at 0.784 + (−4.154) = −3.370 eV on the slab's zero. The ionisation energy is 2.514 − (−3.370) = 5.884 eV. The electron affinity is that less the gap, 5.884 − 5.449 = 0.435 eV.

At each point of the relaxation the driver returned the mean vacuum level and the held cores' mean potential, in eV.

| Point | Vacuum | Cores | Difference |
| --- | --- | --- | --- |
| 1 | 2.505 | −106.388 | 108.893 |
| 2 | 2.514 | −106.438 | 108.952 |

For both energies the error in eV is 0.128 for the inner cores' scatter and 0.059 for the last step of the relaxation, which combine as √(0.128² + 0.059²) = 0.141. The slab's highest filled level lies 0.19 eV above the crystal's valence top. Within the atoms' spheres it is 79% Ni d and 20% F p, with 91% on the 53% of the atoms that lie within 2.5 Å of the outermost. The slab's lowest empty level lies 0.64 eV below the crystal's conduction bottom. Within the atoms' spheres it is 48% Zn s, 15% F p and 12% F s, with 70% on the 53% of the atoms that lie within 2.5 Å of the outermost.

These are the states per eV and atom near the edges, by slices of height in Å, for the upper half of the slab. Energies are in eV from the crystal's valence top.

| Energy | −1.0 to 1.0 | 1.0 to 3.1 | 3.1 to 5.1 |
| --- | --- | --- | --- |
| −2.41 | 1.101 | 1.154 | 0.919 |
| −2.21 | 1.383 | 1.410 | 0.910 |
| −2.01 | 1.439 | 1.671 | 1.017 |
| −1.81 | 1.325 | 1.476 | 1.042 |
| −1.61 | 1.115 | 1.253 | 1.178 |
| −1.41 | 0.748 | 0.991 | 1.453 |
| −1.21 | 0.368 | 0.640 | 0.781 |
| −1.01 | 0.299 | 0.767 | 1.077 |
| −0.81 | 0.138 | 0.525 | 0.889 |
| −0.61 | 0.113 | 0.522 | 0.476 |
| −0.41 | 0.110 | 0.391 | 0.298 |
| −0.21 | 0.134 | 0.691 | 0.467 |
| −0.01 | 0.119 | 0.662 | 0.429 |
| 0.19 | 0.048 | 0.410 | 0.238 |
| 0.39 | 0.002 | 0.025 | 0.014 |
| 0.59 | 0.000 | 0.000 | 0.000 |
| 0.79 | 0.000 | 0.000 | 0.000 |
| 0.99 | 0.000 | 0.000 | 0.000 |
| 3.99 | 0.000 | 0.000 | 0.000 |
| 4.19 | 0.000 | 0.000 | 0.000 |
| 4.39 | 0.000 | 0.000 | 0.000 |
| 4.59 | 0.001 | 0.002 | 0.002 |
| 4.79 | 0.014 | 0.030 | 0.030 |
| 4.99 | 0.010 | 0.025 | 0.026 |
| 5.19 | 0.015 | 0.065 | 0.069 |
| 5.39 | 0.032 | 0.307 | 0.202 |
| 5.59 | 0.019 | 0.267 | 0.148 |
| 5.79 | 0.027 | 0.345 | 0.189 |
| 5.99 | 0.004 | 0.050 | 0.032 |
| 6.19 | 0.003 | 0.010 | 0.045 |
| 6.39 | 0.006 | 0.008 | 0.026 |
| 6.59 | 0.032 | 0.036 | 0.036 |
| 6.79 | 0.101 | 0.118 | 0.072 |
| 6.99 | 0.098 | 0.116 | 0.065 |
| 7.19 | 0.020 | 0.027 | 0.061 |
| 7.39 | 0.021 | 0.023 | 0.094 |
| 7.59 | 0.035 | 0.030 | 0.115 |
| 7.79 | 0.067 | 0.049 | 0.181 |

#### F1-200

It stands for 12% of the weight at 300 K. For its crystal VASP printed:

```
 average (electrostatic) potential at core
       1-119.1907       2-119.1921       3-119.2107       4-118.8410       5-118.8339
       6-119.0708       7-118.8389       8-118.9647       9-118.9662      10-119.2190
      11-119.2428      12-119.2087      13-119.0663      14-118.8466      15-118.8488
      16-118.9984      17-118.9792      18-118.8377      19-119.0432      20-119.0390
      21-119.0900      22-118.8540      23-118.8600      24-118.8645      25-118.9585
      26-118.8354      27-118.9874      28-119.2435      29-119.2218      30-119.2188
      31-118.8586      32-119.0769      33-118.8500      34-118.9684      35-118.9917
      36-118.9598      37 -40.2473      38 -40.2343      39 -40.2417      40 -40.2421
      41 -90.9592      42 -90.6235      43 -90.6236      44 -90.6275      45 -69.8666
      46 -69.6737      47 -69.8587      48 -69.8910      49 -74.1935      50 -74.0267
      51 -74.1841      52 -74.2004      53 -74.0195      54 -74.1648      55 -74.1516
      56 -74.0601      57 -74.1657      58 -74.1987      59 -74.0336      60 -74.1719

 spin component 2
 k-point     2 :       0.3333    0.0000    0.0000
  band No.  band energies     occupation 
    238       0.7869      1.00000
    239       0.7894      1.00000
    240       0.8035      1.00000
    241       5.9796      0.00000
    242       6.0335      0.00000
    243       6.3965      0.00000
```

On this mesh its valence top is 0.803 eV, and its gap is 5.177 eV.

##### The (010) face of F1-200

The slab has 60 atoms in 1 repeat of the crystal, and as cut is 9.2 Å thick. No thicker one was run in DFT.

This is VASP's electrostatic energy of an electron, averaged over planes, on the slab's own zero. Each pair is a height above the slab's middle in Å and the energy in eV.

```
−12.30 2.299; −11.80 2.300; −11.30 2.300; −10.80 2.300; −10.30 2.300; −9.80 2.300; −9.30 2.300; −8.80 2.300; −8.30 2.300; −7.80 2.300; −7.30 2.300; −6.80 2.295; −6.30 2.262; −5.80 2.057; −5.30 0.942; −4.80 −1.500; −4.30 −3.643; −3.80 −2.612; −3.30 −5.898; −2.80 −4.674; −2.30 −3.602; −1.80 −4.412; −1.30 −3.792; −0.80 −6.632; −0.30 −2.447; 0.20 −2.933; 0.70 −3.706; 1.20 −2.467; 1.70 −4.547; 2.20 −6.129; 2.70 −2.581; 3.20 −5.656; 3.70 −3.134; 4.20 −6.431; 4.70 −2.096; 5.20 0.802; 5.70 2.528; 6.20 2.959; 6.70 3.029; 7.20 3.039; 7.70 3.041; 8.20 3.041; 8.70 3.041; 9.20 3.041; 9.70 3.041; 10.20 3.040; 10.70 3.040; 11.20 3.040; 11.70 3.040; 12.20 3.040
```

The vacuum level, read 1.5 Å from the cell's edge, is 2.300 eV below the slab and 3.040 above it. It changes by 0.000 eV over the next 0.7 Å inward.

VASP printed the potential at each atom's core, and the levels at the k-points of the slab's highest filled one and its lowest empty one:

```
 average (electrostatic) potential at core
       1-121.7956       2-121.7925       3-122.9078       4-122.7837       5-122.7711
       6-122.7591       7-122.7521       8-122.7402       9-122.9664      10-122.9761
      11-123.1278      12-123.1328      13-122.9239      14-122.9164      15-123.0365
      16-123.0343      17-122.8071      18-122.8016      19-123.0097      20-123.1310
      21-123.2246      22-123.2768      23-122.9957      24-123.0139      25-122.8335
      26-122.8209      27-123.2699      28-123.2808      29-123.2970      30-123.2902
      31-122.8498      32-122.8609      33-122.8877      34-122.8939      35-122.9236
      36-122.6420      37 -43.8174      38 -43.8089      39 -44.2116      40 -44.3575
      41 -94.6342      42 -94.6277      43 -94.9816      44 -94.6527      45 -73.8407
      46 -73.7370      47 -74.1634      48 -74.1681      49 -79.0527      50 -79.0447
      51 -78.5895      52 -78.5721      53 -78.1456      54 -78.2093      55 -78.0708
      56 -78.0927      57 -78.2974      58 -78.2927      59 -78.9055      60 -78.9265

 spin component 2
 k-point     4 :       0.5000    0.5000    0.0000
  band No.  band energies     occupation 
    238      -3.2114      1.00000
    239      -3.2053      1.00000
    240      -3.1998      1.00000
    241       1.8230      0.00000
    242       1.8996      0.00000
    243       2.2623      0.00000

 spin component 2
 k-point     1 :       0.0000    0.0000    0.0000
  band No.  band energies     occupation 
    238      -3.2291      1.00000
    239      -3.2247      1.00000
    240      -3.2118      1.00000
    241       1.6606      0.00000
    242       1.8255      0.00000
    243       2.0531      0.00000
```

The potential at each atom's core, in eV, is compared with that at the same site of the crystal. The atoms marked as inner give the shift between the two zeros, and the others show how far the face's influence reaches.

| Atom | Height (Å) | In the slab | In the crystal | Shift | Inner |
| --- | --- | --- | --- | --- | --- |
| Cs 49 | −4.54 | −79.053 | −74.027 | −5.026 |  |
| Cs 50 | −4.50 | −79.045 | −74.060 | −4.985 |  |
| F 2 | −4.37 | −121.793 | −119.219 | −2.574 |  |
| F 1 | −4.37 | −121.796 | −119.209 | −2.587 |  |
| Cs 51 | −3.46 | −78.590 | −74.166 | −4.424 |  |
| Cs 52 | −3.46 | −78.572 | −74.184 | −4.388 |  |
| F 3 | −3.19 | −122.908 | −118.960 | −3.948 |  |
| F 4 | −3.17 | −122.784 | −118.838 | −3.946 |  |
| F 5 | −3.04 | −122.771 | −118.860 | −3.911 |  |
| F 6 | −3.04 | −122.759 | −118.854 | −3.905 |  |
| F 7 | −3.04 | −122.752 | −118.841 | −3.911 |  |
| F 8 | −3.04 | −122.740 | −118.834 | −3.906 |  |
| Mg 38 | −2.64 | −43.809 | −40.242 | −3.567 |  |
| Mg 37 | −2.64 | −43.817 | −40.247 | −3.570 |  |
| F 9 | −2.01 | −122.966 | −119.039 | −3.927 | yes |
| F 10 | −2.01 | −122.976 | −119.043 | −3.933 | yes |
| F 11 | −2.01 | −123.128 | −119.191 | −3.937 | yes |
| F 12 | −2.01 | −123.133 | −119.192 | −3.941 | yes |
| Ni 41 | −2.01 | −94.634 | −90.627 | −4.007 | yes |
| Ni 42 | −2.01 | −94.628 | −90.624 | −4.004 | yes |
| Mg 39 | −1.40 | −44.212 | −40.234 | −3.977 | yes |
| Zn 45 | −1.37 | −73.841 | −69.859 | −3.982 | yes |
| F 13 | −0.98 | −122.924 | −118.835 | −4.088 | yes |
| F 14 | −0.98 | −122.916 | −118.839 | −4.078 | yes |
| F 15 | −0.96 | −123.037 | −118.959 | −4.078 | yes |
| F 16 | −0.96 | −123.034 | −118.965 | −4.070 | yes |
| F 17 | −0.85 | −122.807 | −118.850 | −3.957 | yes |
| F 18 | −0.85 | −122.802 | −118.849 | −3.953 | yes |
| Cs 53 | −0.54 | −78.146 | −74.152 | −3.994 | yes |
| Cs 54 | −0.53 | −78.209 | −74.194 | −4.016 | yes |
| F 19 | 0.52 | −123.010 | −119.090 | −3.920 | yes |
| Cs 55 | 0.57 | −78.071 | −74.019 | −4.051 | yes |
| Cs 56 | 0.57 | −78.093 | −74.034 | −4.059 | yes |
| F 20 | 0.60 | −123.131 | −119.211 | −3.920 | yes |
| Cs 57 | 1.64 | −78.297 | −74.165 | −4.133 | yes |
| Cs 58 | 1.65 | −78.293 | −74.172 | −4.121 | yes |
| F 21 | 1.95 | −123.225 | −118.987 | −4.237 | yes |
| F 22 | 1.96 | −123.277 | −118.966 | −4.311 | yes |
| F 23 | 2.06 | −122.996 | −119.066 | −3.929 | yes |
| F 24 | 2.06 | −123.014 | −119.077 | −3.937 | yes |
| F 25 | 2.10 | −122.834 | −118.859 | −3.975 | yes |
| F 26 | 2.10 | −122.821 | −118.847 | −3.974 | yes |
| Ni 43 | 2.53 | −94.982 | −90.959 | −4.022 |  |
| Mg 40 | 2.58 | −44.358 | −40.242 | −4.115 |  |
| Ni 44 | 3.17 | −94.653 | −90.624 | −4.029 |  |
| F 27 | 3.19 | −123.270 | −119.243 | −4.027 |  |
| F 28 | 3.19 | −123.281 | −119.243 | −4.037 |  |
| F 29 | 3.19 | −123.297 | −119.219 | −4.078 |  |
| F 30 | 3.19 | −123.290 | −119.222 | −4.068 |  |
| Zn 46 | 3.21 | −73.737 | −69.674 | −4.063 |  |
| Zn 48 | 3.64 | −74.168 | −69.891 | −4.277 |  |
| Zn 47 | 3.64 | −74.163 | −69.867 | −4.297 |  |
| F 31 | 4.18 | −122.850 | −118.968 | −3.881 |  |
| F 32 | 4.19 | −122.861 | −118.979 | −3.882 |  |
| F 33 | 4.20 | −122.888 | −118.992 | −3.896 |  |
| F 34 | 4.20 | −122.894 | −118.998 | −3.895 |  |
| F 35 | 4.30 | −122.924 | −119.071 | −3.853 |  |
| F 36 | 4.31 | −122.642 | −118.865 | −3.777 |  |
| Cs 59 | 4.64 | −78.906 | −74.200 | −4.705 |  |
| Cs 60 | 4.64 | −78.927 | −74.199 | −4.728 |  |

The 28 inner atoms' mean shift is −4.018 eV, with a scatter of 0.088 about a slope that, if it went on, would drop 0.10 eV from the middle to a side.

So the crystal's valence top lies at 0.803 + (−4.018) = −3.215 eV on the slab's zero. The ionisation energy is 2.670 − (−3.215) = 5.885 eV, as the mean of 5.51 below and 6.25 above. The electron affinity is that less the gap, 5.885 − 5.177 = 0.708 eV.

At each point of the relaxation the driver returned the mean vacuum level and the held cores' mean potential, in eV.

| Point | Vacuum | Cores | Difference |
| --- | --- | --- | --- |
| 1 | 2.632 | −106.737 | 109.369 |
| 2 | 2.670 | −106.802 | 109.472 |

For both energies the error in eV is 0.088 for the inner cores' scatter, 0.105 for the field inside and 0.103 for the last step of the relaxation, which combine as √(0.088² + 0.105² + 0.103²) = 0.171. The slab's highest filled level lies 0.02 eV above the crystal's valence top. Within the atoms' spheres it is 79% Ni d and 19% F p, with 46% on the 53% of the atoms that lie within 2.5 Å of the outermost. The slab's lowest empty level lies 0.30 eV below the crystal's conduction bottom. Within the atoms' spheres it is 32% Zn s, 24% Ni d and 13% F p, with 91% on the 53% of the atoms that lie within 2.5 Å of the outermost.

These are the states per eV and atom near the edges, by slices of height in Å. Energies are in eV from the crystal's valence top.

| Energy | −4.6 to −2.8 | −2.8 to −0.9 | −0.9 to 0.9 | 0.9 to 2.8 | 2.8 to 4.6 |
| --- | --- | --- | --- | --- | --- |
| −2.38 | 0.624 | 1.132 | 0.914 | 0.974 | 1.145 |
| −2.18 | 0.602 | 1.608 | 1.105 | 1.167 | 1.214 |
| −1.98 | 0.718 | 1.524 | 1.378 | 1.421 | 1.202 |
| −1.78 | 1.116 | 1.356 | 1.557 | 1.548 | 1.289 |
| −1.58 | 1.750 | 1.259 | 1.198 | 1.313 | 1.300 |
| −1.38 | 1.017 | 0.598 | 0.496 | 0.798 | 1.148 |
| −1.18 | 1.013 | 0.522 | 0.394 | 0.633 | 0.635 |
| −0.98 | 1.658 | 0.905 | 0.363 | 0.486 | 0.871 |
| −0.78 | 0.569 | 0.864 | 0.213 | 0.640 | 1.003 |
| −0.58 | 0.058 | 0.141 | 0.065 | 0.390 | 0.492 |
| −0.38 | 0.088 | 0.218 | 0.106 | 0.622 | 0.443 |
| −0.18 | 0.374 | 1.217 | 0.286 | 0.554 | 0.645 |
| 0.02 | 0.205 | 1.031 | 0.106 | 0.227 | 0.379 |
| 0.22 | 0.013 | 0.069 | 0.006 | 0.014 | 0.024 |
| 0.42 | 0.000 | 0.000 | 0.000 | 0.000 | 0.000 |
| 0.62 | 0.000 | 0.000 | 0.000 | 0.000 | 0.000 |
| 0.82 | 0.000 | 0.000 | 0.000 | 0.000 | 0.000 |
| 3.82 | 0.000 | 0.000 | 0.000 | 0.000 | 0.000 |
| 4.02 | 0.000 | 0.000 | 0.000 | 0.000 | 0.000 |
| 4.22 | 0.000 | 0.000 | 0.000 | 0.000 | 0.000 |
| 4.42 | 0.000 | 0.000 | 0.000 | 0.000 | 0.000 |
| 4.62 | 0.000 | 0.000 | 0.000 | 0.000 | 0.001 |
| 4.82 | 0.000 | 0.001 | 0.003 | 0.040 | 0.051 |
| 5.02 | 0.000 | 0.001 | 0.005 | 0.217 | 0.169 |
| 5.22 | 0.003 | 0.002 | 0.008 | 0.142 | 0.133 |
| 5.42 | 0.034 | 0.136 | 0.019 | 0.152 | 0.255 |
| 5.62 | 0.161 | 0.890 | 0.058 | 0.250 | 0.420 |
| 5.82 | 0.041 | 0.150 | 0.012 | 0.068 | 0.103 |
| 6.02 | 0.049 | 0.017 | 0.009 | 0.003 | 0.003 |
| 6.22 | 0.022 | 0.011 | 0.008 | 0.001 | 0.001 |
| 6.42 | 0.058 | 0.032 | 0.025 | 0.009 | 0.015 |
| 6.62 | 0.084 | 0.081 | 0.073 | 0.034 | 0.052 |
| 6.82 | 0.048 | 0.080 | 0.075 | 0.042 | 0.070 |
| 7.02 | 0.028 | 0.044 | 0.051 | 0.067 | 0.096 |
| 7.22 | 0.082 | 0.024 | 0.031 | 0.062 | 0.100 |
| 7.42 | 0.202 | 0.030 | 0.025 | 0.030 | 0.067 |
| 7.62 | 0.224 | 0.037 | 0.040 | 0.038 | 0.073 |

Over the lowest such faces of the orderings F1-8, S5 and F1-200, which stand for 96% of the weight at 300 K, the ionisation energy averages 6.68 eV with a spread of 0.00, and the affinity 0.07 eV with a spread of 0.13, with the same correction from HSE06 for each. The weighted means are (0.671 × 6.675 + 0.170 × 6.685 + 0.120 × 6.686)/0.961 = 6.678 and (0.671 × 0.001 + 0.170 × 0.108 + 0.120 × 0.381)/0.961 = 0.067 eV.

### Wall times

VASP, r²SCAN+rVV10+U: the crystal of 30 atoms on a 4×3×3 mesh took 9 minutes on a machine with 60 CPU cores. VASP, HSE06 and r²SCAN+rVV10+U together: the crystal of 30 atoms on a 2×2×1 mesh took 11 minutes on a machine with 60 CPU cores. VASP, HSE06 and r²SCAN+rVV10+U together: the thin slab of 30 atoms on a 3×2×1 mesh took 84 minutes on a machine with 60 CPU cores.

### Result

On (001), the lowest of the faces that give band edges in DFT, the ionisation energy is 6.67 ± 0.40 eV and the electron affinity 0.00 ± 0.40 eV in the HSE06-shifted levels, with a gap of 6.67 eV. The error in eV is 0.039 for the inner cores' scatter, 0.076 for the last step of the relaxation, 0.007 for the mesh and 0.386 for the hybrid's shift, which combine as √(0.039² + 0.076² + 0.007² + 0.386²) = 0.395, and leaves out the functional's own. In r²SCAN+rVV10+U they are 5.87 and 0.33 eV. In the HSE06-shifted levels they are 6.65 and −0.02 eV on (1 1 −1) and 7.18 and 0.50 eV on (111). A negative affinity puts the conduction bottom above the vacuum.

By the Schottky–Mott rule, which ignores the interface's own states, the barrier for electrons from Al is 4.14 eV, and that for holes from Pt is 0.85 eV. Water's redox levels weren't simulated, so nothing is claimed about splitting it.

### Limits

The faces are clean and in vacuum. Water, adsorbates or another termination add dipoles, which would move these levels. Spin–orbit coupling is left out, and would move an edge that lies on a heavy element. An edge that lies in a shell with a U moves with that U, whose own error isn't in the bar, and multiplets are left out.

The orderings also differ in spin order: the spins start opposed in F1-8 and S5, and parallel in F1-200. Their differences, and any mean or spread, include that effect.

## Adsorption of small molecules on Cs₃MgZnNiF₉, polymorph F1

### Set-up

The slabs are cut from F1-8, the ordering of polymorph F1 that stands for the most weight at 300 K, 67%. Its indices are those of the surface energies.

The adsorption energy is E = E_both − E_slab − E_molecule, which is negative where the molecule binds. It bears on how the crystal takes to air, and on its use as a sensor or a catalyst.

The face is (−1 −1 1), on its best cut. It is the upper side of the (1 1 −1) slab, whose other side differs and isn't searched. It is in a slab of 60 atoms whose surface cell is 8.18 by 11.89 Å at 72.3°, with one molecule in it. The sites are searched in PET-MAD, an open machine-learned potential trained on r²SCAN, with the D3 dispersion correction added. In each try the molecule is turned at random, lowered at a random place until it touches, and relaxed together with 14 of the slab's atoms. Those over 4 Å under the top are held. So are the magnetic atoms and their nearest neighbours, out to 1.15 times each one's shortest distance, where PET-OMat had relaxed them, since PET-MAD has no spin. Any binding to them is therefore unsure, in either direction. Water is also started split, as OH and H. A molecule counts as split if its own bonds have changed. After each try the molecule is taken away and the face relaxed again. If that lies over 0.05 eV under the clean face, the molecule has also set off a change of the face, and E_slab is the changed face's energy. A try doesn't count if it gains over 6 eV, if it only swaps an H with the slab, or if the molecule or a piece of it ends over 4.5 Å from the slab.

### The search

PET-MAD returned −296.7746 eV for the clean slab, and the following for the molecules alone.

| Molecule | Energy (eV) | Bonds (Å) |
| --- | --- | --- |
| H₂O | −15.3019 | O–H 0.96, O–H 0.96 |
| CO₂ | −24.7570 | C–O 1.16, C–O 1.16 |
| CO | −16.0395 | O–C 1.13 |
| NH₃ | −20.7768 | N–H 1.01, N–H 1.01, N–H 1.01 |

#### H₂O

The contacts are the shortest distance from each of the molecule's elements to the slab, and name the molecule's atom first. The height is its mean above the face's outermost atom.

| Started | Ended | Energy (eV) | E_slab (eV) | Adsorption energy (eV) | Its bonds (Å) | Closest contacts (Å) | Height (Å) | Face's largest move (Å) | Counts |
| --- | --- | --- | --- | --- | --- | --- | --- | --- | --- |
| split | whole | −312.6649 | −296.7746 | −0.588 | O–H 0.96, O–H 0.97 | H–F 1.71, O–F 2.67 | 0.92 | 0.16 | yes, though still falling |
| whole | whole | −312.6210 | −296.7746 | −0.544 | O–H 0.96, O–H 0.98 | H–F 1.71, O–F 2.63 | 0.95 | 0.15 | yes |
| whole | whole | −312.6076 | −296.7746 | −0.531 | O–H 0.96, O–H 0.98 | H–F 1.70, O–F 2.61 | 0.95 | 0.12 | yes |
| whole | whole | −312.6073 | −296.7746 | −0.531 | O–H 0.96, O–H 0.98 | H–F 1.70, O–F 2.62 | 0.97 | 0.11 | yes |
| whole | whole | −312.5976 | −296.7746 | −0.521 | O–H 0.96, O–H 0.98 | H–F 1.61, O–F 2.59 | 0.67 | 0.11 | yes |
| split | whole | −312.5956 | −296.7746 | −0.519 | O–H 0.96, O–H 0.98 | H–F 1.71, O–F 2.63 | 0.93 | 0.15 | yes |
| whole | whole | −312.5950 | −296.7746 | −0.518 | O–H 0.96, O–H 0.98 | H–F 1.69, O–F 2.62 | 0.90 | 0.16 | yes |
| split | whole | −312.5948 | −296.7746 | −0.518 | O–H 0.96, O–H 0.98 | H–F 1.67, O–F 2.62 | 0.88 | 0.19 | yes |
| whole | whole | −312.5934 | −296.7746 | −0.517 | O–H 0.96, O–H 0.99 | H–F 1.61, O–F 2.58 | 1.83 | 0.12 | yes |
| split | whole | −312.5482 | −296.7746 | −0.472 | O–H 0.96, O–H 0.99 | H–F 1.58, O–F 2.55 | 1.84 | 0.14 | yes |
| whole | whole | −312.5469 | −296.7746 | −0.470 | O–H 0.96, O–H 0.99 | H–F 1.58, O–F 2.54 | 1.87 | 0.14 | yes |
| split | whole | −312.5443 | −296.7746 | −0.468 | O–H 0.96, O–H 0.98 | H–F 1.64, O–F 2.60 | 1.95 | 0.12 | yes |
| whole | whole | −312.5325 | −296.7746 | −0.456 | O–H 0.96, O–H 0.98 | H–F 1.59, O–F 2.55 | 1.90 | 0.10 | yes |
| split | whole | −312.4824 | −296.7746 | −0.406 | O–H 0.96, O–H 0.97 | H–F 2.00, O–F 2.85 | 1.39 | 0.23 | yes |
| split | whole | −312.2987 | −296.7746 | −0.222 | O–H 0.95, O–H 0.98 | H–F 1.83, O–F 2.80 | 0.59 | 0.50 | yes, though still falling |
| whole | whole | −312.2940 | −296.7746 | −0.217 | O–H 0.96, O–H 0.96 | O–Cs 3.18, H–Cs 3.73 | 3.49 | 0.05 | yes |
| whole | whole | −312.2919 | −296.7746 | −0.215 | O–H 0.96, O–H 0.96 | O–Cs 3.14, H–Cs 3.78 | 3.44 | 0.03 | yes |
| whole | whole | −312.2900 | −296.7746 | −0.213 | O–H 0.96, O–H 0.96 | O–Cs 3.19, H–Cs 3.67 | 3.45 | 0.05 | yes |
| whole | whole | −312.2807 | −296.7746 | −0.204 | O–H 0.96, O–H 0.96 | O–Cs 3.25, H–Cs 3.87 | 3.44 | 0.08 | yes |
| whole | whole | −312.2708 | −296.7746 | −0.194 | O–H 0.96, O–H 0.96 | O–Cs 3.27, H–Cs 3.86 | 3.47 | 0.08 | yes |
| split | whole | −312.2677 | −296.7746 | −0.191 | O–H 0.96, O–H 0.96 | O–Cs 3.19, H–Cs 3.81 | 3.25 | 0.05 | yes |
| whole | whole | −312.2361 | −296.7746 | −0.159 | O–H 0.96, O–H 0.96 | O–Cs 3.22, H–Cs 3.68 | 3.14 | 0.06 | yes |
| split | whole | −311.9785 | −296.7746 | 0.098 | O–H 0.95, O–H 0.95 | H–Cs 3.00, O–Cs 3.55 | 2.09 | 0.22 | yes, though still falling |
| split | split | −309.3404 | −296.7746 | 2.736 | O–H 0.96 | H–F 1.04, O–Cs 2.57 | 1.66 | 0.93 | yes, though still falling |
| split | whole | −308.2029 | −296.7746 | 3.874 | O–H 1.03, O–H 1.08 | H–F 1.81, O–F 2.89 | 0.78 | 2.14 | yes, though still falling |
| split | split | −307.4176 | −296.7746 | 4.659 | O–H 1.00 | H–F 1.20, O–Cs 2.96 | 0.73 | 0.60 | yes, though still falling |
| split | split | −306.9045 | −296.7746 | 5.172 | O–H 1.05 | O–Cs 2.64, H–Cs 2.89 | 1.40 | 1.00 | yes, though still falling |
| split | split | −306.8539 | −296.7746 | 5.223 | O–H 0.97 | H–F 1.76, O–Cs 2.79 | 1.46 | 0.74 | yes, though still falling |

#### CO₂

| Started | Ended | Energy (eV) | E_slab (eV) | Adsorption energy (eV) | Its bonds (Å) | Closest contacts (Å) | Height (Å) | Face's largest move (Å) | Counts |
| --- | --- | --- | --- | --- | --- | --- | --- | --- | --- |
| whole | whole | −321.9409 | −296.7746 | −0.409 | C–O 1.16, C–O 1.16 | C–F 2.84, O–F 2.89 | 1.36 | 0.10 | yes |
| whole | whole | −321.8997 | −296.7746 | −0.368 | C–O 1.16, C–O 1.16 | C–F 2.50, O–F 2.80 | 2.14 | 0.05 | yes |
| whole | whole | −321.8724 | −296.7746 | −0.341 | C–O 1.16, C–O 1.16 | O–Cs 3.31, C–Cs 3.48 | 1.83 | 0.07 | yes |
| whole | whole | −321.8698 | −296.7746 | −0.338 | C–O 1.16, C–O 1.17 | O–Cs 3.44, C–Cs 4.14 | 3.47 | 0.03 | yes |
| whole | whole | −321.8481 | −296.7746 | −0.316 | C–O 1.16, C–O 1.16 | O–Cs 4.03, C–Cs 4.04 | 4.01 | 0.06 | yes |
| whole | whole | −321.8476 | −296.7746 | −0.316 | C–O 1.16, C–O 1.17 | O–Cs 3.98, C–Cs 4.69 | 4.29 | 0.05 | yes |
| whole | whole | −321.8411 | −296.7746 | −0.309 | C–O 1.16, C–O 1.17 | O–Cs 3.69, C–Cs 4.15 | 4.02 | 0.05 | yes |
| whole | whole | −321.8399 | −296.7746 | −0.308 | C–O 1.16, C–O 1.16 | O–Cs 3.30, C–F 4.06 | 2.51 | 0.05 | yes |
| whole | whole | −321.8341 | −296.7746 | −0.302 | C–O 1.16, C–O 1.17 | O–Cs 3.32, C–F 4.12 | 2.61 | 0.06 | yes |
| whole | whole | −321.8332 | −296.7746 | −0.302 | C–O 1.16, C–O 1.17 | O–Cs 3.40, C–Cs 4.40 | 3.90 | 0.03 | yes |
| whole | whole | −321.8229 | −296.7746 | −0.291 | C–O 1.16, C–O 1.17 | O–Cs 3.36, C–Cs 4.34 | 4.02 | 0.04 | yes |
| whole | whole | −321.8171 | −296.7746 | −0.285 | C–O 1.16, C–O 1.16 | O–Cs 3.36, C–Cs 3.83 | 3.47 | 0.06 | yes |
| whole | whole | −321.7770 | −296.7746 | −0.245 | C–O 1.16, C–O 1.16 | C–Cs 3.53, O–Cs 3.62 | 2.99 | 0.06 | yes |
| whole | whole | −321.7569 | −296.7746 | −0.225 | C–O 1.16, C–O 1.17 | O–Cs 3.60, C–Cs 4.51 | 3.27 | 0.04 | yes |

#### CO

| Started | Ended | Energy (eV) | E_slab (eV) | Adsorption energy (eV) | Its bonds (Å) | Closest contacts (Å) | Height (Å) | Face's largest move (Å) | Counts |
| --- | --- | --- | --- | --- | --- | --- | --- | --- | --- |
| whole | whole | −312.8431 | −296.7746 | −0.029 | O–C 1.13 | C–Cs 3.59, O–Cs 4.54 | 3.49 | 0.03 | yes |
| whole | whole | −312.8297 | −296.7746 | −0.016 | O–C 1.13 | C–Cs 3.51, O–Cs 4.44 | 3.55 | 0.05 | yes |
| whole | whole | −312.8285 | −296.7746 | −0.014 | O–C 1.13 | O–Cs 3.37, C–F 3.41 | 1.99 | 0.05 | yes |
| whole | whole | −312.8281 | −296.7746 | −0.014 | O–C 1.13 | C–F 3.60, O–Cs 3.83 | 2.59 | 0.07 | yes |
| whole | whole | −312.8273 | −296.7746 | −0.013 | O–C 1.13 | C–Cs 3.50, O–Cs 4.53 | 3.85 | 0.06 | yes |
| whole | whole | −312.8179 | −296.7746 | −0.004 | O–C 1.13 | C–Cs 3.53, O–Cs 3.95 | 2.53 | 0.05 | yes |
| whole | whole | −312.8153 | −296.7746 | −0.001 | O–C 1.13 | C–Cs 3.55, O–Cs 4.52 | 3.79 | 0.03 | yes |
| whole | whole | −312.8109 | −296.7746 | 0.003 | O–C 1.13 | C–Cs 3.64, O–Cs 4.22 | 3.84 | 0.03 | yes |
| whole | whole | −312.8036 | −296.7746 | 0.010 | O–C 1.13 | C–Cs 3.59, O–Cs 4.38 | 3.94 | 0.04 | yes |
| whole | whole | −312.7999 | −296.7746 | 0.014 | O–C 1.13 | C–Cs 3.78, O–Cs 4.16 | 3.79 | 0.04 | yes |
| whole | whole | −312.7986 | −296.7746 | 0.016 | O–C 1.13 | C–F 3.78, O–Cs 3.78 | 2.49 | 0.06 | yes |
| whole | whole | −312.7966 | −296.7746 | 0.017 | O–C 1.13 | C–Cs 3.52, O–F 4.39 | 2.28 | 0.05 | yes |
| whole | whole | −312.7909 | −296.7746 | 0.023 | O–C 1.13 | O–Cs 3.58, C–F 3.59 | 2.11 | 0.09 | yes |
| whole | whole | −312.7877 | −296.7746 | 0.026 | O–C 1.13 | C–F 2.64, O–F 2.99 | 2.49 | 0.05 | yes |

#### NH₃

| Started | Ended | Energy (eV) | E_slab (eV) | Adsorption energy (eV) | Its bonds (Å) | Closest contacts (Å) | Height (Å) | Face's largest move (Å) | Counts |
| --- | --- | --- | --- | --- | --- | --- | --- | --- | --- |
| whole | whole | −317.9335 | −296.7746 | −0.382 | N–H 1.01, N–H 1.01, N–H 1.02 | H–F 1.91, N–F 2.90 | 1.34 | 0.13 | yes |
| whole | whole | −317.8545 | −296.7746 | −0.303 | N–H 1.01, N–H 1.01, N–H 1.02 | H–F 2.07, N–F 2.91 | 1.27 | 0.08 | yes |
| whole | whole | −317.8445 | −296.7746 | −0.293 | N–H 1.01, N–H 1.01, N–H 1.02 | H–F 1.97, N–F 2.90 | 1.43 | 0.06 | yes |
| whole | whole | −317.8092 | −296.7746 | −0.258 | N–H 1.01, N–H 1.01, N–H 1.02 | H–F 2.25, N–F 3.08 | 1.58 | 0.06 | yes |
| whole | whole | −317.8051 | −296.7746 | −0.254 | N–H 1.01, N–H 1.01, N–H 1.02 | H–F 2.24, N–F 3.09 | 1.52 | 0.08 | yes |
| whole | whole | −317.7812 | −296.7746 | −0.230 | N–H 1.01, N–H 1.01, N–H 1.02 | H–F 1.98, N–F 2.96 | 2.30 | 0.11 | yes |
| whole | whole | −317.7279 | −296.7746 | −0.176 | N–H 1.01, N–H 1.01, N–H 1.01 | N–Cs 3.36, H–Cs 3.80 | 3.59 | 0.04 | yes |
| whole | whole | −317.7268 | −296.7746 | −0.175 | N–H 1.01, N–H 1.01, N–H 1.01 | N–Cs 3.38, H–Cs 3.66 | 3.60 | 0.06 | yes |
| whole | whole | −317.7191 | −296.7746 | −0.168 | N–H 1.01, N–H 1.01, N–H 1.01 | N–Cs 3.36, H–Cs 3.80 | 3.54 | 0.05 | yes |
| whole | whole | −317.7024 | −296.7746 | −0.151 | N–H 1.01, N–H 1.01, N–H 1.01 | H–Cs 3.43, N–Cs 3.49 | 2.43 | 0.07 | yes |
| whole | whole | −317.6861 | −296.7746 | −0.135 | N–H 1.01, N–H 1.01, N–H 1.01 | N–Cs 3.34, H–Cs 3.62 | 3.19 | 0.04 | yes |
| whole | whole | −317.6486 | −296.7746 | −0.097 | N–H 1.01, N–H 1.01, N–H 1.02 | H–F 1.87, N–F 2.89 | 2.29 | 0.04 | yes |
| whole | whole | −317.4734 | −296.7746 | 0.078 | N–H 1.01, N–H 1.01, N–H 1.01 | H–Cs 3.33, N–Cs 4.17 | 3.85 | 0.02 | yes |
| whole | whole | −317.4566 | −296.7746 | 0.095 | N–H 1.01, N–H 1.01, N–H 1.01 | H–Cs 3.35, N–Cs 4.32 | 4.05 | 0.00 | yes |

For the most strongly bound try, H₂O, E = −312.6649 − (−296.7746) − (−15.3019) = −0.588 eV. The whole search took 4 minutes on a machine with 60 CPU cores.

### The check in DFT

These lowest tries are run as they are in r²SCAN+rVV10+U, with a dipole correction, a 600 eV cutoff and a 2×1×1 mesh. Forces remain, since DFT relaxes nothing here and the held atoms never moved. Some spins start up and the others down, as in the crystal's lowest order. No other order or filling of the orbitals was tried in the slabs. U is 2.6 eV on Ni, as calculated for this crystal. The crystal's cell and atoms were relaxed without U, and are kept. For the clean slab VASP printed:

```
       N       E                     dE             d eps       ncg     rms          rms(c)
DAV:   1    -0.688390018260E+03   -0.68839E+03   -0.12864E+01  4110   0.249E+01    0.426E+00
DAV:   2    -0.688443570730E+03   -0.53552E-01   -0.14489E+00  4785   0.124E+01    0.476E+00
DAV:   3    -0.688433461425E+03    0.10109E-01   -0.10881E-01  4560   0.209E+00    0.487E+00
DAV:   4    -0.688398438565E+03    0.35023E-01   -0.26009E-02  4680   0.191E+00    0.396E+00
DAV:   5    -0.688338785340E+03    0.59653E-01   -0.40307E-01  4380   0.395E+00    0.244E+00
DAV:   6    -0.688348268778E+03   -0.94834E-02   -0.13263E-01  4680   0.461E+00    0.192E+00
DAV:   7    -0.688338754939E+03    0.95138E-02   -0.46277E-02  4530   0.229E+00    0.467E-01
DAV:   8    -0.688338807021E+03   -0.52082E-04   -0.15441E-02  4635   0.868E-01    0.169E-01
DAV:   9    -0.688338572023E+03    0.23500E-03   -0.43273E-03  4695   0.702E-01    0.362E-01
DAV:  10    -0.688338564002E+03    0.80205E-05   -0.13235E-03  4275   0.380E-01    0.417E-02
DAV:  11    -0.688338610445E+03   -0.46442E-04   -0.13622E-04  2130   0.147E-01
   1 F= -.68833861E+03 E0= -.68833861E+03  d E =-.956335E-31  mag=    -0.0000

  FREE ENERGIE OF THE ION-ELECTRON SYSTEM (eV)
  ---------------------------------------------------
  free  energy   TOTEN  =      -688.33861044 eV

  energy  without entropy=     -688.33861044  energy(sigma->0) =     -688.33861044

 dipolmoment           0.000000      0.000000     -0.382336 electrons x Angstroem
```

With H₂O:

```
       N       E                     dE             d eps       ncg     rms          rms(c)
DAV:   1    -0.704167063350E+03   -0.70417E+03   -0.12792E+01  4320   0.242E+01    0.428E+00
DAV:   2    -0.704219218333E+03   -0.52155E-01   -0.15033E+00  5010   0.124E+01    0.478E+00
DAV:   3    -0.704209702885E+03    0.95154E-02   -0.10981E-01  4905   0.201E+00    0.494E+00
DAV:   4    -0.704185835061E+03    0.23868E-01   -0.15652E-02  4980   0.178E+00    0.414E+00
DAV:   5    -0.704129688798E+03    0.56146E-01   -0.76554E-01  4425   0.541E+00    0.469E+00
DAV:   6    -0.704133226459E+03   -0.35377E-02   -0.18835E-01  4950   0.447E+00    0.287E+00
DAV:   7    -0.704117167859E+03    0.16059E-01   -0.52479E-02  4770   0.162E+00    0.123E+00
DAV:   8    -0.704116013181E+03    0.11547E-02   -0.24579E-02  4935   0.118E+00    0.546E-01
DAV:   9    -0.704116164002E+03   -0.15082E-03   -0.39261E-03  4845   0.717E-01    0.577E-01
DAV:  10    -0.704116171720E+03   -0.77182E-05   -0.11521E-03  4155   0.441E-01    0.856E-02
DAV:  11    -0.704116267575E+03   -0.95855E-04   -0.61130E-04  3585   0.235E-01    0.531E-02
DAV:  12    -0.704116318217E+03   -0.50642E-04   -0.32145E-04  2760   0.142E-01
   1 F= -.70411632E+03 E0= -.70411632E+03  d E =-.343207E-23  mag=    -0.0000

  FREE ENERGIE OF THE ION-ELECTRON SYSTEM (eV)
  ---------------------------------------------------
  free  energy   TOTEN  =      -704.11631822 eV

  energy  without entropy=     -704.11631822  energy(sigma->0) =     -704.11631822

 dipolmoment           0.000000      0.000000     -0.047099 electrons x Angstroem

 POSITION                                       TOTAL-FORCE (eV/Angst)
 -----------------------------------------------------------------------------------
      9.81063      6.85723     18.56640         0.166784      0.321111     -0.197963
      8.45771      6.22704     18.43906        -0.043256     -0.044447     -0.145991
      9.17093      6.32946     19.07431        -0.154993     -0.171342      0.302050
      9.17917     10.26142      8.80892        -0.030670     -0.016100      0.064210
      3.28710      4.62947      8.82664        -0.022804     -0.021665      0.055282
      8.41725      4.78728      8.94745         0.020066     -0.027810      0.065648
      1.19447      2.38907      8.95512        -0.001611      0.036108      0.052378
      6.11619     10.40288      8.96284         0.028235     -0.023583      0.067064
      7.07646      8.03836      8.96415         0.010903      0.039534      0.067230
      3.57903      9.55555      9.90470         0.044755      0.000953      0.072407
      4.67377      6.87197      9.92628         0.021484      0.038903      0.064887
      6.91417      1.21692      9.89639         0.048422      0.051888      0.055631
      5.82765      3.97359      9.91753         0.070597     -0.027928      0.049392
      2.36550      5.64880     11.06601        -0.057717     -0.081785     -0.268533
      3.33979      3.24413     11.06611        -0.104219      0.025573     -0.285177
      8.22650     11.30253     11.07519        -0.031890     -0.096997     -0.263706
      9.20580      8.85592     11.07626        -0.074083      0.035198     -0.252809
      6.17654      9.05781     11.18192         0.135626      0.060223      0.368977
      8.47794      3.41757     11.20198         0.142709      0.054955      0.327409
      4.75869      5.21793     12.56253         0.017711      0.029516     -0.407224
     10.64913     10.85224     12.63992         0.028071     -0.000063     -0.441522
      3.31448      1.32862     14.00047        -0.029315      0.000559      0.050604
      9.23128      7.01236     14.02053        -0.058497     -0.022229     -0.013462
      6.20202      7.21425     14.12619         0.027297      0.074481      0.057906
      7.18132      4.76764     14.12726         0.077647     -0.011340      0.066167
      8.45264      1.50207     14.13634         0.027755      0.066217      0.043526
      4.86696     10.42137     14.13644         0.044355     -0.047603      0.043419
      5.90806      0.65863     15.11333         0.043039     -0.035616      0.017449
      4.70206      3.60904     15.11338        -0.008167     -0.064979      0.057176
     10.61475      9.25229     15.13172         0.018559     -0.053131      0.032176
      3.59848      6.40923     15.15936        -0.071838      0.043496      0.032009
      8.25439      8.03337     16.22724         0.020925     -0.080734     -0.043784
      9.23938      5.60527     16.22513        -0.032677      0.110585     -0.125195
      2.31695      2.36040     16.24238        -0.033987     -0.034257     -0.114848
      6.92154     11.21086     16.24273        -0.044027      0.013762     -0.117324
      0.25995      0.09509     16.34353        -0.024377     -0.003637     -0.107620
      6.17659      5.78449     16.36734         0.093606      0.028967     -0.016796
      2.66710      7.71800     17.51579         0.019647     -0.060638      0.047540
      5.02636      1.99768     17.52911         0.058338      0.054355      0.122088
      5.28811      8.68138      9.52819         0.037404      0.013276      0.100943
      4.23420      5.01864     10.55272         0.013611      0.006787     -0.006957
     11.17410     11.05452     14.54807        -0.088748      0.028347     -0.010692
     10.14070      7.40797     15.75622        -0.004075     -0.006783      0.011102
      1.80594      4.01960      9.97704        -0.043223     -0.008355      0.026851
      7.69818      9.67324      9.97580        -0.021556     -0.017601      0.030722
      7.70774      6.39523     15.17159        -0.054657     -0.002537      0.373393
      1.80554      0.72406     15.17281         0.037758     -0.009614      0.534617
      7.52800      3.05673      9.48334         0.036928      0.015714      0.236514
     10.16632     10.64358     10.58305        -0.041305      0.015671     -0.006551
      5.23862      5.43190     14.52308        -0.022021     -0.011189     -0.044425
      4.27204      1.70774     15.79830        -0.073009     -0.090418     -0.109870
      9.94766      7.30277      8.39630        -0.026834     -0.009208      0.161673
      4.08655      1.63442      8.41396        -0.032302     -0.013774      0.170838
      1.65238      0.67270     11.50493        -0.046309     -0.016921     -0.102646
      7.57156      6.32866     11.51825        -0.040635     -0.024339     -0.093857
      3.61623      8.03508     12.60123        -0.078697     -0.024677     -0.064358
      5.89621      2.37310     12.60123        -0.075123     -0.028815     -0.043378
      7.83626      9.74151     13.68420         0.070161      0.051422     -0.076482
      1.96468      4.07350     13.69753         0.066152      0.025647     -0.096412
      7.59776      3.06520     16.65587        -0.055253     -0.034211     -0.062283
      5.29913      8.70914     16.66880        -0.011282     -0.005272     -0.051102
      9.37416     10.41186     17.75757         0.035277     -0.030472     -0.124925
      3.46871      4.62146     17.77746         0.075339      0.016825     -0.133384
 -----------------------------------------------------------------------------------
    total drift:                               -0.068720      0.020558      0.017545
```

For H₂O alone:

```
  FREE ENERGIE OF THE ION-ELECTRON SYSTEM (eV)
  ---------------------------------------------------
  free  energy   TOTEN  =       -15.06444121 eV

  energy  without entropy=      -15.06444121  energy(sigma->0) =      -15.06444121
```

So E = −704.1163 − (−688.3386) − (−15.0644) = −0.713 eV, against PET-MAD's −0.588. The largest force on the molecule's atoms is 0.41 eV/Å.

With CO₂:

```
       N       E                     dE             d eps       ncg     rms          rms(c)
DAV:   1    -0.713932128729E+03   -0.71393E+03   -0.13283E+01  4410   0.247E+01    0.427E+00
DAV:   2    -0.713969676640E+03   -0.37548E-01   -0.12959E+00  4890   0.112E+01    0.479E+00
DAV:   3    -0.713963995315E+03    0.56813E-02   -0.13419E-01  4950   0.227E+00    0.496E+00
DAV:   4    -0.713943239831E+03    0.20755E-01   -0.15624E-02  4965   0.135E+00    0.436E+00
DAV:   5    -0.713893801304E+03    0.49439E-01   -0.85532E-01  4365   0.556E+00    0.442E+00
DAV:   6    -0.713890775252E+03    0.30261E-02   -0.19603E-01  4920   0.439E+00    0.271E+00
DAV:   7    -0.713870952731E+03    0.19823E-01   -0.84221E-02  4815   0.200E+00    0.786E-01
DAV:   8    -0.713871287796E+03   -0.33507E-03   -0.15006E-02  4905   0.815E-01    0.626E-01
DAV:   9    -0.713871324185E+03   -0.36388E-04   -0.13024E-03  4485   0.583E-01    0.488E-01
DAV:  10    -0.713871296748E+03    0.27437E-04   -0.16437E-03  4380   0.366E-01    0.392E-02
DAV:  11    -0.713871355447E+03   -0.58699E-04   -0.17007E-04  2385   0.202E-01
   1 F= -.71387136E+03 E0= -.71387136E+03  d E =-.448632E-34  mag=    -0.0000

  FREE ENERGIE OF THE ION-ELECTRON SYSTEM (eV)
  ---------------------------------------------------
  free  energy   TOTEN  =      -713.87135545 eV

  energy  without entropy=     -713.87135545  energy(sigma->0) =     -713.87135545

 dipolmoment           0.000000      0.000000     -0.355061 electrons x Angstroem

 POSITION                                       TOTAL-FORCE (eV/Angst)
 -----------------------------------------------------------------------------------
      7.05185      5.80367     19.06592         0.055192      0.041310     -0.171633
      6.07584      6.41944     19.18661        -0.162338      0.157585      0.121755
      8.02424      5.17924     18.98407         0.139905     -0.103561      0.053888
      9.17917     10.26142      8.80892        -0.028613     -0.013995      0.064956
      3.28710      4.62947      8.82664        -0.019625     -0.022275      0.053729
      8.41725      4.78728      8.94745         0.017454     -0.027186      0.064080
      1.19447      2.38907      8.95512        -0.001759      0.031390      0.051278
      6.11619     10.40288      8.96284         0.027367     -0.018863      0.067577
      7.07646      8.03836      8.96415         0.012541      0.037345      0.067608
      3.57903      9.55555      9.90470         0.039602      0.007983      0.074407
      4.67377      6.87197      9.92628         0.022181      0.034066      0.066945
      6.91417      1.21692      9.89639         0.047240      0.051478      0.062871
      5.82765      3.97359      9.91753         0.070620     -0.031077      0.055828
      2.36550      5.64880     11.06601        -0.054865     -0.086849     -0.265234
      3.33979      3.24413     11.06611        -0.096720      0.022003     -0.274618
      8.22650     11.30253     11.07519        -0.028191     -0.089957     -0.257625
      9.20580      8.85592     11.07626        -0.073282      0.042076     -0.253504
      6.17654      9.05781     11.18192         0.137913      0.063340      0.368572
      8.47794      3.41757     11.20198         0.137968      0.050648      0.335690
      4.75869      5.21793     12.56253         0.018268      0.005169     -0.410253
     10.64913     10.85224     12.63992         0.018041      0.007018     -0.446758
      3.31448      1.32862     14.00047        -0.021732      0.000535      0.078178
      9.23128      7.01236     14.02053        -0.057863     -0.022312      0.050949
      6.20202      7.21425     14.12619         0.006183      0.045463      0.067802
      7.18132      4.76764     14.12726         0.048486     -0.020921      0.029213
      8.45264      1.50207     14.13634         0.009880      0.016113      0.014819
      4.86696     10.42137     14.13644         0.035382     -0.020562      0.049452
      5.90845      0.64506     15.11970         0.023388     -0.004035      0.014619
      4.72109      3.59681     15.13599        -0.025578     -0.019391      0.007231
     10.62626      9.23982     15.13039        -0.006572      0.007021      0.022799
      3.59069      6.39634     15.14634        -0.027339      0.013390      0.043032
      8.25439      8.03337     16.22724        -0.048651     -0.029025     -0.034404
      9.23938      5.60527     16.22513        -0.038195      0.033957     -0.129956
      2.31695      2.36040     16.24238        -0.031865     -0.030362     -0.098257
      6.92154     11.21086     16.24273        -0.019293      0.008190     -0.083521
      0.25995      0.09509     16.34353        -0.030829     -0.012156     -0.117183
      6.17659      5.78449     16.36734         0.086686     -0.033624      0.022575
      2.68508      7.71659     17.52653         0.041366     -0.019198     -0.011793
      5.02929      2.01224     17.54497         0.033567      0.039195      0.095313
      5.28811      8.68138      9.52819         0.036284      0.010970      0.101095
      4.23420      5.01864     10.55272         0.008141      0.015092     -0.021311
     11.16828     11.04434     14.54360         0.023843      0.005672     -0.046783
     10.13496      7.39981     15.79511        -0.001293      0.011534     -0.005613
      1.80594      4.01960      9.97704        -0.044273     -0.003499      0.014309
      7.69818      9.67324      9.97580        -0.019037     -0.020136      0.020360
      7.70774      6.39523     15.17159         0.052161      0.053602      0.384846
      1.80554      0.72406     15.17281         0.033897     -0.035034      0.484192
      7.52800      3.05673      9.48334         0.041397      0.018781      0.228045
     10.16632     10.64358     10.58305        -0.045432      0.002957     -0.022435
      5.23650      5.42833     14.51741        -0.016019      0.004317     -0.043712
      4.26216      1.69186     15.81729        -0.027777      0.022210     -0.086631
      9.94766      7.30277      8.39630        -0.026508     -0.009275      0.162319
      4.08655      1.63442      8.41396        -0.033076     -0.014639      0.167104
      1.65238      0.67270     11.50493        -0.040940     -0.021659     -0.103112
      7.57156      6.32866     11.51825        -0.032629     -0.014330     -0.086302
      3.61623      8.03508     12.60123        -0.092980     -0.036146     -0.035907
      5.89621      2.37310     12.60123        -0.091680     -0.037969     -0.045889
      7.83626      9.74151     13.68420         0.065918      0.015013     -0.065426
      1.96468      4.07350     13.69753         0.077755      0.046144     -0.101812
      7.58048      3.02986     16.56809        -0.032693     -0.020511     -0.049766
      5.30010      8.71639     16.68550        -0.041293     -0.041945     -0.071933
      9.48206     10.43094     17.71683        -0.039068     -0.102041     -0.094780
      3.46649      4.71141     17.72295        -0.010623      0.040963     -0.131286
 -----------------------------------------------------------------------------------
    total drift:                               -0.064925      0.028504      0.023532
```

For CO₂ alone:

```
  FREE ENERGIE OF THE ION-ELECTRON SYSTEM (eV)
  ---------------------------------------------------
  free  energy   TOTEN  =       -25.19075556 eV

  energy  without entropy=      -25.19075556  energy(sigma->0) =      -25.19075556
```

So E = −713.8714 − (−688.3386) − (−25.1908) = −0.342 eV, against PET-MAD's −0.409. The largest force on the molecule's atoms is 0.26 eV/Å.

With NH₃:

```
       N       E                     dE             d eps       ncg     rms          rms(c)
DAV:   1    -0.709104369392E+03   -0.70910E+03   -0.12860E+01  4350   0.244E+01    0.429E+00
DAV:   2    -0.709159256900E+03   -0.54888E-01   -0.14996E+00  4920   0.122E+01    0.477E+00
DAV:   3    -0.709149915625E+03    0.93413E-02   -0.11217E-01  4860   0.206E+00    0.492E+00
DAV:   4    -0.709124629792E+03    0.25286E-01   -0.16589E-02  4920   0.172E+00    0.409E+00
DAV:   5    -0.709083530604E+03    0.41099E-01   -0.88508E-01  4305   0.576E+00    0.484E+00
DAV:   6    -0.709085861572E+03   -0.23310E-02   -0.19615E-01  5010   0.311E+00    0.344E+00
DAV:   7    -0.709071979628E+03    0.13882E-01   -0.20569E-02  4935   0.956E-01    0.263E+00
DAV:   8    -0.709057831613E+03    0.14148E-01   -0.11297E-01  4530   0.266E+00    0.676E-01
DAV:   9    -0.709058450086E+03   -0.61847E-03   -0.20143E-02  5025   0.118E+00    0.792E-01
DAV:  10    -0.709058509942E+03   -0.59856E-04   -0.20611E-03  4740   0.422E-01    0.660E-01
DAV:  11    -0.709058780554E+03   -0.27061E-03   -0.24644E-03  4215   0.336E-01    0.149E-01
DAV:  12    -0.709058769471E+03    0.11084E-04   -0.17670E-04  2250   0.215E-01
   1 F= -.70905877E+03 E0= -.70905877E+03  d E =-.689621E-13  mag=    -0.0000

  FREE ENERGIE OF THE ION-ELECTRON SYSTEM (eV)
  ---------------------------------------------------
  free  energy   TOTEN  =      -709.05876947 eV

  energy  without entropy=     -709.05876947  energy(sigma->0) =     -709.05876947

 dipolmoment           0.000000      0.000000     -0.300437 electrons x Angstroem

 POSITION                                       TOTAL-FORCE (eV/Angst)
 -----------------------------------------------------------------------------------
      8.74622      6.45298     20.02720        -0.080889      0.075423      0.072977
      9.65946      6.79890     18.70085         0.059066      0.080298     -0.045636
      8.22920      6.08998     18.51624        -0.104108     -0.017941     -0.068162
      9.03915      6.10734     19.12389         0.089377     -0.150078      0.023215
      9.17917     10.26142      8.80892        -0.029976     -0.015710      0.067803
      3.28710      4.62947      8.82664        -0.021562     -0.022257      0.058922
      8.41725      4.78728      8.94745         0.019891     -0.028281      0.068570
      1.19447      2.38907      8.95512        -0.001198      0.034089      0.055765
      6.11619     10.40288      8.96284         0.027574     -0.022199      0.070907
      7.07646      8.03836      8.96415         0.010841      0.039080      0.070262
      3.57903      9.55555      9.90470         0.042809      0.004228      0.077772
      4.67377      6.87197      9.92628         0.022277      0.037015      0.069014
      6.91417      1.21692      9.89639         0.048117      0.049245      0.062314
      5.82765      3.97359      9.91753         0.068809     -0.028361      0.056424
      2.36550      5.64880     11.06601        -0.053931     -0.084372     -0.266776
      3.33979      3.24413     11.06611        -0.099935      0.024031     -0.279558
      8.22650     11.30253     11.07519        -0.030337     -0.094325     -0.257290
      9.20580      8.85592     11.07626        -0.073026      0.039023     -0.250198
      6.17654      9.05781     11.18192         0.136086      0.062218      0.371560
      8.47794      3.41757     11.20198         0.142202      0.052532      0.332782
      4.75869      5.21793     12.56253         0.013535      0.014409     -0.413344
     10.64913     10.85224     12.63992         0.023347     -0.002612     -0.441317
      3.31448      1.32862     14.00047        -0.034936     -0.013498      0.030394
      9.23128      7.01236     14.02053        -0.041957     -0.011827      0.021366
      6.20202      7.21425     14.12619         0.012069      0.058489      0.038341
      7.18132      4.76764     14.12726         0.069136     -0.026601      0.042997
      8.45264      1.50207     14.13634         0.014238      0.043505      0.043708
      4.86696     10.42137     14.13644         0.038273     -0.028920      0.030042
      5.90548      0.63461     15.11894         0.023292      0.000449     -0.013154
      4.71741      3.59329     15.12849        -0.008848     -0.025116     -0.006718
     10.63202      9.24200     15.13845        -0.009927     -0.031400      0.005051
      3.59589      6.39961     15.16002        -0.022910      0.015080     -0.006540
      8.25439      8.03337     16.22724         0.023493     -0.046720     -0.063532
      9.23938      5.60527     16.22513        -0.018949      0.095647     -0.161617
      2.31695      2.36040     16.24238        -0.032481     -0.062220     -0.130303
      6.92154     11.21086     16.24273        -0.061261     -0.022389     -0.112719
      0.25995      0.09509     16.34353        -0.023047     -0.000935     -0.121478
      6.17659      5.78449     16.36734         0.079763      0.023829     -0.039205
      2.68449      7.71365     17.52948        -0.000043     -0.006587     -0.012447
      5.03260      1.97731     17.53308         0.047965      0.044847      0.078288
      5.28811      8.68138      9.52819         0.037545      0.011227      0.096780
      4.23420      5.01864     10.55272         0.009605      0.009078     -0.021066
     11.16927     11.05147     14.54600        -0.003677      0.012781     -0.018847
     10.14268      7.39684     15.77700        -0.014970     -0.018723      0.036887
      1.80594      4.01960      9.97704        -0.049653     -0.007264      0.017798
      7.69818      9.67324      9.97580        -0.021761     -0.020228      0.022185
      7.70774      6.39523     15.17159        -0.012216      0.008727      0.420421
      1.80554      0.72406     15.17281        -0.007498      0.000838      0.521493
      7.52800      3.05673      9.48334         0.040056      0.017761      0.232707
     10.16632     10.64358     10.58305        -0.043878      0.010088     -0.019401
      5.23960      5.42376     14.51715        -0.019586     -0.002182      0.030667
      4.26443      1.69057     15.80023         0.027887      0.027357     -0.020580
      9.94766      7.30277      8.39630        -0.026674     -0.009479      0.162398
      4.08655      1.63442      8.41396        -0.033124     -0.014251      0.170374
      1.65238      0.67270     11.50493        -0.046130     -0.017408     -0.102417
      7.57156      6.32866     11.51825        -0.035148     -0.020514     -0.087403
      3.61623      8.03508     12.60123        -0.089444     -0.036248     -0.048998
      5.89621      2.37310     12.60123        -0.075068     -0.037567     -0.030470
      7.83626      9.74151     13.68420         0.078645      0.024858     -0.081833
      1.96468      4.07350     13.69753         0.067791      0.035690     -0.082957
      7.60931      3.06680     16.65030        -0.066967     -0.005392     -0.026313
      5.28912      8.71388     16.63374        -0.004658     -0.043844     -0.017113
      9.41424     10.40459     17.71512         0.010742     -0.023827     -0.097743
      3.49914      4.62792     17.75022         0.015342      0.047438     -0.115050
 -----------------------------------------------------------------------------------
    total drift:                               -0.078935      0.040966      0.070150
```

For NH₃ alone:

```
  FREE ENERGIE OF THE ION-ELECTRON SYSTEM (eV)
  ---------------------------------------------------
  free  energy   TOTEN  =       -20.19720939 eV

  energy  without entropy=      -20.19720939  energy(sigma->0) =      -20.19720939
```

So E = −709.0588 − (−688.3386) − (−20.1972) = −0.523 eV, against PET-MAD's −0.382. The largest force on the molecule's atoms is 0.18 eV/Å.

### Result

| Molecule | PET-MAD (eV) | DFT at that geometry, where checked (eV) | Closest contacts (Å) |
| --- | --- | --- | --- |
| H₂O | −0.59 or lower | −0.71 | H–F 1.71, O–F 2.67 |
| CO₂ | −0.41 | −0.34 | C–F 2.84, O–F 2.89 |
| NH₃ | −0.38 | −0.52 | H–F 1.91, N–F 2.90 |
| CO | −0.03 |  | C–Cs 3.59, O–Cs 4.54 |
| H₂O, split | 2.74 or lower |  | H–F 1.04, O–Cs 2.57 |

DFT differs from PET-MAD by −0.12, +0.07 and −0.14 eV. The largest in size, 0.14 eV, is taken as PET-MAD's error bar for the molecules that were checked.

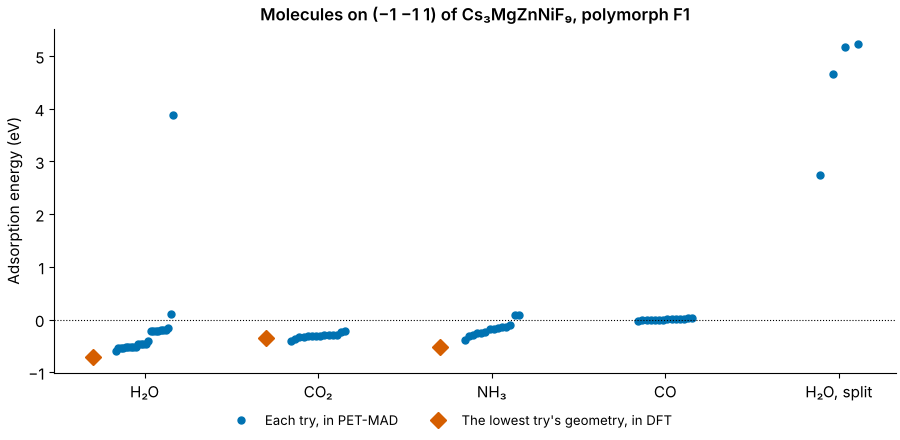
The adsorption energy at the end of each try that counts. Below zero the molecule is bound.

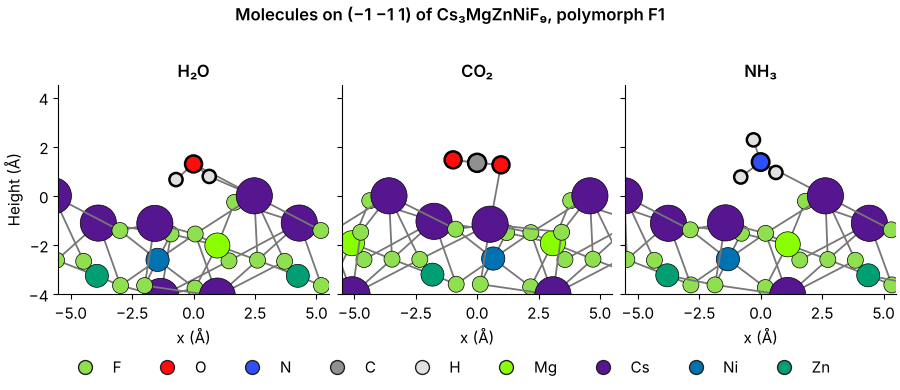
The geometries of the most strongly bound molecules in PET-MAD, seen along y, with a slice of the slab 7.2 Å deep. The molecule's atoms have heavy outlines and are drawn in front, and heights are from the face's outermost atom, which can lie outside the slice.

### Limits

These are static energies at 0 K for one molecule in each cell, with no zero-point energy or entropy. No barrier to splitting was calculated, and a search from random starts can miss the lowest site. Molecules with a spin, such as O₂, were left out, as PET-MAD has none. CO₂ was only started straight, and its lowest try stayed nearly so. Bent and bonded to the face, it might bind far more strongly. The lowest try of H₂O hadn't finished relaxing, so its energy is an upper bound in PET-MAD. The lowest try of H₂O, split hadn't finished relaxing, so its energy is an upper bound in PET-MAD.
